# Simulated properties of Cs7K6Rb7Tl7N9, polymorph S159

The nominal charges in Cs7K6Rb7Tl7N9 are Cs +1, K +1, Rb +1, Tl +1 and N -3. A structure search gave the polymorphs and their orderings their names. “The learned potential” is the interatomic potential of that search. PET-MAD and PET-OMat are open learned potentials, and are named wherever they're used. Our DFT code, like VASP, is a plane-wave DFT code. These logs supplement a report on the compound, whose other calculations supply the inputs that aren't derived here.

S159, an ordered state, as partly relaxed in r²SCAN+rVV10 with no U, in fractional coordinates:
P1; a 8.674, b 8.940, c 22.017, α 94.6, β 93.9, γ 90.9
Cs 0.021 0.241 0.226
Cs 0.759 0.821 0.947
Cs 0.766 0.446 0.096
Cs 0.522 0.049 0.124
Cs 0.052 0.822 0.124
Cs 0.500 0.663 0.221
Cs 0.507 0.040 0.348
K 0.494 0.711 0.759
K 0.256 0.893 0.932
K 0.927 0.037 0.744
K 0.394 0.212 0.763
K 0.362 0.495 0.399
K 0.732 0.300 0.911
Rb 0.141 0.159 0.536
Rb 0.141 0.672 0.586
Rb 0.659 0.381 0.601
Rb 0.635 0.874 0.549
Rb 0.830 0.472 0.392
Rb 0.999 0.886 0.343
Rb 0.015 0.543 0.790
Tl 0.422 0.634 0.031
Tl 0.126 0.231 0.879
Tl 0.041 0.177 0.019
Tl 0.383 0.278 0.988
Tl 0.384 0.516 0.889
Tl 0.088 0.516 0.973
Tl 0.231 0.420 0.106
N 0.214 0.945 0.256
N 0.734 0.947 0.253
N 0.659 0.317 0.216
N 0.305 0.969 0.221
N 0.874 0.604 0.270
N 0.915 0.638 0.225
N 0.813 0.922 0.214
N 0.547 0.373 0.309
N 0.604 0.343 0.262
Cs has 0 to 9 N at 3.05–3.71 Å; Rb has 0 to 5 N at 2.83–3.46 Å; K has 0 or 1 N at 2.80 Å; N–N contacts of 1.15–1.18 Å.
By those neighbours, the Cs polyhedra share corners, edges and faces with one another and form isolated groups and sheets; the Rb polyhedra share corners with one another and form isolated groups; no two K share an anion; no two Tl share an anion. All the bonds between cations and anions together form isolated groups and sheets.

A calculation below may use another cell or other axes, or relax the structure again.

## Charges and bonding of Cs7K6Rb7Tl7N9 in polymorph S159

It is one ordered structure, in space group P1.

Bader's analysis divides space at the surfaces across which the electron density has no gradient, so that each nucleus has a basin. The basins were found in the density of all electrons, rebuilt from the projector-augmented waves, with the weights of Yu and Trinkle in critic2. The smooth valence density was then added up in them, since a grid can't resolve the cusps at the nuclei.

The cell has 36 atoms, and these vectors in Å, which fix the axes x, y and z and all fractional coordinates: a₁ = (8.6743, 0.0000, 0.0000); a₂ = (-0.1450, 8.9385, 0.0000); a₃ = (-1.5115, -1.7825, 21.8927). The density is that of r²SCAN+rVV10 in VASP at 600 eV, on a 4×4×2 mesh of k-points, and is tabulated on a grid of 128×128×320 points.

```
       N       E                     dE             d eps       ncg     rms          rms(c)
DAV:   1    -0.798599597948E+03   -0.79860E+03   -0.13006E+01 11072   0.168E+01    0.120E+01
DAV:   2    -0.799095915653E+03   -0.49632E+00   -0.22351E+01 13648   0.114E+01    0.172E+01
DAV:   3    -0.798348730803E+03    0.74718E+00   -0.23043E+01 12816   0.627E+00    0.125E+01
DAV:   4    -0.797748929828E+03    0.59980E+00   -0.93022E-01 13040   0.468E+00    0.787E+00
DAV:   5    -0.797585081925E+03    0.16385E+00   -0.98482E-01 13456   0.304E+00    0.341E+00
DAV:   6    -0.797689409000E+03   -0.10433E+00   -0.76675E-01 12984   0.215E+00    0.739E+00
DAV:   7    -0.797634075454E+03    0.55334E-01   -0.39612E-01 13376   0.154E+00    0.755E+00
DAV:   8    -0.797637199380E+03   -0.31239E-02   -0.31583E-01 12448   0.109E+00    0.678E+00
DAV:   9    -0.797684758174E+03   -0.47559E-01   -0.50892E-02 12944   0.748E-01    0.490E+00
DAV:  10    -0.797810560507E+03   -0.12580E+00   -0.29151E-01 13160   0.116E+00    0.759E+00
DAV:  11    -0.797695486808E+03    0.11507E+00   -0.55587E-02 12088   0.860E-01    0.409E+00
DAV:  12    -0.797593708155E+03    0.10178E+00   -0.24904E-01 13160   0.110E+00    0.184E+00
DAV:  13    -0.797611552974E+03   -0.17845E-01   -0.41638E-02 11112   0.614E-01    0.951E-01
DAV:  14    -0.797613429303E+03   -0.18763E-02   -0.38840E-03 13136   0.164E-01    0.119E+00
DAV:  15    -0.797613376261E+03    0.53042E-04   -0.37938E-04 12504   0.729E-02    0.115E+00
DAV:  16    -0.797612355168E+03    0.10211E-02   -0.10900E-04  9000   0.376E-02    0.111E+00
DAV:  17    -0.797610557163E+03    0.17980E-02   -0.31833E-04 10232   0.503E-02    0.118E+00
DAV:  18    -0.797608472261E+03    0.20849E-02   -0.14233E-03 12880   0.163E-01    0.283E+00
DAV:  19    -0.797607466574E+03    0.10057E-02   -0.56207E-04 10704   0.982E-02    0.184E+00
DAV:  20    -0.797600392137E+03    0.70744E-02   -0.13469E-02 12648   0.248E-01    0.211E+00
DAV:  21    -0.797599242904E+03    0.11492E-02   -0.68724E-03 12248   0.167E-01    0.212E+00
DAV:  22    -0.797599359803E+03   -0.11690E-03   -0.65819E-04 10976   0.113E-01    0.151E+00
DAV:  23    -0.797599235364E+03    0.12444E-03   -0.14546E-03 11112   0.100E-01    0.281E-01
DAV:  24    -0.797599226405E+03    0.89596E-05   -0.27284E-04  9776   0.569E-02    0.446E-01
DAV:  25    -0.797599315978E+03   -0.89573E-04   -0.42428E-04  9976   0.458E-02    0.661E-01
DAV:  26    -0.797599286355E+03    0.29622E-04   -0.59956E-05  8544   0.280E-02    0.464E-01
DAV:  27    -0.797599257797E+03    0.28558E-04   -0.26827E-05  5856   0.167E-02    0.398E-01
DAV:  28    -0.797599230396E+03    0.27402E-04   -0.10383E-04  7656   0.201E-02    0.251E-01
DAV:  29    -0.797599231209E+03   -0.81395E-06   -0.17630E-05  6560   0.175E-02
   1 F= -.79759923E+03 E0= -.79754137E+03  d E =-.115722E+00
```

This is critic2's table, with the atoms in order of atomic number. Volumes are in bohr³, each of 0.14818 Å³. The last column has the valence electrons in each basin, and the columns cp, ncp and mult, which label the sites, aren't used. Nor are Pop and Lap, the sums of the whole density and its Laplacian, which the cusps spoil.

```
* Integrated atomic properties
# Integrable properties 1 to 4
# Id   cp   ncp   Name  Z   mult     Volume            Pop             Lap          electrons
  1    1    1      N    7   --   1.36442767E+02  7.46290651E+00  4.03031055E-02  5.44178627E+00
  2    2    2      N    7   --   1.28079383E+02  7.50805694E+00  4.28544951E-02  5.43566616E+00
  3    3    3      N    7   --   1.18365672E+02  7.18047712E+00  1.98637640E-01  5.19997444E+00
  4    4    4      N    7   --   1.24815071E+02  7.49933148E+00  1.50450292E-01  5.40351461E+00
  5    5    5      N    7   --   1.34698060E+02  7.34696451E+00  2.69202794E-01  5.36184758E+00
  6    6    6      N    7   --   1.22911741E+02  7.28081829E+00  1.93929228E-01  5.27896750E+00
  7    7    7      N    7   --   1.19271216E+02  7.36204138E+00 -3.31278655E-02  5.34543375E+00
  8    8    8      N    7   --   1.46869378E+02  7.34022266E+00  2.58648711E-01  5.29253280E+00
  9    9    9      N    7   --   8.33810053E+01  7.49945256E+00  2.50376918E-01  5.45603640E+00
  10   10   10     K    19  --   5.65364038E+02  2.02056536E+01  2.82617207E+00  9.08234817E+00
  11   11   11     K    19  --   1.95216629E+02  1.82149336E+01  1.36878189E-01  8.30709503E+00
  12   12   12     K    19  --   4.91109728E+02  1.91577090E+01 -6.17013840E-03  8.90582374E+00
  13   13   13     K    19  --   2.92468875E+02  1.80153684E+01 -3.93574106E-02  8.46878787E+00
  14   14   14     K    19  --   7.11998103E+02  1.87792408E+01 -1.43380055E+00  9.45890571E+00
  15   15   15     K    19  --   2.02283309E+02  1.75762832E+01 -1.87155238E-01  8.31412776E+00
  16   16   16     Rb   37  --   5.39137530E+02  3.53634542E+01  2.31179410E-01  8.87559478E+00
  17   17   17     Rb   37  --   5.72750608E+02  3.73555662E+01  1.04738959E-01  8.97146950E+00
  18   18   18     Rb   37  --   6.33874407E+02  3.55580184E+01 -3.74020117E-01  9.11282106E+00
  19   19   19     Rb   37  --   5.32626731E+02  3.77464166E+01 -9.38712683E-03  8.88713620E+00
  20   20   20     Rb   37  --   4.05028826E+02  3.51172058E+01 -6.27517091E-02  8.64582322E+00
  21   21   21     Rb   37  --   2.82835159E+02  3.49531376E+01 -1.46773657E-01  8.36239730E+00
  22   22   22     Rb   37  --   3.43150080E+02  3.49879664E+01 -6.98881747E-01  8.49805124E+00
  23   23   23     Cs   55  --   3.15534217E+02  5.30470757E+01 -2.08160882E-01  8.30414999E+00
  24   24   24     Cs   55  --   3.69433309E+02  7.21357397E+01  5.25198702E-01  8.40890115E+00
  25   25   25     Cs   55  --   2.78937260E+02  5.36414770E+01 -3.56855132E-01  8.32911315E+00
  26   26   26     Cs   55  --   2.96823126E+02  5.32746114E+01  1.40201384E-02  8.27676501E+00
  27   27   27     Cs   55  --   2.85269461E+02  5.18530353E+01  2.79970265E-01  8.30403159E+00
  28   28   28     Cs   55  --   2.90167563E+02  5.83653884E+01  4.93050121E+00  8.28317114E+00
  29   29   29     Cs   55  --   3.63919661E+02  5.31093845E+01 -2.30957241E-01  8.38284455E+00
  30   30   30     Tl   81  --   3.21199161E+02  1.08946692E+02 -4.89584381E+00  1.56068144E+01
  31   31   31     Tl   81  --   3.88875507E+02  7.70013741E+01  2.70064504E-01  1.58079806E+01
  32   32   32     Tl   81  --   3.47074822E+02  7.93255354E+01 -3.34477295E-01  1.56343042E+01
  33   33   33     Tl   81  --   3.11409265E+02  7.74020182E+01 -1.48815239E+00  1.55825570E+01
  34   34   34     Tl   81  --   3.86845343E+02  7.90733255E+01 -6.45859428E-01  1.58222883E+01
  35   35   35     Tl   81  --   3.04237399E+02  8.26302445E+01  6.45489170E-01  1.56402835E+01
  36   36   36     Tl   81  --   3.12549155E+02  7.69612519E+01 -2.16884067E-01  1.55106528E+01
------------------------------------------------------------------------------------------------
  Sum                            1.14549536E+04  1.40627838E+03 -3.92986199E-11  3.29999998E+02
```

critic2 took 17.1 s, reading the grids included, with 16 threads (Intel(R) Xeon(R) Processor @ 2.80GHz).

The basins hold 330.000 of the cell's 330 valence electrons, and fill 1697.45 of its 1697.45 Å³. An atom's charge is the valence count that the calculation gives it, less the electrons N in its basin. Its radius is that of a sphere of the basin's volume.

| Site | Atoms | Fractional position | Valence | N | Charge (e) | Volume (Å³) | Radius (Å) |
| --- | --- | --- | --- | --- | --- | --- | --- |
| Cs1 | 1 | 0.021 0.241 0.226 | 9 | 8.304 | +0.696 | 46.76 | 2.23 |
| Cs2 | 1 | 0.759 0.821 0.947 | 9 | 8.409 | +0.591 | 54.74 | 2.36 |
| Cs3 | 1 | 0.766 0.446 0.096 | 9 | 8.329 | +0.671 | 41.33 | 2.14 |
| Cs4 | 1 | 0.522 0.049 0.124 | 9 | 8.277 | +0.723 | 43.98 | 2.19 |
| Cs5 | 1 | 0.052 0.822 0.124 | 9 | 8.304 | +0.696 | 42.27 | 2.16 |
| Cs6 | 1 | 0.500 0.663 0.221 | 9 | 8.283 | +0.717 | 43.00 | 2.17 |
| Cs7 | 1 | 0.507 0.040 0.348 | 9 | 8.383 | +0.617 | 53.93 | 2.34 |
| K1 | 1 | 0.494 0.711 0.759 | 9 | 9.082 | -0.082 | 83.78 | 2.71 |
| K2 | 1 | 0.256 0.893 0.932 | 9 | 8.307 | +0.693 | 28.93 | 1.90 |
| K3 | 1 | 0.927 0.037 0.744 | 9 | 8.906 | +0.094 | 72.77 | 2.59 |
| K4 | 1 | 0.394 0.212 0.763 | 9 | 8.469 | +0.531 | 43.34 | 2.18 |
| K5 | 1 | 0.362 0.495 0.399 | 9 | 9.459 | -0.459 | 105.51 | 2.93 |
| K6 | 1 | 0.732 0.300 0.911 | 9 | 8.314 | +0.686 | 29.98 | 1.93 |
| Rb1 | 1 | 0.141 0.159 0.536 | 9 | 8.876 | +0.124 | 79.89 | 2.67 |
| Rb2 | 1 | 0.141 0.672 0.586 | 9 | 8.972 | +0.028 | 84.87 | 2.73 |
| Rb3 | 1 | 0.659 0.381 0.601 | 9 | 9.113 | -0.113 | 93.93 | 2.82 |
| Rb4 | 1 | 0.635 0.875 0.549 | 9 | 8.887 | +0.113 | 78.93 | 2.66 |
| Rb5 | 1 | 0.830 0.472 0.392 | 9 | 8.646 | +0.354 | 60.02 | 2.43 |
| Rb6 | 1 | 0.000 0.886 0.343 | 9 | 8.362 | +0.638 | 41.91 | 2.15 |
| Rb7 | 1 | 0.015 0.543 0.790 | 9 | 8.498 | +0.502 | 50.85 | 2.30 |
| Tl1 | 1 | 0.422 0.634 0.031 | 15 | 15.607 | -0.607 | 47.60 | 2.25 |
| Tl2 | 1 | 0.126 0.231 0.879 | 15 | 15.808 | -0.808 | 57.63 | 2.40 |
| Tl3 | 1 | 0.041 0.177 0.019 | 15 | 15.634 | -0.634 | 51.43 | 2.31 |
| Tl4 | 1 | 0.383 0.278 0.988 | 15 | 15.583 | -0.583 | 46.15 | 2.23 |
| Tl5 | 1 | 0.384 0.516 0.889 | 15 | 15.822 | -0.822 | 57.32 | 2.39 |
| Tl6 | 1 | 0.088 0.516 0.973 | 15 | 15.640 | -0.640 | 45.08 | 2.21 |
| Tl7 | 1 | 0.231 0.420 0.106 | 15 | 15.511 | -0.511 | 46.31 | 2.23 |
| N1 | 1 | 0.214 0.945 0.256 | 5 | 5.442 | -0.442 | 20.22 | 1.69 |
| N2 | 1 | 0.734 0.947 0.253 | 5 | 5.436 | -0.436 | 18.98 | 1.65 |
| N3 | 1 | 0.659 0.317 0.216 | 5 | 5.200 | -0.200 | 17.54 | 1.61 |
| N4 | 1 | 0.305 0.969 0.221 | 5 | 5.404 | -0.404 | 18.50 | 1.64 |
| N5 | 1 | 0.874 0.604 0.270 | 5 | 5.362 | -0.362 | 19.96 | 1.68 |
| N6 | 1 | 0.915 0.638 0.225 | 5 | 5.279 | -0.279 | 18.21 | 1.63 |
| N7 | 1 | 0.813 0.922 0.214 | 5 | 5.345 | -0.345 | 17.67 | 1.62 |
| N8 | 1 | 0.547 0.373 0.309 | 5 | 5.293 | -0.293 | 21.76 | 1.73 |
| N9 | 1 | 0.604 0.343 0.262 | 5 | 5.456 | -0.456 | 12.36 | 1.43 |

For an error bar the charges were found again in r²SCAN with lighter settings: 500 eV, a 3×3×1 mesh, a grid of 108×108×270 points and no rVV10.

```
* Integrated atomic properties
# Integrable properties 1 to 4
# Id   cp   ncp   Name  Z   mult     Volume            Pop             Lap          electrons
  1    1    1      N    7   --   1.36517583E+02  7.64456239E+00 -1.41374519E-01  5.44900694E+00
  2    2    2      N    7   --   1.27924026E+02  7.37333032E+00  1.72280416E-01  5.41159616E+00
  3    3    3      N    7   --   1.18252816E+02  7.22816059E+00  2.71543017E-01  5.20489291E+00
  4    4    4      N    7   --   1.24916321E+02  7.40526432E+00 -5.72360017E-03  5.40663336E+00
  5    5    5      N    7   --   1.34864747E+02  7.36864970E+00 -5.06499826E-02  5.34785633E+00
  6    6    6      N    7   --   1.23419129E+02  7.39485047E+00  2.07778130E-01  5.30181327E+00
  7    7    7      N    7   --   1.19701444E+02  7.35290190E+00 -1.29798803E-01  5.37856386E+00
  8    8    8      N    7   --   1.46700225E+02  7.27338057E+00  3.74427748E-01  5.29757477E+00
  9    9    9      N    7   --   8.34913845E+01  7.54391709E+00  6.25244393E-02  5.44411578E+00
  10   10   10     K    19  --   6.00427825E+02  1.91087606E+01 -2.53317481E-01  9.16365916E+00
  11   11   11     K    19  --   1.95328048E+02  1.72573188E+01  5.83323645E-02  8.30655620E+00
  12   12   12     K    19  --   4.99720755E+02  2.13358433E+01  1.64987692E-02  8.92616913E+00
  13   13   13     K    19  --   2.93707236E+02  1.83031900E+01  2.97147879E-02  8.47306833E+00
  14   14   14     K    19  --   7.36908664E+02  1.88190699E+01 -6.67991392E-02  9.51742664E+00
  15   15   15     K    19  --   2.01951238E+02  1.84151430E+01 -6.32514099E-01  8.31200460E+00
  16   16   16     Rb   37  --   5.30377224E+02  3.58406729E+01  1.54744263E-01  8.85453706E+00
  17   17   17     Rb   37  --   5.42993344E+02  3.52325335E+01  1.13138845E-01  8.89900009E+00
  18   18   18     Rb   37  --   6.20417491E+02  3.65095459E+01 -2.79111544E-02  9.07865571E+00
  19   19   19     Rb   37  --   5.06295763E+02  3.50882309E+01  1.64632987E-01  8.82149989E+00
  20   20   20     Rb   37  --   4.17925190E+02  3.55202680E+01  5.04619108E-02  8.67608406E+00
  21   21   21     Rb   37  --   2.82471684E+02  3.47569185E+01 -2.33380905E-01  8.36215312E+00
  22   22   22     Rb   37  --   3.40547132E+02  3.48121142E+01 -5.34033367E-02  8.49279757E+00
  23   23   23     Cs   55  --   3.14894310E+02  5.61041169E+01  4.75272914E-01  8.29719949E+00
  24   24   24     Cs   55  --   3.68721669E+02  5.24452469E+01  3.88969460E-01  8.40241270E+00
  25   25   25     Cs   55  --   2.78749711E+02  5.42079864E+01 -5.13821386E-01  8.32611291E+00
  26   26   26     Cs   55  --   2.96645865E+02  5.08465715E+01  1.03825998E-01  8.27326985E+00
  27   27   27     Cs   55  --   2.85010135E+02  5.09372101E+01  1.63313749E-01  8.30011102E+00
  28   28   28     Cs   55  --   2.90150233E+02  5.24012402E+01 -2.28402806E-01  8.27972625E+00
  29   29   29     Cs   55  --   3.62729096E+02  5.35985014E+01 -5.77351205E-01  8.37962535E+00
  30   30   30     Tl   81  --   3.21297613E+02  7.45107470E+01  1.44279391E+00  1.56070312E+01
  31   31   31     Tl   81  --   3.88535773E+02  7.63253925E+01 -6.42645678E-01  1.58084622E+01
  32   32   32     Tl   81  --   3.47249176E+02  8.06682028E+01  5.56503069E-01  1.56362480E+01
  33   33   33     Tl   81  --   3.11251670E+02  7.82050959E+01 -9.53648872E-01  1.55843650E+01
  34   34   34     Tl   81  --   3.87201540E+02  7.55086921E+01  1.85066286E-01  1.58258911E+01
  35   35   35     Tl   81  --   3.04564004E+02  7.46891488E+01 -5.37198547E-01  1.56431972E+01
  36   36   36     Tl   81  --   3.12321527E+02  7.51073515E+01  5.56722106E-02  1.55090604E+01
  37    --   --    ??   --  --   7.71971116E-01  1.62577705E-03  4.46238504E-04  1.62151261E-03
------------------------------------------------------------------------------------------------
  Sum                            1.14549536E+04  1.33314176E+03  2.95164541E-11  3.29999999E+02
```

critic2 took 10.5 s, reading the grids included, with 16 threads (AMD EPYC).

The error bar is the size of the change in each element's mean. It covers the settings, but neither the functional nor the choice of how to divide space.

| Element | First run (e) | Lighter settings (e) | ± |
| --- | --- | --- | --- |
| Cs | +0.673 | +0.677 | 0.004 |
| Rb | +0.235 | +0.259 | 0.024 |
| K | +0.244 | +0.217 | 0.027 |
| Tl | -0.658 | -0.659 | 0.001 |
| N | -0.357 | -0.360 | 0.003 |

Hirshfeld's rule divides space otherwise. It shares the density at each point among the atoms in proportion to their free, neutral densities, and usually gives smaller charges. Here it was applied to the smooth valence density of the first run.

```
* Integrated atomic properties
# Integrable properties 1 to 4
# Id   cp   ncp   Name  Z   mult     Volume            Pop             Lap          electrons
  1    1    1      N    7   --   9.46249447E+01  7.18874087E+00 -6.70095671E-01  5.16774905E+00
  2    2    2      N    7   --   9.25768335E+01  7.23755353E+00 -6.85245924E-01  5.16541281E+00
  3    3    3      N    7   --   9.24416337E+01  7.20095352E+00 -7.02734045E-01  5.22102027E+00
  4    4    4      N    7   --   9.26059565E+01  7.26136004E+00 -7.22193832E-01  5.16560102E+00
  5    5    5      N    7   --   9.72119412E+01  7.10902519E+00 -6.29299751E-01  5.12438695E+00
  6    6    6      N    7   --   9.53052556E+01  7.09161030E+00 -5.79137725E-01  5.09017466E+00
  7    7    7      N    7   --   9.03216331E+01  7.15369571E+00 -6.20764552E-01  5.13745854E+00
  8    8    8      N    7   --   9.82310953E+01  7.30991188E+00 -7.33362474E-01  5.26298580E+00
  9    9    9      N    7   --   7.54560699E+01  6.93624395E+00 -2.77985432E-01  4.89246436E+00
  10   10   10     K    19  --   4.60595051E+02  2.00700769E+01  1.38875302E-01  8.94383058E+00
  11   11   11     K    19  --   3.03677398E+02  1.87736418E+01  5.71594627E-01  8.85280058E+00
  12   12   12     K    19  --   4.75024241E+02  1.92091800E+01  1.35715753E-01  8.95462981E+00
  13   13   13     K    19  --   4.41141747E+02  1.84749787E+01  2.35340792E-01  8.92395389E+00
  14   14   14     K    19  --   4.46388158E+02  1.82458347E+01  2.87661307E-01  8.92294935E+00
  15   15   15     K    19  --   3.14929778E+02  1.81242547E+01  5.28978683E-01  8.85041884E+00
  16   16   16     Rb   37  --   5.81634836E+02  3.54675732E+01 -5.33009354E-03  8.97983675E+00
  17   17   17     Rb   37  --   5.69299262E+02  3.73622510E+01 -5.04705283E-03  8.97848144E+00
  18   18   18     Rb   37  --   5.68774022E+02  3.54286272E+01 -1.07631670E-02  8.98379849E+00
  19   19   19     Rb   37  --   5.73717495E+02  3.78427952E+01 -3.05668801E-03  8.98360810E+00
  20   20   20     Rb   37  --   4.60486254E+02  3.53570596E+01  4.40922736E-01  8.88531183E+00
  21   21   21     Rb   37  --   4.18845865E+02  3.54380642E+01  6.83022051E-01  8.84595825E+00
  22   22   22     Rb   37  --   4.53343568E+02  3.53714172E+01  2.48428636E-01  8.87823449E+00
  23   23   23     Cs   55  --   3.97094254E+02  5.34950587E+01  9.92613201E-01  8.75030822E+00
  24   24   24     Cs   55  --   4.48445379E+02  7.25122729E+01  4.22130828E-01  8.78312214E+00
  25   25   25     Cs   55  --   3.43715083E+02  5.40978372E+01  8.88897279E-01  8.77945924E+00
  26   26   26     Cs   55  --   3.73329494E+02  5.37498908E+01  9.78865639E-01  8.74833068E+00
  27   27   27     Cs   55  --   3.57388018E+02  5.23312821E+01  1.00505049E+00  8.77824204E+00
  28   28   28     Cs   55  --   3.69544322E+02  5.88351626E+01  1.07354562E+00  8.75075400E+00
  29   29   29     Cs   55  --   4.87650859E+02  5.35452391E+01  7.62466699E-01  8.82001343E+00
  30   30   30     Tl   81  --   2.53641093E+02  1.08527561E+02 -5.44829780E-01  1.51956804E+01
  31   31   31     Tl   81  --   2.66283983E+02  7.64094687E+01 -5.67209925E-01  1.52265559E+01
  32   32   32     Tl   81  --   2.63102089E+02  7.88686265E+01 -5.61857532E-01  1.51855962E+01
  33   33   33     Tl   81  --   2.38676360E+02  7.69845078E+01 -4.78376258E-01  1.51719546E+01
  34   34   34     Tl   81  --   2.66597467E+02  7.84636520E+01 -5.89649758E-01  1.52224639E+01
  35   35   35     Tl   81  --   2.37762204E+02  8.21724772E+01 -5.36491374E-01  1.51898605E+01
  36   36   36     Tl   81  --   2.55089919E+02  7.66304928E+01 -4.70678606E-01  1.51865913E+01
------------------------------------------------------------------------------------------------
  Sum                            1.14549536E+04  1.40627838E+03 -4.93239782E-10  3.29999998E+02
```

critic2 took 45.1 s, reading the grids included, with 16 threads (Intel(R) Xeon(R) Processor @ 2.80GHz).

| Element | Valence | Mean N | Hirshfeld charge (e) | Bader charge (e) |
| --- | --- | --- | --- | --- |
| Cs | 9 | 8.773 | +0.227 | +0.673 |
| Rb | 9 | 8.934 | +0.066 | +0.235 |
| K | 9 | 8.908 | +0.092 | +0.244 |
| Tl | 15 | 15.197 | -0.197 | -0.658 |
| N | 5 | 5.136 | -0.136 | -0.357 |

The nominal charges are oxidation states that were assumed with the composition, and not calculated, so they need not be this structure's. Against them the mean Bader charges are Cs +0.67 for +1 (67%), Rb +0.24 for +1 (24%), K +0.24 for +1 (24%), Tl -0.66 for +1 (the opposite sign) and N -0.36 for -3 (12%).

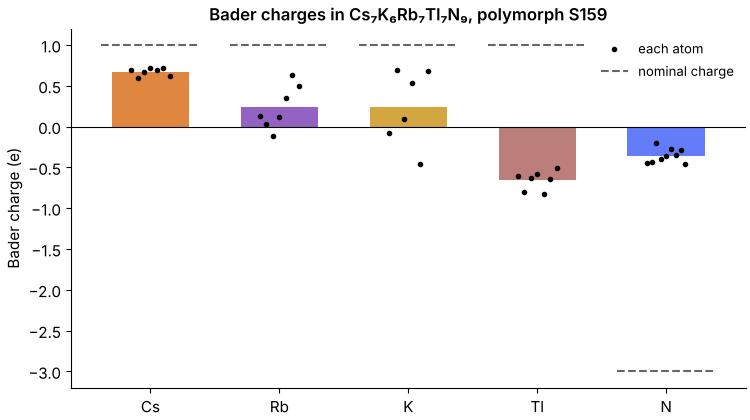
The Bader charge of each atom (dots) and each element's mean (bars), with the assumed nominal charges (dashed).

Neighbours are pairs with no third atom in the sphere that they span, and within 1.2 times either atom's nearest distance, with each distance scaled by the two covalent radii. A contact with under a fifth of the density of the densest one between the same elements is left out, as is one whose line dips twice. Along each pair's straight line the density of all electrons was interpolated, and its least value found. That lies close to the bond critical point of an unbent bond. It is low where closed shells touch, and higher where electrons are shared. Its place divides the distance into two radii.

| Pair | Distance (Å) | In the cell | Least density (e/Å³) | First radius (Å) | Second radius (Å) |
| --- | --- | --- | --- | --- | --- |
| N5–N6 | 1.146 | 1 | 4.229 | 0.57 | 0.57 |
| N2–N7 | 1.159 | 1 | 4.095 | 0.58 | 0.58 |
| N1–N4 | 1.167 | 1 | 4.005 | 0.58 | 0.58 |
| N3–N9 | 1.172 | 1 | 3.607 | 0.47 | 0.70 |
| N8–N9 | 1.182 | 1 | 3.508 | 0.47 | 0.71 |
| Tl1–Tl7 | 3.145 | 1 | 0.199 | 1.57 | 1.57 |
| Tl3–Tl7 | 3.146 | 1 | 0.198 | 1.57 | 1.57 |
| Tl2–Tl4 | 3.164 | 1 | 0.184 | 1.58 | 1.58 |
| Tl4–Tl5 | 3.167 | 1 | 0.182 | 1.58 | 1.58 |
| Tl4–Tl7 | 3.175 | 1 | 0.181 | 1.59 | 1.59 |
| Tl2–Tl6 | 3.186 | 1 | 0.179 | 1.59 | 1.59 |
| Tl1–Tl5 | 3.216 | 1 | 0.179 | 1.61 | 1.61 |
| Tl1–Tl6 | 3.218 | 1 | 0.173 | 1.61 | 1.61 |
| Tl3–Tl4 | 3.223 | 1 | 0.172 | 1.61 | 1.61 |
| Tl1–Tl4 | 3.256 | 1 | 0.162 | 1.63 | 1.63 |
| Tl5–Tl6 | 3.258 | 1 | 0.162 | 1.63 | 1.63 |
| Tl2–Tl3 | 3.287 | 1 | 0.163 | 1.64 | 1.64 |
| Tl6–Tl7 | 3.289 | 1 | 0.155 | 1.64 | 1.64 |
| Tl3–Tl6 | 3.306 | 1 | 0.151 | 1.65 | 1.65 |
| Tl2–Tl5 | 3.348 | 1 | 0.149 | 1.67 | 1.67 |
| Tl4–Tl6 | 3.376 | 1 | 0.128 | 1.69 | 1.69 |
| K5–N8 | 2.796 | 1 | 0.099 | 1.40 | 1.40 |
| Cs7–N2 | 3.047 | 1 | 0.107 | 1.65 | 1.40 |
| Cs4–N4 | 3.056 | 1 | 0.104 | 1.65 | 1.41 |
| Cs5–N7 | 3.058 | 1 | 0.104 | 1.68 | 1.38 |
| Cs5–N4 | 3.162 | 1 | 0.092 | 1.71 | 1.45 |
| Cs5–N6 | 3.164 | 1 | 0.084 | 1.71 | 1.46 |
| Cs4–N3 | 3.165 | 1 | 0.091 | 1.71 | 1.46 |
| Cs7–N8 | 3.187 | 1 | 0.091 | 1.72 | 1.47 |
| Cs7–N4 | 3.207 | 1 | 0.085 | 1.73 | 1.48 |
| Cs7–N1 | 3.208 | 1 | 0.084 | 1.73 | 1.48 |
| Rb6–N1 | 2.826 | 1 | 0.122 | 1.47 | 1.36 |
| Rb6–N2 | 3.007 | 1 | 0.088 | 1.56 | 1.44 |
| Rb6–N5 | 3.020 | 1 | 0.083 | 1.60 | 1.42 |
| Rb5–N8 | 3.029 | 1 | 0.091 | 1.58 | 1.45 |
| Rb5–N5 | 3.052 | 1 | 0.077 | 1.59 | 1.46 |
| K2–Tl2 | 3.501 | 1 | 0.061 | 1.58 | 1.93 |
| K4–Tl2 | 3.558 | 1 | 0.061 | 1.57 | 1.99 |
| K2–Tl1 | 3.568 | 1 | 0.056 | 1.61 | 1.96 |
| K6–Tl4 | 3.574 | 1 | 0.060 | 1.57 | 2.00 |
| K6–Tl2 | 3.597 | 1 | 0.054 | 1.62 | 1.98 |
| K6–Tl5 | 3.631 | 1 | 0.050 | 1.63 | 2.00 |
| K3–Tl2 | 3.633 | 1 | 0.059 | 1.56 | 2.07 |
| K2–Tl5 | 3.638 | 1 | 0.053 | 1.60 | 2.04 |
| K1–Tl5 | 3.649 | 1 | 0.058 | 1.57 | 2.08 |
| K2–Tl3 | 3.667 | 1 | 0.051 | 1.61 | 2.05 |
| K2–Tl4 | 3.687 | 1 | 0.053 | 1.62 | 2.06 |
| K6–Tl3 | 3.692 | 1 | 0.048 | 1.62 | 2.07 |
| K4–Tl5 | 3.729 | 1 | 0.051 | 1.64 | 2.09 |
| K6–Tl6 | 3.733 | 1 | 0.052 | 1.61 | 2.13 |
| K2–Tl6 | 3.842 | 1 | 0.045 | 1.65 | 2.19 |
| Rb7–Tl2 | 3.642 | 1 | 0.064 | 1.71 | 1.93 |
| Rb7–Tl5 | 3.781 | 1 | 0.053 | 1.74 | 2.04 |
| Rb7–Tl6 | 4.063 | 1 | 0.043 | 1.83 | 2.23 |
| Cs3–Tl1 | 3.696 | 1 | 0.070 | 1.85 | 1.85 |
| Cs1–Tl7 | 3.748 | 1 | 0.075 | 1.84 | 1.91 |
| Cs3–Tl3 | 3.802 | 1 | 0.062 | 1.86 | 1.94 |
| Cs6–Tl7 | 3.844 | 1 | 0.066 | 1.85 | 2.00 |
| Cs4–Tl4 | 3.897 | 1 | 0.056 | 1.91 | 1.99 |
| Cs5–Tl7 | 3.943 | 1 | 0.050 | 1.93 | 2.01 |
| Cs2–Tl1 | 3.984 | 1 | 0.056 | 1.91 | 2.07 |
| Cs2–Tl6 | 4.020 | 1 | 0.050 | 1.93 | 2.09 |
| Cs3–Tl7 | 4.033 | 1 | 0.050 | 1.98 | 2.06 |
| Cs5–Tl3 | 4.066 | 1 | 0.045 | 1.95 | 2.11 |
| Cs3–Tl6 | 4.100 | 1 | 0.048 | 1.97 | 2.13 |
| Cs2–Tl3 | 4.123 | 1 | 0.048 | 1.98 | 2.14 |
| Cs3–Tl4 | 4.134 | 1 | 0.046 | 1.98 | 2.15 |
| Cs4–Tl1 | 4.138 | 1 | 0.045 | 1.99 | 2.15 |
| Cs5–Tl6 | 4.165 | 1 | 0.043 | 2.00 | 2.17 |
| Cs6–Tl1 | 4.171 | 1 | 0.046 | 1.96 | 2.21 |
| Cs5–Tl1 | 4.220 | 1 | 0.037 | 2.03 | 2.19 |
| Cs4–Tl7 | 4.228 | 1 | 0.033 | 2.07 | 2.16 |
| Cs2–Tl5 | 4.266 | 1 | 0.039 | 2.01 | 2.26 |
| Cs1–Tl3 | 4.562 | 1 | 0.034 | 2.10 | 2.46 |
| Cs1–Cs3 | 4.069 | 1 | 0.030 | 2.03 | 2.03 |
| Cs3–Cs6 | 4.106 | 1 | 0.028 | 2.05 | 2.05 |
| Cs3–Cs5 | 4.124 | 1 | 0.027 | 2.06 | 2.06 |
| Cs4–Cs6 | 4.203 | 1 | 0.023 | 2.10 | 2.10 |
| Cs6–Cs7 | 4.203 | 1 | 0.024 | 2.10 | 2.10 |
| Cs3–Cs4 | 4.222 | 1 | 0.021 | 2.11 | 2.11 |
| Cs1–Cs5 | 4.231 | 1 | 0.022 | 2.12 | 2.12 |
| Cs2–Cs5 | 4.497 | 1 | 0.015 | 2.25 | 2.25 |
| K5–Rb5 | 4.076 | 1 | 0.017 | 1.96 | 2.12 |
| K6–Rb7 | 4.425 | 1 | 0.016 | 2.12 | 2.30 |
| K4–Rb7 | 4.496 | 1 | 0.021 | 2.16 | 2.34 |
| K1–Rb7 | 4.508 | 1 | 0.017 | 2.16 | 2.34 |
| K3–Rb7 | 4.588 | 1 | 0.018 | 2.20 | 2.39 |
| K4–K6 | 4.242 | 1 | 0.015 | 2.12 | 2.12 |
| K3–K4 | 4.298 | 1 | 0.017 | 2.15 | 2.15 |
| K1–K4 | 4.539 | 1 | 0.017 | 2.31 | 2.22 |
| K1–K4 | 4.570 | 1 | 0.015 | 2.38 | 2.19 |
| Cs1–Rb6 | 4.255 | 1 | 0.017 | 2.26 | 2.00 |
| Cs1–Rb5 | 4.491 | 1 | 0.015 | 2.34 | 2.16 |
| Rb5–Rb6 | 4.210 | 1 | 0.016 | 2.10 | 2.10 |
| Rb1–Rb2 | 4.574 | 1 | 0.015 | 2.29 | 2.29 |
| Rb3–Rb4 | 4.577 | 1 | 0.015 | 2.29 | 2.29 |
| Cs3–K6 | 4.155 | 1 | 0.017 | 2.24 | 1.91 |
| Cs2–K2 | 4.388 | 1 | 0.015 | 2.37 | 2.02 |
| Cs2–K2 | 4.414 | 1 | 0.015 | 2.38 | 2.03 |
| Cs2–K6 | 4.423 | 1 | 0.013 | 2.39 | 2.03 |

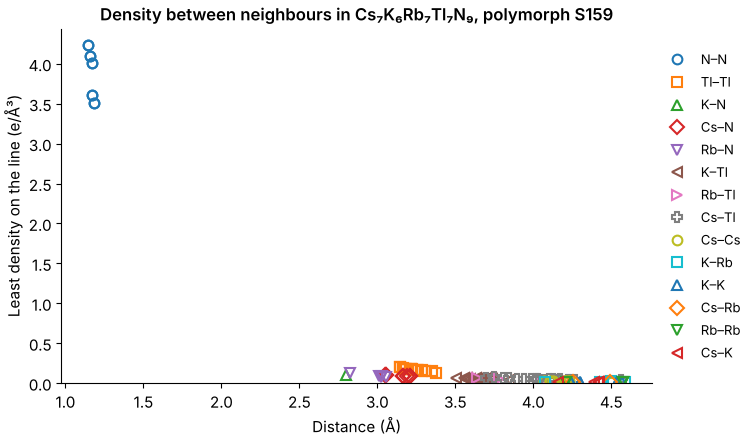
The least electron density on the straight line between each pair of neighbours, against their distance.

This is the density in e/Å³ along the densest contact of each pair of elements, against the share of the way from the first atom to the second.

| Share | N–N, 1.15 Å | Tl–Tl, 3.15 Å | K–N, 2.80 Å | Cs–N, 3.05 Å | Rb–N, 2.83 Å | K–Tl, 3.56 Å | Rb–Tl, 3.64 Å | Cs–Tl, 3.75 Å | Cs–Cs, 4.07 Å | K–Rb, 4.50 Å | K–K, 4.30 Å | Cs–Rb, 4.25 Å | Rb–Rb, 4.21 Å | Cs–K, 4.16 Å |
| --- | --- | --- | --- | --- | --- | --- | --- | --- | --- | --- | --- | --- | --- | --- |
| 0.15 | 20 | 16 | 4.63 | 16.4 | 9.93 | 3.49 | 3.67 | 6.26 | 4.25 | 2.11 | 2.39 | 3.48 | 2.56 | 3.88 |
| 0.20 | 8.07 | 6.16 | 3.24 | 4.27 | 3.33 | 1.78 | 1.82 | 1.92 | 1.52 | 0.713 | 0.878 | 1.33 | 1.19 | 1.43 |
| 0.25 | 5.3 | 2.32 | 1.89 | 1.83 | 1.96 | 0.746 | 0.891 | 0.98 | 0.769 | 0.218 | 0.284 | 0.655 | 0.484 | 0.711 |
| 0.30 | 4.67 | 0.982 | 0.969 | 1.06 | 1.15 | 0.296 | 0.397 | 0.505 | 0.364 | 0.0723 | 0.0946 | 0.296 | 0.183 | 0.326 |
| 0.35 | 4.46 | 0.495 | 0.471 | 0.627 | 0.632 | 0.126 | 0.177 | 0.249 | 0.164 | 0.0329 | 0.038 | 0.128 | 0.0709 | 0.143 |
| 0.40 | 4.34 | 0.3 | 0.232 | 0.354 | 0.336 | 0.071 | 0.0905 | 0.129 | 0.0741 | 0.0232 | 0.0223 | 0.0564 | 0.0317 | 0.0634 |
| 0.45 | 4.26 | 0.22 | 0.129 | 0.2 | 0.188 | 0.0616 | 0.0647 | 0.0824 | 0.0385 | 0.021 | 0.0182 | 0.0279 | 0.0192 | 0.0316 |
| 0.50 | 4.23 | 0.199 | 0.0989 | 0.126 | 0.128 | 0.0747 | 0.0685 | 0.076 | 0.0296 | 0.0208 | 0.0174 | 0.0181 | 0.0164 | 0.02 |
| 0.55 | 4.26 | 0.219 | 0.117 | 0.107 | 0.13 | 0.107 | 0.0936 | 0.0963 | 0.0394 | 0.0222 | 0.0182 | 0.018 | 0.0196 | 0.0175 |
| 0.60 | 4.35 | 0.297 | 0.182 | 0.139 | 0.187 | 0.168 | 0.146 | 0.146 | 0.076 | 0.0282 | 0.0224 | 0.0285 | 0.0326 | 0.0223 |
| 0.65 | 4.46 | 0.492 | 0.314 | 0.232 | 0.317 | 0.291 | 0.254 | 0.245 | 0.167 | 0.0499 | 0.0381 | 0.0649 | 0.0725 | 0.0436 |
| 0.70 | 4.67 | 0.979 | 0.568 | 0.43 | 0.576 | 0.57 | 0.503 | 0.467 | 0.368 | 0.123 | 0.0948 | 0.171 | 0.186 | 0.116 |
| 0.75 | 5.32 | 2.32 | 1.04 | 0.838 | 1.07 | 1.32 | 1.17 | 1.05 | 0.773 | 0.344 | 0.285 | 0.461 | 0.488 | 0.344 |
| 0.80 | 8.04 | 6.16 | 1.84 | 1.6 | 1.92 | 3.67 | 3.31 | 2.91 | 1.52 | 0.938 | 0.877 | 1.16 | 1.2 | 1.02 |
| 0.85 | 20.2 | 16 | 2.99 | 2.86 | 3.19 | 11.1 | 10.3 | 9.29 | 4.25 | 2.21 | 2.39 | 2.51 | 2.56 | 2.6 |

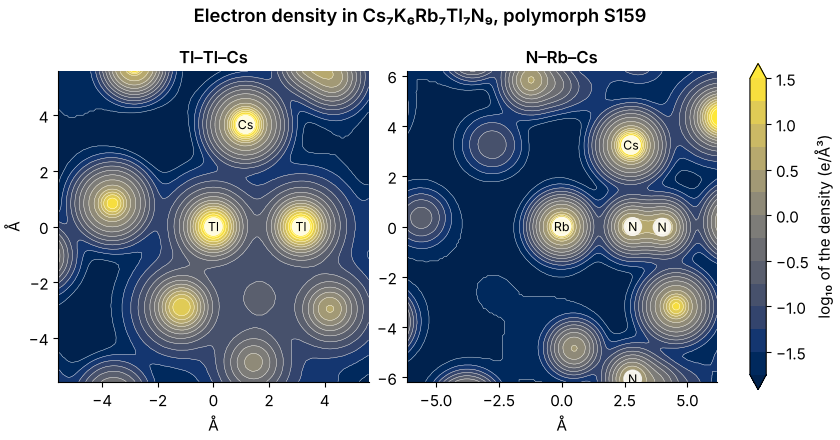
The density of all electrons in planes through Tl–Tl–Cs and N–Rb–Cs, with contours a quarter of a decade apart. Atoms within 0.35 Å of a plane are labelled.

The electron localisation function, ELF, is near 1 where electrons pair, 0.5 in a uniform gas, and near 0 between closed shells. It was found from the smooth valence orbitals on a grid of 54×54×140 points, so it is only qualitative near a nucleus, and means nothing inside the cores. These are its values along the same lines.

| Share | N–N | Tl–Tl | K–N | Cs–N | Rb–N | K–Tl | Rb–Tl | Cs–Tl | Cs–Cs | K–Rb | K–K | Cs–Rb | Rb–Rb | Cs–K |
| --- | --- | --- | --- | --- | --- | --- | --- | --- | --- | --- | --- | --- | --- | --- |
| 0.25 | 0.50 | 0.25 | 0.87 | 0.89 | 0.89 | 0.80 | 0.86 | 0.89 | 0.90 | 0.51 | 0.63 | 0.88 | 0.82 | 0.89 |
| 0.30 | 0.66 | 0.36 | 0.83 | 0.90 | 0.88 | 0.53 | 0.72 | 0.82 | 0.83 | 0.11 | 0.22 | 0.80 | 0.59 | 0.81 |
| 0.35 | 0.77 | 0.35 | 0.69 | 0.85 | 0.80 | 0.15 | 0.35 | 0.61 | 0.66 | 0.03 | 0.04 | 0.58 | 0.21 | 0.60 |
| 0.40 | 0.83 | 0.29 | 0.32 | 0.72 | 0.55 | 0.04 | 0.08 | 0.23 | 0.26 | 0.04 | 0.02 | 0.20 | 0.04 | 0.23 |
| 0.45 | 0.86 | 0.28 | 0.07 | 0.37 | 0.18 | 0.06 | 0.04 | 0.08 | 0.04 | 0.09 | 0.05 | 0.03 | 0.01 | 0.05 |
| 0.50 | 0.87 | 0.28 | 0.03 | 0.09 | 0.04 | 0.20 | 0.10 | 0.10 | 0.01 | 0.10 | 0.07 | 0.01 | 0.01 | 0.02 |
| 0.55 | 0.87 | 0.27 | 0.09 | 0.04 | 0.06 | 0.38 | 0.25 | 0.27 | 0.04 | 0.05 | 0.05 | 0.01 | 0.02 | 0.01 |
| 0.60 | 0.83 | 0.28 | 0.41 | 0.14 | 0.28 | 0.41 | 0.35 | 0.44 | 0.28 | 0.03 | 0.03 | 0.02 | 0.04 | 0.01 |
| 0.65 | 0.76 | 0.34 | 0.74 | 0.54 | 0.70 | 0.40 | 0.36 | 0.44 | 0.67 | 0.07 | 0.04 | 0.17 | 0.21 | 0.05 |
| 0.70 | 0.65 | 0.36 | 0.85 | 0.84 | 0.88 | 0.42 | 0.40 | 0.44 | 0.83 | 0.35 | 0.22 | 0.57 | 0.59 | 0.32 |
| 0.75 | 0.49 | 0.25 | 0.89 | 0.91 | 0.92 | 0.36 | 0.37 | 0.41 | 0.90 | 0.73 | 0.63 | 0.81 | 0.81 | 0.70 |

| Pair | Mean ELF where the density is least |
| --- | --- |
| N–N | 0.82 |
| Tl–Tl | 0.24 |
| K–N | 0.03 |
| Cs–N | 0.04 |
| Rb–N | 0.03 |
| K–Tl | 0.04 |
| Rb–Tl | 0.05 |
| Cs–Tl | 0.06 |
| Cs–Cs | 0.01 |
| K–Rb | 0.07 |
| K–K | 0.12 |
| Cs–Rb | 0.01 |
| Rb–Rb | 0.05 |
| Cs–K | 0.02 |

Its maxima above 0.6 that lie over 0.45 Å from every nucleus mark bonding pairs, lone pairs, or the closed outer shell of an anion or a cation. One this close to a heavy atom can lie inside its core. In a void with almost no density the function is unreliable. Those over 0.5 Å beyond the nearest atom's covalent radius aren't listed. This is the highest beside each site.

| Nearest site | ELF | Fractional position | Distance (Å) | Next nearest | Its distance (Å) |
| --- | --- | --- | --- | --- | --- |
| N6 | 0.94 | 0.944 0.648 0.200 | 0.64 | N5 | 1.78 |
| N5 | 0.93 | 0.852 0.574 0.293 | 0.62 | N6 | 1.76 |
| N7 | 0.93 | 0.852 0.907 0.193 | 0.59 | N2 | 1.75 |
| N2 | 0.93 | 0.685 0.963 0.271 | 0.61 | N7 | 1.77 |
| N1 | 0.92 | 0.148 0.926 0.264 | 0.63 | N4 | 1.76 |
| N4 | 0.92 | 0.352 0.981 0.200 | 0.66 | N1 | 1.82 |
| Cs5 | 0.91 | 0.111 0.833 0.093 | 0.89 | N4 | 3.33 |
| Cs1 | 0.91 | 0.111 0.204 0.214 | 0.90 | N1 | 2.70 |
| Cs3 | 0.91 | 0.778 0.463 0.057 | 0.89 | K6 | 3.41 |
| Cs4 | 0.91 | 0.537 0.000 0.157 | 0.87 | N4 | 2.56 |
| Cs2 | 0.91 | 0.685 0.889 0.950 | 0.89 | K2 | 3.72 |
| Cs7 | 0.91 | 0.593 0.093 0.343 | 0.89 | N2 | 2.66 |
| Cs6 | 0.91 | 0.407 0.685 0.207 | 0.87 | N4 | 2.70 |
| N3 | 0.90 | 0.648 0.259 0.193 | 0.69 | N9 | 1.72 |
| N8 | 0.90 | 0.481 0.352 0.321 | 0.68 | N9 | 1.73 |
| Rb6 | 0.90 | 0.000 0.870 0.307 | 0.79 | N1 | 2.35 |
| Rb5 | 0.90 | 0.870 0.463 0.421 | 0.73 | N8 | 3.65 |
| Rb4 | 0.90 | 0.630 0.870 0.514 | 0.77 | Cs7 | 4.14 |
| Rb2 | 0.89 | 0.148 0.685 0.621 | 0.77 | K1 | 4.10 |
| Rb1 | 0.89 | 0.093 0.148 0.507 | 0.74 | Rb6 | 4.18 |
| Rb7 | 0.89 | 0.056 0.593 0.814 | 0.74 | Tl5 | 3.31 |
| Rb3 | 0.89 | 0.593 0.389 0.579 | 0.75 | Rb1 | 4.40 |
| K5 | 0.88 | 0.315 0.519 0.421 | 0.69 | N8 | 3.48 |
| K6 | 0.88 | 0.741 0.352 0.936 | 0.68 | Tl6 | 3.35 |
| K4 | 0.88 | 0.407 0.204 0.793 | 0.66 | Tl2 | 3.19 |
| K3 | 0.88 | 0.907 0.019 0.771 | 0.68 | Tl2 | 3.37 |
| K1 | 0.88 | 0.500 0.759 0.736 | 0.70 | K4 | 4.17 |
| K2 | 0.88 | 0.222 0.889 0.957 | 0.65 | Tl3 | 3.29 |
| N9 | 0.84 | 0.593 0.370 0.286 | 0.57 | N8 | 0.67 |

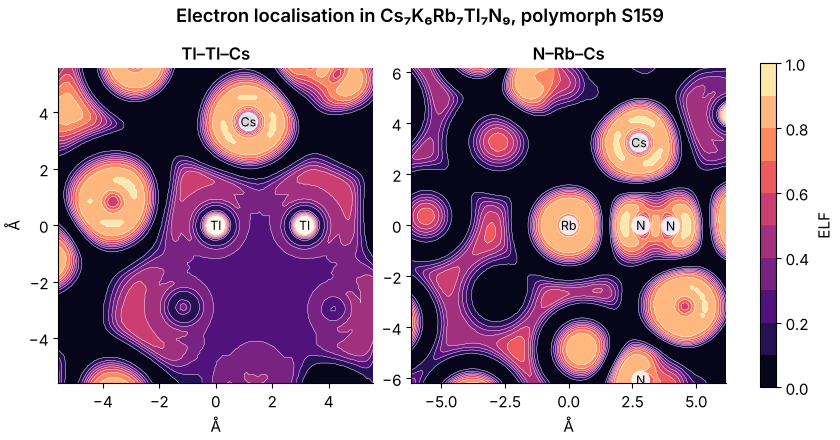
The electron localisation function of the valence electrons in planes through Tl–Tl–Cs and N–Rb–Cs. Atoms within 0.35 Å of a plane are labelled, and values inside their cores mean nothing. Any specks or ragged edges where the density is low are numerical noise.

VASP averages an electron's electrostatic energy in the smooth density over a small sphere round each nucleus. Between atoms of one element, a lower energy tends to bind the core electrons more tightly. It isn't a core level, which also feels exchange and correlation, and the true shape of the atom's own shells inside its sphere. So calculated core levels can split by more or less. These are VASP's values in eV, with the atoms in order of atomic number.

```
 average (electrostatic) potential at core
       1-127.7488       2-127.6287       3-127.1255       4-127.6815       5-127.9869
       6-128.0454       7-127.6911       8-127.0724       9-131.0055      10 -86.6609
      11 -86.0889      12 -86.5857      13 -86.4859      14 -86.7641      15 -86.2690
      16 -61.5544      17 -61.5736      18 -61.5363      19 -61.5515      20 -61.4529
      21 -61.1915      22 -61.2472      23 -78.4540      24 -78.4666      25 -78.2756
      26 -78.1311      27 -78.0028      28 -78.4396      29 -78.4669      30 -57.1007
      31 -57.1355      32 -57.1010      33 -57.0828      34 -57.1187      35 -57.0514
      36 -57.0364
```

| Site | Energy at the core (eV) | Below the element's mean (eV) | Madelung potential of the Bader charges (V) | Of the nominal charges (V) |
| --- | --- | --- | --- | --- |
| Cs1 | -78.454 | +0.13 | -5.93 | -78.08 |
| Cs2 | -78.467 | +0.15 | -3.80 | +30.14 |
| Cs3 | -78.276 | -0.04 | -6.28 | -29.27 |
| Cs4 | -78.131 | -0.19 | -6.42 | -47.40 |
| Cs5 | -78.003 | -0.32 | -6.40 | -45.90 |
| Cs6 | -78.440 | +0.12 | -6.72 | -81.07 |
| Cs7 | -78.467 | +0.15 | -3.79 | -70.95 |
| K1 | -86.661 | +0.19 | +1.83 | +47.17 |
| K2 | -86.089 | -0.39 | -6.68 | +36.57 |
| K3 | -86.586 | +0.11 | +1.32 | +46.13 |
| K4 | -86.486 | +0.01 | -2.02 | +48.50 |
| K5 | -86.764 | +0.29 | +2.66 | -46.58 |
| K6 | -86.269 | -0.21 | -5.92 | +40.67 |
| Rb1 | -61.554 | +0.11 | +2.09 | +4.56 |
| Rb2 | -61.574 | +0.13 | +2.44 | +18.78 |
| Rb3 | -61.536 | +0.09 | +3.12 | +22.06 |
| Rb4 | -61.551 | +0.11 | +2.08 | +8.14 |
| Rb5 | -61.453 | +0.01 | -1.72 | -54.63 |
| Rb6 | -61.191 | -0.25 | -3.82 | -73.81 |
| Rb7 | -61.247 | -0.20 | -2.38 | +49.58 |
| Tl1 | -57.101 | +0.01 | -0.93 | +7.00 |
| Tl2 | -57.136 | +0.05 | +1.19 | +48.85 |
| Tl3 | -57.101 | +0.01 | -0.54 | +11.96 |
| Tl4 | -57.083 | -0.01 | -2.71 | +24.46 |
| Tl5 | -57.119 | +0.03 | +0.94 | +47.18 |
| Tl6 | -57.051 | -0.04 | -2.02 | +29.58 |
| Tl7 | -57.036 | -0.05 | -2.05 | -23.71 |
| N1 | -127.749 | -0.25 | +0.27 | -73.81 |
| N2 | -127.629 | -0.37 | +0.17 | -83.05 |
| N3 | -127.126 | -0.87 | -3.41 | -80.26 |
| N4 | -127.681 | -0.32 | -0.64 | -70.11 |
| N5 | -127.987 | -0.01 | -0.56 | -82.70 |
| N6 | -128.045 | +0.05 | -2.00 | -79.39 |
| N7 | -127.691 | -0.31 | -1.34 | -79.04 |
| N8 | -127.072 | -0.93 | -2.70 | -76.50 |
| N9 | -131.006 | +3.01 | -2.00 | -100.66 |

The Madelung potentials are Ewald sums over point charges at the other nuclei. A higher one binds electrons more tightly, but it leaves out the atom's own charge and the shapes of its neighbours, so it need not follow small shifts. Their energy, E = ½ Σ qV, is -0.49 eV per atom with the Bader charges and 29.81 with the nominal ones.

## Vibrations at the zone centre, in DFT: polymorph S159 of Cs7K6Rb7Tl7N9

### The relaxed cell

Frequencies are curvatures of the energy at its minimum, and a low one moves a lot with a small error in the structure. So the cell and the atoms were relaxed again with the settings that give the forces: r²SCAN+rVV10 in our DFT code, with projector-augmented waves up to 500 eV and a mesh of 4×4×2 k-points through Γ. All the runs here are without spin polarisation or spin–orbit coupling, so what follows holds for the unpolarised crystal only. Our DFT code's steps follow, between which the energy can also shift slightly as the basis follows the cell. The aim was forces under 0.004 eV/Å and stresses under 0.01 GPa.

| Step | Energy above the lowest (meV/atom) | Largest force component (eV/Å) | Pressure (GPa) |
| --- | --- | --- | --- |
| 1 | 0.185 | 0.1794 | -0.026 |
| 2 | 0.106 | 0.0807 | 0.009 |
| 3 | 0.009 | 0.0115 | 0.002 |
| 4 | 0.007 | 0.0343 | -0.003 |
| 5 | 0.001 | 0.0046 | 0.001 |
| 6 | 0.000 | 0.0018 | 0.000 |

The volume went from 47.151 to 47.058 Å³ per atom. The total energy at rest is -4322.8874 eV per atom, which compares only with runs of the same build and settings. The space group is P1 and the point group 1. The primitive cell that it returned, averaged over that symmetry, has these vectors, as rows in Å. They fix the Cartesian axes x, y and z of every tensor below:

```
 8.6752   0.0164  -0.0002
-0.1281   8.9756  -0.0158
-1.5156  -1.8314  21.7597
```

| Atom | Fractional coordinates in the primitive cell |
| --- | --- |
| N1 | 0.21385 0.94358 0.25628 |
| N2 | 0.73454 0.94719 0.25439 |
| N3 | 0.66051 0.31688 0.21576 |
| N4 | 0.30525 0.96767 0.22172 |
| N5 | 0.87288 0.60435 0.27090 |
| N6 | 0.91201 0.63720 0.22492 |
| N7 | 0.81294 0.92241 0.21419 |
| N8 | 0.55315 0.37698 0.31044 |
| N9 | 0.60736 0.34500 0.26308 |
| K1 | 0.49038 0.70758 0.75742 |
| K2 | 0.25418 0.89130 0.93082 |
| K3 | 0.92681 0.03231 0.74301 |
| K4 | 0.39193 0.21083 0.76112 |
| K5 | 0.36738 0.49935 0.40074 |
| K6 | 0.73037 0.29667 0.91012 |
| Rb1 | 0.14301 0.16295 0.53838 |
| Rb2 | 0.14165 0.67594 0.58572 |
| Rb3 | 0.66024 0.38324 0.59999 |
| Rb4 | 0.63479 0.87799 0.55010 |
| Rb5 | 0.83472 0.47447 0.39342 |
| Rb6 | 1.00007 0.88654 0.34379 |
| Rb7 | 0.01324 0.53746 0.78767 |
| Cs1 | 0.02176 0.24173 0.22624 |
| Cs2 | 0.75782 0.81703 0.94651 |
| Cs3 | 0.76456 0.44555 0.09500 |
| Cs4 | 0.52096 0.04875 0.12410 |
| Cs5 | 0.05142 0.82036 0.12332 |
| Cs6 | 0.50157 0.66381 0.22221 |
| Cs7 | 0.50699 0.04570 0.34927 |
| Tl1 | 0.41868 0.63291 0.03142 |
| Tl2 | 0.12557 0.22941 0.87830 |
| Tl3 | 0.04254 0.17564 0.01886 |
| Tl4 | 0.38227 0.27763 0.98766 |
| Tl5 | 0.38098 0.51444 0.88868 |
| Tl6 | 0.08606 0.51375 0.97258 |
| Tl7 | 0.23177 0.41871 0.10653 |

On the 4×4×2 k-mesh, r²SCAN+rVV10 gives this structure no gap. The levels are filled as a metal's, with a Gaussian smearing of 0.1 eV, and the frequencies can depend on both that width and the mesh. The response to an electric field wasn't calculated, as that is done here only for gaps above 0.3 eV.

### Displaced cells and force constants

Each atom that symmetry doesn't relate to an earlier one was moved by 0.015 Å, in as many directions as its site's symmetry needs, and in both senses unless symmetry turns one into the other. That takes 216 cells, where there would be 216 without symmetry. Our DFT code returned these energies in eV (at zero smearing) and forces along x, y and z in eV/Å, with the shifts in Å:

```
at rest; energy -155623.946358
N1 0.00051 0.00082 -0.00094
N2 0.00096 0.00133 -0.00030
N3 -0.00052 0.00000 -0.00064
N4 -0.00123 -0.00111 0.00092
N5 -0.00060 -0.00176 0.00066
N6 0.00088 0.00041 -0.00023
N7 -0.00002 -0.00055 0.00078
N8 0.00012 0.00089 0.00145
N9 0.00063 -0.00066 -0.00077
K1 0.00017 0.00018 -0.00005
K2 -0.00005 0.00003 0.00014
K3 -0.00004 0.00006 0.00002
K4 0.00009 0.00018 0.00005
K5 -0.00013 -0.00014 -0.00004
K6 0.00001 0.00003 0.00001
Rb1 -0.00006 0.00001 -0.00010
Rb2 -0.00005 -0.00023 -0.00009
Rb3 -0.00009 -0.00010 -0.00004
Rb4 -0.00014 -0.00008 0.00011
Rb5 -0.00013 -0.00015 0.00010
Rb6 -0.00019 0.00044 -0.00073
Rb7 0.00015 0.00008 -0.00009
Cs1 0.00030 0.00026 -0.00033
Cs2 0.00002 -0.00001 0.00002
Cs3 0.00000 -0.00019 -0.00028
Cs4 -0.00019 -0.00004 0.00006
Cs5 0.00039 0.00063 0.00008
Cs6 -0.00009 -0.00008 -0.00006
Cs7 -0.00046 -0.00014 0.00017
Tl1 -0.00015 -0.00029 0.00009
Tl2 -0.00004 0.00004 0.00000
Tl3 0.00015 0.00023 -0.00004
Tl4 -0.00009 -0.00001 -0.00003
Tl5 -0.00026 -0.00016 0.00011
Tl6 -0.00007 0.00023 0.00006
Tl7 0.00017 -0.00013 -0.00009

N1 moved by 0.01500 0.00003 0.00000; energy -155623.941685
N1 -0.66819 -0.21651 0.56939
N2 -0.02765 0.00653 0.02649
N3 0.00125 -0.00049 -0.00400
N4 0.64389 0.21441 -0.56858
N5 -0.00581 -0.00796 0.01466
N6 0.00643 0.00814 -0.01527
N7 0.02662 -0.00520 -0.02618
N8 -0.00039 -0.00050 0.00016
N9 0.00049 0.00020 0.00256
K1 0.00030 0.00034 -0.00014
K2 0.00006 0.00005 -0.00007
K3 -0.00022 -0.00003 0.00004
K4 0.00024 0.00002 -0.00022
K5 -0.00077 0.00026 0.00048
K6 -0.00001 -0.00009 -0.00003
Rb1 -0.00016 -0.00003 -0.00049
Rb2 -0.00005 -0.00009 -0.00023
Rb3 -0.00009 -0.00022 0.00003
Rb4 -0.00009 -0.00008 -0.00008
Rb5 0.00052 -0.00020 0.00007
Rb6 0.00223 0.00075 -0.00149
Rb7 0.00004 0.00020 -0.00032
Cs1 -0.00767 0.00700 -0.00095
Cs2 -0.00030 0.00010 -0.00059
Cs3 -0.00039 -0.00028 -0.00096
Cs4 0.00908 0.00288 -0.00766
Cs5 -0.00820 -0.00385 -0.00798
Cs6 0.01109 -0.00811 -0.00013
Cs7 0.01847 0.00291 0.01423
Tl1 -0.00044 0.00102 0.00129
Tl2 0.00037 0.00014 0.00055
Tl3 0.00004 -0.00108 0.00126
Tl4 0.00064 -0.00027 0.00088
Tl5 -0.00072 0.00004 0.00059
Tl6 -0.00107 0.00053 0.00095
Tl7 0.00045 -0.00053 0.00173

N1 moved by -0.01500 -0.00003 0.00000; energy -155623.941265
N1 0.63297 0.19900 -0.52004
N2 0.02937 -0.00385 -0.02704
N3 -0.00232 0.00048 0.00271
N4 -0.61000 -0.19734 0.51860
N5 0.00470 0.00444 -0.01353
N6 -0.00476 -0.00734 0.01505
N7 -0.02657 0.00409 0.02761
N8 0.00063 0.00226 0.00279
N9 0.00081 -0.00151 -0.00412
K1 0.00003 0.00002 0.00004
K2 -0.00015 0.00001 0.00035
K3 0.00014 0.00015 0.00000
K4 -0.00006 0.00034 0.00032
K5 0.00052 -0.00055 -0.00056
K6 0.00003 0.00014 0.00006
Rb1 0.00004 0.00004 0.00030
Rb2 -0.00005 -0.00035 0.00004
Rb3 -0.00010 0.00002 -0.00011
Rb4 -0.00018 -0.00008 0.00029
Rb5 -0.00077 -0.00009 0.00012
Rb6 -0.00304 -0.00006 0.00047
Rb7 0.00027 -0.00003 0.00015
Cs1 0.00827 -0.00648 0.00028
Cs2 0.00035 -0.00011 0.00063
Cs3 0.00040 -0.00011 0.00040
Cs4 -0.00941 -0.00293 0.00770
Cs5 0.00894 0.00509 0.00810
Cs6 -0.01116 0.00784 -0.00003
Cs7 -0.01907 -0.00303 -0.01354
Tl1 0.00013 -0.00159 -0.00111
Tl2 -0.00044 -0.00007 -0.00053
Tl3 0.00027 0.00152 -0.00134
Tl4 -0.00079 0.00024 -0.00095
Tl5 0.00020 -0.00036 -0.00038
Tl6 0.00092 -0.00006 -0.00084
Tl7 -0.00012 0.00027 -0.00189

N1 moved by -0.00021 0.01500 -0.00003; energy -155623.945946
N1 -0.19646 -0.07526 0.16987
N2 -0.00695 0.00216 0.00830
N3 -0.00004 0.00016 -0.00200
N4 0.19367 0.06573 -0.17071
N5 -0.00328 -0.00337 0.00544
N6 0.00292 0.00301 -0.00536
N7 0.00750 -0.00076 -0.00839
N8 -0.00008 0.00065 0.00113
N9 0.00053 -0.00081 0.00042
K1 0.00021 0.00023 -0.00013
K2 -0.00001 0.00003 0.00009
K3 -0.00011 0.00010 0.00004
K4 0.00021 0.00014 -0.00010
K5 -0.00014 -0.00059 0.00053
K6 -0.00002 -0.00002 -0.00010
Rb1 -0.00007 -0.00009 -0.00017
Rb2 -0.00004 -0.00016 -0.00018
Rb3 -0.00008 -0.00019 -0.00003
Rb4 -0.00017 -0.00001 -0.00003
Rb5 0.00002 -0.00007 0.00013
Rb6 -0.00029 0.00192 -0.00003
Rb7 0.00014 0.00006 -0.00014
Cs1 -0.00672 0.00779 -0.00133
Cs2 -0.00010 0.00001 -0.00010
Cs3 0.00020 -0.00014 -0.00035
Cs4 0.00361 0.00062 -0.00281
Cs5 -0.00191 0.00003 0.00036
Cs6 0.00268 -0.00204 -0.00050
Cs7 0.00448 0.00121 0.00404
Tl1 -0.00002 -0.00006 0.00036
Tl2 0.00015 0.00002 0.00013
Tl3 0.00015 -0.00026 0.00021
Tl4 0.00002 0.00014 0.00012
Tl5 -0.00039 0.00001 0.00005
Tl6 -0.00020 0.00019 0.00064
Tl7 0.00059 -0.00037 0.00059

N1 moved by 0.00021 -0.01500 0.00003; energy -155623.945602
N1 0.20132 0.08514 -0.17550
N2 0.00922 0.00041 -0.00921
N3 -0.00101 -0.00017 0.00073
N4 -0.19976 -0.07644 0.17635
N5 0.00223 -0.00004 -0.00438
N6 -0.00130 -0.00232 0.00512
N7 -0.00791 -0.00026 0.01028
N8 0.00034 0.00114 0.00178
N9 0.00072 -0.00052 -0.00196
K1 0.00012 0.00014 0.00002
K2 -0.00008 0.00003 0.00020
K3 0.00002 0.00002 0.00000
K4 -0.00003 0.00022 0.00020
K5 -0.00010 0.00033 -0.00063
K6 0.00004 0.00007 0.00012
Rb1 -0.00005 0.00010 -0.00001
Rb2 -0.00007 -0.00029 -0.00001
Rb3 -0.00011 -0.00002 -0.00005
Rb4 -0.00010 -0.00015 0.00024
Rb5 -0.00029 -0.00022 0.00009
Rb6 0.00007 -0.00100 -0.00148
Rb7 0.00016 0.00010 -0.00004
Cs1 0.00726 -0.00718 0.00065
Cs2 0.00015 -0.00002 0.00015
Cs3 -0.00018 -0.00024 -0.00018
Cs4 -0.00413 -0.00074 0.00304
Cs5 0.00283 0.00129 -0.00001
Cs6 -0.00298 0.00201 0.00035
Cs7 -0.00554 -0.00151 -0.00384
Tl1 -0.00028 -0.00055 -0.00020
Tl2 -0.00022 0.00005 -0.00013
Tl3 0.00016 0.00072 -0.00031
Tl4 -0.00020 -0.00015 -0.00020
Tl5 -0.00013 -0.00034 0.00017
Tl6 0.00007 0.00027 -0.00053
Tl7 -0.00025 0.00013 -0.00082

N1 moved by -0.00104 -0.00126 0.01491; energy -155623.941183
N1 0.57729 0.19269 -0.56323
N2 0.02386 -0.00318 -0.02543
N3 -0.00158 0.00028 0.00248
N4 -0.56955 -0.19053 0.53694
N5 0.00425 0.00342 -0.01227
N6 -0.00387 -0.00640 0.01356
N7 -0.02333 0.00470 0.02700
N8 0.00090 0.00249 0.00220
N9 0.00009 -0.00132 -0.00346
K1 0.00001 0.00006 0.00003
K2 -0.00007 0.00001 0.00028
K3 0.00013 0.00012 0.00002
K4 -0.00011 0.00032 0.00031
K5 0.00037 -0.00023 -0.00106
K6 0.00004 0.00015 0.00008
Rb1 -0.00011 0.00005 0.00028
Rb2 -0.00009 -0.00039 0.00004
Rb3 -0.00007 0.00009 0.00001
Rb4 -0.00009 -0.00017 0.00042
Rb5 -0.00071 -0.00032 0.00004
Rb6 -0.00130 0.00005 0.00498
Rb7 0.00023 0.00003 0.00010
Cs1 0.01160 -0.01061 0.00144
Cs2 0.00013 -0.00012 0.00046
Cs3 -0.00013 -0.00053 0.00018
Cs4 -0.01064 -0.00374 0.00853
Cs5 0.01249 0.00661 0.01854
Cs6 -0.01042 0.00859 0.00119
Cs7 -0.00853 -0.00223 -0.00695
Tl1 0.00001 -0.00124 -0.00109
Tl2 -0.00043 -0.00001 -0.00050
Tl3 0.00045 0.00134 -0.00101
Tl4 -0.00093 0.00026 -0.00060
Tl5 0.00017 -0.00052 -0.00022
Tl6 0.00039 0.00014 -0.00112
Tl7 -0.00047 0.00019 -0.00219

N1 moved by 0.00104 0.00126 -0.01491; energy -155623.942049
N1 -0.62969 -0.20744 0.59009
N2 -0.02198 0.00582 0.02482
N3 0.00055 -0.00030 -0.00381
N4 0.62123 0.20505 -0.56391
N5 -0.00538 -0.00694 0.01355
N6 0.00557 0.00718 -0.01403
N7 0.02321 -0.00578 -0.02558
N8 -0.00063 -0.00070 0.00067
N9 0.00115 0.00003 0.00200
K1 0.00032 0.00031 -0.00013
K2 -0.00002 0.00005 0.00000
K3 -0.00022 0.00000 0.00002
K4 0.00029 0.00004 -0.00021
K5 -0.00063 -0.00003 0.00094
K6 -0.00002 -0.00009 -0.00005
Rb1 0.00000 -0.00004 -0.00048
Rb2 -0.00001 -0.00007 -0.00022
Rb3 -0.00011 -0.00030 -0.00008
Rb4 -0.00018 0.00001 -0.00021
Rb5 0.00046 0.00002 0.00016
Rb6 0.00038 0.00065 -0.00582
Rb7 0.00007 0.00014 -0.00028
Cs1 -0.01102 0.01113 -0.00202
Cs2 -0.00009 0.00011 -0.00042
Cs3 0.00014 0.00014 -0.00073
Cs4 0.01037 0.00373 -0.00845
Cs5 -0.01196 -0.00557 -0.01898
Cs6 0.01025 -0.00875 -0.00122
Cs7 0.00770 0.00196 0.00741
Tl1 -0.00033 0.00066 0.00128
Tl2 0.00037 0.00009 0.00052
Tl3 -0.00015 -0.00091 0.00095
Tl4 0.00078 -0.00029 0.00054
Tl5 -0.00069 0.00021 0.00044
Tl6 -0.00054 0.00035 0.00125
Tl7 0.00081 -0.00045 0.00203

N2 moved by 0.01500 0.00003 0.00000; energy -155623.942267
N1 -0.02793 -0.00764 0.01935
N2 -0.55180 0.11190 0.61260
N3 0.00362 -0.00606 -0.00651
N4 0.02716 0.00555 -0.02066
N5 -0.01203 -0.00682 0.02908
N6 0.01348 0.00670 -0.03247
N7 0.52949 -0.10545 -0.61071
N8 0.00221 0.00011 -0.00398
N9 -0.00513 0.00144 0.01072
K1 0.00026 0.00027 -0.00009
K2 0.00000 0.00002 -0.00004
K3 -0.00014 0.00004 0.00001
K4 0.00018 0.00009 -0.00013
K5 -0.00088 0.00047 0.00058
K6 -0.00010 -0.00009 -0.00001
Rb1 -0.00008 -0.00001 -0.00051
Rb2 -0.00007 -0.00016 -0.00008
Rb3 -0.00010 -0.00027 -0.00017
Rb4 -0.00006 0.00000 -0.00018
Rb5 0.00067 0.00024 0.00077
Rb6 0.01635 -0.00544 0.01307
Rb7 0.00006 0.00013 -0.00034
Cs1 0.00780 0.00770 -0.00132
Cs2 0.00011 -0.00002 -0.00057
Cs3 0.00069 -0.00063 -0.00158
Cs4 -0.00789 0.00380 -0.00692
Cs5 0.00899 -0.00328 -0.00615
Cs6 -0.00452 -0.00280 -0.00063
Cs7 -0.00075 0.00036 0.00011
Tl1 0.00035 0.00062 0.00136
Tl2 0.00012 0.00021 0.00012
Tl3 -0.00053 -0.00001 0.00111
Tl4 0.00092 -0.00086 0.00072
Tl5 -0.00024 -0.00025 0.00025
Tl6 -0.00039 0.00056 0.00084
Tl7 0.00017 -0.00040 0.00231

N2 moved by -0.01500 -0.00003 0.00000; energy -155623.942304
N1 0.02904 0.00927 -0.02135
N2 0.53366 -0.10111 -0.56597
N3 -0.00464 0.00606 0.00526
N4 -0.02967 -0.00778 0.02257
N5 0.01094 0.00319 -0.02774
N6 -0.01185 -0.00582 0.03205
N7 -0.50949 0.09642 0.56458
N8 -0.00197 0.00167 0.00691
N9 0.00641 -0.00276 -0.01229
K1 0.00007 0.00010 -0.00002
K2 -0.00010 0.00004 0.00033
K3 0.00005 0.00008 0.00003
K4 0.00000 0.00028 0.00022
K5 0.00063 -0.00076 -0.00068
K6 0.00012 0.00015 0.00004
Rb1 -0.00003 0.00002 0.00031
Rb2 -0.00003 -0.00029 -0.00011
Rb3 -0.00009 0.00006 0.00010
Rb4 -0.00021 -0.00016 0.00039
Rb5 -0.00093 -0.00054 -0.00057
Rb6 -0.01655 0.00613 -0.01415
Rb7 0.00024 0.00003 0.00016
Cs1 -0.00717 -0.00708 0.00062
Cs2 -0.00007 0.00001 0.00060
Cs3 -0.00070 0.00024 0.00104
Cs4 0.00754 -0.00390 0.00709
Cs5 -0.00816 0.00448 0.00622
Cs6 0.00431 0.00258 0.00047
Cs7 -0.00035 -0.00052 0.00042
Tl1 -0.00066 -0.00120 -0.00119
Tl2 -0.00020 -0.00014 -0.00012
Tl3 0.00084 0.00045 -0.00118
Tl4 -0.00108 0.00083 -0.00079
Tl5 -0.00027 -0.00007 -0.00004
Tl6 0.00023 -0.00008 -0.00073
Tl7 0.00015 0.00014 -0.00248

N2 moved by -0.00021 0.01500 -0.00003; energy -155623.946041
N1 0.00626 0.00190 -0.00541
N2 0.11806 -0.05188 -0.13061
N3 -0.00277 0.00356 0.00165
N4 -0.00663 -0.00184 0.00537
N5 0.00529 -0.00849 -0.00071
N6 -0.01049 0.00710 0.00992
N7 -0.10878 0.04273 0.12298
N8 -0.00008 0.00100 0.00292
N9 0.00278 -0.00122 -0.00604
K1 0.00009 0.00012 -0.00004
K2 -0.00008 0.00001 0.00023
K3 0.00005 0.00009 0.00004
K4 0.00004 0.00024 0.00007
K5 0.00030 -0.00033 -0.00037
K6 0.00004 0.00007 0.00010
Rb1 -0.00002 0.00005 0.00013
Rb2 -0.00008 -0.00026 -0.00008
Rb3 -0.00011 -0.00005 0.00003
Rb4 -0.00008 -0.00015 0.00011
Rb5 -0.00035 -0.00096 -0.00050
Rb6 -0.00417 0.00213 -0.00351
Rb7 0.00021 0.00007 0.00004
Cs1 -0.00147 -0.00171 0.00087
Cs2 0.00002 -0.00004 0.00022
Cs3 -0.00041 0.00004 -0.00006
Cs4 0.00097 -0.00043 0.00029
Cs5 -0.00205 0.00090 0.00175
Cs6 0.00612 0.00609 0.00096
Cs7 -0.00209 0.00106 0.00145
Tl1 -0.00017 -0.00040 -0.00040
Tl2 -0.00018 -0.00014 -0.00027
Tl3 0.00023 0.00041 -0.00040
Tl4 -0.00026 0.00031 -0.00003
Tl5 -0.00033 -0.00016 -0.00019
Tl6 0.00004 0.00015 0.00000
Tl7 0.00007 0.00005 -0.00050

N2 moved by 0.00021 -0.01500 0.00003; energy -155623.945906
N1 -0.00483 -0.00019 0.00326
N2 -0.10824 0.04900 0.12048
N3 0.00162 -0.00344 -0.00279
N4 0.00374 -0.00044 -0.00323
N5 -0.00622 0.00525 0.00117
N6 0.01224 -0.00680 -0.00964
N7 0.10080 -0.03804 -0.11168
N8 0.00029 0.00076 0.00013
N9 -0.00139 -0.00006 0.00420
K1 0.00024 0.00025 -0.00007
K2 -0.00002 0.00005 0.00006
K3 -0.00014 0.00003 0.00000
K4 0.00015 0.00012 0.00003
K5 -0.00055 0.00003 0.00030
K6 -0.00002 -0.00002 -0.00007
Rb1 -0.00009 -0.00004 -0.00032
Rb2 -0.00002 -0.00019 -0.00011
Rb3 -0.00008 -0.00015 -0.00011
Rb4 -0.00019 -0.00001 0.00012
Rb5 0.00009 0.00063 0.00071
Rb6 0.00371 -0.00118 0.00189
Rb7 0.00009 0.00009 -0.00021
Cs1 0.00197 0.00209 -0.00152
Cs2 0.00003 0.00003 -0.00018
Cs3 0.00040 -0.00044 -0.00051
Cs4 -0.00123 0.00030 -0.00005
Cs5 0.00276 0.00040 -0.00156
Cs6 -0.00638 -0.00632 -0.00108
Cs7 0.00123 -0.00129 -0.00113
Tl1 -0.00014 -0.00018 0.00057
Tl2 0.00011 0.00021 0.00028
Tl3 0.00008 0.00005 0.00030
Tl4 0.00007 -0.00033 -0.00004
Tl5 -0.00018 -0.00015 0.00043
Tl6 -0.00017 0.00030 0.00011
Tl7 0.00025 -0.00030 0.00028

N2 moved by -0.00104 -0.00126 0.01491; energy -155623.940648
N1 0.02856 0.01032 -0.02450
N2 0.58449 -0.11263 -0.72416
N3 -0.00569 0.00633 0.00553
N4 -0.03028 -0.01049 0.02526
N5 0.01418 0.01116 -0.02996
N6 -0.01415 -0.01227 0.02931
N7 -0.57835 0.10681 0.71376
N8 -0.00255 0.00234 0.00733
N9 0.00716 -0.00375 -0.01285
K1 0.00006 0.00003 0.00002
K2 -0.00015 0.00001 0.00041
K3 0.00011 0.00013 0.00004
K4 -0.00005 0.00034 0.00034
K5 0.00098 -0.00082 -0.00082
K6 0.00017 0.00014 0.00011
Rb1 0.00018 -0.00001 0.00036
Rb2 -0.00002 -0.00032 -0.00001
Rb3 -0.00012 0.00009 0.00008
Rb4 -0.00036 -0.00010 0.00041
Rb5 -0.00105 -0.00068 -0.00150
Rb6 -0.00773 0.00350 -0.00626
Rb7 0.00027 0.00003 0.00026
Cs1 -0.00998 -0.00889 0.00207
Cs2 0.00005 -0.00012 0.00052
Cs3 -0.00060 0.00090 0.00185
Cs4 0.01059 -0.00455 0.00982
Cs5 -0.01081 0.00440 0.00547
Cs6 0.01089 0.00876 0.00236
Cs7 0.00446 -0.00046 0.00285
Tl1 -0.00082 -0.00118 -0.00150
Tl2 -0.00018 -0.00025 -0.00049
Tl3 0.00084 0.00074 -0.00144
Tl4 -0.00124 0.00095 -0.00103
Tl5 -0.00025 0.00012 -0.00019
Tl6 0.00058 -0.00051 -0.00060
Tl7 0.00076 -0.00006 -0.00285

N2 moved by 0.00104 0.00126 -0.01491; energy -155623.940413
N1 -0.02769 -0.00878 0.02265
N2 -0.64577 0.13001 0.77541
N3 0.00471 -0.00646 -0.00691
N4 0.02789 0.00829 -0.02350
N5 -0.01530 -0.01489 0.03125
N6 0.01579 0.01324 -0.02960
N7 0.64167 -0.12255 -0.76434
N8 0.00282 -0.00055 -0.00450
N9 -0.00600 0.00247 0.01151
K1 0.00026 0.00033 -0.00013
K2 0.00005 0.00005 -0.00013
K3 -0.00019 -0.00002 0.00000
K4 0.00024 0.00002 -0.00024
K5 -0.00122 0.00054 0.00073
K6 -0.00015 -0.00008 -0.00007
Rb1 -0.00030 0.00002 -0.00055
Rb2 -0.00009 -0.00013 -0.00017
Rb3 -0.00006 -0.00029 -0.00015
Rb4 0.00009 -0.00006 -0.00020
Rb5 0.00079 0.00038 0.00168
Rb6 0.00753 -0.00269 0.00496
Rb7 0.00003 0.00014 -0.00044
Cs1 0.01064 0.00943 -0.00271
Cs2 0.00000 0.00011 -0.00049
Cs3 0.00061 -0.00131 -0.00243
Cs4 -0.01114 0.00461 -0.00997
Cs5 0.01177 -0.00321 -0.00539
Cs6 -0.01106 -0.00893 -0.00241
Cs7 -0.00564 0.00032 -0.00226
Tl1 0.00053 0.00062 0.00170
Tl2 0.00010 0.00033 0.00050
Tl3 -0.00055 -0.00030 0.00138
Tl4 0.00109 -0.00100 0.00100
Tl5 -0.00027 -0.00043 0.00041
Tl6 -0.00073 0.00099 0.00073
Tl7 -0.00045 -0.00020 0.00269

N3 moved by 0.01500 0.00003 0.00000; energy -155623.943898
N1 0.00233 0.00134 -0.00187
N2 0.00513 -0.00083 -0.00547
N3 -0.32668 0.07909 0.49435
N4 -0.00202 -0.00240 0.00208
N5 0.00543 0.00487 -0.00890
N6 -0.00299 -0.00290 0.01121
N7 -0.00517 0.00047 0.00639
N8 -0.00530 -0.01309 -0.07772
N9 0.32108 -0.07046 -0.42135
K1 0.00017 0.00017 -0.00006
K2 -0.00005 0.00002 0.00016
K3 -0.00005 0.00011 0.00001
K4 0.00008 0.00023 0.00006
K5 -0.00340 0.00149 0.00330
K6 0.00002 0.00008 0.00011
Rb1 -0.00007 0.00010 -0.00017
Rb2 -0.00006 -0.00029 -0.00015
Rb3 -0.00010 -0.00012 -0.00021
Rb4 -0.00011 -0.00012 -0.00012
Rb5 0.00260 -0.00012 0.00003
Rb6 -0.00013 0.00061 -0.00048
Rb7 0.00017 0.00004 -0.00005
Cs1 0.00572 -0.00088 0.00065
Cs2 0.00002 -0.00006 0.00003
Cs3 0.00104 0.00071 -0.00150
Cs4 0.00107 0.00299 0.00326
Cs5 0.00065 0.00083 -0.00019
Cs6 0.00090 0.00029 -0.00241
Cs7 -0.00056 -0.00257 0.00007
Tl1 -0.00022 -0.00027 0.00001
Tl2 -0.00003 -0.00004 0.00009
Tl3 0.00045 0.00028 -0.00024
Tl4 -0.00019 0.00013 -0.00011
Tl5 -0.00018 0.00001 0.00005
Tl6 0.00002 0.00015 -0.00007
Tl7 0.00042 0.00015 -0.00080

N3 moved by -0.01500 -0.00003 0.00000; energy -155623.943937
N1 -0.00124 0.00032 -0.00007
N2 -0.00312 0.00345 0.00476
N3 0.32437 -0.08266 -0.51801
N4 -0.00051 0.00014 -0.00017
N5 -0.00650 -0.00824 0.01002
N6 0.00468 0.00367 -0.01143
N7 0.00502 -0.00152 -0.00471
N8 0.00670 0.01520 0.08246
N9 -0.32020 0.07236 0.44033
K1 0.00016 0.00019 -0.00005
K2 -0.00005 0.00004 0.00013
K3 -0.00004 0.00001 0.00003
K4 0.00010 0.00014 0.00004
K5 0.00315 -0.00176 -0.00336
K6 0.00000 -0.00003 -0.00008
Rb1 -0.00005 -0.00009 -0.00002
Rb2 -0.00004 -0.00016 -0.00004
Rb3 -0.00008 -0.00008 0.00014
Rb4 -0.00016 -0.00004 0.00034
Rb5 -0.00284 -0.00018 0.00014
Rb6 -0.00025 0.00027 -0.00098
Rb7 0.00013 0.00013 -0.00012
Cs1 -0.00464 0.00129 -0.00126
Cs2 0.00002 0.00004 0.00001
Cs3 -0.00108 -0.00109 0.00093
Cs4 -0.00144 -0.00307 -0.00313
Cs5 0.00015 0.00043 0.00034
Cs6 -0.00107 -0.00044 0.00228
Cs7 -0.00034 0.00231 0.00027
Tl1 -0.00009 -0.00032 0.00016
Tl2 -0.00004 0.00012 -0.00008
Tl3 -0.00014 0.00017 0.00016
Tl4 0.00001 -0.00014 0.00004
Tl5 -0.00034 -0.00033 0.00017
Tl6 -0.00015 0.00032 0.00017
Tl7 -0.00010 -0.00041 0.00062

N3 moved by -0.00021 0.01500 -0.00003; energy -155623.945715
N1 0.00005 0.00099 -0.00071
N2 -0.00506 0.00473 0.00596
N3 0.08203 -0.08531 -0.16426
N4 -0.00042 -0.00008 0.00001
N5 0.00289 0.00175 -0.00324
N6 -0.00060 -0.00067 0.00479
N7 0.00531 -0.00071 -0.00618
N8 -0.01389 -0.04071 0.02913
N9 -0.07047 0.11553 0.13232
K1 0.00016 0.00018 -0.00004
K2 -0.00004 0.00004 0.00010
K3 -0.00003 0.00005 0.00004
K4 0.00009 0.00018 0.00006
K5 0.00061 -0.00104 -0.00097
K6 -0.00001 0.00003 0.00009
Rb1 -0.00007 -0.00001 -0.00005
Rb2 -0.00005 -0.00022 -0.00009
Rb3 -0.00009 -0.00007 0.00005
Rb4 -0.00014 -0.00010 0.00015
Rb5 -0.00084 -0.00039 -0.00007
Rb6 -0.00039 0.00031 -0.00065
Rb7 0.00014 0.00010 -0.00009
Cs1 -0.00076 0.00098 -0.00076
Cs2 0.00006 -0.00006 -0.00004
Cs3 0.00101 0.00187 -0.00312
Cs4 0.00147 0.00402 0.00400
Cs5 0.00023 0.00058 0.00023
Cs6 -0.00029 -0.00117 0.00136
Cs7 -0.00082 -0.00046 0.00164
Tl1 -0.00035 -0.00005 0.00014
Tl2 0.00000 0.00004 -0.00004
Tl3 0.00013 0.00011 0.00003
Tl4 0.00010 -0.00008 0.00001
Tl5 -0.00023 -0.00013 0.00006
Tl6 0.00004 0.00012 0.00005
Tl7 0.00020 -0.00033 0.00006

N3 moved by 0.00021 -0.01500 0.00003; energy -155623.945670
N1 0.00106 0.00068 -0.00126
N2 0.00717 -0.00216 -0.00676
N3 -0.08744 0.09063 0.17160
N4 -0.00215 -0.00219 0.00192
N5 -0.00397 -0.00515 0.00438
N6 0.00232 0.00146 -0.00502
N7 -0.00552 -0.00037 0.00794
N8 0.01402 0.04189 -0.02608
N9 0.07629 -0.12164 -0.14250
K1 0.00017 0.00019 -0.00007
K2 -0.00005 0.00002 0.00019
K3 -0.00005 0.00007 0.00000
K4 0.00009 0.00019 0.00003
K5 -0.00092 0.00080 0.00096
K6 0.00003 0.00003 -0.00006
Rb1 -0.00005 0.00002 -0.00014
Rb2 -0.00005 -0.00023 -0.00010
Rb3 -0.00010 -0.00013 -0.00013
Rb4 -0.00013 -0.00007 0.00006
Rb5 0.00063 0.00009 0.00027
Rb6 0.00001 0.00058 -0.00080
Rb7 0.00016 0.00006 -0.00009
Cs1 0.00131 -0.00043 0.00011
Cs2 -0.00002 0.00004 0.00008
Cs3 -0.00100 -0.00225 0.00253
Cs4 -0.00194 -0.00422 -0.00402
Cs5 0.00057 0.00067 -0.00009
Cs6 0.00007 0.00110 -0.00148
Cs7 -0.00008 0.00018 -0.00134
Tl1 0.00004 -0.00054 0.00003
Tl2 -0.00007 0.00004 0.00005
Tl3 0.00018 0.00034 -0.00011
Tl4 -0.00027 0.00007 -0.00008
Tl5 -0.00029 -0.00018 0.00016
Tl6 -0.00017 0.00034 0.00006
Tl7 0.00012 0.00008 -0.00025

N3 moved by -0.00104 -0.00126 0.01491; energy -155623.938152
N1 -0.00285 -0.00061 0.00184
N2 -0.00466 0.00332 0.00551
N3 0.54974 -0.17091 -1.08892
N4 0.00237 0.00099 -0.00279
N5 -0.00608 -0.00625 0.01000
N6 0.00511 0.00406 -0.01120
N7 0.00600 -0.00179 -0.00663
N8 -0.07337 0.03032 0.10672
N9 -0.47939 0.14231 0.98187
K1 0.00015 0.00020 -0.00006
K2 -0.00005 0.00003 0.00007
K3 -0.00002 0.00000 -0.00002
K4 0.00009 0.00011 -0.00001
K5 0.00566 -0.00334 -0.00691
K6 0.00002 -0.00010 -0.00025
Rb1 -0.00007 -0.00018 0.00006
Rb2 -0.00006 -0.00011 -0.00006
Rb3 -0.00005 -0.00008 0.00017
Rb4 -0.00017 -0.00001 0.00044
Rb5 -0.00503 -0.00114 -0.00145
Rb6 -0.00037 0.00033 -0.00112
Rb7 0.00013 0.00013 -0.00011
Cs1 0.00508 -0.00068 -0.00056
Cs2 0.00011 0.00012 -0.00013
Cs3 -0.00106 -0.00272 0.00387
Cs4 0.00059 0.00039 0.00118
Cs5 0.00007 0.00052 0.00047
Cs6 -0.00135 0.00165 0.00432
Cs7 -0.00056 0.00428 0.00063
Tl1 -0.00012 -0.00004 0.00057
Tl2 -0.00017 0.00008 -0.00030
Tl3 -0.00024 0.00042 0.00052
Tl4 0.00015 -0.00040 0.00044
Tl5 -0.00007 -0.00026 0.00013
Tl6 -0.00014 0.00032 0.00101
Tl7 0.00058 -0.00096 0.00065

N3 moved by 0.00104 0.00126 -0.01491; energy -155623.938710
N1 0.00399 0.00229 -0.00383
N2 0.00662 -0.00067 -0.00614
N3 -0.49066 0.14982 0.99308
N4 -0.00496 -0.00327 0.00473
N5 0.00490 0.00274 -0.00873
N6 -0.00338 -0.00328 0.01080
N7 -0.00609 0.00074 0.00823
N8 0.07018 -0.02692 -0.10090
N9 0.42381 -0.12424 -0.89121
K1 0.00017 0.00017 -0.00004
K2 -0.00004 0.00003 0.00022
K3 -0.00006 0.00012 0.00006
K4 0.00009 0.00025 0.00011
K5 -0.00579 0.00299 0.00666
K6 0.00000 0.00015 0.00028
Rb1 -0.00005 0.00019 -0.00025
Rb2 -0.00004 -0.00033 -0.00012
Rb3 -0.00013 -0.00013 -0.00024
Rb4 -0.00010 -0.00015 -0.00023
Rb5 0.00465 0.00083 0.00158
Rb6 -0.00002 0.00056 -0.00035
Rb7 0.00017 0.00004 -0.00006
Cs1 -0.00444 0.00123 -0.00008
Cs2 -0.00007 -0.00013 0.00017
Cs3 0.00126 0.00253 -0.00477
Cs4 -0.00105 -0.00065 -0.00113
Cs5 0.00072 0.00075 -0.00032
Cs6 0.00116 -0.00186 -0.00439
Cs7 -0.00032 -0.00440 -0.00027
Tl1 -0.00019 -0.00055 -0.00041
Tl2 0.00009 -0.00001 0.00030
Tl3 0.00055 0.00002 -0.00060
Tl4 -0.00032 0.00038 -0.00052
Tl5 -0.00044 -0.00005 0.00007
Tl6 0.00000 0.00016 -0.00090
Tl7 -0.00023 0.00068 -0.00082

N4 moved by 0.01500 0.00003 0.00000; energy -155623.941199
N1 0.60928 0.19639 -0.51352
N2 0.02935 -0.00349 -0.02798
N3 -0.00127 0.00086 0.00307
N4 -0.63016 -0.19877 0.51779
N5 0.00492 0.00448 -0.01210
N6 -0.00476 -0.00813 0.01308
N7 -0.02712 0.00463 0.02844
N8 0.00078 0.00243 0.00241
N9 0.00044 -0.00158 -0.00377
K1 0.00001 0.00006 0.00001
K2 -0.00020 0.00005 0.00038
K3 0.00013 0.00011 0.00001
K4 -0.00009 0.00030 0.00028
K5 0.00051 -0.00053 -0.00100
K6 0.00007 0.00016 0.00004
Rb1 -0.00002 0.00001 0.00032
Rb2 -0.00010 -0.00031 -0.00003
Rb3 -0.00008 0.00009 0.00001
Rb4 -0.00010 -0.00011 0.00020
Rb5 -0.00096 -0.00049 0.00012
Rb6 0.01095 0.00402 -0.00942
Rb7 0.00027 -0.00001 0.00013
Cs1 0.01153 -0.01007 0.00044
Cs2 0.00017 -0.00001 0.00047
Cs3 -0.00006 -0.00039 0.00067
Cs4 -0.00003 -0.00045 0.00092
Cs5 0.01573 0.00761 0.01311
Cs6 -0.00771 0.00536 0.00007
Cs7 -0.01094 -0.00230 -0.00670
Tl1 0.00028 -0.00181 -0.00097
Tl2 -0.00062 -0.00011 -0.00057
Tl3 0.00053 0.00131 -0.00131
Tl4 -0.00121 0.00048 -0.00101
Tl5 -0.00004 -0.00041 -0.00028
Tl6 0.00078 0.00010 -0.00089
Tl7 -0.00030 0.00055 -0.00241

N4 moved by -0.01500 -0.00003 0.00000; energy -155623.941794
N1 -0.64461 -0.21407 0.56332
N2 -0.02752 0.00617 0.02742
N3 0.00025 -0.00087 -0.00435
N4 0.66416 0.21582 -0.56728
N5 -0.00609 -0.00803 0.01343
N6 0.00652 0.00900 -0.01354
N7 0.02710 -0.00571 -0.02694
N8 -0.00051 -0.00065 0.00049
N9 0.00082 0.00026 0.00226
K1 0.00032 0.00031 -0.00012
K2 0.00011 0.00001 -0.00010
K3 -0.00021 0.00001 0.00003
K4 0.00027 0.00007 -0.00019
K5 -0.00075 0.00025 0.00088
K6 -0.00005 -0.00011 -0.00001
Rb1 -0.00010 -0.00001 -0.00051
Rb2 -0.00001 -0.00014 -0.00015
Rb3 -0.00010 -0.00030 -0.00009
Rb4 -0.00017 -0.00004 0.00000
Rb5 0.00070 0.00018 0.00007
Rb6 -0.01141 -0.00321 0.00815
Rb7 0.00003 0.00017 -0.00031
Cs1 -0.01106 0.01080 -0.00108
Cs2 -0.00014 0.00000 -0.00044
Cs3 0.00004 -0.00003 -0.00121
Cs4 -0.00016 0.00048 -0.00098
Cs5 -0.01509 -0.00659 -0.01334
Cs6 0.00758 -0.00555 -0.00016
Cs7 0.01010 0.00205 0.00707
Tl1 -0.00059 0.00123 0.00115
Tl2 0.00055 0.00018 0.00059
Tl3 -0.00021 -0.00089 0.00124
Tl4 0.00104 -0.00050 0.00095
Tl5 -0.00048 0.00009 0.00049
Tl6 -0.00094 0.00037 0.00101
Tl7 0.00062 -0.00079 0.00222

N4 moved by -0.00021 0.01500 -0.00003; energy -155623.945530
N1 0.19967 0.07620 -0.17419
N2 0.00746 0.00071 -0.00914
N3 -0.00180 0.00103 0.00146
N4 -0.20152 -0.08672 0.17669
N5 0.00100 -0.00039 -0.00296
N6 -0.00076 -0.00185 0.00409
N7 -0.00759 0.00002 0.00890
N8 -0.00001 0.00169 0.00272
N9 0.00104 -0.00123 -0.00349
K1 0.00007 0.00010 0.00005
K2 -0.00006 0.00002 0.00026
K3 0.00006 0.00006 0.00001
K4 -0.00001 0.00028 0.00023
K5 0.00008 0.00002 -0.00053
K6 -0.00001 0.00015 0.00016
Rb1 -0.00006 0.00003 0.00009
Rb2 -0.00006 -0.00025 -0.00008
Rb3 -0.00010 -0.00002 -0.00004
Rb4 -0.00013 -0.00014 0.00015
Rb5 -0.00040 -0.00038 -0.00012
Rb6 0.00429 0.00071 -0.00433
Rb7 0.00017 0.00015 -0.00001
Cs1 0.00422 -0.00181 -0.00063
Cs2 -0.00003 0.00001 0.00012
Cs3 -0.00008 -0.00071 -0.00013
Cs4 -0.00078 0.00096 0.00062
Cs5 0.00589 0.00326 0.00322
Cs6 -0.00645 0.00773 0.00035
Cs7 -0.00318 -0.00031 -0.00157
Tl1 -0.00026 -0.00045 -0.00044
Tl2 -0.00021 0.00025 0.00005
Tl3 0.00027 0.00083 -0.00022
Tl4 0.00014 -0.00016 -0.00006
Tl5 0.00001 -0.00016 -0.00012
Tl6 -0.00013 0.00061 -0.00068
Tl7 -0.00075 -0.00022 -0.00044

N4 moved by 0.00021 -0.01500 0.00003; energy -155623.946002
N1 -0.19507 -0.06600 0.16851
N2 -0.00513 0.00183 0.00822
N3 0.00072 -0.00103 -0.00273
N4 0.19544 0.07602 -0.17092
N5 -0.00206 -0.00302 0.00407
N6 0.00242 0.00254 -0.00437
N7 0.00715 -0.00101 -0.00700
N8 0.00029 0.00010 0.00018
N9 0.00020 -0.00010 0.00195
K1 0.00026 0.00027 -0.00015
K2 -0.00002 0.00004 0.00002
K3 -0.00015 0.00006 0.00003
K4 0.00020 0.00008 -0.00012
K5 -0.00032 -0.00031 0.00044
K6 0.00003 -0.00009 -0.00013
Rb1 -0.00007 -0.00002 -0.00027
Rb2 -0.00004 -0.00020 -0.00011
Rb3 -0.00009 -0.00019 -0.00004
Rb4 -0.00014 -0.00002 0.00006
Rb5 0.00013 0.00008 0.00032
Rb6 -0.00453 0.00025 0.00279
Rb7 0.00013 0.00002 -0.00017
Cs1 -0.00350 0.00221 0.00005
Cs2 0.00008 -0.00002 -0.00008
Cs3 0.00009 0.00033 -0.00041
Cs4 0.00024 -0.00101 -0.00042
Cs5 -0.00506 -0.00194 -0.00294
Cs6 0.00632 -0.00801 -0.00052
Cs7 0.00207 0.00005 0.00171
Tl1 -0.00004 -0.00017 0.00060
Tl2 0.00013 -0.00017 -0.00005
Tl3 0.00004 -0.00038 0.00013
Tl4 -0.00031 0.00014 -0.00002
Tl5 -0.00052 -0.00017 0.00033
Tl6 0.00001 -0.00014 0.00078
Tl7 0.00108 -0.00002 0.00023

N4 moved by -0.00104 -0.00126 0.01491; energy -155623.942075
N1 -0.62717 -0.20758 0.56334
N2 -0.02309 0.00571 0.02562
N3 0.00076 -0.00109 -0.00483
N4 0.62672 0.20845 -0.58681
N5 -0.00597 -0.00751 0.01452
N6 0.00663 0.00786 -0.01523
N7 0.02452 -0.00540 -0.02548
N8 0.00008 -0.00036 -0.00070
N9 0.00015 0.00032 0.00393
K1 0.00034 0.00032 -0.00016
K2 0.00003 0.00004 -0.00024
K3 -0.00027 -0.00002 0.00001
K4 0.00035 0.00003 -0.00028
K5 -0.00065 -0.00009 0.00092
K6 -0.00007 -0.00012 -0.00009
Rb1 0.00008 -0.00001 -0.00052
Rb2 -0.00002 -0.00016 -0.00009
Rb3 -0.00010 -0.00026 -0.00004
Rb4 -0.00025 0.00004 -0.00015
Rb5 0.00046 0.00017 0.00013
Rb6 -0.01294 -0.00327 0.00713
Rb7 0.00006 0.00017 -0.00037
Cs1 -0.01023 0.00954 -0.00070
Cs2 -0.00014 0.00006 -0.00089
Cs3 0.00009 0.00019 -0.00075
Cs4 0.00117 0.00077 0.00144
Cs5 -0.00483 -0.00192 -0.00593
Cs6 0.00999 -0.00909 0.00004
Cs7 0.01411 0.00335 0.01794
Tl1 -0.00045 0.00083 0.00131
Tl2 0.00050 0.00016 0.00050
Tl3 -0.00015 -0.00120 0.00120
Tl4 0.00092 -0.00014 0.00085
Tl5 -0.00079 0.00018 0.00028
Tl6 -0.00061 0.00035 0.00154
Tl7 0.00079 -0.00029 0.00257

N4 moved by 0.00104 0.00126 -0.01491; energy -155623.941209
N1 0.57399 0.19239 -0.53642
N2 0.02495 -0.00308 -0.02616
N3 -0.00181 0.00108 0.00355
N4 -0.57538 -0.19398 0.55990
N5 0.00483 0.00397 -0.01324
N6 -0.00491 -0.00698 0.01484
N7 -0.02451 0.00429 0.02696
N8 0.00015 0.00212 0.00365
N9 0.00114 -0.00163 -0.00549
K1 -0.00002 0.00004 0.00006
K2 -0.00012 0.00002 0.00053
K3 0.00019 0.00014 0.00003
K4 -0.00017 0.00034 0.00038
K5 0.00040 -0.00018 -0.00102
K6 0.00009 0.00018 0.00013
Rb1 -0.00020 0.00001 0.00032
Rb2 -0.00008 -0.00029 -0.00010
Rb3 -0.00009 0.00005 -0.00004
Rb4 -0.00002 -0.00020 0.00036
Rb5 -0.00071 -0.00047 0.00006
Rb6 0.01242 0.00410 -0.00851
Rb7 0.00024 0.00000 0.00020
Cs1 0.01087 -0.00908 -0.00002
Cs2 0.00018 -0.00007 0.00095
Cs3 -0.00009 -0.00058 0.00019
Cs4 -0.00127 -0.00070 -0.00166
Cs5 0.00553 0.00312 0.00591
Cs6 -0.01019 0.00896 -0.00021
Cs7 -0.01469 -0.00347 -0.01710
Tl1 0.00016 -0.00141 -0.00113
Tl2 -0.00057 -0.00008 -0.00049
Tl3 0.00045 0.00163 -0.00127
Tl4 -0.00107 0.00010 -0.00092
Tl5 0.00028 -0.00049 -0.00006
Tl6 0.00045 0.00013 -0.00143
Tl7 -0.00046 0.00003 -0.00273

N5 moved by 0.01500 0.00003 0.00000; energy -155623.945078
N1 -0.00466 -0.00198 0.00325
N2 -0.01039 0.00691 0.01394
N3 0.00541 0.00346 -0.00541
N4 0.00420 0.00047 -0.00393
N5 -0.18259 -0.16097 0.41461
N6 0.17787 0.15043 -0.41924
N7 0.00853 -0.00605 -0.01049
N8 0.00158 0.00110 -0.00024
N9 -0.00225 0.00064 0.00663
K1 0.00024 0.00023 -0.00011
K2 -0.00004 0.00007 0.00003
K3 -0.00008 0.00005 0.00006
K4 0.00016 0.00012 -0.00014
K5 -0.00098 0.00019 0.00035
K6 -0.00002 -0.00004 -0.00015
Rb1 -0.00016 0.00008 -0.00018
Rb2 -0.00015 -0.00026 -0.00013
Rb3 -0.00006 -0.00013 0.00007
Rb4 0.00002 -0.00010 -0.00022
Rb5 0.00140 -0.00161 0.00318
Rb6 0.00255 0.00889 0.00519
Rb7 0.00013 0.00005 -0.00018
Cs1 0.00314 -0.00551 -0.00127
Cs2 -0.00004 0.00009 -0.00011
Cs3 -0.00078 -0.00150 -0.00435
Cs4 -0.00059 -0.00063 0.00001
Cs5 0.00191 0.00494 -0.00472
Cs6 -0.00192 0.00055 -0.00020
Cs7 -0.00120 -0.00077 0.00045
Tl1 0.00017 -0.00022 0.00063
Tl2 -0.00005 0.00004 0.00001
Tl3 0.00017 0.00021 0.00037
Tl4 0.00012 -0.00008 0.00092
Tl5 -0.00033 -0.00003 0.00015
Tl6 -0.00019 0.00046 0.00034
Tl7 -0.00113 0.00090 0.00087

N5 moved by -0.01500 -0.00003 0.00000; energy -155623.944832
N1 0.00586 0.00368 -0.00525
N2 0.01262 -0.00430 -0.01511
N3 -0.00652 -0.00356 0.00422
N4 -0.00682 -0.00274 0.00592
N5 0.19093 0.15484 -0.40567
N6 -0.18539 -0.14693 0.41132
N7 -0.00890 0.00511 0.01262
N8 -0.00136 0.00064 0.00317
N9 0.00348 -0.00204 -0.00829
K1 0.00009 0.00013 0.00000
K2 -0.00005 -0.00001 0.00025
K3 -0.00001 0.00007 -0.00002
K4 0.00002 0.00024 0.00025
K5 0.00076 -0.00047 -0.00046
K6 0.00004 0.00009 0.00019
Rb1 0.00004 -0.00006 -0.00002
Rb2 0.00005 -0.00020 -0.00006
Rb3 -0.00012 -0.00007 -0.00015
Rb4 -0.00030 -0.00006 0.00043
Rb5 -0.00162 0.00137 -0.00312
Rb6 -0.00298 -0.00809 -0.00673
Rb7 0.00017 0.00011 0.00001
Cs1 -0.00258 0.00613 0.00061
Cs2 0.00008 -0.00011 0.00014
Cs3 0.00078 0.00115 0.00390
Cs4 0.00020 0.00057 0.00011
Cs5 -0.00114 -0.00375 0.00492
Cs6 0.00172 -0.00072 0.00007
Cs7 0.00028 0.00050 -0.00009
Tl1 -0.00049 -0.00037 -0.00047
Tl2 -0.00002 0.00003 -0.00002
Tl3 0.00014 0.00024 -0.00046
Tl4 -0.00031 0.00006 -0.00100
Tl5 -0.00019 -0.00029 0.00007
Tl6 0.00005 0.00000 -0.00023
Tl7 0.00147 -0.00117 -0.00106

N5 moved by -0.00021 0.01500 -0.00003; energy -155623.945030
N1 -0.00555 -0.00085 0.00362
N2 -0.00371 -0.00566 0.01148
N3 0.00587 0.00345 -0.00428
N4 0.00493 0.00024 -0.00421
N5 -0.15703 -0.17822 0.38685
N6 0.14754 0.15864 -0.38111
N7 0.00940 0.00907 -0.02004
N8 0.00097 0.00112 -0.00011
N9 -0.00193 0.00162 0.00611
K1 0.00026 0.00024 -0.00009
K2 -0.00005 0.00009 0.00016
K3 -0.00015 0.00007 0.00005
K4 0.00019 0.00014 -0.00010
K5 -0.00086 -0.00004 0.00065
K6 -0.00004 -0.00007 -0.00020
Rb1 -0.00017 0.00004 -0.00022
Rb2 -0.00017 -0.00027 -0.00021
Rb3 -0.00001 -0.00007 -0.00007
Rb4 -0.00003 -0.00014 0.00006
Rb5 -0.00019 0.00061 0.00203
Rb6 0.00324 0.01134 0.00688
Rb7 0.00011 0.00006 -0.00022
Cs1 0.00209 -0.00526 -0.00063
Cs2 -0.00004 0.00011 -0.00007
Cs3 -0.00051 -0.00091 -0.00346
Cs4 -0.00031 -0.00074 0.00031
Cs5 0.00218 0.00426 -0.00420
Cs6 -0.00532 0.00180 -0.00138
Cs7 -0.00069 -0.00096 0.00009
Tl1 0.00028 -0.00036 0.00051
Tl2 0.00001 0.00023 0.00037
Tl3 0.00027 -0.00018 0.00035
Tl4 -0.00002 -0.00006 0.00068
Tl5 -0.00033 -0.00013 0.00031
Tl6 -0.00012 0.00033 0.00019
Tl7 -0.00013 0.00047 -0.00010

N5 moved by 0.00021 -0.01500 0.00003; energy -155623.944985
N1 0.00674 0.00258 -0.00557
N2 0.00604 0.00834 -0.01255
N3 -0.00709 -0.00354 0.00314
N4 -0.00747 -0.00252 0.00613
N5 0.15412 0.18430 -0.38127
N6 -0.14405 -0.16769 0.37632
N7 -0.00991 -0.00981 0.02187
N8 -0.00077 0.00067 0.00311
N9 0.00320 -0.00307 -0.00792
K1 0.00007 0.00012 -0.00002
K2 -0.00004 -0.00003 0.00013
K3 0.00006 0.00005 -0.00001
K4 -0.00001 0.00023 0.00020
K5 0.00060 -0.00023 -0.00075
K6 0.00006 0.00012 0.00023
Rb1 0.00005 -0.00003 0.00002
Rb2 0.00007 -0.00018 0.00002
Rb3 -0.00018 -0.00013 -0.00001
Rb4 -0.00025 -0.00002 0.00016
Rb5 -0.00007 -0.00096 -0.00180
Rb6 -0.00357 -0.01038 -0.00819
Rb7 0.00019 0.00010 0.00005
Cs1 -0.00153 0.00588 -0.00003
Cs2 0.00009 -0.00012 0.00011
Cs3 0.00056 0.00057 0.00305
Cs4 -0.00008 0.00066 -0.00019
Cs5 -0.00141 -0.00308 0.00440
Cs6 0.00529 -0.00202 0.00127
Cs7 -0.00024 0.00072 0.00027
Tl1 -0.00059 -0.00022 -0.00035
Tl2 -0.00008 -0.00015 -0.00036
Tl3 0.00003 0.00062 -0.00043
Tl4 -0.00016 0.00004 -0.00077
Tl5 -0.00019 -0.00018 -0.00009
Tl6 -0.00002 0.00013 -0.00008
Tl7 0.00050 -0.00076 -0.00011

N5 moved by -0.00104 -0.00126 0.01491; energy -155623.938092
N1 0.01539 0.00625 -0.01313
N2 0.03027 0.00111 -0.03108
N3 -0.01075 -0.00440 0.00830
N4 -0.01479 -0.00500 0.01435
N5 0.40656 0.38629 -1.03648
N6 -0.40686 -0.38018 1.02808
N7 -0.03043 -0.00149 0.03402
N8 -0.00505 0.00043 0.00760
N9 0.00939 -0.00217 -0.01576
K1 -0.00006 -0.00002 0.00006
K2 -0.00016 -0.00004 0.00033
K3 0.00025 0.00014 -0.00002
K4 -0.00022 0.00038 0.00051
K5 0.00077 -0.00047 -0.00161
K6 0.00022 0.00028 0.00061
Rb1 0.00027 -0.00019 0.00012
Rb2 0.00018 -0.00016 0.00026
Rb3 -0.00023 -0.00004 -0.00010
Rb4 -0.00049 -0.00004 0.00071
Rb5 0.00027 0.00372 -0.00602
Rb6 -0.00428 -0.01178 -0.00847
Rb7 0.00022 0.00014 0.00020
Cs1 -0.00586 0.01636 0.00279
Cs2 0.00024 -0.00033 0.00016
Cs3 0.00281 0.00417 0.01055
Cs4 0.00053 0.00173 -0.00076
Cs5 -0.00565 -0.00853 0.00798
Cs6 0.01485 -0.00426 0.00406
Cs7 0.00129 0.00110 -0.00015
Tl1 -0.00096 -0.00044 -0.00112
Tl2 -0.00007 -0.00020 -0.00078
Tl3 0.00033 0.00053 -0.00108
Tl4 -0.00074 0.00031 -0.00204
Tl5 -0.00008 -0.00029 -0.00029
Tl6 0.00018 -0.00037 -0.00040
Tl7 0.00260 -0.00250 -0.00141

N5 moved by 0.00104 0.00126 -0.01491; energy -155623.937412
N1 -0.01436 -0.00456 0.01125
N2 -0.02864 0.00191 0.03032
N3 0.00996 0.00448 -0.00976
N4 0.01237 0.00277 -0.01258
N5 -0.46185 -0.43998 1.14467
N6 0.46296 0.43102 -1.13585
N7 0.03044 0.00029 -0.03223
N8 0.00533 0.00127 -0.00485
N9 -0.00836 0.00089 0.01459
K1 0.00039 0.00040 -0.00017
K2 0.00008 0.00011 -0.00005
K3 -0.00034 -0.00002 0.00006
K4 0.00040 -0.00002 -0.00042
K5 -0.00109 0.00024 0.00146
K6 -0.00020 -0.00023 -0.00059
Rb1 -0.00039 0.00020 -0.00030
Rb2 -0.00028 -0.00029 -0.00044
Rb3 0.00004 -0.00017 0.00002
Rb4 0.00022 -0.00012 -0.00049
Rb5 -0.00060 -0.00423 0.00665
Rb6 0.00399 0.01275 0.00711
Rb7 0.00008 0.00003 -0.00038
Cs1 0.00652 -0.01602 -0.00338
Cs2 -0.00020 0.00033 -0.00012
Cs3 -0.00286 -0.00464 -0.01123
Cs4 -0.00095 -0.00183 0.00088
Cs5 0.00663 0.00995 -0.00799
Cs6 -0.01520 0.00406 -0.00413
Cs7 -0.00225 -0.00138 0.00053
Tl1 0.00066 -0.00014 0.00131
Tl2 -0.00001 0.00027 0.00079
Tl3 -0.00003 -0.00009 0.00102
Tl4 0.00058 -0.00035 0.00201
Tl5 -0.00044 -0.00002 0.00051
Tl6 -0.00033 0.00084 0.00053
Tl7 -0.00230 0.00229 0.00123

N6 moved by 0.01500 0.00003 0.00000; energy -155623.944835
N1 0.00621 0.00302 -0.00518
N2 0.01387 -0.00987 -0.01573
N3 -0.00439 -0.00155 0.00328
N4 -0.00695 -0.00278 0.00627
N5 0.18570 0.14485 -0.40755
N6 -0.19916 -0.14085 0.41621
N7 -0.00529 0.00719 0.00957
N8 -0.00158 0.00097 0.00328
N9 0.00339 -0.00149 -0.00666
K1 0.00009 0.00013 -0.00002
K2 -0.00004 -0.00007 0.00029
K3 0.00000 0.00006 -0.00006
K4 0.00002 0.00027 0.00024
K5 0.00028 -0.00046 -0.00008
K6 0.00003 0.00008 0.00012
Rb1 0.00004 -0.00004 -0.00008
Rb2 0.00004 -0.00021 -0.00003
Rb3 -0.00012 -0.00006 -0.00016
Rb4 -0.00030 -0.00010 0.00036
Rb5 -0.00005 0.00214 -0.00451
Rb6 -0.00122 -0.00535 -0.00503
Rb7 0.00014 0.00015 -0.00003
Cs1 -0.00117 0.00595 0.00042
Cs2 0.00014 -0.00006 0.00015
Cs3 0.00160 0.00159 0.00449
Cs4 -0.00020 0.00063 -0.00041
Cs5 0.00123 -0.00116 0.00228
Cs6 0.00627 -0.00216 0.00075
Cs7 -0.00024 0.00077 0.00027
Tl1 -0.00031 -0.00030 -0.00038
Tl2 0.00007 0.00010 0.00015
Tl3 -0.00007 0.00038 -0.00039
Tl4 -0.00006 -0.00013 -0.00114
Tl5 -0.00012 -0.00028 -0.00010
Tl6 0.00017 0.00025 -0.00013
Tl7 0.00197 -0.00158 -0.00045

N6 moved by -0.01500 -0.00003 0.00000; energy -155623.944941
N1 -0.00500 -0.00136 0.00320
N2 -0.01153 0.01252 0.01455
N3 0.00328 0.00148 -0.00449
N4 0.00436 0.00055 -0.00430
N5 -0.17755 -0.15117 0.41649
N6 0.19168 0.14415 -0.42403
N7 0.00477 -0.00790 -0.00747
N8 0.00181 0.00083 -0.00030
N9 -0.00209 0.00011 0.00495
K1 0.00024 0.00024 -0.00009
K2 -0.00005 0.00013 0.00000
K3 -0.00009 0.00006 0.00010
K4 0.00016 0.00010 -0.00014
K5 -0.00054 0.00020 -0.00003
K6 -0.00001 -0.00002 -0.00009
Rb1 -0.00016 0.00005 -0.00011
Rb2 -0.00014 -0.00024 -0.00015
Rb3 -0.00007 -0.00014 0.00008
Rb4 0.00002 -0.00006 -0.00014
Rb5 -0.00015 -0.00239 0.00462
Rb6 0.00088 0.00608 0.00343
Rb7 0.00016 0.00001 -0.00014
Cs1 0.00177 -0.00527 -0.00106
Cs2 -0.00009 0.00005 -0.00012
Cs3 -0.00160 -0.00198 -0.00501
Cs4 -0.00021 -0.00069 0.00053
Cs5 -0.00036 0.00238 -0.00214
Cs6 -0.00662 0.00195 -0.00084
Cs7 -0.00070 -0.00102 0.00010
Tl1 0.00000 -0.00029 0.00055
Tl2 -0.00014 -0.00002 -0.00015
Tl3 0.00037 0.00007 0.00032
Tl4 -0.00011 0.00011 0.00105
Tl5 -0.00040 -0.00004 0.00032
Tl6 -0.00031 0.00023 0.00025
Tl7 -0.00161 0.00130 0.00028

N6 moved by -0.00021 0.01500 -0.00003; energy -155623.945024
N1 0.00833 0.00363 -0.00707
N2 0.00712 0.00863 -0.01214
N3 -0.00382 -0.00113 0.00274
N4 -0.00985 -0.00346 0.00764
N5 0.14499 0.16632 -0.37569
N6 -0.13826 -0.17608 0.37249
N7 -0.01378 -0.00101 0.01927
N8 -0.00079 0.00028 0.00258
N9 0.00257 -0.00183 -0.00548
K1 0.00008 0.00011 -0.00001
K2 -0.00005 -0.00003 0.00013
K3 0.00007 0.00008 0.00002
K4 -0.00002 0.00023 0.00019
K5 0.00029 -0.00024 -0.00057
K6 0.00005 0.00009 0.00013
Rb1 0.00002 0.00000 -0.00005
Rb2 0.00005 -0.00023 0.00004
Rb3 -0.00015 -0.00009 -0.00005
Rb4 -0.00026 -0.00007 0.00028
Rb5 0.00082 0.00237 -0.00582
Rb6 -0.00124 -0.00486 -0.00380
Rb7 0.00021 0.00006 0.00008
Cs1 -0.00231 0.00616 -0.00001
Cs2 0.00017 -0.00013 0.00032
Cs3 0.00097 0.00136 0.00423
Cs4 0.00035 0.00064 -0.00027
Cs5 -0.00003 0.00001 0.00227
Cs6 0.00472 -0.00137 0.00093
Cs7 0.00011 0.00067 0.00024
Tl1 -0.00060 -0.00053 -0.00037
Tl2 -0.00005 -0.00010 -0.00051
Tl3 0.00005 0.00101 -0.00062
Tl4 -0.00029 0.00001 -0.00062
Tl5 -0.00029 -0.00020 -0.00005
Tl6 0.00012 0.00010 -0.00008
Tl7 0.00067 -0.00041 -0.00037

N6 moved by 0.00021 -0.01500 0.00003; energy -155623.945139
N1 -0.00704 -0.00185 0.00498
N2 -0.00512 -0.00568 0.01113
N3 0.00268 0.00106 -0.00391
N4 0.00716 0.00112 -0.00561
N5 -0.14795 -0.16002 0.38155
N6 0.14192 0.16676 -0.37749
N7 0.01327 0.00006 -0.01713
N8 0.00100 0.00152 0.00041
N9 -0.00124 0.00044 0.00372
K1 0.00025 0.00026 -0.00010
K2 -0.00004 0.00009 0.00016
K3 -0.00015 0.00004 0.00003
K4 0.00020 0.00014 -0.00009
K5 -0.00054 -0.00003 0.00047
K6 -0.00003 -0.00004 -0.00010
Rb1 -0.00014 0.00001 -0.00014
Rb2 -0.00015 -0.00022 -0.00022
Rb3 -0.00004 -0.00011 -0.00003
Rb4 -0.00002 -0.00009 -0.00006
Rb5 -0.00107 -0.00261 0.00595
Rb6 0.00079 0.00556 0.00226
Rb7 0.00010 0.00011 -0.00025
Cs1 0.00288 -0.00565 -0.00062
Cs2 -0.00012 0.00011 -0.00028
Cs3 -0.00093 -0.00168 -0.00467
Cs4 -0.00073 -0.00073 0.00038
Cs5 0.00089 0.00130 -0.00213
Cs6 -0.00469 0.00118 -0.00105
Cs7 -0.00103 -0.00093 0.00013
Tl1 0.00029 -0.00007 0.00053
Tl2 -0.00002 0.00017 0.00050
Tl3 0.00027 -0.00056 0.00053
Tl4 0.00009 -0.00002 0.00055
Tl5 -0.00024 -0.00012 0.00027
Tl6 -0.00024 0.00035 0.00019
Tl7 -0.00027 0.00012 0.00013

N6 moved by -0.00104 -0.00126 0.01491; energy -155623.937223
N1 -0.01553 -0.00491 0.01212
N2 -0.03254 0.01078 0.02962
N3 0.01137 0.00525 -0.01104
N4 0.01308 0.00354 -0.01372
N5 -0.46594 -0.43272 1.13602
N6 0.47140 0.42770 -1.15989
N7 0.03011 -0.01077 -0.02373
N8 0.00511 0.00056 -0.00613
N9 -0.00902 0.00200 0.01726
K1 0.00037 0.00037 -0.00020
K2 0.00009 0.00015 -0.00007
K3 -0.00032 -0.00002 0.00003
K4 0.00042 -0.00003 -0.00049
K5 -0.00080 0.00025 0.00157
K6 -0.00022 -0.00025 -0.00064
Rb1 -0.00030 0.00020 -0.00026
Rb2 -0.00022 -0.00029 -0.00035
Rb3 -0.00001 -0.00018 0.00007
Rb4 0.00014 -0.00011 -0.00046
Rb5 -0.00231 -0.00747 0.01457
Rb6 0.00608 0.01708 0.01082
Rb7 0.00010 0.00003 -0.00043
Cs1 0.00661 -0.01635 -0.00208
Cs2 -0.00027 0.00038 -0.00028
Cs3 -0.00208 -0.00334 -0.00820
Cs4 -0.00109 -0.00178 0.00089
Cs5 0.00423 0.00481 -0.00072
Cs6 -0.01450 0.00373 -0.00328
Cs7 -0.00226 -0.00124 0.00053
Tl1 0.00081 -0.00019 0.00142
Tl2 0.00001 0.00038 0.00084
Tl3 -0.00001 -0.00033 0.00128
Tl4 0.00059 -0.00029 0.00239
Tl5 -0.00053 -0.00002 0.00049
Tl6 -0.00045 0.00092 0.00075
Tl7 -0.00215 0.00217 0.00125

N6 moved by 0.00104 0.00126 -0.01491; energy -155623.938059
N1 0.01666 0.00666 -0.01406
N2 0.03443 -0.00823 -0.03044
N3 -0.01219 -0.00519 0.00964
N4 -0.01558 -0.00581 0.01562
N5 0.41048 0.37869 -1.02742
N6 -0.41552 -0.37696 1.05244
N7 -0.03014 0.01006 0.02525
N8 -0.00482 0.00122 0.00902
N9 0.01011 -0.00335 -0.01860
K1 -0.00004 0.00001 0.00010
K2 -0.00019 -0.00009 0.00036
K3 0.00023 0.00014 0.00002
K4 -0.00024 0.00038 0.00059
K5 0.00050 -0.00049 -0.00170
K6 0.00024 0.00031 0.00068
Rb1 0.00018 -0.00019 0.00007
Rb2 0.00011 -0.00016 0.00016
Rb3 -0.00017 -0.00003 -0.00015
Rb4 -0.00040 -0.00005 0.00066
Rb5 0.00204 0.00702 -0.01416
Rb6 -0.00633 -0.01589 -0.01205
Rb7 0.00020 0.00014 0.00026
Cs1 -0.00594 0.01673 0.00134
Cs2 0.00032 -0.00039 0.00033
Cs3 0.00205 0.00292 0.00752
Cs4 0.00068 0.00167 -0.00078
Cs5 -0.00328 -0.00334 0.00056
Cs6 0.01421 -0.00391 0.00308
Cs7 0.00128 0.00096 -0.00014
Tl1 -0.00112 -0.00037 -0.00125
Tl2 -0.00009 -0.00032 -0.00084
Tl3 0.00031 0.00076 -0.00136
Tl4 -0.00074 0.00025 -0.00246
Tl5 0.00001 -0.00028 -0.00027
Tl6 0.00031 -0.00045 -0.00064
Tl7 0.00246 -0.00241 -0.00140

N7 moved by 0.01500 0.00003 0.00000; energy -155623.942442
N1 0.02708 0.00886 -0.02183
N2 0.51042 -0.09312 -0.56158
N3 -0.00563 0.00534 0.00552
N4 -0.02830 -0.00885 0.02307
N5 0.00810 0.00803 -0.02861
N6 -0.00409 -0.01319 0.02861
N7 -0.52746 0.09328 0.57086
N8 -0.00208 0.00136 0.00733
N9 0.00673 -0.00202 -0.01332
K1 0.00009 0.00008 -0.00002
K2 -0.00012 0.00001 0.00038
K3 0.00007 0.00013 0.00004
K4 0.00001 0.00032 0.00026
K5 0.00061 -0.00061 -0.00036
K6 0.00014 0.00013 0.00007
Rb1 0.00004 0.00003 0.00027
Rb2 -0.00001 -0.00031 -0.00005
Rb3 -0.00011 0.00000 0.00000
Rb4 -0.00026 -0.00014 0.00048
Rb5 -0.00068 -0.00047 -0.00075
Rb6 -0.00904 0.00481 -0.00905
Rb7 0.00025 0.00000 0.00018
Cs1 -0.00597 -0.00567 0.00150
Cs2 0.00012 0.00003 0.00077
Cs3 -0.00007 0.00027 0.00075
Cs4 0.01114 -0.00437 0.00837
Cs5 0.00079 0.00233 0.00085
Cs6 0.00827 0.00647 0.00078
Cs7 0.00972 -0.00236 -0.00794
Tl1 -0.00038 -0.00134 -0.00110
Tl2 -0.00011 -0.00005 -0.00011
Tl3 0.00060 0.00057 -0.00135
Tl4 -0.00094 0.00059 -0.00088
Tl5 -0.00002 -0.00013 -0.00013
Tl6 0.00045 -0.00017 -0.00067
Tl7 0.00064 0.00018 -0.00236

N7 moved by -0.01500 -0.00003 0.00000; energy -155623.942215
N1 -0.02607 -0.00725 0.01992
N2 -0.52855 0.10387 0.60858
N3 0.00458 -0.00537 -0.00682
N4 0.02587 0.00658 -0.02117
N5 -0.00927 -0.01146 0.02979
N6 0.00589 0.01392 -0.02899
N7 0.54735 -0.10233 -0.61656
N8 0.00232 0.00041 -0.00441
N9 -0.00548 0.00073 0.01176
K1 0.00024 0.00029 -0.00008
K2 0.00003 0.00005 -0.00009
K3 -0.00016 -0.00001 0.00000
K4 0.00018 0.00005 -0.00016
K5 -0.00086 0.00034 0.00028
K6 -0.00012 -0.00008 -0.00004
Rb1 -0.00015 -0.00002 -0.00047
Rb2 -0.00009 -0.00014 -0.00013
Rb3 -0.00008 -0.00021 -0.00008
Rb4 -0.00002 -0.00002 -0.00027
Rb5 0.00042 0.00017 0.00094
Rb6 0.00866 -0.00393 0.00757
Rb7 0.00005 0.00017 -0.00035
Cs1 0.00657 0.00619 -0.00215
Cs2 -0.00007 -0.00004 -0.00075
Cs3 0.00008 -0.00068 -0.00130
Cs4 -0.01163 0.00444 -0.00845
Cs5 0.00027 -0.00118 -0.00087
Cs6 -0.00857 -0.00676 -0.00085
Cs7 -0.01066 0.00214 0.00835
Tl1 0.00008 0.00076 0.00129
Tl2 0.00003 0.00012 0.00012
Tl3 -0.00030 -0.00012 0.00127
Tl4 0.00078 -0.00063 0.00082
Tl5 -0.00049 -0.00019 0.00035
Tl6 -0.00058 0.00064 0.00079
Tl7 -0.00030 -0.00044 0.00219

N7 moved by -0.00021 0.01500 -0.00003; energy -155623.945813
N1 -0.00426 0.00045 0.00411
N2 -0.10235 0.03873 0.11330
N3 0.00050 -0.00018 -0.00188
N4 0.00406 -0.00046 -0.00369
N5 -0.00610 0.00740 0.00028
N6 0.00832 -0.00008 -0.01014
N7 0.10032 -0.05307 -0.10500
N8 -0.00026 0.00129 0.00140
N9 0.00001 -0.00115 0.00110
K1 0.00026 0.00027 -0.00010
K2 -0.00002 0.00006 0.00010
K3 -0.00016 0.00002 -0.00001
K4 0.00019 0.00014 -0.00002
K5 -0.00042 -0.00010 0.00014
K6 -0.00002 -0.00004 -0.00005
Rb1 -0.00011 -0.00001 -0.00023
Rb2 -0.00005 -0.00021 -0.00013
Rb3 -0.00007 -0.00014 -0.00007
Rb4 -0.00014 -0.00003 0.00005
Rb5 -0.00012 -0.00037 0.00103
Rb6 0.00221 0.00033 -0.00003
Rb7 0.00008 0.00011 -0.00024
Cs1 0.00429 0.00481 -0.00069
Cs2 -0.00007 0.00007 -0.00028
Cs3 0.00049 -0.00129 -0.00059
Cs4 -0.00319 0.00138 -0.00150
Cs5 0.00106 0.00230 -0.00094
Cs6 -0.00219 -0.00063 -0.00023
Cs7 -0.00268 -0.00012 0.00225
Tl1 0.00009 0.00006 0.00071
Tl2 0.00015 0.00020 0.00058
Tl3 0.00026 -0.00001 0.00035
Tl4 -0.00005 -0.00031 -0.00007
Tl5 -0.00009 0.00009 0.00040
Tl6 -0.00002 0.00048 0.00008
Tl7 0.00008 0.00003 0.00002

N7 moved by 0.00021 -0.01500 0.00003; energy -155623.946047
N1 0.00569 0.00125 -0.00624
N2 0.11210 -0.04198 -0.12343
N3 -0.00161 0.00027 0.00070
N4 -0.00696 -0.00181 0.00578
N5 0.00530 -0.01111 0.00055
N6 -0.00688 0.00049 0.01059
N7 -0.10842 0.05839 0.11589
N8 0.00046 0.00048 0.00163
N9 0.00135 -0.00021 -0.00284
K1 0.00007 0.00010 -0.00001
K2 -0.00007 0.00001 0.00019
K3 0.00008 0.00010 0.00005
K4 -0.00001 0.00022 0.00011
K5 0.00017 -0.00018 -0.00022
K6 0.00005 0.00009 0.00008
Rb1 -0.00001 0.00002 0.00004
Rb2 -0.00005 -0.00024 -0.00006
Rb3 -0.00011 -0.00007 -0.00001
Rb4 -0.00013 -0.00013 0.00017
Rb5 -0.00014 0.00006 -0.00082
Rb6 -0.00269 0.00056 -0.00160
Rb7 0.00022 0.00005 0.00007
Cs1 -0.00366 -0.00426 0.00002
Cs2 0.00012 -0.00008 0.00032
Cs3 -0.00050 0.00089 0.00004
Cs4 0.00290 -0.00152 0.00174
Cs5 -0.00025 -0.00106 0.00103
Cs6 0.00210 0.00055 0.00015
Cs7 0.00188 -0.00016 -0.00198
Tl1 -0.00040 -0.00064 -0.00055
Tl2 -0.00022 -0.00013 -0.00057
Tl3 0.00005 0.00047 -0.00045
Tl4 -0.00013 0.00030 0.00001
Tl5 -0.00043 -0.00040 -0.00017
Tl6 -0.00011 -0.00002 0.00002
Tl7 0.00024 -0.00029 -0.00023

N7 moved by -0.00104 -0.00126 0.01491; energy -155623.940249
N1 -0.02766 -0.00938 0.02376
N2 -0.64323 0.12230 0.76453
N3 0.00530 -0.00734 -0.00860
N4 0.02778 0.00767 -0.02388
N5 -0.01215 -0.02409 0.03312
N6 0.00909 0.01935 -0.02366
N7 0.65140 -0.11304 -0.79515
N8 0.00332 0.00004 -0.00581
N9 -0.00718 0.00192 0.01433
K1 0.00029 0.00034 -0.00013
K2 0.00009 0.00008 -0.00025
K3 -0.00022 -0.00002 0.00001
K4 0.00028 -0.00001 -0.00029
K5 -0.00106 0.00042 0.00062
K6 -0.00015 -0.00014 -0.00005
Rb1 -0.00024 0.00006 -0.00042
Rb2 -0.00008 -0.00019 -0.00008
Rb3 -0.00006 -0.00024 -0.00007
Rb4 0.00005 -0.00005 -0.00025
Rb5 0.00073 0.00062 0.00125
Rb6 0.01350 -0.00418 0.01250
Rb7 0.00001 0.00017 -0.00050
Cs1 0.01014 0.00911 -0.00173
Cs2 -0.00006 0.00005 -0.00112
Cs3 0.00045 -0.00157 -0.00245
Cs4 -0.00842 0.00369 -0.00638
Cs5 0.00273 -0.00033 0.00412
Cs6 -0.01002 -0.00813 -0.00126
Cs7 -0.01416 0.00267 0.00820
Tl1 0.00059 0.00091 0.00196
Tl2 0.00025 0.00027 0.00037
Tl3 -0.00063 -0.00032 0.00151
Tl4 0.00113 -0.00111 0.00141
Tl5 -0.00046 -0.00047 0.00041
Tl6 -0.00081 0.00107 0.00108
Tl7 -0.00055 -0.00009 0.00295

N7 moved by 0.00104 0.00126 -0.01491; energy -155623.940479
N1 0.02868 0.01093 -0.02555
N2 0.58147 -0.10459 -0.71301
N3 -0.00629 0.00728 0.00731
N4 -0.03013 -0.00981 0.02565
N5 0.01101 0.02069 -0.03215
N6 -0.00722 -0.01894 0.02342
N7 -0.58832 0.09744 0.74464
N8 -0.00308 0.00172 0.00874
N9 0.00840 -0.00319 -0.01583
K1 0.00004 0.00003 0.00003
K2 -0.00018 -0.00002 0.00054
K3 0.00014 0.00014 0.00004
K4 -0.00010 0.00037 0.00039
K5 0.00081 -0.00069 -0.00070
K6 0.00017 0.00019 0.00009
Rb1 0.00012 -0.00005 0.00022
Rb2 -0.00003 -0.00026 -0.00010
Rb3 -0.00012 0.00004 0.00000
Rb4 -0.00032 -0.00011 0.00046
Rb5 -0.00099 -0.00095 -0.00102
Rb6 -0.01362 0.00496 -0.01354
Rb7 0.00029 -0.00001 0.00033
Cs1 -0.00951 -0.00862 0.00099
Cs2 0.00010 -0.00006 0.00119
Cs3 -0.00044 0.00119 0.00188
Cs4 0.00800 -0.00378 0.00645
Cs5 -0.00165 0.00146 -0.00425
Cs6 0.00979 0.00797 0.00106
Cs7 0.01307 -0.00286 -0.00777
Tl1 -0.00089 -0.00147 -0.00179
Tl2 -0.00033 -0.00021 -0.00036
Tl3 0.00093 0.00076 -0.00158
Tl4 -0.00128 0.00106 -0.00147
Tl5 -0.00005 0.00016 -0.00019
Tl6 0.00065 -0.00060 -0.00097
Tl7 0.00086 -0.00017 -0.00312

N8 moved by 0.01500 0.00003 0.00000; energy -155623.944050
N1 0.00005 0.00062 -0.00027
N2 0.00306 0.00117 -0.00286
N3 -0.00723 -0.01436 -0.07529
N4 -0.00064 -0.00127 0.00096
N5 0.00087 -0.00088 -0.00437
N6 -0.00082 -0.00051 0.00457
N7 -0.00223 -0.00092 0.00382
N8 -0.31153 0.09075 0.48702
N9 0.31154 -0.07635 -0.41595
K1 0.00018 0.00018 -0.00005
K2 -0.00010 0.00002 0.00017
K3 -0.00005 0.00007 0.00006
K4 0.00010 0.00020 0.00006
K5 0.00380 -0.00138 -0.00266
K6 0.00002 0.00006 0.00009
Rb1 0.00002 0.00007 -0.00020
Rb2 -0.00001 -0.00026 -0.00010
Rb3 -0.00016 -0.00012 -0.00007
Rb4 -0.00018 -0.00012 0.00005
Rb5 0.00688 0.00197 0.00553
Rb6 0.00013 0.00038 -0.00063
Rb7 0.00016 0.00005 -0.00007
Cs1 -0.00435 0.00033 -0.00100
Cs2 0.00003 -0.00007 0.00008
Cs3 -0.00163 -0.00173 0.00250
Cs4 0.00084 0.00240 0.00116
Cs5 0.00063 0.00064 -0.00002
Cs6 0.00150 -0.00051 -0.00184
Cs7 -0.00037 -0.00085 -0.00006
Tl1 -0.00006 -0.00041 0.00009
Tl2 0.00005 -0.00002 0.00015
Tl3 0.00031 0.00026 -0.00033
Tl4 -0.00023 0.00020 -0.00023
Tl5 -0.00045 -0.00010 0.00029
Tl6 -0.00007 0.00008 -0.00033
Tl7 -0.00006 0.00043 -0.00027

N8 moved by -0.01500 -0.00003 0.00000; energy -155623.943993
N1 0.00107 0.00105 -0.00171
N2 -0.00111 0.00148 0.00226
N3 0.00477 0.01415 0.07222
N4 -0.00194 -0.00100 0.00097
N5 -0.00207 -0.00264 0.00571
N6 0.00257 0.00131 -0.00504
N7 0.00217 -0.00015 -0.00224
N8 0.31183 -0.08498 -0.46301
N9 -0.30894 0.07097 0.39455
K1 0.00015 0.00018 -0.00006
K2 0.00001 0.00004 0.00012
K3 -0.00003 0.00005 -0.00002
K4 0.00009 0.00016 0.00003
K5 -0.00421 0.00124 0.00286
K6 0.00000 -0.00001 -0.00006
Rb1 -0.00014 -0.00006 0.00001
Rb2 -0.00009 -0.00019 -0.00009
Rb3 -0.00003 -0.00009 0.00000
Rb4 -0.00010 -0.00004 0.00017
Rb5 -0.00694 -0.00217 -0.00509
Rb6 -0.00050 0.00050 -0.00083
Rb7 0.00014 0.00012 -0.00010
Cs1 0.00499 0.00021 0.00036
Cs2 0.00002 0.00006 -0.00004
Cs3 0.00163 0.00134 -0.00307
Cs4 -0.00123 -0.00248 -0.00103
Cs5 0.00015 0.00061 0.00017
Cs6 -0.00169 0.00034 0.00174
Cs7 -0.00052 0.00064 0.00039
Tl1 -0.00025 -0.00017 0.00008
Tl2 -0.00012 0.00010 -0.00014
Tl3 -0.00001 0.00019 0.00025
Tl4 0.00006 -0.00022 0.00015
Tl5 -0.00006 -0.00022 -0.00007
Tl6 -0.00006 0.00040 0.00044
Tl7 0.00040 -0.00070 0.00011

N8 moved by -0.00021 0.01500 -0.00003; energy -155623.945612
N1 -0.00084 0.00057 0.00051
N2 0.00015 0.00146 0.00114
N3 -0.01437 -0.04089 0.02450
N4 0.00027 -0.00030 -0.00013
N5 -0.00035 -0.00153 0.00033
N6 0.00096 -0.00020 -0.00066
N7 0.00049 -0.00012 -0.00005
N8 0.09351 -0.09893 -0.17709
N9 -0.08107 0.12971 0.15434
K1 0.00015 0.00018 -0.00005
K2 -0.00004 0.00003 0.00014
K3 -0.00003 0.00006 0.00001
K4 0.00006 0.00018 0.00005
K5 -0.00145 0.00186 0.00147
K6 0.00001 0.00001 -0.00004
Rb1 -0.00005 -0.00007 -0.00016
Rb2 -0.00004 -0.00017 -0.00008
Rb3 -0.00010 -0.00017 -0.00009
Rb4 -0.00014 0.00001 0.00032
Rb5 0.00053 0.00091 0.00078
Rb6 -0.00019 0.00051 -0.00074
Rb7 0.00017 0.00006 -0.00009
Cs1 0.00152 -0.00006 -0.00021
Cs2 0.00002 0.00004 -0.00001
Cs3 0.00061 0.00015 -0.00136
Cs4 -0.00066 -0.00140 -0.00065
Cs5 0.00045 0.00071 0.00016
Cs6 0.00004 0.00051 0.00033
Cs7 0.00074 0.00734 -0.00275
Tl1 -0.00021 -0.00034 -0.00008
Tl2 -0.00011 0.00001 -0.00011
Tl3 0.00011 0.00022 0.00003
Tl4 -0.00009 -0.00005 -0.00005
Tl5 -0.00022 -0.00025 0.00006
Tl6 -0.00007 0.00033 0.00022
Tl7 0.00023 -0.00036 0.00001

N8 moved by 0.00021 -0.01500 0.00003; energy -155623.945632
N1 0.00190 0.00109 -0.00243
N2 0.00175 0.00123 -0.00172
N3 0.01331 0.04172 -0.02587
N4 -0.00278 -0.00193 0.00200
N5 -0.00078 -0.00196 0.00098
N6 0.00078 0.00101 0.00021
N7 -0.00050 -0.00095 0.00157
N8 -0.08967 0.09550 0.17350
N9 0.07886 -0.12634 -0.14931
K1 0.00018 0.00019 -0.00005
K2 -0.00005 0.00003 0.00014
K3 -0.00006 0.00006 0.00003
K4 0.00012 0.00019 0.00005
K5 0.00115 -0.00215 -0.00150
K6 0.00001 0.00004 0.00007
Rb1 -0.00007 0.00008 -0.00003
Rb2 -0.00006 -0.00028 -0.00010
Rb3 -0.00009 -0.00004 0.00001
Rb4 -0.00013 -0.00017 -0.00010
Rb5 -0.00082 -0.00124 -0.00063
Rb6 -0.00019 0.00037 -0.00072
Rb7 0.00013 0.00010 -0.00009
Cs1 -0.00085 0.00058 -0.00044
Cs2 0.00003 -0.00005 0.00004
Cs3 -0.00057 -0.00050 0.00075
Cs4 0.00025 0.00126 0.00076
Cs5 0.00034 0.00055 0.00000
Cs6 -0.00024 -0.00053 -0.00054
Cs7 -0.00174 -0.00806 0.00328
Tl1 -0.00010 -0.00024 0.00025
Tl2 0.00004 0.00006 0.00011
Tl3 0.00020 0.00023 -0.00010
Tl4 -0.00008 0.00002 -0.00001
Tl5 -0.00030 -0.00007 0.00015
Tl6 -0.00007 0.00014 -0.00009
Tl7 0.00010 0.00009 -0.00018

N8 moved by -0.00104 -0.00126 0.01491; energy -155623.939172
N1 -0.00061 0.00052 -0.00049
N2 -0.00444 0.00260 0.00531
N3 -0.07700 0.03023 0.10163
N4 -0.00048 0.00008 -0.00097
N5 -0.00237 -0.00341 0.00692
N6 0.00273 0.00158 -0.00777
N7 0.00583 -0.00057 -0.00612
N8 0.45980 -0.15560 -0.92989
N9 -0.38373 0.12319 0.82503
K1 0.00018 0.00022 -0.00007
K2 -0.00002 0.00004 0.00009
K3 -0.00005 -0.00001 -0.00002
K4 0.00013 0.00009 -0.00002
K5 -0.00399 0.00163 0.00468
K6 -0.00001 -0.00006 -0.00014
Rb1 -0.00003 -0.00015 0.00019
Rb2 -0.00006 -0.00013 0.00003
Rb3 -0.00007 -0.00009 0.00031
Rb4 -0.00018 0.00000 0.00044
Rb5 0.00084 0.00017 0.00141
Rb6 -0.00037 0.00023 -0.00106
Rb7 0.00009 0.00017 -0.00016
Cs1 0.00615 -0.00050 0.00068
Cs2 0.00006 0.00010 -0.00006
Cs3 0.00278 0.00271 -0.00598
Cs4 -0.00269 -0.00453 -0.00244
Cs5 0.00005 0.00060 0.00029
Cs6 -0.00206 0.00162 0.00427
Cs7 -0.00018 0.00012 0.00146
Tl1 -0.00013 -0.00010 0.00049
Tl2 -0.00015 0.00017 -0.00018
Tl3 -0.00025 0.00021 0.00052
Tl4 0.00034 -0.00048 0.00042
Tl5 -0.00010 -0.00032 0.00003
Tl6 -0.00019 0.00048 0.00060
Tl7 0.00015 -0.00081 0.00057

N8 moved by 0.00104 0.00126 -0.01491; energy -155623.938724
N1 0.00170 0.00113 -0.00144
N2 0.00655 -0.00004 -0.00611
N3 0.07918 -0.03167 -0.10553
N4 -0.00204 -0.00235 0.00286
N5 0.00125 -0.00001 -0.00579
N6 -0.00104 -0.00083 0.00755
N7 -0.00608 -0.00047 0.00791
N8 -0.51541 0.17991 1.01891
N9 0.43784 -0.14584 -0.91069
K1 0.00015 0.00014 -0.00004
K2 -0.00007 0.00002 0.00020
K3 -0.00003 0.00013 0.00006
K4 0.00005 0.00028 0.00012
K5 0.00332 -0.00167 -0.00443
K6 0.00003 0.00012 0.00018
Rb1 -0.00008 0.00017 -0.00038
Rb2 -0.00005 -0.00032 -0.00022
Rb3 -0.00012 -0.00012 -0.00040
Rb4 -0.00009 -0.00016 -0.00024
Rb5 -0.00081 -0.00039 -0.00109
Rb6 -0.00001 0.00066 -0.00039
Rb7 0.00021 -0.00001 -0.00002
Cs1 -0.00566 0.00105 -0.00135
Cs2 -0.00002 -0.00011 0.00010
Cs3 -0.00282 -0.00318 0.00557
Cs4 0.00236 0.00455 0.00265
Cs5 0.00075 0.00066 -0.00015
Cs6 0.00190 -0.00177 -0.00446
Cs7 -0.00075 -0.00053 -0.00111
Tl1 -0.00018 -0.00049 -0.00032
Tl2 0.00007 -0.00009 0.00018
Tl3 0.00057 0.00024 -0.00061
Tl4 -0.00052 0.00045 -0.00049
Tl5 -0.00041 0.00000 0.00019
Tl6 0.00005 -0.00001 -0.00050
Tl7 0.00020 0.00056 -0.00074

N9 moved by 0.01500 0.00003 0.00000; energy -155623.941565
N1 0.00044 0.00075 -0.00158
N2 -0.00469 0.00330 0.00596
N3 0.32011 -0.07138 -0.44977
N4 -0.00153 -0.00072 0.00054
N5 -0.00339 -0.00427 0.00913
N6 0.00358 0.00228 -0.00943
N7 0.00599 -0.00111 -0.00656
N8 0.30950 -0.07279 -0.38335
N9 -0.63909 0.14711 0.84082
K1 0.00017 0.00019 -0.00005
K2 0.00001 0.00002 0.00009
K3 -0.00005 -0.00002 0.00002
K4 0.00012 0.00014 0.00003
K5 0.00461 -0.00245 -0.00562
K6 -0.00002 -0.00005 -0.00011
Rb1 0.00000 -0.00012 0.00009
Rb2 -0.00002 -0.00015 -0.00001
Rb3 -0.00010 -0.00008 0.00022
Rb4 -0.00020 -0.00001 0.00043
Rb5 -0.00328 -0.00012 0.00036
Rb6 -0.00022 0.00031 -0.00101
Rb7 0.00011 0.00018 -0.00013
Cs1 0.00768 -0.00046 -0.00023
Cs2 0.00002 0.00007 -0.00004
Cs3 0.00243 0.00181 -0.00498
Cs4 -0.00127 -0.00327 -0.00195
Cs5 -0.00013 0.00063 0.00037
Cs6 -0.00123 -0.00315 0.00481
Cs7 -0.00017 0.00461 -0.00006
Tl1 -0.00023 0.00009 0.00016
Tl2 -0.00016 0.00009 -0.00005
Tl3 -0.00009 0.00015 0.00045
Tl4 0.00023 -0.00030 0.00004
Tl5 0.00009 -0.00025 -0.00005
Tl6 -0.00004 0.00050 0.00072
Tl7 0.00083 -0.00153 0.00073

N9 moved by -0.01500 -0.00003 0.00000; energy -155623.941547
N1 0.00075 0.00094 -0.00048
N2 0.00684 -0.00072 -0.00680
N3 -0.32106 0.06743 0.42344
N4 -0.00115 -0.00156 0.00149
N5 0.00232 0.00089 -0.00789
N6 -0.00189 -0.00157 0.00910
N7 -0.00622 0.00009 0.00835
N8 -0.31088 0.07931 0.41048
N9 0.64172 -0.14930 -0.84167
K1 0.00016 0.00018 -0.00005
K2 -0.00010 0.00004 0.00020
K3 -0.00003 0.00014 0.00002
K4 0.00007 0.00022 0.00007
K5 -0.00480 0.00219 0.00558
K6 0.00003 0.00010 0.00014
Rb1 -0.00011 0.00013 -0.00028
Rb2 -0.00008 -0.00030 -0.00018
Rb3 -0.00008 -0.00013 -0.00029
Rb4 -0.00007 -0.00015 -0.00020
Rb5 0.00302 -0.00017 -0.00016
Rb6 -0.00016 0.00057 -0.00046
Rb7 0.00019 -0.00002 -0.00005
Cs1 -0.00705 0.00097 -0.00041
Cs2 0.00002 -0.00008 0.00008
Cs3 -0.00250 -0.00221 0.00444
Cs4 0.00090 0.00323 0.00211
Cs5 0.00093 0.00062 -0.00022
Cs6 0.00110 0.00293 -0.00490
Cs7 -0.00069 -0.00481 0.00038
Tl1 -0.00008 -0.00068 0.00000
Tl2 0.00009 0.00000 0.00007
Tl3 0.00039 0.00029 -0.00053
Tl4 -0.00040 0.00029 -0.00012
Tl5 -0.00061 -0.00007 0.00026
Tl6 -0.00010 -0.00003 -0.00063
Tl7 -0.00049 0.00125 -0.00087

N9 moved by -0.00021 0.01500 -0.00003; energy -155623.944336
N1 0.00144 0.00071 -0.00163
N2 0.00315 0.00073 -0.00346
N3 -0.07712 0.12105 0.14469
N4 -0.00223 -0.00172 0.00185
N5 0.00083 0.00070 -0.00080
N6 0.00002 -0.00076 0.00255
N7 -0.00152 -0.00098 0.00335
N8 -0.07681 0.12665 0.14487
N9 0.15758 -0.26680 -0.28717
K1 0.00016 0.00017 -0.00004
K2 -0.00005 0.00001 0.00016
K3 -0.00004 0.00009 0.00001
K4 0.00007 0.00021 0.00008
K5 -0.00171 0.00155 0.00212
K6 0.00002 0.00008 0.00010
Rb1 -0.00004 0.00003 -0.00019
Rb2 -0.00005 -0.00023 -0.00010
Rb3 -0.00010 -0.00014 -0.00016
Rb4 -0.00013 -0.00005 0.00002
Rb5 0.00176 0.00017 0.00164
Rb6 0.00001 0.00081 -0.00067
Rb7 0.00016 0.00004 -0.00008
Cs1 -0.00196 0.00063 -0.00041
Cs2 0.00003 -0.00007 0.00003
Cs3 -0.00046 -0.00001 -0.00014
Cs4 0.00063 0.00223 0.00194
Cs5 0.00048 0.00053 -0.00009
Cs6 -0.00397 0.01227 -0.00536
Cs7 0.00035 0.00174 -0.00273
Tl1 -0.00023 -0.00027 0.00011
Tl2 -0.00002 0.00005 0.00001
Tl3 0.00018 0.00029 -0.00011
Tl4 -0.00011 0.00007 -0.00010
Tl5 -0.00032 -0.00015 0.00020
Tl6 -0.00011 0.00004 -0.00025
Tl7 0.00008 0.00036 -0.00026

N9 moved by 0.00021 -0.01500 0.00003; energy -155623.944371
N1 -0.00026 0.00098 -0.00040
N2 -0.00116 0.00188 0.00275
N3 0.07367 -0.11599 -0.14154
N4 -0.00041 -0.00056 0.00013
N5 -0.00189 -0.00407 0.00188
N6 0.00167 0.00156 -0.00273
N7 0.00136 -0.00001 -0.00168
N8 0.07829 -0.12934 -0.14417
N9 -0.15490 0.26435 0.28346
K1 0.00017 0.00020 -0.00006
K2 -0.00004 0.00005 0.00013
K3 -0.00005 0.00003 0.00003
K4 0.00011 0.00016 0.00002
K5 0.00148 -0.00186 -0.00222
K6 0.00000 -0.00002 -0.00007
Rb1 -0.00007 -0.00002 0.00001
Rb2 -0.00005 -0.00022 -0.00009
Rb3 -0.00008 -0.00006 0.00009
Rb4 -0.00015 -0.00011 0.00019
Rb5 -0.00207 -0.00052 -0.00154
Rb6 -0.00039 0.00006 -0.00080
Rb7 0.00014 0.00013 -0.00009
Cs1 0.00252 -0.00007 -0.00022
Cs2 0.00001 0.00006 0.00001
Cs3 0.00045 -0.00039 -0.00036
Cs4 -0.00100 -0.00226 -0.00172
Cs5 0.00032 0.00071 0.00023
Cs6 0.00366 -0.01204 0.00509
Cs7 -0.00128 -0.00202 0.00316
Tl1 -0.00009 -0.00032 0.00006
Tl2 -0.00005 0.00004 0.00000
Tl3 0.00013 0.00015 0.00002
Tl4 -0.00006 -0.00009 0.00003
Tl5 -0.00020 -0.00016 0.00000
Tl6 -0.00002 0.00042 0.00035
Tl7 0.00024 -0.00061 0.00006

N9 moved by -0.00104 -0.00126 0.01491; energy -155623.932450
N1 0.00384 0.00209 -0.00332
N2 0.01272 -0.00371 -0.01241
N3 -0.41672 0.11727 0.88973
N4 -0.00421 -0.00387 0.00522
N5 0.00694 0.00528 -0.01397
N6 -0.00503 -0.00426 0.01741
N7 -0.01287 0.00134 0.01555
N8 -0.44670 0.15401 0.91147
N9 0.86908 -0.26577 -1.82895
K1 0.00018 0.00018 -0.00005
K2 -0.00006 0.00003 0.00023
K3 -0.00006 0.00013 0.00009
K4 0.00009 0.00026 0.00011
K5 -0.00728 0.00382 0.00990
K6 0.00001 0.00013 0.00020
Rb1 -0.00013 0.00022 -0.00043
Rb2 -0.00006 -0.00036 -0.00017
Rb3 -0.00010 -0.00015 -0.00036
Rb4 -0.00003 -0.00018 -0.00041
Rb5 0.00835 0.00204 0.00506
Rb6 0.00018 0.00066 -0.00005
Rb7 0.00018 0.00002 -0.00009
Cs1 -0.01014 0.00136 -0.00060
Cs2 -0.00007 -0.00009 0.00014
Cs3 -0.00450 -0.00461 0.00967
Cs4 0.00318 0.00786 0.00594
Cs5 0.00100 0.00082 -0.00041
Cs6 0.00405 -0.00734 -0.00644
Cs7 -0.00142 -0.00866 -0.00003
Tl1 -0.00005 -0.00042 -0.00037
Tl2 0.00018 -0.00005 0.00049
Tl3 0.00059 0.00002 -0.00086
Tl4 -0.00051 0.00051 -0.00064
Tl5 -0.00054 0.00010 0.00019
Tl6 -0.00006 0.00016 -0.00100
Tl7 -0.00002 0.00117 -0.00084

N9 moved by 0.00104 0.00126 -0.01491; energy -155623.932388
N1 -0.00267 -0.00040 0.00129
N2 -0.01063 0.00636 0.01157
N3 0.47460 -0.13782 -0.98299
N4 0.00159 0.00157 -0.00324
N5 -0.00803 -0.00879 0.01513
N6 0.00674 0.00507 -0.01773
N7 0.01268 -0.00244 -0.01380
N8 0.39178 -0.12961 -0.82404
N9 -0.87178 0.26229 1.83490
K1 0.00015 0.00018 -0.00005
K2 -0.00003 0.00003 0.00006
K3 -0.00002 -0.00001 -0.00006
K4 0.00010 0.00011 -0.00001
K5 0.00690 -0.00401 -0.00995
K6 0.00001 -0.00008 -0.00018
Rb1 0.00001 -0.00020 0.00024
Rb2 -0.00004 -0.00010 -0.00002
Rb3 -0.00008 -0.00005 0.00027
Rb4 -0.00024 0.00002 0.00062
Rb5 -0.00842 -0.00227 -0.00483
Rb6 -0.00057 0.00024 -0.00141
Rb7 0.00012 0.00014 -0.00009
Cs1 0.01087 -0.00085 -0.00002
Cs2 0.00012 0.00008 -0.00011
Cs3 0.00457 0.00424 -0.01023
Cs4 -0.00360 -0.00806 -0.00581
Cs5 -0.00020 0.00044 0.00056
Cs6 -0.00430 0.00737 0.00630
Cs7 0.00050 0.00824 0.00035
Tl1 -0.00025 -0.00016 0.00054
Tl2 -0.00026 0.00013 -0.00049
Tl3 -0.00029 0.00043 0.00079
Tl4 0.00035 -0.00054 0.00058
Tl5 0.00003 -0.00042 0.00003
Tl6 -0.00009 0.00032 0.00112
Tl7 0.00037 -0.00144 0.00069

K1 moved by 0.01500 0.00003 0.00000; energy -155623.946318
N1 0.00065 0.00086 -0.00108
N2 0.00106 0.00126 -0.00040
N3 -0.00052 -0.00001 -0.00065
N4 -0.00139 -0.00121 0.00108
N5 -0.00053 -0.00166 0.00044
N6 0.00080 0.00033 -0.00003
N7 -0.00010 -0.00045 0.00091
N8 0.00014 0.00087 0.00146
N9 0.00063 -0.00067 -0.00075
K1 -0.00764 -0.00147 0.00106
K2 0.00028 -0.00025 -0.00081
K3 0.00095 0.00105 0.00003
K4 0.00005 0.00011 0.00013
K5 -0.00015 -0.00014 -0.00006
K6 0.00005 -0.00019 -0.00004
Rb1 -0.00010 0.00000 -0.00027
Rb2 0.00060 -0.00026 0.00148
Rb3 0.00007 -0.00076 -0.00086
Rb4 -0.00005 0.00005 -0.00020
Rb5 -0.00011 -0.00014 0.00010
Rb6 -0.00019 0.00044 -0.00072
Rb7 0.00425 0.00053 -0.00029
Cs1 0.00028 0.00027 -0.00033
Cs2 0.00029 0.00021 0.00116
Cs3 -0.00004 -0.00015 -0.00029
Cs4 -0.00017 -0.00003 0.00003
Cs5 0.00045 0.00061 -0.00002
Cs6 -0.00010 -0.00011 -0.00002
Cs7 -0.00045 -0.00012 0.00020
Tl1 -0.00010 -0.00022 0.00031
Tl2 -0.00005 0.00009 0.00017
Tl3 0.00023 0.00028 -0.00009
Tl4 -0.00023 -0.00014 0.00010
Tl5 0.00099 0.00081 -0.00146
Tl6 -0.00008 0.00033 -0.00003
Tl7 0.00020 -0.00007 -0.00028

K1 moved by -0.01500 -0.00003 0.00000; energy -155623.946281
N1 0.00037 0.00077 -0.00079
N2 0.00086 0.00140 -0.00020
N3 -0.00052 0.00000 -0.00063
N4 -0.00107 -0.00102 0.00075
N5 -0.00067 -0.00185 0.00087
N6 0.00095 0.00049 -0.00042
N7 0.00006 -0.00064 0.00065
N8 0.00011 0.00090 0.00144
N9 0.00062 -0.00065 -0.00079
K1 0.00796 0.00186 -0.00119
K2 -0.00037 0.00032 0.00110
K3 -0.00102 -0.00090 0.00000
K4 0.00014 0.00025 -0.00003
K5 -0.00010 -0.00013 -0.00002
K6 -0.00003 0.00024 0.00007
Rb1 -0.00002 0.00001 0.00008
Rb2 -0.00070 -0.00019 -0.00168
Rb3 -0.00026 0.00055 0.00078
Rb4 -0.00023 -0.00021 0.00041
Rb5 -0.00014 -0.00015 0.00010
Rb6 -0.00019 0.00045 -0.00074
Rb7 -0.00396 -0.00041 0.00013
Cs1 0.00033 0.00025 -0.00033
Cs2 -0.00025 -0.00023 -0.00112
Cs3 0.00005 -0.00023 -0.00027
Cs4 -0.00021 -0.00006 0.00010
Cs5 0.00034 0.00065 0.00018
Cs6 -0.00007 -0.00005 -0.00009
Cs7 -0.00047 -0.00015 0.00015
Tl1 -0.00020 -0.00037 -0.00014
Tl2 -0.00002 -0.00001 -0.00016
Tl3 0.00008 0.00018 0.00001
Tl4 0.00005 0.00012 -0.00016
Tl5 -0.00149 -0.00113 0.00169
Tl6 -0.00006 0.00014 0.00015
Tl7 0.00013 -0.00020 0.00011

K1 moved by -0.00021 0.01500 -0.00003; energy -155623.946303
N1 0.00067 0.00087 -0.00105
N2 0.00104 0.00126 -0.00045
N3 -0.00053 -0.00001 -0.00063
N4 -0.00135 -0.00120 0.00104
N5 -0.00055 -0.00170 0.00046
N6 0.00082 0.00034 -0.00005
N7 -0.00013 -0.00047 0.00093
N8 0.00012 0.00088 0.00149
N9 0.00063 -0.00068 -0.00077
K1 -0.00136 -0.00775 0.00166
K2 -0.00041 0.00009 0.00067
K3 0.00086 0.00050 0.00000
K4 0.00008 0.00490 0.00003
K5 -0.00016 -0.00014 -0.00005
K6 -0.00005 -0.00007 -0.00016
Rb1 -0.00006 -0.00019 -0.00014
Rb2 -0.00010 -0.00036 -0.00012
Rb3 -0.00079 0.00048 0.00126
Rb4 0.00002 0.00006 -0.00029
Rb5 -0.00009 -0.00013 0.00011
Rb6 -0.00020 0.00045 -0.00073
Rb7 0.00044 0.00040 -0.00037
Cs1 0.00028 0.00026 -0.00034
Cs2 0.00021 -0.00018 0.00029
Cs3 -0.00005 -0.00018 -0.00025
Cs4 -0.00019 -0.00002 0.00002
Cs5 0.00042 0.00060 0.00001
Cs6 -0.00009 -0.00011 -0.00002
Cs7 -0.00047 -0.00012 0.00019
Tl1 -0.00009 -0.00006 0.00032
Tl2 0.00002 -0.00020 -0.00013
Tl3 0.00008 0.00024 -0.00007
Tl4 0.00007 -0.00010 -0.00002
Tl5 0.00101 0.00235 -0.00289
Tl6 -0.00027 0.00005 0.00020
Tl7 0.00016 -0.00004 -0.00019

K1 moved by 0.00021 -0.01500 0.00003; energy -155623.946294
N1 0.00035 0.00077 -0.00083
N2 0.00088 0.00140 -0.00015
N3 -0.00051 0.00000 -0.00065
N4 -0.00110 -0.00103 0.00080
N5 -0.00065 -0.00182 0.00086
N6 0.00093 0.00048 -0.00040
N7 0.00008 -0.00063 0.00062
N8 0.00012 0.00089 0.00141
N9 0.00062 -0.00064 -0.00077
K1 0.00172 0.00815 -0.00185
K2 0.00032 -0.00003 -0.00039
K3 -0.00094 -0.00037 0.00004
K4 0.00008 -0.00454 0.00008
K5 -0.00009 -0.00013 -0.00003
K6 0.00007 0.00012 0.00019
Rb1 -0.00005 0.00020 -0.00005
Rb2 0.00001 -0.00009 -0.00006
Rb3 0.00061 -0.00069 -0.00135
Rb4 -0.00029 -0.00022 0.00050
Rb5 -0.00016 -0.00016 0.00009
Rb6 -0.00018 0.00044 -0.00073
Rb7 -0.00013 -0.00022 0.00019
Cs1 0.00033 0.00026 -0.00033
Cs2 -0.00017 0.00017 -0.00026
Cs3 0.00006 -0.00020 -0.00031
Cs4 -0.00020 -0.00007 0.00011
Cs5 0.00036 0.00066 0.00014
Cs6 -0.00009 -0.00005 -0.00009
Cs7 -0.00045 -0.00015 0.00016
Tl1 -0.00022 -0.00052 -0.00015
Tl2 -0.00009 0.00027 0.00014
Tl3 0.00023 0.00021 -0.00001
Tl4 -0.00024 0.00008 -0.00005
Tl5 -0.00155 -0.00270 0.00318
Tl6 0.00013 0.00041 -0.00008
Tl7 0.00017 -0.00023 0.00002

K1 moved by -0.00104 -0.00126 0.01491; energy -155623.946232
N1 0.00040 0.00073 -0.00085
N2 0.00091 0.00136 -0.00021
N3 -0.00052 0.00001 -0.00065
N4 -0.00114 -0.00099 0.00080
N5 -0.00066 -0.00181 0.00080
N6 0.00092 0.00047 -0.00039
N7 0.00002 -0.00061 0.00067
N8 0.00013 0.00089 0.00143
N9 0.00063 -0.00065 -0.00077
K1 0.00201 0.00279 -0.01131
K2 -0.00100 0.00050 0.00144
K3 -0.00042 -0.00016 0.00010
K4 0.00018 -0.00020 -0.00020
K5 -0.00013 -0.00015 -0.00009
K6 -0.00013 -0.00019 0.00001
Rb1 -0.00020 0.00001 -0.00030
Rb2 0.00144 -0.00020 0.00144
Rb3 -0.00079 0.00118 0.00121
Rb4 -0.00047 -0.00053 0.00106
Rb5 -0.00013 -0.00015 0.00013
Rb6 -0.00017 0.00044 -0.00069
Rb7 -0.00024 -0.00023 -0.00037
Cs1 0.00034 0.00025 -0.00030
Cs2 0.00120 0.00037 0.00193
Cs3 0.00007 -0.00020 -0.00036
Cs4 -0.00017 -0.00005 0.00005
Cs5 0.00033 0.00068 0.00016
Cs6 -0.00011 -0.00006 -0.00009
Cs7 -0.00047 -0.00014 0.00022
Tl1 -0.00014 -0.00035 -0.00010
Tl2 0.00032 0.00020 -0.00005
Tl3 0.00025 0.00010 0.00003
Tl4 -0.00001 0.00037 -0.00019
Tl5 -0.00250 -0.00381 0.00531
Tl6 0.00013 0.00042 -0.00019
Tl7 0.00011 -0.00027 0.00029

K1 moved by 0.00104 0.00126 -0.01491; energy -155623.946312
N1 0.00062 0.00090 -0.00102
N2 0.00101 0.00130 -0.00039
N3 -0.00051 -0.00002 -0.00063
N4 -0.00131 -0.00123 0.00103
N5 -0.00054 -0.00171 0.00052
N6 0.00084 0.00035 -0.00006
N7 -0.00007 -0.00049 0.00088
N8 0.00012 0.00088 0.00147
N9 0.00063 -0.00067 -0.00077
K1 -0.00158 -0.00226 0.01102
K2 0.00089 -0.00043 -0.00113
K3 0.00033 0.00028 -0.00006
K4 0.00000 0.00056 0.00030
K5 -0.00012 -0.00012 0.00001
K6 0.00015 0.00024 0.00002
Rb1 0.00008 0.00000 0.00011
Rb2 -0.00157 -0.00025 -0.00164
Rb3 0.00062 -0.00140 -0.00130
Rb4 0.00021 0.00039 -0.00088
Rb5 -0.00013 -0.00014 0.00007
Rb6 -0.00021 0.00044 -0.00076
Rb7 0.00054 0.00039 0.00019
Cs1 0.00027 0.00027 -0.00037
Cs2 -0.00113 -0.00037 -0.00186
Cs3 -0.00006 -0.00019 -0.00020
Cs4 -0.00022 -0.00004 0.00008
Cs5 0.00046 0.00058 -0.00001
Cs6 -0.00006 -0.00010 -0.00003
Cs7 -0.00045 -0.00013 0.00013
Tl1 -0.00017 -0.00023 0.00027
Tl2 -0.00039 -0.00012 0.00007
Tl3 0.00005 0.00034 -0.00010
Tl4 -0.00017 -0.00039 0.00012
Tl5 0.00190 0.00333 -0.00491
Tl6 -0.00027 0.00005 0.00030
Tl7 0.00022 0.00000 -0.00046

K2 moved by 0.01500 0.00003 0.00000; energy -155623.946267
N1 0.00061 0.00085 -0.00095
N2 0.00101 0.00130 -0.00040
N3 -0.00052 0.00000 -0.00064
N4 -0.00138 -0.00114 0.00098
N5 -0.00060 -0.00176 0.00054
N6 0.00088 0.00041 -0.00008
N7 -0.00010 -0.00052 0.00091
N8 0.00007 0.00089 0.00147
N9 0.00068 -0.00066 -0.00078
K1 0.00049 -0.00018 -0.00102
K2 -0.01224 0.00655 -0.00071
K3 0.00005 -0.00016 0.00050
K4 0.00017 0.00032 -0.00015
K5 -0.00012 -0.00014 -0.00004
K6 0.00002 0.00015 0.00002
Rb1 -0.00007 0.00001 -0.00010
Rb2 -0.00006 -0.00023 -0.00012
Rb3 -0.00008 -0.00010 -0.00005
Rb4 -0.00013 -0.00009 0.00010
Rb5 -0.00013 -0.00016 0.00010
Rb6 -0.00019 0.00045 -0.00071
Rb7 0.00033 0.00079 0.00068
Cs1 0.00031 0.00029 -0.00040
Cs2 0.00651 0.00025 -0.00003
Cs3 0.00010 -0.00029 -0.00040
Cs4 0.00001 0.00022 0.00093
Cs5 0.00068 0.00079 -0.00088
Cs6 -0.00010 -0.00007 -0.00002
Cs7 -0.00045 -0.00012 0.00016
Tl1 0.00015 -0.00244 0.00202
Tl2 0.00041 -0.00315 0.00086
Tl3 0.00112 -0.00223 -0.00200
Tl4 0.00071 0.00111 0.00069
Tl5 0.00004 -0.00220 -0.00017
Tl6 0.00103 0.00116 -0.00034
Tl7 0.00074 0.00013 0.00001

K2 moved by -0.01500 -0.00003 0.00000; energy -155623.946267
N1 0.00041 0.00078 -0.00092
N2 0.00091 0.00136 -0.00020
N3 -0.00052 0.00000 -0.00063
N4 -0.00107 -0.00109 0.00086
N5 -0.00060 -0.00175 0.00078
N6 0.00088 0.00041 -0.00037
N7 0.00005 -0.00057 0.00065
N8 0.00018 0.00088 0.00143
N9 0.00057 -0.00066 -0.00076
K1 -0.00016 0.00054 0.00090
K2 0.01218 -0.00648 0.00092
K3 -0.00014 0.00029 -0.00047
K4 0.00001 0.00005 0.00025
K5 -0.00013 -0.00013 -0.00004
K6 0.00001 -0.00009 0.00001
Rb1 -0.00004 0.00000 -0.00009
Rb2 -0.00005 -0.00022 -0.00007
Rb3 -0.00011 -0.00011 -0.00002
Rb4 -0.00015 -0.00008 0.00011
Rb5 -0.00012 -0.00014 0.00010
Rb6 -0.00019 0.00043 -0.00075
Rb7 -0.00003 -0.00063 -0.00086
Cs1 0.00030 0.00023 -0.00026
Cs2 -0.00647 -0.00029 0.00008
Cs3 -0.00010 -0.00009 -0.00016
Cs4 -0.00040 -0.00031 -0.00079
Cs5 0.00011 0.00047 0.00104
Cs6 -0.00008 -0.00009 -0.00010
Cs7 -0.00047 -0.00015 0.00019
Tl1 -0.00046 0.00183 -0.00183
Tl2 -0.00045 0.00323 -0.00085
Tl3 -0.00084 0.00275 0.00196
Tl4 -0.00091 -0.00115 -0.00076
Tl5 -0.00057 0.00186 0.00039
Tl6 -0.00116 -0.00069 0.00047
Tl7 -0.00041 -0.00040 -0.00018

K2 moved by -0.00021 0.01500 -0.00003; energy -155623.946148
N1 0.00053 0.00082 -0.00096
N2 0.00095 0.00131 -0.00032
N3 -0.00053 0.00001 -0.00064
N4 -0.00121 -0.00112 0.00093
N5 -0.00056 -0.00170 0.00059
N6 0.00077 0.00035 -0.00012
N7 -0.00004 -0.00052 0.00083
N8 0.00012 0.00089 0.00146
N9 0.00062 -0.00068 -0.00078
K1 -0.00012 0.00024 0.00041
K2 0.00671 -0.02818 0.00108
K3 -0.00015 0.00013 -0.00004
K4 0.00022 0.00049 -0.00024
K5 -0.00013 -0.00014 -0.00004
K6 -0.00015 0.00002 0.00003
Rb1 -0.00007 0.00001 -0.00010
Rb2 -0.00006 -0.00023 -0.00011
Rb3 -0.00009 -0.00010 -0.00004
Rb4 -0.00013 -0.00008 0.00009
Rb5 -0.00012 -0.00015 0.00010
Rb6 -0.00020 0.00045 -0.00072
Rb7 0.00062 0.00104 0.00067
Cs1 0.00027 0.00025 -0.00033
Cs2 0.00005 -0.00062 -0.00008
Cs3 -0.00051 -0.00009 -0.00019
Cs4 -0.00002 -0.00017 0.00041
Cs5 0.00053 0.00052 -0.00034
Cs6 -0.00006 -0.00010 -0.00011
Cs7 -0.00045 -0.00013 0.00017
Tl1 -0.00197 0.00366 -0.00409
Tl2 -0.00332 0.00914 -0.00320
Tl3 -0.00200 0.00270 0.00278
Tl4 0.00161 0.00427 0.00201
Tl5 -0.00214 0.00588 0.00168
Tl6 0.00138 0.00209 -0.00072
Tl7 -0.00039 -0.00021 -0.00011

K2 moved by 0.00021 -0.01500 0.00003; energy -155623.946146
N1 0.00049 0.00082 -0.00092
N2 0.00097 0.00135 -0.00028
N3 -0.00051 -0.00001 -0.00064
N4 -0.00125 -0.00111 0.00092
N5 -0.00064 -0.00182 0.00072
N6 0.00098 0.00047 -0.00033
N7 -0.00001 -0.00057 0.00073
N8 0.00013 0.00088 0.00144
N9 0.00064 -0.00064 -0.00077
K1 0.00045 0.00012 -0.00052
K2 -0.00678 0.02809 -0.00088
K3 0.00006 -0.00001 0.00009
K4 -0.00004 -0.00012 0.00033
K5 -0.00012 -0.00013 -0.00004
K6 0.00017 0.00004 0.00000
Rb1 -0.00005 0.00000 -0.00009
Rb2 -0.00004 -0.00022 -0.00008
Rb3 -0.00009 -0.00010 -0.00004
Rb4 -0.00015 -0.00008 0.00012
Rb5 -0.00013 -0.00015 0.00010
Rb6 -0.00018 0.00043 -0.00074
Rb7 -0.00033 -0.00088 -0.00086
Cs1 0.00034 0.00027 -0.00033
Cs2 -0.00001 0.00061 0.00011
Cs3 0.00052 -0.00030 -0.00037
Cs4 -0.00037 0.00008 -0.00029
Cs5 0.00026 0.00075 0.00048
Cs6 -0.00011 -0.00006 -0.00001
Cs7 -0.00047 -0.00014 0.00018
Tl1 0.00174 -0.00434 0.00438
Tl2 0.00311 -0.00874 0.00308
Tl3 0.00222 -0.00218 -0.00280
Tl4 -0.00174 -0.00410 -0.00200
Tl5 0.00173 -0.00643 -0.00152
Tl6 -0.00154 -0.00172 0.00088
Tl7 0.00073 -0.00005 -0.00007

K2 moved by -0.00104 -0.00126 0.01491; energy -155623.946276
N1 0.00029 0.00075 -0.00082
N2 0.00078 0.00141 -0.00003
N3 -0.00050 -0.00005 -0.00072
N4 -0.00098 -0.00099 0.00055
N5 -0.00071 -0.00175 0.00085
N6 0.00103 0.00040 -0.00045
N7 0.00022 -0.00059 0.00038
N8 0.00015 0.00088 0.00139
N9 0.00057 -0.00064 -0.00069
K1 -0.00077 0.00071 0.00123
K2 -0.00057 0.00289 -0.01110
K3 0.00028 -0.00015 0.00041
K4 -0.00005 -0.00016 0.00047
K5 -0.00011 -0.00012 -0.00003
K6 0.00001 0.00011 -0.00002
Rb1 -0.00005 0.00000 -0.00007
Rb2 -0.00006 -0.00025 -0.00022
Rb3 -0.00010 -0.00010 0.00000
Rb4 -0.00014 -0.00009 0.00013
Rb5 -0.00014 -0.00014 0.00010
Rb6 -0.00021 0.00043 -0.00076
Rb7 0.00076 0.00101 0.00061
Cs1 0.00031 0.00024 -0.00029
Cs2 -0.00038 -0.00006 -0.00080
Cs3 0.00001 -0.00005 -0.00008
Cs4 0.00058 0.00039 0.00169
Cs5 -0.00059 0.00025 0.00195
Cs6 -0.00007 -0.00006 0.00002
Cs7 -0.00045 -0.00016 0.00015
Tl1 0.00132 -0.00473 0.00315
Tl2 0.00114 -0.00356 0.00030
Tl3 -0.00115 0.00291 0.00172
Tl4 0.00024 0.00162 0.00045
Tl5 -0.00042 0.00088 -0.00018
Tl6 -0.00043 -0.00114 0.00069
Tl7 0.00016 -0.00009 0.00000

K2 moved by 0.00104 0.00126 -0.01491; energy -155623.946270
N1 0.00073 0.00088 -0.00106
N2 0.00114 0.00124 -0.00057
N3 -0.00053 0.00004 -0.00056
N4 -0.00147 -0.00124 0.00128
N5 -0.00049 -0.00177 0.00046
N6 0.00073 0.00042 0.00000
N7 -0.00026 -0.00051 0.00117
N8 0.00009 0.00089 0.00151
N9 0.00068 -0.00068 -0.00086
K1 0.00112 -0.00036 -0.00135
K2 0.00047 -0.00278 0.01131
K3 -0.00038 0.00028 -0.00038
K4 0.00023 0.00054 -0.00038
K5 -0.00014 -0.00015 -0.00005
K6 0.00000 -0.00006 0.00005
Rb1 -0.00007 0.00001 -0.00012
Rb2 -0.00004 -0.00020 0.00003
Rb3 -0.00009 -0.00011 -0.00007
Rb4 -0.00013 -0.00007 0.00008
Rb5 -0.00011 -0.00015 0.00010
Rb6 -0.00017 0.00045 -0.00070
Rb7 -0.00046 -0.00086 -0.00079
Cs1 0.00030 0.00028 -0.00037
Cs2 0.00043 0.00005 0.00083
Cs3 0.00000 -0.00033 -0.00048
Cs4 -0.00095 -0.00047 -0.00154
Cs5 0.00136 0.00100 -0.00177
Cs6 -0.00011 -0.00010 -0.00014
Cs7 -0.00047 -0.00011 0.00020
Tl1 -0.00155 0.00403 -0.00293
Tl2 -0.00123 0.00366 -0.00026
Tl3 0.00142 -0.00240 -0.00180
Tl4 -0.00042 -0.00166 -0.00054
Tl5 -0.00011 -0.00117 0.00042
Tl6 0.00029 0.00160 -0.00058
Tl7 0.00018 -0.00018 -0.00017

K3 moved by 0.01500 0.00003 0.00000; energy -155623.946272
N1 0.00033 0.00075 -0.00078
N2 0.00087 0.00142 -0.00015
N3 -0.00052 0.00001 -0.00062
N4 -0.00105 -0.00101 0.00071
N5 -0.00063 -0.00186 0.00094
N6 0.00092 0.00052 -0.00049
N7 0.00009 -0.00067 0.00059
N8 0.00011 0.00090 0.00144
N9 0.00062 -0.00066 -0.00079
K1 0.00115 0.00109 -0.00028
K2 0.00005 -0.00007 0.00048
K3 -0.00801 -0.00189 -0.00221
K4 0.00405 0.00116 0.00029
K5 -0.00009 -0.00013 -0.00003
K6 0.00031 -0.00032 -0.00062
Rb1 0.00009 0.00015 -0.00050
Rb2 0.00018 -0.00074 -0.00051
Rb3 0.00009 -0.00066 0.00027
Rb4 0.00010 0.00020 0.00099
Rb5 -0.00016 -0.00015 0.00009
Rb6 -0.00022 0.00044 -0.00075
Rb7 0.00000 0.00005 0.00005
Cs1 0.00033 0.00023 -0.00033
Cs2 0.00009 0.00014 -0.00020
Cs3 -0.00006 -0.00017 -0.00025
Cs4 -0.00019 -0.00008 0.00012
Cs5 0.00037 0.00061 0.00014
Cs6 -0.00006 -0.00003 -0.00007
Cs7 -0.00044 -0.00014 0.00014
Tl1 -0.00008 -0.00033 0.00009
Tl2 0.00170 0.00137 0.00245
Tl3 0.00030 0.00023 -0.00019
Tl4 -0.00013 0.00000 0.00006
Tl5 -0.00016 -0.00020 0.00001
Tl6 -0.00014 0.00005 -0.00017
Tl7 0.00018 -0.00018 0.00008

K3 moved by -0.01500 -0.00003 0.00000; energy -155623.946325
N1 0.00069 0.00088 -0.00110
N2 0.00105 0.00123 -0.00045
N3 -0.00051 -0.00001 -0.00066
N4 -0.00140 -0.00122 0.00113
N5 -0.00057 -0.00165 0.00037
N6 0.00083 0.00030 0.00004
N7 -0.00014 -0.00043 0.00096
N8 0.00013 0.00087 0.00146
N9 0.00064 -0.00066 -0.00075
K1 -0.00083 -0.00075 0.00018
K2 -0.00014 0.00013 -0.00019
K3 0.00792 0.00198 0.00219
K4 -0.00385 -0.00075 -0.00018
K5 -0.00016 -0.00014 -0.00005
K6 -0.00028 0.00038 0.00066
Rb1 -0.00021 -0.00013 0.00030
Rb2 -0.00028 0.00029 0.00032
Rb3 -0.00027 0.00046 -0.00035
Rb4 -0.00038 -0.00036 -0.00078
Rb5 -0.00009 -0.00014 0.00011
Rb6 -0.00016 0.00044 -0.00071
Rb7 0.00030 0.00011 -0.00023
Cs1 0.00028 0.00029 -0.00033
Cs2 -0.00005 -0.00015 0.00023
Cs3 0.00007 -0.00022 -0.00031
Cs4 -0.00019 -0.00001 0.00001
Cs5 0.00042 0.00065 0.00002
Cs6 -0.00011 -0.00012 -0.00004
Cs7 -0.00048 -0.00013 0.00021
Tl1 -0.00023 -0.00025 0.00009
Tl2 -0.00177 -0.00127 -0.00240
Tl3 0.00001 0.00022 0.00011
Tl4 -0.00004 -0.00003 -0.00013
Tl5 -0.00035 -0.00012 0.00021
Tl6 0.00001 0.00042 0.00029
Tl7 0.00015 -0.00009 -0.00025

K3 moved by -0.00021 0.01500 -0.00003; energy -155623.946292
N1 0.00042 0.00085 -0.00088
N2 0.00094 0.00136 -0.00022
N3 -0.00047 -0.00001 -0.00069
N4 -0.00118 -0.00112 0.00084
N5 -0.00061 -0.00175 0.00073
N6 0.00088 0.00043 -0.00030
N7 0.00005 -0.00058 0.00070
N8 0.00014 0.00089 0.00138
N9 0.00055 -0.00063 -0.00070
K1 0.00112 0.00062 -0.00017
K2 -0.00027 0.00010 -0.00009
K3 -0.00186 -0.00855 -0.00284
K4 0.00096 0.00053 0.00017
K5 -0.00010 -0.00013 -0.00004
K6 -0.00038 0.00030 0.00075
Rb1 0.00009 0.00011 -0.00032
Rb2 -0.00059 0.00015 0.00069
Rb3 -0.00062 0.00027 -0.00072
Rb4 0.00009 -0.00001 0.00045
Rb5 -0.00015 -0.00016 0.00012
Rb6 -0.00022 0.00043 -0.00072
Rb7 0.00016 0.00457 -0.00003
Cs1 0.00031 0.00023 -0.00032
Cs2 0.00022 0.00013 -0.00034
Cs3 -0.00010 -0.00022 -0.00030
Cs4 -0.00019 -0.00004 0.00013
Cs5 0.00042 0.00062 0.00011
Cs6 -0.00008 -0.00007 -0.00004
Cs7 -0.00043 -0.00013 0.00016
Tl1 -0.00009 -0.00023 0.00015
Tl2 0.00117 0.00189 0.00258
Tl3 0.00027 0.00039 -0.00025
Tl4 -0.00025 -0.00008 -0.00028
Tl5 -0.00041 -0.00015 0.00012
Tl6 0.00004 0.00017 0.00016
Tl7 0.00015 -0.00014 -0.00001

K3 moved by 0.00021 -0.01500 0.00003; energy -155623.946296
N1 0.00060 0.00078 -0.00099
N2 0.00098 0.00130 -0.00037
N3 -0.00057 0.00000 -0.00058
N4 -0.00128 -0.00111 0.00099
N5 -0.00059 -0.00177 0.00058
N6 0.00088 0.00039 -0.00015
N7 -0.00009 -0.00051 0.00086
N8 0.00011 0.00088 0.00152
N9 0.00071 -0.00069 -0.00084
K1 -0.00080 -0.00026 0.00006
K2 0.00018 -0.00004 0.00037
K3 0.00174 0.00867 0.00281
K4 -0.00078 -0.00017 -0.00007
K5 -0.00015 -0.00014 -0.00004
K6 0.00040 -0.00025 -0.00072
Rb1 -0.00021 -0.00010 0.00013
Rb2 0.00050 -0.00061 -0.00089
Rb3 0.00043 -0.00046 0.00063
Rb4 -0.00036 -0.00015 -0.00024
Rb5 -0.00010 -0.00013 0.00008
Rb6 -0.00016 0.00046 -0.00074
Rb7 0.00017 -0.00440 -0.00011
Cs1 0.00030 0.00029 -0.00035
Cs2 -0.00018 -0.00015 0.00038
Cs3 0.00011 -0.00016 -0.00026
Cs4 -0.00019 -0.00005 0.00000
Cs5 0.00037 0.00064 0.00005
Cs6 -0.00010 -0.00009 -0.00008
Cs7 -0.00049 -0.00014 0.00019
Tl1 -0.00022 -0.00036 0.00003
Tl2 -0.00122 -0.00182 -0.00254
Tl3 0.00004 0.00006 0.00018
Tl4 0.00007 0.00006 0.00021
Tl5 -0.00011 -0.00016 0.00009
Tl6 -0.00017 0.00030 -0.00004
Tl7 0.00018 -0.00013 -0.00016

K3 moved by -0.00104 -0.00126 0.01491; energy -155623.946267
N1 0.00055 0.00084 -0.00095
N2 0.00096 0.00134 -0.00029
N3 -0.00053 0.00002 -0.00067
N4 -0.00125 -0.00113 0.00093
N5 -0.00055 -0.00172 0.00059
N6 0.00080 0.00039 -0.00020
N7 -0.00002 -0.00057 0.00078
N8 0.00017 0.00087 0.00142
N9 0.00063 -0.00068 -0.00070
K1 0.00003 0.00007 0.00006
K2 0.00045 -0.00003 0.00056
K3 -0.00156 -0.00199 -0.00997
K4 -0.00008 0.00017 -0.00014
K5 -0.00015 -0.00015 0.00001
K6 -0.00071 0.00072 0.00113
Rb1 -0.00046 -0.00022 0.00061
Rb2 -0.00052 0.00051 0.00053
Rb3 0.00021 -0.00073 0.00041
Rb4 0.00065 0.00022 0.00134
Rb5 -0.00010 -0.00014 0.00013
Rb6 -0.00017 0.00043 -0.00072
Rb7 0.00032 -0.00036 -0.00020
Cs1 0.00031 0.00024 -0.00032
Cs2 -0.00042 -0.00047 0.00072
Cs3 -0.00013 -0.00018 -0.00034
Cs4 -0.00014 -0.00006 0.00005
Cs5 0.00038 0.00059 0.00005
Cs6 -0.00009 -0.00007 -0.00001
Cs7 -0.00048 -0.00013 0.00021
Tl1 -0.00016 -0.00036 0.00004
Tl2 0.00267 0.00296 0.00502
Tl3 0.00008 0.00019 -0.00020
Tl4 -0.00040 0.00003 -0.00025
Tl5 -0.00050 -0.00045 0.00028
Tl6 -0.00005 -0.00001 -0.00008
Tl7 0.00025 -0.00010 0.00014

K3 moved by 0.00104 0.00126 -0.01491; energy -155623.946305
N1 0.00047 0.00079 -0.00092
N2 0.00096 0.00132 -0.00030
N3 -0.00051 -0.00002 -0.00061
N4 -0.00120 -0.00109 0.00091
N5 -0.00065 -0.00179 0.00072
N6 0.00096 0.00043 -0.00025
N7 -0.00003 -0.00053 0.00077
N8 0.00008 0.00090 0.00148
N9 0.00062 -0.00065 -0.00084
K1 0.00030 0.00030 -0.00016
K2 -0.00053 0.00008 -0.00027
K3 0.00138 0.00201 0.00988
K4 0.00026 0.00018 0.00024
K5 -0.00010 -0.00012 -0.00009
K6 0.00072 -0.00065 -0.00109
Rb1 0.00036 0.00024 -0.00083
Rb2 0.00042 -0.00097 -0.00073
Rb3 -0.00040 0.00054 -0.00049
Rb4 -0.00094 -0.00039 -0.00115
Rb5 -0.00015 -0.00015 0.00007
Rb6 -0.00020 0.00045 -0.00074
Rb7 -0.00002 0.00052 0.00001
Cs1 0.00030 0.00028 -0.00034
Cs2 0.00046 0.00044 -0.00067
Cs3 0.00013 -0.00020 -0.00022
Cs4 -0.00025 -0.00003 0.00008
Cs5 0.00041 0.00066 0.00011
Cs6 -0.00008 -0.00009 -0.00011
Cs7 -0.00044 -0.00015 0.00014
Tl1 -0.00015 -0.00021 0.00014
Tl2 -0.00263 -0.00278 -0.00487
Tl3 0.00023 0.00026 0.00012
Tl4 0.00022 -0.00004 0.00019
Tl5 -0.00002 0.00013 -0.00006
Tl6 -0.00008 0.00048 0.00020
Tl7 0.00008 -0.00017 -0.00031

K4 moved by 0.01500 0.00003 0.00000; energy -155623.946283
N1 0.00066 0.00094 -0.00112
N2 0.00105 0.00128 -0.00044
N3 -0.00053 -0.00001 -0.00064
N4 -0.00141 -0.00122 0.00116
N5 -0.00053 -0.00166 0.00036
N6 0.00080 0.00030 0.00009
N7 -0.00011 -0.00045 0.00097
N8 0.00013 0.00085 0.00149
N9 0.00065 -0.00068 -0.00078
K1 0.00011 0.00019 0.00004
K2 0.00003 0.00016 0.00002
K3 0.00390 0.00097 0.00020
K4 -0.01224 0.00035 0.00403
K5 -0.00015 -0.00012 -0.00006
K6 0.00134 0.00032 0.00188
Rb1 0.00006 0.00001 0.00023
Rb2 0.00004 -0.00021 -0.00022
Rb3 0.00037 0.00051 -0.00113
Rb4 -0.00014 -0.00017 0.00007
Rb5 -0.00011 -0.00013 0.00010
Rb6 -0.00015 0.00043 -0.00071
Rb7 0.00162 -0.00167 -0.00046
Cs1 0.00028 0.00030 -0.00032
Cs2 -0.00001 -0.00005 -0.00005
Cs3 0.00009 -0.00017 -0.00028
Cs4 -0.00020 -0.00003 -0.00002
Cs5 0.00042 0.00063 0.00000
Cs6 -0.00012 -0.00011 -0.00002
Cs7 -0.00048 -0.00013 0.00020
Tl1 -0.00006 -0.00038 0.00055
Tl2 0.00416 -0.00038 -0.00515
Tl3 0.00028 0.00010 0.00031
Tl4 -0.00003 0.00012 0.00014
Tl5 -0.00009 -0.00060 -0.00016
Tl6 0.00014 0.00055 -0.00005
Tl7 0.00017 0.00017 -0.00022

K4 moved by -0.01500 -0.00003 0.00000; energy -155623.946247
N1 0.00036 0.00070 -0.00076
N2 0.00087 0.00138 -0.00016
N3 -0.00051 0.00000 -0.00064
N4 -0.00105 -0.00101 0.00068
N5 -0.00067 -0.00185 0.00096
N6 0.00095 0.00052 -0.00054
N7 0.00006 -0.00064 0.00059
N8 0.00012 0.00092 0.00142
N9 0.00060 -0.00064 -0.00077
K1 0.00021 0.00017 -0.00014
K2 -0.00013 -0.00010 0.00027
K3 -0.00400 -0.00089 -0.00017
K4 0.01258 0.00003 -0.00411
K5 -0.00010 -0.00016 -0.00002
K6 -0.00131 -0.00026 -0.00183
Rb1 -0.00018 0.00000 -0.00042
Rb2 -0.00015 -0.00024 0.00004
Rb3 -0.00055 -0.00071 0.00104
Rb4 -0.00014 0.00000 0.00014
Rb5 -0.00014 -0.00016 0.00010
Rb6 -0.00023 0.00045 -0.00074
Rb7 -0.00133 0.00187 0.00029
Cs1 0.00033 0.00022 -0.00035
Cs2 0.00006 0.00003 0.00009
Cs3 -0.00008 -0.00022 -0.00028
Cs4 -0.00019 -0.00006 0.00015
Cs5 0.00036 0.00063 0.00016
Cs6 -0.00006 -0.00004 -0.00009
Cs7 -0.00044 -0.00014 0.00015
Tl1 -0.00026 -0.00020 -0.00038
Tl2 -0.00436 0.00047 0.00533
Tl3 0.00002 0.00036 -0.00038
Tl4 -0.00015 -0.00015 -0.00021
Tl5 -0.00042 0.00027 0.00036
Tl6 -0.00028 -0.00009 0.00018
Tl7 0.00017 -0.00044 0.00006

K4 moved by -0.00021 0.01500 -0.00003; energy -155623.946302
N1 0.00035 0.00077 -0.00081
N2 0.00086 0.00139 -0.00013
N3 -0.00047 -0.00001 -0.00070
N4 -0.00111 -0.00101 0.00078
N5 -0.00066 -0.00180 0.00085
N6 0.00096 0.00046 -0.00042
N7 0.00011 -0.00059 0.00059
N8 0.00015 0.00088 0.00136
N9 0.00059 -0.00064 -0.00070
K1 0.00010 0.00490 -0.00005
K2 0.00008 0.00033 -0.00017
K3 0.00085 0.00041 0.00011
K4 0.00043 -0.00839 -0.00203
K5 -0.00009 -0.00014 -0.00003
K6 0.00028 -0.00019 0.00030
Rb1 -0.00005 0.00008 -0.00006
Rb2 -0.00001 -0.00038 -0.00011
Rb3 0.00047 0.00010 -0.00073
Rb4 -0.00019 -0.00010 0.00012
Rb5 -0.00015 -0.00016 0.00010
Rb6 -0.00019 0.00043 -0.00073
Rb7 -0.00163 0.00100 0.00021
Cs1 0.00035 0.00026 -0.00036
Cs2 0.00003 -0.00010 0.00003
Cs3 0.00002 -0.00019 -0.00025
Cs4 -0.00019 -0.00008 0.00013
Cs5 0.00036 0.00067 0.00019
Cs6 -0.00008 -0.00007 -0.00012
Cs7 -0.00045 -0.00015 0.00016
Tl1 -0.00017 -0.00022 -0.00026
Tl2 -0.00019 -0.00025 -0.00005
Tl3 0.00011 0.00022 -0.00044
Tl4 -0.00002 0.00005 -0.00007
Tl5 -0.00094 0.00195 0.00306
Tl6 0.00014 0.00062 0.00020
Tl7 0.00035 -0.00004 0.00001

K4 moved by 0.00021 -0.01500 0.00003; energy -155623.946287
N1 0.00067 0.00086 -0.00107
N2 0.00106 0.00127 -0.00046
N3 -0.00056 0.00000 -0.00057
N4 -0.00134 -0.00122 0.00106
N5 -0.00054 -0.00171 0.00046
N6 0.00079 0.00036 -0.00003
N7 -0.00016 -0.00051 0.00096
N8 0.00010 0.00089 0.00154
N9 0.00067 -0.00068 -0.00085
K1 0.00026 -0.00453 -0.00006
K2 -0.00018 -0.00027 0.00047
K3 -0.00094 -0.00028 -0.00007
K4 -0.00026 0.00868 0.00205
K5 -0.00016 -0.00013 -0.00005
K6 -0.00026 0.00024 -0.00028
Rb1 -0.00006 -0.00007 -0.00013
Rb2 -0.00009 -0.00007 -0.00008
Rb3 -0.00065 -0.00031 0.00065
Rb4 -0.00009 -0.00006 0.00009
Rb5 -0.00010 -0.00013 0.00010
Rb6 -0.00018 0.00045 -0.00073
Rb7 0.00191 -0.00083 -0.00039
Cs1 0.00026 0.00026 -0.00031
Cs2 0.00002 0.00008 0.00000
Cs3 -0.00002 -0.00019 -0.00031
Cs4 -0.00019 -0.00001 0.00000
Cs5 0.00043 0.00059 -0.00004
Cs6 -0.00009 -0.00009 0.00000
Cs7 -0.00047 -0.00012 0.00019
Tl1 -0.00014 -0.00036 0.00044
Tl2 0.00016 0.00032 0.00002
Tl3 0.00019 0.00024 0.00036
Tl4 -0.00015 -0.00006 0.00000
Tl5 0.00041 -0.00220 -0.00275
Tl6 -0.00027 -0.00015 -0.00008
Tl7 -0.00001 -0.00022 -0.00018

K4 moved by -0.00104 -0.00126 0.01491; energy -155623.946256
N1 0.00025 0.00066 -0.00071
N2 0.00079 0.00135 -0.00002
N3 -0.00051 0.00001 -0.00069
N4 -0.00099 -0.00094 0.00062
N5 -0.00079 -0.00191 0.00110
N6 0.00106 0.00056 -0.00075
N7 0.00018 -0.00061 0.00045
N8 0.00014 0.00089 0.00139
N9 0.00061 -0.00063 -0.00072
K1 0.00025 -0.00023 -0.00031
K2 -0.00026 -0.00029 0.00057
K3 -0.00016 0.00010 -0.00016
K4 0.00507 -0.00116 -0.01113
K5 -0.00015 -0.00014 0.00002
K6 0.00176 0.00041 0.00171
Rb1 0.00033 0.00002 0.00077
Rb2 -0.00018 -0.00019 -0.00019
Rb3 -0.00127 -0.00087 0.00128
Rb4 -0.00014 -0.00005 0.00013
Rb5 -0.00010 -0.00013 0.00014
Rb6 -0.00019 0.00045 -0.00071
Rb7 -0.00010 0.00045 -0.00025
Cs1 0.00034 0.00021 -0.00035
Cs2 0.00002 -0.00001 -0.00003
Cs3 -0.00011 -0.00017 -0.00029
Cs4 -0.00014 -0.00009 0.00017
Cs5 0.00033 0.00068 0.00019
Cs6 -0.00006 -0.00001 -0.00004
Cs7 -0.00045 -0.00013 0.00018
Tl1 0.00000 -0.00013 -0.00050
Tl2 -0.00555 0.00007 0.00554
Tl3 0.00001 0.00016 -0.00039
Tl4 0.00020 -0.00033 -0.00034
Tl5 -0.00052 0.00241 0.00339
Tl6 0.00009 -0.00001 -0.00018
Tl7 0.00022 -0.00036 0.00012

K4 moved by 0.00104 0.00126 -0.01491; energy -155623.946292
N1 0.00077 0.00097 -0.00117
N2 0.00113 0.00131 -0.00057
N3 -0.00052 -0.00002 -0.00058
N4 -0.00146 -0.00129 0.00122
N5 -0.00041 -0.00160 0.00022
N6 0.00069 0.00026 0.00029
N7 -0.00023 -0.00048 0.00110
N8 0.00011 0.00088 0.00151
N9 0.00065 -0.00069 -0.00082
K1 0.00007 0.00060 0.00020
K2 0.00016 0.00034 -0.00027
K3 0.00008 0.00003 0.00021
K4 -0.00472 0.00141 0.01103
K5 -0.00010 -0.00014 -0.00010
K6 -0.00172 -0.00035 -0.00168
Rb1 -0.00046 -0.00001 -0.00099
Rb2 0.00007 -0.00027 0.00000
Rb3 0.00110 0.00068 -0.00137
Rb4 -0.00013 -0.00012 0.00008
Rb5 -0.00015 -0.00016 0.00006
Rb6 -0.00019 0.00044 -0.00075
Rb7 0.00041 -0.00029 0.00007
Cs1 0.00027 0.00031 -0.00031
Cs2 0.00003 -0.00001 0.00007
Cs3 0.00011 -0.00022 -0.00027
Cs4 -0.00025 0.00000 -0.00004
Cs5 0.00046 0.00058 -0.00003
Cs6 -0.00011 -0.00015 -0.00008
Cs7 -0.00047 -0.00014 0.00017
Tl1 -0.00031 -0.00044 0.00068
Tl2 0.00528 0.00001 -0.00539
Tl3 0.00029 0.00030 0.00032
Tl4 -0.00036 0.00031 0.00026
Tl5 -0.00002 -0.00263 -0.00309
Tl6 -0.00022 0.00047 0.00031
Tl7 0.00012 0.00009 -0.00030

K5 moved by 0.01500 0.00003 0.00000; energy -155623.946218
N1 -0.00014 0.00078 -0.00048
N2 0.00021 0.00174 0.00079
N3 -0.00380 0.00073 0.00496
N4 -0.00059 -0.00091 0.00044
N5 -0.00147 -0.00251 0.00150
N6 0.00130 0.00084 -0.00084
N7 0.00071 -0.00083 -0.00014
N8 0.00422 -0.00042 -0.00218
N9 0.00536 -0.00222 -0.00774
K1 0.00014 0.00015 -0.00007
K2 -0.00004 0.00003 0.00016
K3 -0.00001 0.00009 0.00000
K4 0.00007 0.00022 0.00002
K5 -0.01489 0.00271 0.00601
K6 0.00001 0.00004 0.00002
Rb1 0.00014 0.00072 -0.00053
Rb2 0.00022 -0.00059 -0.00110
Rb3 0.00010 -0.00031 0.00047
Rb4 0.00014 0.00050 0.00047
Rb5 0.00771 -0.00020 -0.00006
Rb6 0.00029 -0.00062 -0.00051
Rb7 0.00016 0.00007 -0.00010
Cs1 0.00099 0.00050 0.00027
Cs2 0.00002 0.00000 0.00002
Cs3 0.00018 0.00000 -0.00063
Cs4 -0.00034 -0.00036 -0.00017
Cs5 0.00035 0.00064 0.00019
Cs6 -0.00032 0.00071 -0.00094
Cs7 -0.00055 -0.00122 -0.00015
Tl1 -0.00014 -0.00030 0.00012
Tl2 -0.00002 0.00006 -0.00002
Tl3 0.00012 0.00021 -0.00002
Tl4 -0.00007 -0.00004 -0.00001
Tl5 -0.00025 -0.00015 0.00007
Tl6 -0.00008 0.00024 0.00012
Tl7 0.00024 -0.00026 0.00003

K5 moved by -0.01500 -0.00003 0.00000; energy -155623.946278
N1 0.00115 0.00085 -0.00140
N2 0.00172 0.00092 -0.00139
N3 0.00275 -0.00073 -0.00621
N4 -0.00186 -0.00132 0.00139
N5 0.00026 -0.00103 -0.00012
N6 0.00048 0.00000 0.00034
N7 -0.00076 -0.00026 0.00169
N8 -0.00378 0.00207 0.00482
N9 -0.00405 0.00086 0.00612
K1 0.00019 0.00022 -0.00004
K2 -0.00005 0.00003 0.00013
K3 -0.00008 0.00003 0.00004
K4 0.00011 0.00015 0.00008
K5 0.01441 -0.00282 -0.00577
K6 0.00001 0.00002 0.00001
Rb1 -0.00026 -0.00071 0.00034
Rb2 -0.00032 0.00014 0.00092
Rb3 -0.00028 0.00010 -0.00054
Rb4 -0.00041 -0.00066 -0.00025
Rb5 -0.00795 -0.00010 0.00024
Rb6 -0.00067 0.00152 -0.00095
Rb7 0.00014 0.00009 -0.00007
Cs1 -0.00038 0.00002 -0.00094
Cs2 0.00002 -0.00001 0.00001
Cs3 -0.00017 -0.00038 0.00007
Cs4 -0.00005 0.00027 0.00030
Cs5 0.00043 0.00062 -0.00003
Cs6 0.00014 -0.00087 0.00083
Cs7 -0.00038 0.00096 0.00050
Tl1 -0.00017 -0.00028 0.00006
Tl2 -0.00005 0.00002 0.00002
Tl3 0.00019 0.00024 -0.00006
Tl4 -0.00011 0.00002 -0.00006
Tl5 -0.00027 -0.00017 0.00015
Tl6 -0.00005 0.00023 0.00000
Tl7 0.00010 -0.00001 -0.00020

K5 moved by -0.00021 0.01500 -0.00003; energy -155623.946311
N1 0.00091 0.00036 -0.00104
N2 0.00158 0.00115 -0.00096
N3 0.00116 -0.00091 -0.00387
N4 -0.00161 -0.00095 0.00094
N5 -0.00026 -0.00165 0.00032
N6 0.00055 0.00029 0.00012
N7 -0.00051 -0.00051 0.00132
N8 -0.00122 0.00288 0.00320
N9 -0.00176 0.00104 0.00323
K1 0.00016 0.00018 -0.00007
K2 -0.00005 0.00003 0.00015
K3 -0.00004 0.00006 0.00000
K4 0.00011 0.00017 0.00005
K5 0.00282 -0.00773 -0.00279
K6 0.00001 0.00004 0.00002
Rb1 0.00061 0.00059 -0.00088
Rb2 -0.00040 -0.00019 0.00039
Rb3 -0.00027 0.00002 -0.00030
Rb4 0.00048 0.00043 0.00086
Rb5 -0.00045 -0.00092 -0.00003
Rb6 -0.00131 0.00111 -0.00104
Rb7 0.00014 0.00010 -0.00009
Cs1 0.00056 0.00043 0.00015
Cs2 0.00001 -0.00002 0.00003
Cs3 -0.00009 -0.00028 -0.00009
Cs4 -0.00015 0.00011 0.00020
Cs5 0.00040 0.00058 -0.00002
Cs6 0.00026 -0.00010 -0.00085
Cs7 -0.00132 0.00369 0.00106
Tl1 -0.00016 -0.00030 0.00008
Tl2 -0.00004 0.00001 -0.00001
Tl3 0.00017 0.00023 -0.00007
Tl4 -0.00009 0.00001 -0.00002
Tl5 -0.00028 -0.00013 0.00010
Tl6 -0.00007 0.00023 0.00003
Tl7 0.00010 -0.00005 -0.00015

K5 moved by 0.00021 -0.01500 0.00003; energy -155623.946290
N1 0.00008 0.00126 -0.00081
N2 0.00033 0.00151 0.00038
N3 -0.00218 0.00090 0.00257
N4 -0.00081 -0.00126 0.00088
N5 -0.00094 -0.00187 0.00100
N6 0.00121 0.00053 -0.00057
N7 0.00046 -0.00059 0.00023
N8 0.00151 -0.00112 -0.00035
N9 0.00301 -0.00236 -0.00477
K1 0.00017 0.00019 -0.00003
K2 -0.00004 0.00003 0.00013
K3 -0.00004 0.00006 0.00004
K4 0.00007 0.00019 0.00005
K5 -0.00313 0.00746 0.00279
K6 0.00001 0.00001 0.00001
Rb1 -0.00074 -0.00059 0.00070
Rb2 0.00030 -0.00027 -0.00058
Rb3 0.00008 -0.00022 0.00022
Rb4 -0.00075 -0.00059 -0.00064
Rb5 0.00018 0.00063 0.00023
Rb6 0.00092 -0.00021 -0.00043
Rb7 0.00016 0.00007 -0.00009
Cs1 0.00004 0.00009 -0.00082
Cs2 0.00003 0.00001 0.00001
Cs3 0.00009 -0.00011 -0.00046
Cs4 -0.00023 -0.00020 -0.00007
Cs5 0.00039 0.00067 0.00017
Cs6 -0.00043 -0.00006 0.00073
Cs7 0.00044 -0.00397 -0.00075
Tl1 -0.00015 -0.00029 0.00009
Tl2 -0.00003 0.00006 0.00001
Tl3 0.00014 0.00022 -0.00001
Tl4 -0.00008 -0.00003 -0.00005
Tl5 -0.00024 -0.00019 0.00012
Tl6 -0.00007 0.00024 0.00009
Tl7 0.00023 -0.00021 -0.00002

K5 moved by -0.00104 -0.00126 0.01491; energy -155623.946263
N1 0.00102 0.00143 -0.00186
N2 0.00158 0.00099 -0.00107
N3 0.00288 -0.00089 -0.00738
N4 -0.00216 -0.00163 0.00180
N5 -0.00017 -0.00102 -0.00080
N6 0.00086 -0.00012 0.00136
N7 -0.00034 -0.00036 0.00144
N8 -0.00263 0.00216 0.00588
N9 -0.00503 0.00137 0.00904
K1 0.00015 0.00017 -0.00010
K2 -0.00004 0.00003 0.00015
K3 -0.00004 0.00006 0.00008
K4 0.00007 0.00019 0.00011
K5 0.00632 -0.00231 -0.01269
K6 0.00001 0.00004 0.00002
Rb1 -0.00059 -0.00098 0.00063
Rb2 -0.00106 0.00030 0.00145
Rb3 0.00046 -0.00039 0.00084
Rb4 0.00028 0.00071 0.00071
Rb5 -0.00080 -0.00027 -0.00089
Rb6 0.00020 0.00013 -0.00060
Rb7 0.00017 0.00006 -0.00002
Cs1 0.00056 0.00096 0.00043
Cs2 0.00002 -0.00002 0.00000
Cs3 -0.00020 -0.00039 0.00004
Cs4 -0.00002 0.00032 0.00029
Cs5 0.00044 0.00067 0.00002
Cs6 -0.00079 -0.00184 0.00194
Cs7 -0.00066 0.00066 -0.00013
Tl1 -0.00023 -0.00037 -0.00001
Tl2 -0.00005 0.00002 -0.00010
Tl3 0.00020 0.00025 -0.00009
Tl4 -0.00018 0.00004 -0.00007
Tl5 -0.00025 -0.00017 0.00008
Tl6 -0.00003 0.00018 -0.00003
Tl7 0.00005 0.00002 -0.00046

K5 moved by 0.00104 0.00126 -0.01491; energy -155623.946258
N1 -0.00002 0.00019 0.00001
N2 0.00033 0.00167 0.00049
N3 -0.00393 0.00090 0.00614
N4 -0.00027 -0.00059 0.00002
N5 -0.00104 -0.00251 0.00215
N6 0.00091 0.00095 -0.00185
N7 0.00031 -0.00074 0.00010
N8 0.00320 -0.00057 -0.00329
N9 0.00638 -0.00274 -0.01069
K1 0.00018 0.00019 0.00000
K2 -0.00005 0.00003 0.00013
K3 -0.00004 0.00006 -0.00004
K4 0.00011 0.00017 -0.00001
K5 -0.00697 0.00224 0.01295
K6 0.00001 0.00002 0.00000
Rb1 0.00046 0.00098 -0.00081
Rb2 0.00094 -0.00074 -0.00161
Rb3 -0.00063 0.00018 -0.00089
Rb4 -0.00055 -0.00086 -0.00049
Rb5 0.00054 -0.00002 0.00109
Rb6 -0.00058 0.00075 -0.00085
Rb7 0.00013 0.00010 -0.00016
Cs1 0.00005 -0.00046 -0.00111
Cs2 0.00002 0.00000 0.00003
Cs3 0.00021 0.00001 -0.00060
Cs4 -0.00036 -0.00041 -0.00016
Cs5 0.00035 0.00058 0.00014
Cs6 0.00064 0.00170 -0.00209
Cs7 -0.00026 -0.00093 0.00048
Tl1 -0.00008 -0.00021 0.00019
Tl2 -0.00002 0.00006 0.00011
Tl3 0.00011 0.00020 0.00002
Tl4 0.00001 -0.00007 0.00000
Tl5 -0.00027 -0.00015 0.00014
Tl6 -0.00010 0.00029 0.00015
Tl7 0.00029 -0.00029 0.00029

K6 moved by 0.01500 0.00003 0.00000; energy -155623.946174
N1 0.00049 0.00079 -0.00091
N2 0.00085 0.00136 -0.00015
N3 -0.00051 -0.00002 -0.00063
N4 -0.00117 -0.00113 0.00084
N5 -0.00063 -0.00181 0.00086
N6 0.00089 0.00045 -0.00045
N7 0.00010 -0.00058 0.00063
N8 0.00014 0.00088 0.00143
N9 0.00060 -0.00065 -0.00077
K1 0.00021 0.00012 -0.00020
K2 -0.00004 -0.00013 0.00014
K3 0.00025 -0.00033 -0.00071
K4 0.00142 0.00047 0.00190
K5 -0.00012 -0.00014 -0.00004
K6 -0.02516 0.00104 0.00088
Rb1 -0.00006 -0.00001 -0.00010
Rb2 -0.00005 -0.00022 -0.00007
Rb3 -0.00009 -0.00010 -0.00002
Rb4 -0.00014 -0.00008 0.00011
Rb5 -0.00012 -0.00014 0.00009
Rb6 -0.00021 0.00045 -0.00074
Rb7 0.00111 0.00112 -0.00114
Cs1 0.00030 0.00024 -0.00031
Cs2 -0.00058 0.00000 0.00010
Cs3 -0.00047 -0.00013 -0.00019
Cs4 -0.00020 -0.00003 0.00009
Cs5 0.00043 0.00055 0.00004
Cs6 -0.00004 -0.00009 -0.00005
Cs7 -0.00045 -0.00014 0.00017
Tl1 -0.00085 -0.00037 -0.00017
Tl2 0.00761 -0.00051 -0.00119
Tl3 0.00280 -0.00075 0.00249
Tl4 0.00652 0.00095 -0.00439
Tl5 0.00427 -0.00337 0.00071
Tl6 0.00255 0.00266 0.00177
Tl7 0.00032 -0.00033 -0.00003

K6 moved by -0.01500 -0.00003 0.00000; energy -155623.946166
N1 0.00053 0.00085 -0.00096
N2 0.00107 0.00130 -0.00045
N3 -0.00053 0.00001 -0.00064
N4 -0.00129 -0.00110 0.00100
N5 -0.00057 -0.00171 0.00045
N6 0.00086 0.00037 0.00001
N7 -0.00015 -0.00051 0.00093
N8 0.00011 0.00089 0.00147
N9 0.00065 -0.00067 -0.00077
K1 0.00012 0.00024 0.00009
K2 -0.00005 0.00019 0.00015
K3 -0.00034 0.00045 0.00075
K4 -0.00124 -0.00011 -0.00183
K5 -0.00013 -0.00013 -0.00004
K6 0.02510 -0.00108 -0.00103
Rb1 -0.00006 0.00002 -0.00010
Rb2 -0.00006 -0.00023 -0.00011
Rb3 -0.00010 -0.00010 -0.00006
Rb4 -0.00013 -0.00008 0.00010
Rb5 -0.00013 -0.00015 0.00011
Rb6 -0.00017 0.00044 -0.00072
Rb7 -0.00081 -0.00095 0.00095
Cs1 0.00031 0.00028 -0.00035
Cs2 0.00063 -0.00001 -0.00007
Cs3 0.00047 -0.00026 -0.00038
Cs4 -0.00018 -0.00006 0.00004
Cs5 0.00035 0.00071 0.00011
Cs6 -0.00013 -0.00007 -0.00007
Cs7 -0.00047 -0.00013 0.00018
Tl1 0.00054 -0.00020 0.00034
Tl2 -0.00734 0.00052 0.00114
Tl3 -0.00244 0.00116 -0.00249
Tl4 -0.00695 -0.00099 0.00450
Tl5 -0.00494 0.00318 -0.00051
Tl6 -0.00259 -0.00212 -0.00158
Tl7 0.00002 0.00006 -0.00015

K6 moved by -0.00021 0.01500 -0.00003; energy -155623.946281
N1 0.00040 0.00077 -0.00083
N2 0.00084 0.00137 -0.00019
N3 -0.00046 0.00000 -0.00076
N4 -0.00109 -0.00099 0.00079
N5 -0.00066 -0.00185 0.00090
N6 0.00093 0.00048 -0.00049
N7 0.00008 -0.00061 0.00062
N8 0.00016 0.00087 0.00136
N9 0.00055 -0.00061 -0.00067
K1 -0.00005 0.00009 -0.00030
K2 0.00008 0.00002 0.00024
K3 -0.00039 0.00034 0.00071
K4 0.00036 -0.00003 0.00041
K5 -0.00012 -0.00012 -0.00003
K6 0.00144 -0.00913 0.00010
Rb1 -0.00005 -0.00003 -0.00008
Rb2 -0.00005 -0.00019 -0.00006
Rb3 -0.00009 -0.00009 0.00004
Rb4 -0.00015 -0.00008 0.00010
Rb5 -0.00014 -0.00014 0.00009
Rb6 -0.00018 0.00043 -0.00074
Rb7 0.00133 0.00068 -0.00131
Cs1 0.00036 0.00026 -0.00032
Cs2 0.00013 0.00543 -0.00014
Cs3 0.00006 -0.00060 0.00101
Cs4 -0.00014 -0.00007 -0.00003
Cs5 0.00043 0.00061 0.00005
Cs6 -0.00010 -0.00002 -0.00006
Cs7 -0.00046 -0.00016 0.00018
Tl1 0.00018 -0.00021 0.00024
Tl2 -0.00092 -0.00036 0.00016
Tl3 -0.00099 0.00032 -0.00122
Tl4 -0.00011 0.00008 -0.00051
Tl5 -0.00333 0.00139 -0.00017
Tl6 0.00185 0.00207 0.00095
Tl7 0.00030 0.00009 -0.00005

K6 moved by 0.00021 -0.01500 0.00003; energy -155623.946298
N1 0.00062 0.00086 -0.00105
N2 0.00108 0.00128 -0.00040
N3 -0.00057 0.00000 -0.00051
N4 -0.00136 -0.00123 0.00105
N5 -0.00054 -0.00166 0.00041
N6 0.00083 0.00034 0.00004
N7 -0.00013 -0.00049 0.00094
N8 0.00009 0.00090 0.00154
N9 0.00070 -0.00071 -0.00088
K1 0.00038 0.00028 0.00019
K2 -0.00017 0.00003 0.00005
K3 0.00031 -0.00022 -0.00068
K4 -0.00017 0.00040 -0.00030
K5 -0.00013 -0.00015 -0.00005
K6 -0.00143 0.00914 -0.00008
Rb1 -0.00007 0.00004 -0.00011
Rb2 -0.00005 -0.00026 -0.00013
Rb3 -0.00009 -0.00012 -0.00012
Rb4 -0.00013 -0.00008 0.00011
Rb5 -0.00011 -0.00015 0.00011
Rb6 -0.00019 0.00045 -0.00072
Rb7 -0.00102 -0.00052 0.00113
Cs1 0.00025 0.00026 -0.00034
Cs2 -0.00008 -0.00545 0.00019
Cs3 -0.00006 0.00021 -0.00158
Cs4 -0.00024 -0.00002 0.00016
Cs5 0.00036 0.00065 0.00011
Cs6 -0.00007 -0.00014 -0.00005
Cs7 -0.00046 -0.00011 0.00017
Tl1 -0.00048 -0.00037 -0.00006
Tl2 0.00082 0.00045 -0.00015
Tl3 0.00132 0.00014 0.00115
Tl4 -0.00003 -0.00009 0.00042
Tl5 0.00273 -0.00169 0.00038
Tl6 -0.00195 -0.00160 -0.00081
Tl7 0.00004 -0.00036 -0.00013

K6 moved by -0.00104 -0.00126 0.01491; energy -155623.946251
N1 0.00047 0.00071 -0.00089
N2 0.00095 0.00141 -0.00022
N3 -0.00042 0.00008 -0.00088
N4 -0.00122 -0.00098 0.00084
N5 -0.00076 -0.00196 0.00120
N6 0.00098 0.00052 -0.00084
N7 0.00001 -0.00061 0.00073
N8 0.00020 0.00083 0.00130
N9 0.00051 -0.00058 -0.00059
K1 0.00012 0.00002 -0.00004
K2 -0.00005 0.00006 0.00010
K3 -0.00066 0.00078 0.00113
K4 0.00180 0.00049 0.00173
K5 -0.00012 -0.00013 -0.00003
K6 0.00262 0.00081 -0.01240
Rb1 -0.00006 0.00001 -0.00007
Rb2 -0.00006 -0.00023 -0.00005
Rb3 -0.00009 -0.00002 -0.00027
Rb4 -0.00012 -0.00012 0.00009
Rb5 -0.00012 -0.00014 0.00009
Rb6 -0.00020 0.00043 -0.00077
Rb7 -0.00122 -0.00109 0.00084
Cs1 0.00036 0.00018 -0.00029
Cs2 0.00024 -0.00053 -0.00044
Cs3 -0.00009 0.00105 0.00402
Cs4 -0.00036 -0.00026 0.00026
Cs5 0.00034 0.00074 0.00014
Cs6 -0.00010 -0.00002 -0.00005
Cs7 -0.00046 -0.00016 0.00016
Tl1 -0.00013 -0.00046 0.00058
Tl2 -0.00147 0.00003 -0.00052
Tl3 0.00253 -0.00010 0.00220
Tl4 -0.00479 -0.00066 0.00252
Tl5 -0.00013 -0.00026 -0.00060
Tl6 0.00151 0.00049 0.00072
Tl7 0.00000 -0.00031 0.00031

K6 moved by 0.00104 0.00126 -0.01491; energy -155623.946277
N1 0.00055 0.00092 -0.00099
N2 0.00097 0.00125 -0.00037
N3 -0.00061 -0.00008 -0.00040
N4 -0.00123 -0.00125 0.00100
N5 -0.00044 -0.00156 0.00013
N6 0.00078 0.00031 0.00037
N7 -0.00006 -0.00049 0.00083
N8 0.00005 0.00094 0.00160
N9 0.00075 -0.00074 -0.00095
K1 0.00021 0.00035 -0.00006
K2 -0.00004 0.00000 0.00018
K3 0.00059 -0.00067 -0.00111
K4 -0.00165 -0.00014 -0.00165
K5 -0.00013 -0.00014 -0.00005
K6 -0.00258 -0.00072 0.01234
Rb1 -0.00006 0.00000 -0.00012
Rb2 -0.00004 -0.00022 -0.00014
Rb3 -0.00009 -0.00018 0.00019
Rb4 -0.00015 -0.00004 0.00013
Rb5 -0.00013 -0.00015 0.00011
Rb6 -0.00018 0.00045 -0.00069
Rb7 0.00154 0.00127 -0.00102
Cs1 0.00025 0.00034 -0.00037
Cs2 -0.00020 0.00052 0.00047
Cs3 0.00010 -0.00141 -0.00451
Cs4 -0.00002 0.00017 -0.00013
Cs5 0.00045 0.00052 0.00001
Cs6 -0.00008 -0.00014 -0.00007
Cs7 -0.00046 -0.00012 0.00019
Tl1 -0.00018 -0.00012 -0.00040
Tl2 0.00138 0.00005 0.00055
Tl3 -0.00215 0.00052 -0.00224
Tl4 0.00453 0.00064 -0.00258
Tl5 -0.00036 -0.00008 0.00083
Tl6 -0.00165 -0.00003 -0.00061
Tl7 0.00034 0.00005 -0.00049

Rb1 moved by 0.01500 0.00003 0.00000; energy -155623.946310
N1 0.00041 0.00081 -0.00100
N2 0.00094 0.00137 -0.00005
N3 -0.00053 -0.00002 -0.00065
N4 -0.00119 -0.00111 0.00106
N5 -0.00070 -0.00187 0.00098
N6 0.00098 0.00049 -0.00045
N7 0.00007 -0.00059 0.00060
N8 0.00021 0.00090 0.00148
N9 0.00068 -0.00064 -0.00084
K1 0.00012 0.00018 -0.00020
K2 -0.00006 0.00002 0.00015
K3 0.00011 0.00021 -0.00037
K4 0.00021 0.00019 0.00046
K5 0.00008 0.00055 -0.00050
K6 0.00001 0.00003 0.00002
Rb1 -0.00629 -0.00006 0.00010
Rb2 -0.00065 -0.00034 -0.00013
Rb3 0.00314 -0.00009 -0.00012
Rb4 0.00233 -0.00024 0.00015
Rb5 0.00017 -0.00085 0.00068
Rb6 -0.00023 0.00070 -0.00033
Rb7 0.00021 0.00009 -0.00003
Cs1 0.00034 0.00027 -0.00037
Cs2 0.00003 -0.00001 0.00002
Cs3 0.00000 -0.00019 -0.00027
Cs4 -0.00020 -0.00004 0.00007
Cs5 0.00038 0.00063 0.00009
Cs6 -0.00008 -0.00008 -0.00005
Cs7 -0.00014 -0.00020 -0.00056
Tl1 -0.00017 -0.00030 0.00007
Tl2 -0.00007 0.00007 -0.00002
Tl3 0.00014 0.00024 -0.00003
Tl4 -0.00008 -0.00002 -0.00006
Tl5 -0.00028 -0.00012 0.00010
Tl6 -0.00005 0.00023 0.00007
Tl7 0.00016 -0.00016 -0.00006

Rb1 moved by -0.01500 -0.00003 0.00000; energy -155623.946313
N1 0.00061 0.00083 -0.00088
N2 0.00099 0.00129 -0.00054
N3 -0.00051 0.00001 -0.00063
N4 -0.00127 -0.00112 0.00078
N5 -0.00050 -0.00165 0.00034
N6 0.00078 0.00033 0.00000
N7 -0.00012 -0.00050 0.00096
N8 0.00004 0.00087 0.00142
N9 0.00057 -0.00067 -0.00070
K1 0.00021 0.00019 0.00009
K2 -0.00003 0.00004 0.00014
K3 -0.00019 -0.00009 0.00041
K4 -0.00003 0.00017 -0.00035
K5 -0.00033 -0.00082 0.00042
K6 0.00001 0.00002 0.00001
Rb1 0.00617 0.00006 -0.00031
Rb2 0.00055 -0.00011 -0.00006
Rb3 -0.00332 -0.00008 0.00007
Rb4 -0.00260 0.00004 0.00006
Rb5 -0.00042 0.00057 -0.00048
Rb6 -0.00014 0.00019 -0.00112
Rb7 0.00009 0.00007 -0.00015
Cs1 0.00027 0.00025 -0.00029
Cs2 0.00001 0.00000 0.00002
Cs3 0.00001 -0.00019 -0.00028
Cs4 -0.00019 -0.00005 0.00006
Cs5 0.00041 0.00063 0.00007
Cs6 -0.00009 -0.00008 -0.00007
Cs7 -0.00078 -0.00007 0.00090
Tl1 -0.00013 -0.00028 0.00011
Tl2 0.00000 0.00001 0.00003
Tl3 0.00016 0.00021 -0.00005
Tl4 -0.00010 0.00000 -0.00001
Tl5 -0.00024 -0.00020 0.00012
Tl6 -0.00008 0.00024 0.00004
Tl7 0.00017 -0.00011 -0.00011

Rb1 moved by -0.00021 0.01500 -0.00003; energy -155623.946291
N1 0.00047 0.00072 -0.00090
N2 0.00095 0.00137 -0.00031
N3 -0.00042 -0.00002 -0.00082
N4 -0.00122 -0.00109 0.00091
N5 -0.00053 -0.00172 0.00046
N6 0.00083 0.00040 -0.00003
N7 0.00000 -0.00056 0.00084
N8 0.00019 0.00081 0.00129
N9 0.00050 -0.00064 -0.00057
K1 0.00016 -0.00001 -0.00007
K2 -0.00004 0.00004 0.00014
K3 0.00010 0.00016 -0.00019
K4 0.00009 0.00026 0.00006
K5 0.00059 0.00046 -0.00093
K6 0.00000 0.00000 0.00001
Rb1 -0.00001 -0.00777 0.00046
Rb2 -0.00010 0.00556 -0.00018
Rb3 -0.00024 0.00020 0.00044
Rb4 -0.00033 0.00042 0.00002
Rb5 -0.00088 0.00030 -0.00067
Rb6 0.00011 0.00070 0.00018
Rb7 0.00016 0.00006 -0.00011
Cs1 0.00030 0.00028 -0.00026
Cs2 0.00002 0.00001 0.00001
Cs3 0.00000 -0.00020 -0.00028
Cs4 -0.00019 -0.00004 0.00006
Cs5 0.00041 0.00065 0.00007
Cs6 -0.00008 -0.00013 -0.00009
Cs7 -0.00062 -0.00006 0.00028
Tl1 -0.00014 -0.00031 0.00009
Tl2 0.00000 0.00003 0.00002
Tl3 0.00016 0.00020 -0.00003
Tl4 -0.00010 0.00000 0.00000
Tl5 -0.00024 -0.00019 0.00015
Tl6 -0.00008 0.00024 0.00005
Tl7 0.00015 -0.00012 -0.00011

Rb1 moved by 0.00021 -0.01500 0.00003; energy -155623.946309
N1 0.00055 0.00091 -0.00097
N2 0.00097 0.00129 -0.00028
N3 -0.00061 0.00001 -0.00046
N4 -0.00124 -0.00113 0.00093
N5 -0.00067 -0.00180 0.00086
N6 0.00093 0.00042 -0.00042
N7 -0.00004 -0.00054 0.00071
N8 0.00006 0.00096 0.00161
N9 0.00075 -0.00068 -0.00098
K1 0.00017 0.00038 -0.00004
K2 -0.00005 0.00003 0.00014
K3 -0.00018 -0.00004 0.00023
K4 0.00009 0.00011 0.00004
K5 -0.00083 -0.00072 0.00083
K6 0.00002 0.00006 0.00001
Rb1 -0.00010 0.00777 -0.00066
Rb2 -0.00001 -0.00601 0.00002
Rb3 0.00005 -0.00041 -0.00051
Rb4 0.00006 -0.00058 0.00019
Rb5 0.00062 -0.00058 0.00086
Rb6 -0.00048 0.00018 -0.00164
Rb7 0.00014 0.00010 -0.00006
Cs1 0.00031 0.00024 -0.00041
Cs2 0.00002 -0.00002 0.00003
Cs3 0.00000 -0.00019 -0.00027
Cs4 -0.00020 -0.00005 0.00007
Cs5 0.00038 0.00061 0.00009
Cs6 -0.00010 -0.00003 -0.00003
Cs7 -0.00030 -0.00021 0.00007
Tl1 -0.00017 -0.00028 0.00009
Tl2 -0.00007 0.00005 -0.00001
Tl3 0.00015 0.00025 -0.00005
Tl4 -0.00008 -0.00002 -0.00007
Tl5 -0.00028 -0.00012 0.00007
Tl6 -0.00006 0.00023 0.00007
Tl7 0.00019 -0.00014 -0.00006

Rb1 moved by -0.00104 -0.00126 0.01491; energy -155623.946322
N1 0.00012 0.00074 -0.00059
N2 0.00056 0.00154 0.00013
N3 -0.00059 0.00004 -0.00047
N4 -0.00082 -0.00093 0.00053
N5 -0.00068 -0.00187 0.00084
N6 0.00089 0.00045 -0.00038
N7 0.00034 -0.00067 0.00048
N8 0.00001 0.00082 0.00174
N9 0.00082 -0.00076 -0.00111
K1 0.00000 0.00015 -0.00026
K2 -0.00005 0.00003 0.00017
K3 -0.00047 -0.00019 0.00075
K4 0.00041 0.00022 0.00094
K5 -0.00062 -0.00101 0.00068
K6 0.00001 0.00004 0.00004
Rb1 0.00058 0.00121 -0.00473
Rb2 -0.00005 -0.00078 -0.00032
Rb3 -0.00030 0.00033 0.00000
Rb4 -0.00026 -0.00018 -0.00002
Rb5 0.00049 -0.00081 0.00070
Rb6 0.00029 0.00133 0.00076
Rb7 0.00022 0.00006 -0.00022
Cs1 0.00032 0.00026 -0.00052
Cs2 0.00003 -0.00003 0.00007
Cs3 0.00001 -0.00016 -0.00030
Cs4 -0.00021 -0.00009 0.00007
Cs5 0.00039 0.00062 0.00012
Cs6 -0.00008 -0.00005 -0.00012
Cs7 -0.00107 -0.00020 0.00072
Tl1 -0.00016 -0.00030 0.00011
Tl2 -0.00003 0.00005 0.00002
Tl3 0.00015 0.00022 -0.00001
Tl4 -0.00007 0.00001 -0.00002
Tl5 -0.00029 -0.00017 0.00018
Tl6 -0.00003 0.00023 0.00006
Tl7 0.00014 -0.00011 -0.00003

Rb1 moved by 0.00104 0.00126 -0.01491; energy -155623.946323
N1 0.00089 0.00090 -0.00128
N2 0.00136 0.00112 -0.00072
N3 -0.00044 -0.00005 -0.00081
N4 -0.00164 -0.00130 0.00131
N5 -0.00052 -0.00164 0.00047
N6 0.00087 0.00037 -0.00007
N7 -0.00038 -0.00042 0.00107
N8 0.00024 0.00095 0.00116
N9 0.00043 -0.00056 -0.00043
K1 0.00033 0.00022 0.00016
K2 -0.00004 0.00003 0.00012
K3 0.00037 0.00030 -0.00069
K4 -0.00022 0.00014 -0.00081
K5 0.00038 0.00076 -0.00078
K6 0.00001 0.00001 -0.00001
Rb1 -0.00069 -0.00120 0.00456
Rb2 -0.00005 0.00032 0.00012
Rb3 0.00012 -0.00054 -0.00008
Rb4 -0.00002 0.00002 0.00023
Rb5 -0.00075 0.00053 -0.00051
Rb6 -0.00067 -0.00047 -0.00224
Rb7 0.00008 0.00011 0.00005
Cs1 0.00029 0.00026 -0.00014
Cs2 0.00002 0.00001 -0.00003
Cs3 0.00000 -0.00022 -0.00026
Cs4 -0.00018 0.00000 0.00006
Cs5 0.00040 0.00064 0.00004
Cs6 -0.00009 -0.00011 0.00000
Cs7 0.00016 -0.00007 -0.00038
Tl1 -0.00015 -0.00028 0.00006
Tl2 -0.00004 0.00003 -0.00001
Tl3 0.00015 0.00024 -0.00006
Tl4 -0.00010 -0.00003 -0.00005
Tl5 -0.00023 -0.00015 0.00004
Tl6 -0.00010 0.00024 0.00005
Tl7 0.00019 -0.00015 -0.00014

Rb2 moved by 0.01500 0.00003 0.00000; energy -155623.946310
N1 0.00051 0.00083 -0.00098
N2 0.00094 0.00130 -0.00027
N3 -0.00053 -0.00001 -0.00065
N4 -0.00127 -0.00113 0.00095
N5 -0.00070 -0.00188 0.00088
N6 0.00097 0.00051 -0.00038
N7 0.00001 -0.00055 0.00075
N8 0.00016 0.00090 0.00145
N9 0.00066 -0.00066 -0.00078
K1 0.00082 0.00014 0.00151
K2 -0.00005 0.00002 0.00014
K3 0.00019 -0.00048 -0.00048
K4 0.00019 0.00022 -0.00007
K5 0.00014 -0.00048 -0.00106
K6 0.00002 0.00003 0.00001
Rb1 -0.00066 -0.00004 -0.00014
Rb2 -0.00693 -0.00025 -0.00029
Rb3 0.00215 0.00029 -0.00009
Rb4 0.00375 -0.00004 0.00009
Rb5 0.00007 0.00019 0.00092
Rb6 -0.00006 0.00042 -0.00073
Rb7 0.00015 0.00031 -0.00066
Cs1 0.00030 0.00027 -0.00035
Cs2 0.00002 -0.00001 0.00005
Cs3 0.00000 -0.00020 -0.00027
Cs4 -0.00019 -0.00004 0.00007
Cs5 0.00038 0.00062 0.00009
Cs6 -0.00009 -0.00009 -0.00005
Cs7 -0.00059 -0.00012 0.00023
Tl1 -0.00019 -0.00030 0.00007
Tl2 -0.00006 0.00005 -0.00003
Tl3 0.00013 0.00025 -0.00002
Tl4 -0.00009 -0.00003 -0.00005
Tl5 -0.00027 -0.00012 0.00009
Tl6 -0.00007 0.00024 0.00010
Tl7 0.00017 -0.00015 -0.00007

Rb2 moved by -0.01500 -0.00003 0.00000; energy -155623.946304
N1 0.00051 0.00080 -0.00090
N2 0.00098 0.00136 -0.00033
N3 -0.00051 0.00000 -0.00063
N4 -0.00118 -0.00110 0.00089
N5 -0.00050 -0.00164 0.00044
N6 0.00079 0.00031 -0.00007
N7 -0.00006 -0.00055 0.00080
N8 0.00009 0.00087 0.00145
N9 0.00060 -0.00066 -0.00076
K1 -0.00049 0.00023 -0.00160
K2 -0.00004 0.00004 0.00015
K3 -0.00027 0.00060 0.00052
K4 0.00000 0.00014 0.00017
K5 -0.00039 0.00021 0.00097
K6 0.00001 0.00003 0.00002
Rb1 0.00054 0.00004 -0.00005
Rb2 0.00682 -0.00020 0.00011
Rb3 -0.00234 -0.00053 0.00002
Rb4 -0.00403 -0.00008 0.00010
Rb5 -0.00033 -0.00048 -0.00073
Rb6 -0.00031 0.00046 -0.00073
Rb7 0.00016 -0.00014 0.00048
Cs1 0.00031 0.00025 -0.00032
Cs2 0.00003 0.00000 -0.00002
Cs3 0.00001 -0.00019 -0.00029
Cs4 -0.00019 -0.00005 0.00006
Cs5 0.00040 0.00064 0.00007
Cs6 -0.00009 -0.00007 -0.00007
Cs7 -0.00033 -0.00015 0.00012
Tl1 -0.00012 -0.00028 0.00010
Tl2 -0.00001 0.00003 0.00004
Tl3 0.00017 0.00020 -0.00006
Tl4 -0.00009 0.00001 -0.00002
Tl5 -0.00024 -0.00020 0.00013
Tl6 -0.00006 0.00023 0.00002
Tl7 0.00016 -0.00011 -0.00010

Rb2 moved by -0.00021 0.01500 -0.00003; energy -155623.946306
N1 0.00064 0.00088 -0.00108
N2 0.00103 0.00130 -0.00039
N3 -0.00058 0.00000 -0.00053
N4 -0.00132 -0.00114 0.00098
N5 -0.00063 -0.00180 0.00071
N6 0.00089 0.00040 -0.00029
N7 -0.00011 -0.00054 0.00081
N8 0.00009 0.00094 0.00155
N9 0.00070 -0.00067 -0.00090
K1 0.00012 0.00005 -0.00007
K2 -0.00005 0.00002 0.00012
K3 -0.00056 0.00044 0.00077
K4 0.00010 0.00003 0.00008
K5 -0.00049 -0.00009 0.00047
K6 0.00002 0.00006 0.00002
Rb1 -0.00018 0.00579 -0.00019
Rb2 0.00004 -0.00722 -0.00045
Rb3 0.00032 0.00042 -0.00013
Rb4 -0.00008 0.00026 -0.00026
Rb5 0.00021 -0.00006 0.00052
Rb6 -0.00024 0.00048 -0.00078
Rb7 0.00034 0.00020 -0.00077
Cs1 0.00031 0.00024 -0.00036
Cs2 0.00002 -0.00002 0.00002
Cs3 0.00000 -0.00019 -0.00028
Cs4 -0.00019 -0.00005 0.00006
Cs5 0.00038 0.00062 0.00008
Cs6 -0.00009 -0.00006 -0.00004
Cs7 -0.00045 -0.00026 0.00025
Tl1 -0.00016 -0.00027 0.00009
Tl2 -0.00008 0.00004 0.00001
Tl3 0.00014 0.00025 -0.00006
Tl4 -0.00006 -0.00002 -0.00007
Tl5 -0.00025 -0.00014 0.00012
Tl6 -0.00005 0.00024 0.00008
Tl7 0.00019 -0.00013 -0.00009

Rb2 moved by 0.00021 -0.01500 0.00003; energy -155623.946306
N1 0.00038 0.00075 -0.00079
N2 0.00089 0.00136 -0.00020
N3 -0.00046 -0.00001 -0.00074
N4 -0.00114 -0.00109 0.00086
N5 -0.00057 -0.00172 0.00061
N6 0.00087 0.00042 -0.00016
N7 0.00006 -0.00056 0.00075
N8 0.00016 0.00083 0.00135
N9 0.00055 -0.00065 -0.00065
K1 0.00020 0.00032 -0.00005
K2 -0.00004 0.00004 0.00017
K3 0.00047 -0.00032 -0.00072
K4 0.00008 0.00034 0.00002
K5 0.00024 -0.00017 -0.00055
K6 0.00000 -0.00001 0.00001
Rb1 0.00006 -0.00578 -0.00004
Rb2 -0.00013 0.00676 0.00028
Rb3 -0.00051 -0.00063 0.00005
Rb4 -0.00019 -0.00043 0.00047
Rb5 -0.00046 -0.00023 -0.00032
Rb6 -0.00014 0.00041 -0.00068
Rb7 -0.00004 -0.00003 0.00059
Cs1 0.00030 0.00028 -0.00030
Cs2 0.00002 0.00000 0.00002
Cs3 0.00000 -0.00019 -0.00028
Cs4 -0.00019 -0.00004 0.00007
Cs5 0.00041 0.00064 0.00008
Cs6 -0.00009 -0.00010 -0.00007
Cs7 -0.00047 -0.00001 0.00010
Tl1 -0.00014 -0.00031 0.00009
Tl2 0.00001 0.00004 0.00000
Tl3 0.00017 0.00021 -0.00002
Tl4 -0.00011 0.00000 0.00000
Tl5 -0.00027 -0.00018 0.00010
Tl6 -0.00008 0.00023 0.00004
Tl7 0.00014 -0.00013 -0.00008

Rb2 moved by -0.00104 -0.00126 0.01491; energy -155623.946302
N1 0.00037 0.00072 -0.00081
N2 0.00097 0.00135 -0.00021
N3 -0.00056 0.00000 -0.00062
N4 -0.00116 -0.00109 0.00092
N5 -0.00063 -0.00186 0.00097
N6 0.00093 0.00053 -0.00045
N7 0.00002 -0.00058 0.00079
N8 0.00012 0.00089 0.00157
N9 0.00070 -0.00067 -0.00083
K1 0.00171 0.00019 0.00150
K2 -0.00007 0.00002 0.00002
K3 -0.00044 0.00086 0.00066
K4 -0.00004 0.00017 -0.00005
K5 -0.00111 0.00035 0.00147
K6 0.00003 0.00006 0.00006
Rb1 -0.00004 -0.00057 -0.00031
Rb2 0.00022 -0.00001 -0.00613
Rb3 -0.00038 -0.00031 -0.00015
Rb4 -0.00042 -0.00047 -0.00005
Rb5 0.00064 0.00030 0.00116
Rb6 -0.00015 0.00032 -0.00064
Rb7 -0.00040 -0.00069 0.00169
Cs1 0.00029 0.00026 -0.00040
Cs2 0.00006 -0.00002 -0.00001
Cs3 0.00001 -0.00020 -0.00027
Cs4 -0.00020 -0.00004 0.00007
Cs5 0.00040 0.00062 0.00008
Cs6 -0.00008 -0.00009 -0.00010
Cs7 -0.00040 -0.00003 -0.00008
Tl1 -0.00018 -0.00026 0.00011
Tl2 -0.00010 0.00011 0.00005
Tl3 0.00016 0.00024 -0.00003
Tl4 -0.00011 -0.00005 -0.00005
Tl5 -0.00027 -0.00016 0.00006
Tl6 -0.00004 0.00025 0.00009
Tl7 0.00015 -0.00012 -0.00008

Rb2 moved by 0.00104 0.00126 -0.01491; energy -155623.946324
N1 0.00066 0.00091 -0.00107
N2 0.00096 0.00131 -0.00039
N3 -0.00047 -0.00001 -0.00066
N4 -0.00130 -0.00113 0.00092
N5 -0.00057 -0.00166 0.00034
N6 0.00083 0.00029 0.00000
N7 -0.00007 -0.00051 0.00077
N8 0.00013 0.00088 0.00133
N9 0.00055 -0.00065 -0.00071
K1 -0.00135 0.00018 -0.00158
K2 -0.00002 0.00004 0.00027
K3 0.00034 -0.00072 -0.00061
K4 0.00023 0.00019 0.00015
K5 0.00088 -0.00063 -0.00158
K6 -0.00001 0.00000 -0.00004
Rb1 -0.00008 0.00059 0.00013
Rb2 -0.00033 -0.00043 0.00593
Rb3 0.00019 0.00011 0.00007
Rb4 0.00015 0.00031 0.00027
Rb5 -0.00091 -0.00060 -0.00098
Rb6 -0.00023 0.00057 -0.00083
Rb7 0.00069 0.00083 -0.00183
Cs1 0.00032 0.00026 -0.00026
Cs2 -0.00001 0.00001 0.00005
Cs3 -0.00001 -0.00019 -0.00028
Cs4 -0.00019 -0.00005 0.00006
Cs5 0.00039 0.00064 0.00008
Cs6 -0.00009 -0.00007 -0.00002
Cs7 -0.00052 -0.00024 0.00044
Tl1 -0.00013 -0.00033 0.00006
Tl2 0.00003 -0.00003 -0.00005
Tl3 0.00014 0.00022 -0.00005
Tl4 -0.00006 0.00003 -0.00002
Tl5 -0.00025 -0.00016 0.00016
Tl6 -0.00009 0.00021 0.00003
Tl7 0.00018 -0.00014 -0.00009

Rb3 moved by 0.01500 0.00003 0.00000; energy -155623.946305
N1 0.00051 0.00083 -0.00091
N2 0.00095 0.00131 -0.00033
N3 -0.00053 0.00000 -0.00060
N4 -0.00121 -0.00112 0.00091
N5 -0.00057 -0.00167 0.00053
N6 0.00086 0.00036 -0.00015
N7 -0.00004 -0.00053 0.00081
N8 0.00006 0.00088 0.00147
N9 0.00062 -0.00067 -0.00078
K1 0.00033 -0.00051 -0.00080
K2 -0.00003 0.00003 0.00014
K3 0.00014 -0.00046 0.00030
K4 0.00055 0.00075 -0.00106
K5 0.00007 -0.00031 0.00050
K6 0.00001 0.00003 0.00001
Rb1 0.00317 -0.00011 -0.00010
Rb2 0.00220 0.00024 -0.00019
Rb3 -0.00641 -0.00008 0.00068
Rb4 -0.00069 -0.00011 0.00016
Rb5 0.00003 0.00006 -0.00062
Rb6 -0.00027 0.00043 -0.00064
Rb7 0.00047 0.00029 0.00085
Cs1 0.00030 0.00026 -0.00031
Cs2 0.00002 -0.00001 0.00001
Cs3 0.00002 -0.00019 -0.00029
Cs4 -0.00019 -0.00004 0.00006
Cs5 0.00040 0.00063 0.00007
Cs6 -0.00010 -0.00007 -0.00007
Cs7 -0.00036 -0.00013 0.00018
Tl1 -0.00015 -0.00029 0.00009
Tl2 -0.00004 0.00004 0.00000
Tl3 0.00015 0.00021 -0.00005
Tl4 -0.00009 0.00002 -0.00002
Tl5 -0.00029 -0.00017 0.00016
Tl6 -0.00006 0.00024 0.00006
Tl7 0.00017 -0.00012 -0.00007

Rb3 moved by -0.01500 -0.00003 0.00000; energy -155623.946317
N1 0.00051 0.00080 -0.00096
N2 0.00097 0.00135 -0.00026
N3 -0.00051 -0.00001 -0.00068
N4 -0.00124 -0.00111 0.00093
N5 -0.00063 -0.00184 0.00079
N6 0.00090 0.00047 -0.00030
N7 0.00000 -0.00057 0.00075
N8 0.00019 0.00089 0.00143
N9 0.00064 -0.00065 -0.00076
K1 0.00000 0.00088 0.00070
K2 -0.00006 0.00003 0.00015
K3 -0.00022 0.00058 -0.00025
K4 -0.00037 -0.00039 0.00117
K5 -0.00032 0.00004 -0.00059
K6 0.00001 0.00003 0.00001
Rb1 -0.00329 0.00008 -0.00011
Rb2 -0.00230 -0.00066 0.00000
Rb3 0.00622 -0.00013 -0.00075
Rb4 0.00042 -0.00005 0.00006
Rb5 -0.00028 -0.00035 0.00081
Rb6 -0.00010 0.00045 -0.00082
Rb7 -0.00017 -0.00012 -0.00102
Cs1 0.00031 0.00026 -0.00035
Cs2 0.00003 0.00000 0.00003
Cs3 -0.00001 -0.00020 -0.00027
Cs4 -0.00019 -0.00005 0.00007
Cs5 0.00039 0.00063 0.00009
Cs6 -0.00007 -0.00009 -0.00005
Cs7 -0.00056 -0.00014 0.00017
Tl1 -0.00016 -0.00029 0.00009
Tl2 -0.00003 0.00004 0.00000
Tl3 0.00016 0.00024 -0.00003
Tl4 -0.00009 -0.00004 -0.00005
Tl5 -0.00023 -0.00015 0.00006
Tl6 -0.00007 0.00022 0.00006
Tl7 0.00016 -0.00015 -0.00010

Rb3 moved by -0.00021 0.01500 -0.00003; energy -155623.946308
N1 0.00039 0.00073 -0.00076
N2 0.00080 0.00138 -0.00012
N3 -0.00053 0.00003 -0.00061
N4 -0.00103 -0.00103 0.00078
N5 -0.00063 -0.00173 0.00072
N6 0.00092 0.00042 -0.00030
N7 0.00008 -0.00058 0.00064
N8 0.00011 0.00082 0.00146
N9 0.00065 -0.00070 -0.00082
K1 -0.00050 0.00077 0.00126
K2 -0.00004 0.00003 0.00015
K3 -0.00061 0.00042 -0.00063
K4 0.00070 0.00039 -0.00065
K5 -0.00033 -0.00002 -0.00034
K6 0.00001 0.00004 0.00010
Rb1 -0.00011 0.00032 0.00036
Rb2 0.00033 0.00030 -0.00023
Rb3 0.00003 -0.00768 -0.00004
Rb4 -0.00025 0.00556 0.00020
Rb5 0.00008 -0.00015 -0.00031
Rb6 -0.00018 0.00035 -0.00081
Rb7 0.00038 0.00014 0.00019
Cs1 0.00029 0.00024 -0.00033
Cs2 0.00002 -0.00002 -0.00003
Cs3 0.00000 -0.00019 -0.00027
Cs4 -0.00019 -0.00005 0.00007
Cs5 0.00038 0.00064 0.00009
Cs6 -0.00007 -0.00007 -0.00006
Cs7 -0.00043 -0.00014 0.00026
Tl1 -0.00012 -0.00031 0.00005
Tl2 -0.00004 0.00004 0.00000
Tl3 0.00014 0.00019 -0.00002
Tl4 -0.00010 -0.00004 -0.00003
Tl5 -0.00025 -0.00014 0.00012
Tl6 -0.00005 0.00021 0.00002
Tl7 0.00014 -0.00015 -0.00011

Rb3 moved by 0.00021 -0.01500 0.00003; energy -155623.946295
N1 0.00063 0.00090 -0.00112
N2 0.00113 0.00128 -0.00048
N3 -0.00050 -0.00003 -0.00066
N4 -0.00142 -0.00120 0.00105
N5 -0.00057 -0.00179 0.00059
N6 0.00084 0.00040 -0.00015
N7 -0.00013 -0.00051 0.00092
N8 0.00014 0.00095 0.00144
N9 0.00060 -0.00062 -0.00072
K1 0.00082 -0.00040 -0.00136
K2 -0.00005 0.00003 0.00014
K3 0.00053 -0.00031 0.00068
K4 -0.00052 -0.00002 0.00075
K5 0.00009 -0.00025 0.00026
K6 0.00001 0.00001 -0.00007
Rb1 -0.00001 -0.00030 -0.00056
Rb2 -0.00043 -0.00075 0.00004
Rb3 -0.00022 0.00748 -0.00002
Rb4 -0.00003 -0.00573 -0.00002
Rb5 -0.00034 -0.00014 0.00051
Rb6 -0.00020 0.00053 -0.00065
Rb7 -0.00008 0.00003 -0.00037
Cs1 0.00032 0.00028 -0.00034
Cs2 0.00002 0.00001 0.00006
Cs3 0.00000 -0.00019 -0.00028
Cs4 -0.00019 -0.00004 0.00006
Cs5 0.00041 0.00062 0.00006
Cs6 -0.00010 -0.00009 -0.00006
Cs7 -0.00049 -0.00013 0.00009
Tl1 -0.00018 -0.00028 0.00013
Tl2 -0.00003 0.00004 0.00000
Tl3 0.00017 0.00027 -0.00005
Tl4 -0.00008 0.00002 -0.00004
Tl5 -0.00027 -0.00018 0.00010
Tl6 -0.00008 0.00025 0.00010
Tl7 0.00019 -0.00011 -0.00006

Rb3 moved by -0.00104 -0.00126 0.01491; energy -155623.946317
N1 0.00059 0.00083 -0.00090
N2 0.00084 0.00139 -0.00020
N3 -0.00069 0.00008 -0.00044
N4 -0.00119 -0.00112 0.00093
N5 -0.00049 -0.00180 0.00061
N6 0.00076 0.00040 -0.00012
N7 0.00000 -0.00057 0.00075
N8 0.00009 0.00084 0.00180
N9 0.00088 -0.00078 -0.00107
K1 -0.00061 0.00148 0.00120
K2 -0.00006 0.00003 0.00018
K3 0.00031 -0.00060 0.00048
K4 -0.00108 -0.00058 0.00138
K5 0.00037 -0.00038 0.00081
K6 0.00003 0.00011 -0.00021
Rb1 -0.00038 0.00046 -0.00006
Rb2 -0.00030 -0.00040 -0.00019
Rb3 0.00105 0.00051 -0.00626
Rb4 -0.00003 -0.00043 -0.00006
Rb5 -0.00077 -0.00049 0.00164
Rb6 -0.00010 0.00039 -0.00084
Rb7 0.00099 0.00028 0.00089
Cs1 0.00032 0.00027 -0.00037
Cs2 0.00003 -0.00004 -0.00007
Cs3 0.00001 -0.00020 -0.00027
Cs4 -0.00020 -0.00005 0.00004
Cs5 0.00041 0.00064 0.00007
Cs6 -0.00011 -0.00007 -0.00009
Cs7 -0.00049 -0.00005 0.00025
Tl1 -0.00012 -0.00028 0.00016
Tl2 -0.00002 -0.00003 0.00002
Tl3 0.00018 0.00024 -0.00002
Tl4 -0.00004 -0.00001 0.00000
Tl5 -0.00025 -0.00013 0.00005
Tl6 -0.00013 0.00021 0.00009
Tl7 0.00019 -0.00013 -0.00017

Rb3 moved by 0.00104 0.00126 -0.01491; energy -155623.946305
N1 0.00043 0.00080 -0.00097
N2 0.00108 0.00127 -0.00040
N3 -0.00035 -0.00009 -0.00083
N4 -0.00126 -0.00111 0.00090
N5 -0.00071 -0.00172 0.00071
N6 0.00100 0.00042 -0.00033
N7 -0.00005 -0.00052 0.00080
N8 0.00015 0.00093 0.00111
N9 0.00037 -0.00054 -0.00047
K1 0.00093 -0.00109 -0.00130
K2 -0.00003 0.00003 0.00011
K3 -0.00038 0.00071 -0.00043
K4 0.00124 0.00093 -0.00127
K5 -0.00064 0.00011 -0.00091
K6 -0.00001 -0.00006 0.00024
Rb1 0.00026 -0.00045 -0.00013
Rb2 0.00019 -0.00006 0.00001
Rb3 -0.00123 -0.00073 0.00619
Rb4 -0.00025 0.00027 0.00028
Rb5 0.00054 0.00021 -0.00147
Rb6 -0.00028 0.00049 -0.00062
Rb7 -0.00067 -0.00011 -0.00105
Cs1 0.00030 0.00025 -0.00029
Cs2 0.00001 0.00003 0.00010
Cs3 0.00000 -0.00018 -0.00028
Cs4 -0.00018 -0.00004 0.00009
Cs5 0.00038 0.00062 0.00009
Cs6 -0.00007 -0.00009 -0.00003
Cs7 -0.00043 -0.00022 0.00009
Tl1 -0.00019 -0.00030 0.00002
Tl2 -0.00006 0.00010 -0.00002
Tl3 0.00013 0.00021 -0.00006
Tl4 -0.00013 -0.00001 -0.00007
Tl5 -0.00026 -0.00019 0.00017
Tl6 -0.00001 0.00026 0.00003
Tl7 0.00015 -0.00013 0.00000

Rb4 moved by 0.01500 0.00003 0.00000; energy -155623.946308
N1 0.00055 0.00078 -0.00089
N2 0.00104 0.00139 -0.00051
N3 -0.00049 -0.00001 -0.00067
N4 -0.00119 -0.00111 0.00081
N5 -0.00044 -0.00165 0.00032
N6 0.00072 0.00029 0.00003
N7 -0.00015 -0.00055 0.00095
N8 0.00008 0.00088 0.00140
N9 0.00056 -0.00065 -0.00067
K1 0.00025 0.00034 -0.00038
K2 -0.00004 0.00004 0.00014
K3 0.00019 0.00029 0.00086
K4 0.00009 0.00013 0.00004
K5 0.00015 0.00049 0.00045
K6 0.00001 0.00001 0.00003
Rb1 0.00240 -0.00013 -0.00006
Rb2 0.00384 -0.00014 -0.00009
Rb3 -0.00065 -0.00021 0.00002
Rb4 -0.00660 -0.00020 -0.00052
Rb5 0.00007 -0.00068 -0.00028
Rb6 -0.00016 0.00048 -0.00101
Rb7 0.00007 0.00009 -0.00020
Cs1 0.00030 0.00025 -0.00029
Cs2 0.00002 0.00000 0.00000
Cs3 0.00000 -0.00019 -0.00028
Cs4 -0.00019 -0.00004 0.00006
Cs5 0.00041 0.00065 0.00007
Cs6 -0.00007 -0.00008 -0.00008
Cs7 -0.00059 -0.00033 0.00067
Tl1 -0.00012 -0.00027 0.00011
Tl2 -0.00001 0.00003 0.00005
Tl3 0.00017 0.00020 -0.00005
Tl4 -0.00009 -0.00001 -0.00002
Tl5 -0.00024 -0.00019 0.00011
Tl6 -0.00006 0.00023 0.00003
Tl7 0.00016 -0.00012 -0.00013

Rb4 moved by -0.01500 -0.00003 0.00000; energy -155623.946311
N1 0.00047 0.00085 -0.00098
N2 0.00089 0.00127 -0.00009
N3 -0.00054 0.00000 -0.00060
N4 -0.00126 -0.00112 0.00103
N5 -0.00076 -0.00187 0.00099
N6 0.00104 0.00053 -0.00048
N7 0.00010 -0.00054 0.00060
N8 0.00016 0.00089 0.00150
N9 0.00069 -0.00067 -0.00087
K1 0.00008 0.00003 0.00028
K2 -0.00006 0.00002 0.00014
K3 -0.00028 -0.00017 -0.00081
K4 0.00009 0.00023 0.00005
K5 -0.00040 -0.00076 -0.00053
K6 0.00002 0.00004 0.00000
Rb1 -0.00252 0.00018 -0.00014
Rb2 -0.00394 -0.00036 -0.00008
Rb3 0.00046 0.00001 -0.00010
Rb4 0.00633 0.00005 0.00072
Rb5 -0.00032 0.00038 0.00048
Rb6 -0.00022 0.00040 -0.00045
Rb7 0.00023 0.00007 0.00002
Cs1 0.00031 0.00027 -0.00037
Cs2 0.00002 -0.00002 0.00004
Cs3 0.00000 -0.00019 -0.00027
Cs4 -0.00019 -0.00005 0.00007
Cs5 0.00038 0.00061 0.00009
Cs6 -0.00010 -0.00008 -0.00004
Cs7 -0.00032 0.00006 -0.00032
Tl1 -0.00019 -0.00031 0.00006
Tl2 -0.00007 0.00005 -0.00004
Tl3 0.00014 0.00025 -0.00003
Tl4 -0.00008 -0.00001 -0.00005
Tl5 -0.00028 -0.00013 0.00011
Tl6 -0.00007 0.00024 0.00009
Tl7 0.00017 -0.00015 -0.00004

Rb4 moved by -0.00021 0.01500 -0.00003; energy -155623.946290
N1 0.00051 0.00089 -0.00103
N2 0.00104 0.00126 -0.00031
N3 -0.00056 -0.00002 -0.00057
N4 -0.00126 -0.00118 0.00103
N5 -0.00062 -0.00182 0.00069
N6 0.00086 0.00042 -0.00026
N7 -0.00009 -0.00050 0.00081
N8 0.00008 0.00097 0.00154
N9 0.00070 -0.00063 -0.00087
K1 0.00029 0.00032 -0.00049
K2 -0.00005 0.00003 0.00013
K3 0.00023 0.00013 0.00034
K4 0.00001 0.00016 0.00008
K5 0.00045 0.00037 0.00081
K6 0.00001 0.00003 -0.00003
Rb1 -0.00024 0.00051 -0.00016
Rb2 -0.00009 0.00012 -0.00046
Rb3 -0.00012 0.00555 0.00010
Rb4 -0.00015 -0.00801 -0.00021
Rb5 -0.00060 0.00035 0.00083
Rb6 -0.00014 0.00052 -0.00072
Rb7 0.00018 -0.00007 -0.00002
Cs1 0.00031 0.00027 -0.00033
Cs2 0.00003 0.00000 0.00004
Cs3 0.00001 -0.00019 -0.00028
Cs4 -0.00019 -0.00004 0.00006
Cs5 0.00041 0.00062 0.00007
Cs6 -0.00011 -0.00007 -0.00009
Cs7 -0.00063 0.00002 -0.00089
Tl1 -0.00019 -0.00027 0.00012
Tl2 -0.00004 0.00006 0.00002
Tl3 0.00016 0.00027 -0.00006
Tl4 -0.00008 -0.00001 -0.00006
Tl5 -0.00026 -0.00017 0.00010
Tl6 -0.00008 0.00024 0.00010
Tl7 0.00019 -0.00011 -0.00005

Rb4 moved by 0.00021 -0.01500 0.00003; energy -155623.946307
N1 0.00051 0.00075 -0.00085
N2 0.00088 0.00140 -0.00028
N3 -0.00047 0.00001 -0.00071
N4 -0.00119 -0.00105 0.00081
N5 -0.00058 -0.00170 0.00062
N6 0.00090 0.00040 -0.00019
N7 0.00004 -0.00059 0.00075
N8 0.00016 0.00080 0.00136
N9 0.00055 -0.00069 -0.00068
K1 0.00004 0.00004 0.00039
K2 -0.00004 0.00003 0.00015
K3 -0.00032 -0.00001 -0.00030
K4 0.00017 0.00020 0.00002
K5 -0.00071 -0.00065 -0.00091
K6 0.00001 0.00002 0.00006
Rb1 0.00012 -0.00050 -0.00003
Rb2 -0.00001 -0.00057 0.00027
Rb3 -0.00006 -0.00575 -0.00014
Rb4 -0.00012 0.00786 0.00041
Rb5 0.00035 -0.00065 -0.00064
Rb6 -0.00024 0.00037 -0.00074
Rb7 0.00012 0.00023 -0.00015
Cs1 0.00030 0.00025 -0.00033
Cs2 0.00002 -0.00001 -0.00001
Cs3 0.00000 -0.00019 -0.00027
Cs4 -0.00019 -0.00005 0.00006
Cs5 0.00038 0.00064 0.00008
Cs6 -0.00007 -0.00009 -0.00003
Cs7 -0.00030 -0.00030 0.00124
Tl1 -0.00012 -0.00031 0.00006
Tl2 -0.00003 0.00002 -0.00001
Tl3 0.00015 0.00019 -0.00002
Tl4 -0.00009 -0.00001 -0.00001
Tl5 -0.00026 -0.00015 0.00012
Tl6 -0.00005 0.00022 0.00002
Tl7 0.00014 -0.00016 -0.00013

Rb4 moved by -0.00104 -0.00126 0.01491; energy -155623.946327
N1 0.00032 0.00068 -0.00064
N2 0.00067 0.00133 0.00000
N3 -0.00074 0.00004 -0.00032
N4 -0.00113 -0.00106 0.00067
N5 -0.00093 -0.00181 0.00125
N6 0.00114 0.00059 -0.00077
N7 0.00037 -0.00061 0.00043
N8 0.00007 0.00109 0.00180
N9 0.00094 -0.00074 -0.00127
K1 -0.00016 -0.00024 0.00094
K2 -0.00005 0.00002 0.00017
K3 0.00081 0.00040 0.00128
K4 0.00006 0.00020 0.00007
K5 0.00016 0.00053 0.00054
K6 0.00001 0.00002 -0.00001
Rb1 -0.00017 -0.00011 -0.00022
Rb2 -0.00033 -0.00062 -0.00026
Rb3 0.00000 -0.00046 -0.00021
Rb4 -0.00030 0.00027 -0.00477
Rb5 -0.00037 0.00051 0.00059
Rb6 -0.00050 0.00045 -0.00071
Rb7 0.00006 0.00017 -0.00027
Cs1 0.00034 0.00027 -0.00036
Cs2 0.00002 0.00000 -0.00004
Cs3 0.00003 -0.00019 -0.00031
Cs4 -0.00021 -0.00006 0.00006
Cs5 0.00038 0.00062 0.00009
Cs6 -0.00012 -0.00005 -0.00024
Cs7 -0.00007 -0.00113 0.00227
Tl1 -0.00014 -0.00027 0.00008
Tl2 -0.00003 0.00007 0.00011
Tl3 0.00015 0.00021 -0.00006
Tl4 -0.00010 0.00001 -0.00008
Tl5 -0.00028 -0.00018 0.00017
Tl6 -0.00004 0.00022 0.00005
Tl7 0.00016 -0.00014 -0.00004

Rb4 moved by 0.00104 0.00126 -0.01491; energy -155623.946317
N1 0.00070 0.00096 -0.00123
N2 0.00125 0.00134 -0.00059
N3 -0.00029 -0.00004 -0.00096
N4 -0.00133 -0.00116 0.00117
N5 -0.00027 -0.00170 0.00006
N6 0.00062 0.00023 0.00032
N7 -0.00041 -0.00049 0.00113
N8 0.00018 0.00068 0.00110
N9 0.00031 -0.00058 -0.00027
K1 0.00048 0.00059 -0.00102
K2 -0.00004 0.00004 0.00012
K3 -0.00088 -0.00027 -0.00122
K4 0.00012 0.00017 0.00003
K5 -0.00041 -0.00080 -0.00062
K6 0.00001 0.00003 0.00003
Rb1 0.00006 0.00012 0.00003
Rb2 0.00022 0.00018 0.00006
Rb3 -0.00018 0.00024 0.00013
Rb4 0.00002 -0.00042 0.00499
Rb5 0.00012 -0.00081 -0.00040
Rb6 0.00014 0.00044 -0.00075
Rb7 0.00025 0.00000 0.00009
Cs1 0.00027 0.00025 -0.00031
Cs2 0.00003 -0.00001 0.00007
Cs3 -0.00002 -0.00019 -0.00025
Cs4 -0.00018 -0.00003 0.00007
Cs5 0.00041 0.00064 0.00006
Cs6 -0.00005 -0.00010 0.00012
Cs7 -0.00086 0.00087 -0.00195
Tl1 -0.00017 -0.00032 0.00010
Tl2 -0.00004 0.00001 -0.00010
Tl3 0.00016 0.00024 -0.00002
Tl4 -0.00007 -0.00003 0.00001
Tl5 -0.00023 -0.00014 0.00005
Tl6 -0.00009 0.00024 0.00007
Tl7 0.00017 -0.00013 -0.00013

Rb5 moved by 0.01500 0.00003 0.00000; energy -155623.946238
N1 0.00116 0.00098 -0.00147
N2 0.00176 0.00111 -0.00118
N3 0.00220 -0.00070 -0.00537
N4 -0.00206 -0.00139 0.00142
N5 0.00091 -0.00179 0.00119
N6 0.00092 0.00135 -0.00232
N7 -0.00057 -0.00054 0.00160
N8 0.00690 0.00161 0.00267
N9 -0.00254 0.00122 0.00759
K1 0.00018 0.00022 -0.00005
K2 -0.00005 0.00003 0.00013
K3 -0.00008 0.00004 0.00004
K4 0.00010 0.00016 0.00007
K5 0.00770 -0.00034 -0.00019
K6 0.00001 0.00002 0.00002
Rb1 0.00024 -0.00074 0.00049
Rb2 0.00015 0.00012 0.00073
Rb3 0.00006 0.00011 -0.00067
Rb4 0.00006 -0.00055 -0.00017
Rb5 -0.01721 -0.00358 -0.00310
Rb6 -0.00014 0.00179 -0.00137
Rb7 0.00015 0.00009 -0.00007
Cs1 0.00022 -0.00001 -0.00150
Cs2 0.00002 -0.00001 0.00002
Cs3 -0.00018 -0.00034 0.00003
Cs4 -0.00008 0.00028 0.00026
Cs5 0.00038 0.00058 0.00006
Cs6 0.00021 -0.00096 0.00072
Cs7 -0.00002 0.00135 0.00056
Tl1 -0.00017 -0.00030 0.00005
Tl2 -0.00005 0.00002 -0.00001
Tl3 0.00017 0.00025 -0.00006
Tl4 -0.00012 0.00002 -0.00007
Tl5 -0.00028 -0.00019 0.00015
Tl6 -0.00006 0.00020 -0.00001
Tl7 0.00008 -0.00007 -0.00020

Rb5 moved by -0.01500 -0.00003 0.00000; energy -155623.946219
N1 -0.00014 0.00065 -0.00041
N2 0.00016 0.00154 0.00059
N3 -0.00324 0.00070 0.00412
N4 -0.00040 -0.00084 0.00041
N5 -0.00211 -0.00172 0.00009
N6 0.00081 -0.00055 0.00192
N7 0.00053 -0.00055 -0.00005
N8 -0.00692 0.00005 -0.00009
N9 0.00376 -0.00255 -0.00916
K1 0.00015 0.00015 -0.00006
K2 -0.00004 0.00003 0.00016
K3 -0.00001 0.00008 0.00000
K4 0.00008 0.00020 0.00003
K5 -0.00797 0.00007 0.00011
K6 0.00001 0.00004 0.00001
Rb1 -0.00035 0.00074 -0.00068
Rb2 -0.00025 -0.00056 -0.00091
Rb3 -0.00025 -0.00032 0.00059
Rb4 -0.00033 0.00039 0.00038
Rb5 0.01732 0.00342 0.00361
Rb6 -0.00025 -0.00090 -0.00009
Rb7 0.00015 0.00007 -0.00010
Cs1 0.00038 0.00052 0.00083
Cs2 0.00002 0.00000 0.00002
Cs3 0.00019 -0.00004 -0.00059
Cs4 -0.00031 -0.00037 -0.00013
Cs5 0.00041 0.00068 0.00009
Cs6 -0.00039 0.00081 -0.00085
Cs7 -0.00090 -0.00164 -0.00021
Tl1 -0.00013 -0.00028 0.00012
Tl2 -0.00002 0.00006 0.00002
Tl3 0.00013 0.00021 -0.00001
Tl4 -0.00005 -0.00005 0.00000
Tl5 -0.00023 -0.00012 0.00006
Tl6 -0.00007 0.00026 0.00012
Tl7 0.00025 -0.00019 0.00003

Rb5 moved by -0.00021 0.01500 -0.00003; energy -155623.946295
N1 0.00044 0.00089 -0.00109
N2 0.00133 0.00054 -0.00083
N3 -0.00052 -0.00024 -0.00159
N4 -0.00154 -0.00134 0.00119
N5 -0.00211 -0.00095 0.00457
N6 0.00315 0.00290 -0.00714
N7 -0.00032 -0.00077 0.00150
N8 0.00208 0.00198 0.00194
N9 0.00069 -0.00034 0.00132
K1 0.00017 0.00020 -0.00006
K2 -0.00006 0.00003 0.00015
K3 -0.00004 0.00004 0.00002
K4 0.00010 0.00017 0.00007
K5 -0.00028 -0.00091 -0.00023
K6 0.00001 0.00003 0.00002
Rb1 -0.00077 0.00044 -0.00079
Rb2 0.00028 -0.00014 0.00037
Rb3 0.00012 -0.00011 -0.00037
Rb4 -0.00067 0.00042 0.00079
Rb5 -0.00338 -0.00890 0.00123
Rb6 0.00109 0.00382 -0.00241
Rb7 0.00013 0.00010 -0.00008
Cs1 -0.00050 0.00076 0.00085
Cs2 0.00002 -0.00001 0.00003
Cs3 -0.00002 -0.00019 -0.00002
Cs4 -0.00011 0.00011 0.00019
Cs5 0.00030 0.00048 0.00028
Cs6 -0.00014 -0.00027 -0.00028
Cs7 0.00070 0.00130 0.00067
Tl1 -0.00014 -0.00031 0.00004
Tl2 -0.00004 0.00002 0.00000
Tl3 0.00019 0.00025 -0.00010
Tl4 -0.00011 0.00003 -0.00010
Tl5 -0.00025 -0.00013 0.00010
Tl6 -0.00004 0.00020 0.00001
Tl7 0.00024 -0.00012 -0.00025

Rb5 moved by 0.00021 -0.01500 0.00003; energy -155623.946292
N1 0.00057 0.00074 -0.00077
N2 0.00057 0.00212 0.00028
N3 -0.00050 0.00023 0.00029
N4 -0.00091 -0.00089 0.00064
N5 0.00092 -0.00249 -0.00337
N6 -0.00138 -0.00211 0.00669
N7 0.00030 -0.00033 0.00003
N8 -0.00183 -0.00020 0.00095
N9 0.00055 -0.00097 -0.00282
K1 0.00016 0.00017 -0.00005
K2 -0.00004 0.00003 0.00014
K3 -0.00004 0.00008 0.00002
K4 0.00008 0.00019 0.00003
K5 0.00004 0.00064 0.00015
K6 0.00001 0.00002 0.00000
Rb1 0.00066 -0.00044 0.00061
Rb2 -0.00038 -0.00031 -0.00056
Rb3 -0.00030 -0.00010 0.00029
Rb4 0.00039 -0.00057 -0.00056
Rb5 0.00308 0.00851 -0.00090
Rb6 -0.00142 -0.00291 0.00091
Rb7 0.00017 0.00006 -0.00010
Cs1 0.00111 -0.00024 -0.00152
Cs2 0.00002 0.00000 0.00001
Cs3 0.00002 -0.00019 -0.00054
Cs4 -0.00027 -0.00020 -0.00006
Cs5 0.00049 0.00078 -0.00013
Cs6 -0.00004 0.00011 0.00017
Cs7 -0.00164 -0.00158 -0.00033
Tl1 -0.00017 -0.00028 0.00014
Tl2 -0.00003 0.00006 0.00001
Tl3 0.00012 0.00021 0.00002
Tl4 -0.00006 -0.00005 0.00003
Tl5 -0.00027 -0.00018 0.00012
Tl6 -0.00009 0.00026 0.00011
Tl7 0.00010 -0.00015 0.00008

Rb5 moved by -0.00104 -0.00126 0.01491; energy -155623.946251
N1 0.00044 0.00082 -0.00094
N2 0.00154 0.00082 -0.00178
N3 -0.00073 -0.00011 -0.00178
N4 -0.00111 -0.00129 0.00088
N5 0.00258 0.00023 -0.00586
N6 -0.00381 -0.00571 0.01397
N7 -0.00079 0.00037 0.00181
N8 0.00467 0.00149 0.00294
N9 0.00104 0.00077 0.00360
K1 0.00017 0.00019 -0.00002
K2 -0.00004 0.00003 0.00014
K3 -0.00005 0.00008 0.00005
K4 0.00009 0.00019 0.00009
K5 -0.00081 -0.00019 -0.00103
K6 0.00000 0.00002 0.00000
Rb1 0.00057 -0.00074 0.00051
Rb2 0.00073 0.00018 0.00098
Rb3 -0.00084 -0.00054 0.00152
Rb4 -0.00049 0.00065 0.00060
Rb5 -0.00194 0.00169 -0.01658
Rb6 -0.00052 -0.00006 -0.00048
Rb7 0.00016 0.00006 -0.00013
Cs1 -0.00072 0.00068 0.00130
Cs2 0.00002 0.00000 0.00000
Cs3 -0.00017 -0.00047 -0.00019
Cs4 -0.00015 0.00014 0.00029
Cs5 0.00073 0.00095 -0.00028
Cs6 0.00010 -0.00079 0.00054
Cs7 -0.00031 0.00036 -0.00003
Tl1 -0.00013 -0.00032 0.00008
Tl2 -0.00005 0.00003 0.00001
Tl3 0.00020 0.00024 -0.00005
Tl4 -0.00014 0.00002 0.00004
Tl5 -0.00025 -0.00014 0.00011
Tl6 -0.00004 0.00022 0.00001
Tl7 0.00004 0.00014 -0.00030

Rb5 moved by 0.00104 0.00126 -0.01491; energy -155623.946211
N1 0.00057 0.00081 -0.00092
N2 0.00038 0.00185 0.00119
N3 -0.00024 0.00010 0.00046
N4 -0.00133 -0.00093 0.00096
N5 -0.00372 -0.00351 0.00679
N6 0.00563 0.00662 -0.01459
N7 0.00075 -0.00148 -0.00026
N8 -0.00457 0.00022 -0.00015
N9 0.00009 -0.00210 -0.00507
K1 0.00016 0.00018 -0.00008
K2 -0.00005 0.00003 0.00015
K3 -0.00004 0.00004 -0.00001
K4 0.00009 0.00018 0.00001
K5 0.00056 -0.00008 0.00095
K6 0.00002 0.00003 0.00003
Rb1 -0.00067 0.00074 -0.00069
Rb2 -0.00082 -0.00062 -0.00115
Rb3 0.00064 0.00032 -0.00156
Rb4 0.00021 -0.00079 -0.00038
Rb5 0.00176 -0.00223 0.01738
Rb6 0.00014 0.00094 -0.00097
Rb7 0.00014 0.00011 -0.00005
Cs1 0.00134 -0.00017 -0.00197
Cs2 0.00003 -0.00002 0.00004
Cs3 0.00018 0.00009 -0.00037
Cs4 -0.00024 -0.00023 -0.00016
Cs5 0.00005 0.00031 0.00044
Cs6 -0.00027 0.00064 -0.00067
Cs7 -0.00060 -0.00063 0.00038
Tl1 -0.00018 -0.00026 0.00010
Tl2 -0.00002 0.00004 -0.00001
Tl3 0.00011 0.00021 -0.00002
Tl4 -0.00003 -0.00005 -0.00011
Tl5 -0.00027 -0.00018 0.00011
Tl6 -0.00010 0.00024 0.00011
Tl7 0.00029 -0.00041 0.00013

Rb6 moved by 0.01500 0.00003 0.00000; energy -155623.946077
N1 0.00335 0.00076 -0.00183
N2 0.01729 -0.00233 -0.00727
N3 -0.00046 -0.00020 -0.00082
N4 0.01001 0.00346 -0.01076
N5 0.00219 0.00170 -0.00308
N6 -0.00019 -0.00062 0.00592
N7 -0.00889 0.00181 0.01396
N8 0.00044 0.00089 0.00130
N9 0.00060 -0.00046 -0.00038
K1 0.00016 0.00017 -0.00003
K2 -0.00005 0.00002 0.00012
K3 -0.00007 0.00003 0.00003
K4 0.00013 0.00018 0.00005
K5 0.00036 -0.00125 0.00030
K6 -0.00001 0.00003 0.00000
Rb1 -0.00011 0.00030 0.00041
Rb2 0.00007 -0.00027 -0.00005
Rb3 -0.00018 -0.00009 0.00005
Rb4 -0.00011 -0.00003 -0.00021
Rb5 -0.00006 0.00112 -0.00012
Rb6 -0.02777 -0.00555 0.00273
Rb7 0.00016 0.00010 -0.00007
Cs1 0.00075 0.00016 -0.00054
Cs2 0.00004 -0.00001 0.00003
Cs3 -0.00003 -0.00039 -0.00049
Cs4 -0.00087 -0.00015 0.00028
Cs5 0.00147 0.00063 0.00006
Cs6 -0.00031 0.00025 0.00031
Cs7 0.00257 -0.00030 -0.00014
Tl1 -0.00015 -0.00028 0.00011
Tl2 -0.00008 0.00002 0.00005
Tl3 0.00012 0.00027 0.00001
Tl4 -0.00002 -0.00003 0.00000
Tl5 -0.00023 -0.00013 0.00011
Tl6 -0.00008 0.00027 0.00006
Tl7 -0.00005 -0.00003 -0.00009

Rb6 moved by -0.01500 -0.00003 0.00000; energy -155623.946227
N1 -0.00192 0.00105 -0.00048
N2 -0.01561 0.00509 0.00641
N3 -0.00058 0.00020 -0.00045
N4 -0.01236 -0.00564 0.01244
N5 -0.00337 -0.00521 0.00432
N6 0.00193 0.00144 -0.00631
N7 0.00881 -0.00289 -0.01246
N8 -0.00019 0.00088 0.00161
N9 0.00066 -0.00086 -0.00117
K1 0.00017 0.00019 -0.00007
K2 -0.00004 0.00004 0.00016
K3 -0.00001 0.00009 0.00001
K4 0.00005 0.00018 0.00004
K5 -0.00060 0.00096 -0.00037
K6 0.00003 0.00002 0.00002
Rb1 -0.00002 -0.00029 -0.00061
Rb2 -0.00017 -0.00018 -0.00014
Rb3 -0.00001 -0.00011 -0.00013
Rb4 -0.00017 -0.00013 0.00042
Rb5 -0.00018 -0.00141 0.00032
Rb6 0.02715 0.00612 -0.00324
Rb7 0.00014 0.00007 -0.00010
Cs1 -0.00014 0.00035 -0.00012
Cs2 0.00001 -0.00001 0.00001
Cs3 0.00004 0.00001 -0.00007
Cs4 0.00048 0.00006 -0.00015
Cs5 -0.00068 0.00063 0.00011
Cs6 0.00014 -0.00042 -0.00046
Cs7 -0.00350 0.00006 0.00046
Tl1 -0.00016 -0.00030 0.00007
Tl2 0.00001 0.00006 -0.00004
Tl3 0.00019 0.00018 -0.00008
Tl4 -0.00015 0.00001 -0.00007
Tl5 -0.00028 -0.00018 0.00011
Tl6 -0.00005 0.00019 0.00006
Tl7 0.00038 -0.00023 -0.00008

Rb6 moved by -0.00021 0.01500 -0.00003; energy -155623.946311
N1 0.00088 0.00229 -0.00109
N2 -0.00505 0.00296 0.00263
N3 -0.00035 -0.00013 -0.00075
N4 0.00222 -0.00092 -0.00234
N5 0.00774 0.00900 -0.01019
N6 -0.00480 -0.00485 0.01535
N7 0.00446 -0.00065 -0.00370
N8 0.00006 0.00095 0.00124
N9 0.00049 -0.00029 -0.00054
K1 0.00016 0.00019 -0.00005
K2 -0.00004 0.00004 0.00014
K3 -0.00004 0.00005 0.00001
K4 0.00008 0.00017 0.00005
K5 -0.00120 0.00052 -0.00038
K6 0.00002 0.00001 0.00001
Rb1 0.00019 0.00026 0.00084
Rb2 -0.00007 -0.00019 -0.00021
Rb3 -0.00010 -0.00019 -0.00010
Rb4 -0.00009 0.00000 0.00012
Rb5 0.00119 0.00321 -0.00001
Rb6 -0.00552 -0.01450 0.00120
Rb7 0.00016 0.00009 -0.00010
Cs1 0.00093 0.00126 -0.00220
Cs2 0.00002 0.00000 0.00000
Cs3 -0.00009 -0.00020 -0.00052
Cs4 -0.00028 -0.00018 0.00019
Cs5 0.00036 0.00153 0.00007
Cs6 -0.00028 0.00021 0.00031
Cs7 -0.00048 -0.00052 -0.00041
Tl1 -0.00016 -0.00026 0.00013
Tl2 -0.00007 0.00008 -0.00001
Tl3 0.00013 0.00023 -0.00002
Tl4 -0.00012 -0.00006 0.00005
Tl5 -0.00026 -0.00026 0.00017
Tl6 -0.00008 0.00027 0.00007
Tl7 -0.00003 -0.00009 0.00004

Rb6 moved by 0.00021 -0.01500 0.00003; energy -155623.946181
N1 0.00015 -0.00065 -0.00080
N2 0.00704 -0.00032 -0.00327
N3 -0.00068 0.00013 -0.00053
N4 -0.00471 -0.00135 0.00422
N5 -0.00910 -0.01280 0.01133
N6 0.00657 0.00564 -0.01592
N7 -0.00457 -0.00046 0.00532
N8 0.00019 0.00082 0.00166
N9 0.00076 -0.00103 -0.00099
K1 0.00017 0.00018 -0.00005
K2 -0.00006 0.00002 0.00015
K3 -0.00004 0.00007 0.00003
K4 0.00010 0.00019 0.00005
K5 0.00096 -0.00080 0.00030
K6 0.00001 0.00004 0.00002
Rb1 -0.00031 -0.00026 -0.00103
Rb2 -0.00003 -0.00026 0.00003
Rb3 -0.00008 -0.00001 0.00002
Rb4 -0.00018 -0.00016 0.00009
Rb5 -0.00148 -0.00353 0.00023
Rb6 0.00532 0.01579 -0.00243
Rb7 0.00014 0.00008 -0.00008
Cs1 -0.00031 -0.00073 0.00151
Cs2 0.00003 -0.00001 0.00003
Cs3 0.00010 -0.00018 -0.00003
Cs4 -0.00010 0.00010 -0.00006
Cs5 0.00043 -0.00028 0.00010
Cs6 0.00012 -0.00036 -0.00044
Cs7 -0.00044 0.00024 0.00076
Tl1 -0.00015 -0.00032 0.00004
Tl2 0.00000 0.00000 0.00001
Tl3 0.00018 0.00022 -0.00006
Tl4 -0.00006 0.00004 -0.00011
Tl5 -0.00026 -0.00006 0.00005
Tl6 -0.00006 0.00019 0.00005
Tl7 0.00036 -0.00017 -0.00021

Rb6 moved by -0.00104 -0.00126 0.01491; energy -155623.946187
N1 -0.00046 0.00148 0.00419
N2 0.01378 -0.00103 -0.00500
N3 -0.00029 0.00010 -0.00097
N4 -0.01094 -0.00507 0.00892
N5 0.00442 0.00464 -0.00495
N6 -0.00279 -0.00219 0.00888
N7 -0.00811 0.00000 0.01258
N8 0.00020 0.00087 0.00115
N9 0.00037 -0.00064 -0.00016
K1 0.00018 0.00019 -0.00002
K2 -0.00003 0.00004 0.00012
K3 -0.00006 0.00007 0.00003
K4 0.00010 0.00018 0.00007
K5 0.00015 -0.00041 0.00008
K6 0.00000 0.00002 -0.00003
Rb1 0.00032 0.00089 0.00141
Rb2 -0.00005 -0.00028 0.00001
Rb3 0.00000 -0.00017 -0.00015
Rb4 -0.00043 -0.00009 0.00013
Rb5 -0.00088 -0.00217 0.00018
Rb6 0.00499 0.00384 -0.02652
Rb7 0.00015 0.00007 -0.00007
Cs1 -0.00019 -0.00038 0.00056
Cs2 -0.00001 0.00001 -0.00010
Cs3 -0.00001 -0.00015 -0.00025
Cs4 -0.00008 0.00030 -0.00049
Cs5 0.00008 0.00018 -0.00045
Cs6 -0.00003 -0.00040 0.00017
Cs7 -0.00035 0.00027 0.00038
Tl1 -0.00014 -0.00027 0.00020
Tl2 0.00000 0.00002 0.00000
Tl3 0.00016 0.00021 0.00005
Tl4 -0.00005 0.00001 0.00000
Tl5 -0.00028 -0.00012 0.00004
Tl6 -0.00008 0.00023 0.00012
Tl7 0.00033 -0.00021 -0.00011

Rb6 moved by 0.00104 0.00126 -0.01491; energy -155623.946127
N1 0.00192 0.00027 -0.00672
N2 -0.01198 0.00372 0.00429
N3 -0.00075 -0.00011 -0.00030
N4 0.00867 0.00292 -0.00707
N5 -0.00560 -0.00818 0.00621
N6 0.00451 0.00289 -0.00941
N7 0.00792 -0.00104 -0.01131
N8 0.00004 0.00090 0.00175
N9 0.00089 -0.00068 -0.00140
K1 0.00015 0.00018 -0.00009
K2 -0.00006 0.00002 0.00017
K3 -0.00002 0.00005 0.00001
K4 0.00008 0.00018 0.00003
K5 -0.00040 0.00014 -0.00016
K6 0.00002 0.00003 0.00005
Rb1 -0.00042 -0.00086 -0.00157
Rb2 -0.00005 -0.00018 -0.00019
Rb3 -0.00019 -0.00003 0.00007
Rb4 0.00014 -0.00007 0.00009
Rb5 0.00062 0.00188 0.00001
Rb6 -0.00571 -0.00312 0.02622
Rb7 0.00016 0.00010 -0.00010
Cs1 0.00081 0.00091 -0.00123
Cs2 0.00006 -0.00002 0.00014
Cs3 0.00002 -0.00023 -0.00031
Cs4 -0.00031 -0.00039 0.00062
Cs5 0.00071 0.00108 0.00060
Cs6 -0.00015 0.00024 -0.00029
Cs7 -0.00058 -0.00054 -0.00003
Tl1 -0.00017 -0.00032 -0.00003
Tl2 -0.00007 0.00006 0.00001
Tl3 0.00015 0.00024 -0.00013
Tl4 -0.00012 -0.00004 -0.00007
Tl5 -0.00024 -0.00019 0.00018
Tl6 -0.00005 0.00024 0.00000
Tl7 0.00000 -0.00005 -0.00006

Rb7 moved by 0.01500 0.00003 0.00000; energy -155623.946274
N1 0.00039 0.00080 -0.00086
N2 0.00087 0.00139 -0.00018
N3 -0.00049 -0.00001 -0.00066
N4 -0.00110 -0.00109 0.00084
N5 -0.00062 -0.00180 0.00072
N6 0.00087 0.00047 -0.00027
N7 0.00007 -0.00062 0.00064
N8 0.00013 0.00091 0.00139
N9 0.00058 -0.00065 -0.00075
K1 0.00428 0.00055 -0.00014
K2 0.00013 0.00051 0.00081
K3 -0.00019 0.00006 0.00018
K4 0.00157 -0.00158 -0.00026
K5 -0.00012 -0.00015 -0.00002
K6 0.00097 0.00121 -0.00120
Rb1 0.00000 0.00002 -0.00002
Rb2 -0.00006 -0.00004 -0.00063
Rb3 0.00023 0.00013 0.00083
Rb4 -0.00022 -0.00006 0.00001
Rb5 -0.00013 -0.00017 0.00011
Rb6 -0.00018 0.00045 -0.00073
Rb7 -0.01118 0.00257 -0.00349
Cs1 0.00035 0.00026 -0.00037
Cs2 0.00041 -0.00059 -0.00088
Cs3 0.00010 -0.00025 -0.00031
Cs4 -0.00022 -0.00005 0.00010
Cs5 0.00037 0.00057 0.00015
Cs6 -0.00009 -0.00005 -0.00011
Cs7 -0.00047 -0.00014 0.00016
Tl1 0.00003 -0.00049 -0.00032
Tl2 0.00012 -0.00187 0.00147
Tl3 0.00025 0.00020 -0.00030
Tl4 0.00028 0.00019 0.00012
Tl5 0.00303 -0.00070 0.00384
Tl6 0.00001 -0.00001 0.00022
Tl7 0.00000 0.00004 -0.00010

Rb7 moved by -0.01500 -0.00003 0.00000; energy -155623.946274
N1 0.00062 0.00083 -0.00101
N2 0.00105 0.00127 -0.00042
N3 -0.00054 0.00001 -0.00062
N4 -0.00135 -0.00113 0.00100
N5 -0.00058 -0.00172 0.00059
N6 0.00089 0.00036 -0.00018
N7 -0.00012 -0.00048 0.00091
N8 0.00012 0.00087 0.00151
N9 0.00067 -0.00067 -0.00080
K1 -0.00394 -0.00014 0.00001
K2 -0.00023 -0.00045 -0.00052
K3 0.00011 0.00006 -0.00013
K4 -0.00137 0.00191 0.00035
K5 -0.00013 -0.00013 -0.00006
K6 -0.00095 -0.00117 0.00124
Rb1 -0.00012 -0.00001 -0.00017
Rb2 -0.00005 -0.00042 0.00045
Rb3 -0.00041 -0.00034 -0.00092
Rb4 -0.00005 -0.00011 0.00021
Rb5 -0.00012 -0.00013 0.00009
Rb6 -0.00020 0.00043 -0.00073
Rb7 0.01131 -0.00239 0.00319
Cs1 0.00026 0.00026 -0.00029
Cs2 -0.00037 0.00058 0.00092
Cs3 -0.00009 -0.00014 -0.00024
Cs4 -0.00016 -0.00004 0.00003
Cs5 0.00042 0.00069 0.00000
Cs6 -0.00008 -0.00011 -0.00001
Cs7 -0.00045 -0.00013 0.00019
Tl1 -0.00033 -0.00009 0.00050
Tl2 -0.00021 0.00196 -0.00147
Tl3 0.00006 0.00025 0.00022
Tl4 -0.00045 -0.00021 -0.00018
Tl5 -0.00338 0.00034 -0.00347
Tl6 -0.00015 0.00048 -0.00012
Tl7 0.00032 -0.00030 -0.00007

Rb7 moved by -0.00021 0.01500 -0.00003; energy -155623.946245
N1 0.00062 0.00080 -0.00099
N2 0.00101 0.00132 -0.00036
N3 -0.00056 0.00002 -0.00059
N4 -0.00132 -0.00105 0.00101
N5 -0.00063 -0.00178 0.00070
N6 0.00095 0.00039 -0.00028
N7 -0.00011 -0.00051 0.00087
N8 0.00009 0.00086 0.00154
N9 0.00073 -0.00071 -0.00083
K1 0.00057 0.00049 -0.00030
K2 0.00066 0.00100 0.00121
K3 -0.00009 0.00454 -0.00006
K4 -0.00169 0.00109 0.00037
K5 -0.00014 -0.00012 -0.00006
K6 0.00102 0.00063 -0.00103
Rb1 -0.00005 -0.00002 -0.00013
Rb2 0.00017 -0.00011 -0.00083
Rb3 0.00011 -0.00005 0.00017
Rb4 -0.00012 -0.00023 0.00018
Rb5 -0.00012 -0.00013 0.00008
Rb6 -0.00017 0.00045 -0.00074
Rb7 0.00279 -0.01362 0.00495
Cs1 0.00029 0.00027 -0.00032
Cs2 -0.00066 0.00018 0.00081
Cs3 -0.00002 -0.00015 -0.00028
Cs4 -0.00022 -0.00004 0.00001
Cs5 0.00037 0.00065 0.00005
Cs6 -0.00006 -0.00007 -0.00002
Cs7 -0.00047 -0.00014 0.00018
Tl1 -0.00033 -0.00018 0.00032
Tl2 -0.00220 0.00561 -0.00518
Tl3 -0.00002 0.00032 0.00019
Tl4 0.00016 0.00040 -0.00012
Tl5 -0.00074 -0.00026 -0.00037
Tl6 -0.00029 0.00035 -0.00017
Tl7 0.00045 -0.00018 0.00002

Rb7 moved by 0.00021 -0.01500 0.00003; energy -155623.946264
N1 0.00039 0.00084 -0.00089
N2 0.00091 0.00134 -0.00024
N3 -0.00047 -0.00003 -0.00069
N4 -0.00114 -0.00118 0.00083
N5 -0.00057 -0.00174 0.00061
N6 0.00081 0.00043 -0.00017
N7 0.00006 -0.00058 0.00069
N8 0.00016 0.00091 0.00136
N9 0.00053 -0.00061 -0.00072
K1 -0.00024 -0.00013 0.00020
K2 -0.00074 -0.00093 -0.00091
K3 -0.00002 -0.00443 0.00008
K4 0.00190 -0.00074 -0.00028
K5 -0.00011 -0.00015 -0.00002
K6 -0.00102 -0.00057 0.00107
Rb1 -0.00007 0.00003 -0.00007
Rb2 -0.00028 -0.00034 0.00064
Rb3 -0.00029 -0.00016 -0.00024
Rb4 -0.00015 0.00007 0.00003
Rb5 -0.00013 -0.00017 0.00012
Rb6 -0.00020 0.00044 -0.00072
Rb7 -0.00256 0.01403 -0.00530
Cs1 0.00032 0.00025 -0.00035
Cs2 0.00070 -0.00020 -0.00077
Cs3 0.00003 -0.00023 -0.00027
Cs4 -0.00016 -0.00005 0.00011
Cs5 0.00042 0.00061 0.00011
Cs6 -0.00011 -0.00009 -0.00010
Cs7 -0.00045 -0.00013 0.00017
Tl1 0.00002 -0.00041 -0.00015
Tl2 0.00223 -0.00575 0.00538
Tl3 0.00033 0.00012 -0.00026
Tl4 -0.00033 -0.00042 0.00007
Tl5 0.00020 -0.00005 0.00057
Tl6 0.00015 0.00012 0.00027
Tl7 -0.00012 -0.00008 -0.00019

Rb7 moved by -0.00104 -0.00126 0.01491; energy -155623.946247
N1 0.00028 0.00077 -0.00077
N2 0.00072 0.00145 0.00004
N3 -0.00048 -0.00001 -0.00066
N4 -0.00101 -0.00104 0.00066
N5 -0.00069 -0.00189 0.00092
N6 0.00092 0.00058 -0.00055
N7 0.00024 -0.00069 0.00037
N8 0.00014 0.00089 0.00138
N9 0.00059 -0.00065 -0.00077
K1 -0.00036 -0.00015 -0.00034
K2 0.00065 0.00069 0.00082
K3 0.00011 -0.00027 -0.00007
K4 -0.00024 0.00052 -0.00011
K5 -0.00014 -0.00013 0.00003
K6 -0.00119 -0.00134 0.00095
Rb1 -0.00001 -0.00002 -0.00023
Rb2 -0.00063 -0.00092 0.00165
Rb3 0.00079 0.00017 0.00094
Rb4 -0.00024 -0.00001 -0.00008
Rb5 -0.00011 -0.00014 0.00007
Rb6 -0.00018 0.00043 -0.00071
Rb7 -0.00266 0.00616 -0.01202
Cs1 0.00041 0.00026 -0.00035
Cs2 -0.00083 0.00077 0.00096
Cs3 -0.00001 -0.00015 -0.00026
Cs4 -0.00017 -0.00006 0.00021
Cs5 0.00036 0.00066 0.00025
Cs6 -0.00010 -0.00006 -0.00001
Cs7 -0.00047 -0.00015 0.00020
Tl1 -0.00011 -0.00046 0.00009
Tl2 0.00156 -0.00510 0.00292
Tl3 0.00021 0.00017 0.00008
Tl4 -0.00046 0.00023 -0.00011
Tl5 0.00302 -0.00044 0.00205
Tl6 0.00021 -0.00004 0.00240
Tl7 -0.00012 0.00000 0.00004

Rb7 moved by 0.00104 0.00126 -0.01491; energy -155623.946288
N1 0.00075 0.00087 -0.00111
N2 0.00121 0.00121 -0.00064
N3 -0.00056 0.00000 -0.00061
N4 -0.00145 -0.00119 0.00118
N5 -0.00051 -0.00163 0.00040
N6 0.00083 0.00024 0.00010
N7 -0.00029 -0.00040 0.00119
N8 0.00011 0.00088 0.00153
N9 0.00067 -0.00067 -0.00078
K1 0.00069 0.00052 0.00024
K2 -0.00073 -0.00062 -0.00054
K3 -0.00020 0.00040 0.00012
K4 0.00041 -0.00015 0.00022
K5 -0.00011 -0.00014 -0.00011
K6 0.00120 0.00138 -0.00091
Rb1 -0.00011 0.00003 0.00004
Rb2 0.00054 0.00048 -0.00187
Rb3 -0.00099 -0.00038 -0.00103
Rb4 -0.00003 -0.00015 0.00029
Rb5 -0.00014 -0.00015 0.00013
Rb6 -0.00020 0.00045 -0.00074
Rb7 0.00286 -0.00586 0.01165
Cs1 0.00020 0.00026 -0.00031
Cs2 0.00087 -0.00077 -0.00092
Cs3 0.00002 -0.00023 -0.00029
Cs4 -0.00021 -0.00002 -0.00009
Cs5 0.00043 0.00060 -0.00009
Cs6 -0.00008 -0.00010 -0.00011
Cs7 -0.00045 -0.00012 0.00015
Tl1 -0.00020 -0.00013 0.00009
Tl2 -0.00158 0.00506 -0.00288
Tl3 0.00010 0.00028 -0.00015
Tl4 0.00028 -0.00025 0.00005
Tl5 -0.00347 0.00011 -0.00181
Tl6 -0.00031 0.00047 -0.00215
Tl7 0.00045 -0.00027 -0.00021

Cs1 moved by 0.01500 0.00003 0.00000; energy -155623.946176
N1 -0.00742 -0.00631 0.00929
N2 0.00844 -0.00030 -0.01028
N3 0.00440 -0.00089 0.00440
N4 0.01009 0.00285 -0.00856
N5 0.00225 0.00007 -0.00521
N6 -0.00059 -0.00217 0.00576
N7 -0.00632 0.00332 0.01054
N8 -0.00453 0.00200 0.00715
N9 0.00794 -0.00280 -0.01100
K1 0.00014 0.00015 -0.00002
K2 -0.00004 0.00000 0.00015
K3 -0.00002 0.00007 0.00003
K4 0.00007 0.00023 0.00008
K5 0.00056 0.00014 0.00029
K6 0.00001 0.00009 0.00007
Rb1 -0.00002 0.00000 -0.00008
Rb2 -0.00006 -0.00022 -0.00011
Rb3 -0.00010 -0.00011 -0.00003
Rb4 -0.00014 -0.00007 0.00014
Rb5 -0.00020 -0.00095 -0.00101
Rb6 0.00026 0.00108 -0.00115
Rb7 0.00019 0.00006 0.00002
Cs1 -0.02007 0.00261 0.00159
Cs2 -0.00002 -0.00001 0.00001
Cs3 0.00054 -0.00189 0.00178
Cs4 0.00134 -0.00006 0.00060
Cs5 0.00061 0.00011 -0.00047
Cs6 -0.00038 -0.00008 0.00013
Cs7 -0.00008 -0.00015 0.00033
Tl1 -0.00029 -0.00032 -0.00021
Tl2 -0.00009 -0.00007 0.00018
Tl3 0.00052 0.00019 0.00004
Tl4 -0.00008 0.00011 0.00001
Tl5 -0.00002 0.00015 -0.00025
Tl6 -0.00003 0.00034 0.00033
Tl7 0.00313 0.00286 -0.00456

Cs1 moved by -0.01500 -0.00003 0.00000; energy -155623.946231
N1 0.00847 0.00783 -0.01114
N2 -0.00657 0.00296 0.00973
N3 -0.00597 0.00101 -0.00573
N4 -0.01245 -0.00515 0.01039
N5 -0.00344 -0.00359 0.00648
N6 0.00232 0.00302 -0.00617
N7 0.00626 -0.00451 -0.00905
N8 0.00481 -0.00025 -0.00426
N9 -0.00680 0.00151 0.00947
K1 0.00019 0.00021 -0.00009
K2 -0.00005 0.00006 0.00014
K3 -0.00007 0.00005 0.00001
K4 0.00012 0.00014 0.00001
K5 -0.00082 -0.00040 -0.00036
K6 0.00002 -0.00003 -0.00005
Rb1 -0.00009 0.00001 -0.00011
Rb2 -0.00004 -0.00023 -0.00008
Rb3 -0.00008 -0.00009 -0.00005
Rb4 -0.00013 -0.00009 0.00007
Rb5 -0.00004 0.00066 0.00122
Rb6 -0.00062 -0.00018 -0.00032
Rb7 0.00011 0.00010 -0.00020
Cs1 0.02119 -0.00210 -0.00205
Cs2 0.00006 0.00000 0.00002
Cs3 -0.00052 0.00153 -0.00236
Cs4 -0.00173 -0.00006 -0.00049
Cs5 0.00018 0.00116 0.00064
Cs6 0.00021 -0.00005 -0.00025
Cs7 -0.00084 -0.00014 0.00003
Tl1 -0.00002 -0.00025 0.00038
Tl2 0.00002 0.00014 -0.00017
Tl3 -0.00021 0.00026 -0.00011
Tl4 -0.00010 -0.00013 -0.00008
Tl5 -0.00050 -0.00047 0.00047
Tl6 -0.00010 0.00013 -0.00021
Tl7 -0.00277 -0.00306 0.00428

Cs1 moved by -0.00021 0.01500 -0.00003; energy -155623.946313
N1 0.00743 0.00834 -0.01087
N2 0.00823 -0.00047 -0.00900
N3 -0.00170 0.00070 -0.00167
N4 -0.01179 -0.00335 0.00951
N5 -0.00649 -0.00739 0.01623
N6 0.00651 0.00648 -0.01613
N7 -0.00594 0.00376 0.00950
N8 0.00024 0.00055 0.00059
N9 -0.00018 -0.00029 0.00042
K1 0.00018 0.00019 -0.00007
K2 -0.00002 0.00002 0.00013
K3 -0.00007 0.00003 0.00000
K4 0.00014 0.00018 0.00000
K5 0.00011 0.00003 0.00070
K6 -0.00001 0.00003 -0.00007
Rb1 -0.00005 0.00003 -0.00010
Rb2 -0.00004 -0.00024 -0.00010
Rb3 -0.00010 -0.00012 -0.00003
Rb4 -0.00015 -0.00007 0.00012
Rb5 -0.00039 0.00035 0.00055
Rb6 -0.00029 0.00142 -0.00130
Rb7 0.00015 0.00009 -0.00009
Cs1 0.00294 -0.01653 0.00581
Cs2 0.00004 0.00004 -0.00004
Cs3 -0.00157 0.00081 -0.00228
Cs4 0.00022 0.00014 -0.00033
Cs5 -0.00017 0.00239 0.00128
Cs6 0.00050 0.00008 -0.00009
Cs7 -0.00070 -0.00004 0.00069
Tl1 -0.00010 -0.00044 0.00001
Tl2 -0.00001 0.00006 0.00016
Tl3 -0.00004 0.00053 0.00015
Tl4 0.00006 0.00018 0.00018
Tl5 -0.00004 -0.00014 0.00002
Tl6 0.00009 0.00031 0.00024
Tl7 0.00301 0.00236 -0.00413

Cs1 moved by 0.00021 -0.01500 0.00003; energy -155623.946147
N1 -0.00624 -0.00699 0.00908
N2 -0.00634 0.00310 0.00842
N3 0.00063 -0.00071 0.00042
N4 0.00941 0.00106 -0.00768
N5 0.00521 0.00391 -0.01475
N6 -0.00473 -0.00550 0.01554
N7 0.00577 -0.00507 -0.00798
N8 -0.00001 0.00123 0.00236
N9 0.00147 -0.00104 -0.00204
K1 0.00015 0.00018 -0.00004
K2 -0.00007 0.00004 0.00016
K3 -0.00001 0.00009 0.00004
K4 0.00005 0.00019 0.00009
K5 -0.00035 -0.00030 -0.00078
K6 0.00003 0.00002 0.00010
Rb1 -0.00007 -0.00002 -0.00009
Rb2 -0.00006 -0.00021 -0.00009
Rb3 -0.00009 -0.00008 -0.00004
Rb4 -0.00012 -0.00009 0.00009
Rb5 0.00014 -0.00065 -0.00037
Rb6 -0.00009 -0.00056 -0.00015
Rb7 0.00015 0.00008 -0.00009
Cs1 -0.00242 0.01747 -0.00641
Cs2 0.00001 -0.00006 0.00007
Cs3 0.00157 -0.00120 0.00172
Cs4 -0.00060 -0.00021 0.00046
Cs5 0.00096 -0.00117 -0.00115
Cs6 -0.00066 -0.00024 -0.00002
Cs7 -0.00022 -0.00022 -0.00035
Tl1 -0.00020 -0.00014 0.00015
Tl2 -0.00006 0.00002 -0.00016
Tl3 0.00035 -0.00007 -0.00022
Tl4 -0.00023 -0.00019 -0.00025
Tl5 -0.00047 -0.00017 0.00020
Tl6 -0.00022 0.00015 -0.00013
Tl7 -0.00263 -0.00261 0.00388

Cs1 moved by -0.00104 -0.00126 0.01491; energy -155623.946251
N1 -0.00009 -0.00030 0.00075
N2 -0.00113 0.00276 0.00354
N3 0.00018 -0.00042 -0.00111
N4 -0.00040 -0.00155 0.00057
N5 -0.00123 -0.00171 0.00274
N6 0.00124 0.00040 -0.00092
N7 0.00271 -0.00149 -0.00188
N8 -0.00024 0.00095 0.00213
N9 0.00028 -0.00064 -0.00048
K1 0.00016 0.00018 -0.00002
K2 -0.00011 0.00003 0.00018
K3 -0.00004 0.00008 0.00003
K4 0.00010 0.00016 0.00003
K5 0.00041 0.00033 0.00073
K6 0.00003 0.00003 0.00006
Rb1 -0.00010 0.00008 -0.00028
Rb2 -0.00007 -0.00026 -0.00017
Rb3 -0.00007 -0.00010 -0.00008
Rb4 -0.00010 -0.00008 0.00008
Rb5 -0.00127 0.00104 0.00180
Rb6 -0.00041 -0.00155 0.00008
Rb7 0.00011 0.00010 -0.00012
Cs1 0.00323 0.00746 -0.01652
Cs2 0.00010 -0.00013 0.00009
Cs3 0.00263 -0.00219 0.00189
Cs4 -0.00028 0.00038 0.00009
Cs5 0.00020 0.00230 0.00069
Cs6 0.00004 0.00009 -0.00018
Cs7 -0.00021 -0.00056 0.00038
Tl1 -0.00010 0.00007 0.00016
Tl2 0.00024 0.00032 -0.00051
Tl3 0.00007 -0.00014 -0.00004
Tl4 -0.00028 -0.00014 -0.00038
Tl5 -0.00061 -0.00040 0.00061
Tl6 -0.00023 -0.00005 -0.00031
Tl7 -0.00478 -0.00504 0.00637

Cs1 moved by 0.00104 0.00126 -0.01491; energy -155623.946209
N1 0.00114 0.00196 -0.00269
N2 0.00307 -0.00012 -0.00417
N3 -0.00118 0.00041 -0.00015
N4 -0.00209 -0.00071 0.00131
N5 0.00006 -0.00178 -0.00149
N6 0.00049 0.00041 0.00054
N7 -0.00278 0.00045 0.00348
N8 0.00047 0.00083 0.00082
N9 0.00101 -0.00069 -0.00113
K1 0.00017 0.00019 -0.00009
K2 0.00002 0.00003 0.00011
K3 -0.00004 0.00004 0.00001
K4 0.00008 0.00021 0.00007
K5 -0.00065 -0.00059 -0.00080
K6 -0.00001 0.00002 -0.00003
Rb1 -0.00002 -0.00006 0.00009
Rb2 -0.00004 -0.00019 -0.00002
Rb3 -0.00011 -0.00011 0.00000
Rb4 -0.00018 -0.00008 0.00013
Rb5 0.00100 -0.00132 -0.00158
Rb6 0.00004 0.00240 -0.00153
Rb7 0.00019 0.00007 -0.00006
Cs1 -0.00283 -0.00719 0.01607
Cs2 -0.00006 0.00012 -0.00005
Cs3 -0.00268 0.00184 -0.00248
Cs4 -0.00009 -0.00047 0.00003
Cs5 0.00059 -0.00105 -0.00053
Cs6 -0.00021 -0.00025 0.00006
Cs7 -0.00071 0.00028 -0.00003
Tl1 -0.00020 -0.00065 0.00002
Tl2 -0.00032 -0.00026 0.00052
Tl3 0.00026 0.00060 -0.00008
Tl4 0.00011 0.00012 0.00031
Tl5 0.00010 0.00009 -0.00039
Tl6 0.00010 0.00052 0.00043
Tl7 0.00530 0.00494 -0.00673

Cs2 moved by 0.01500 0.00003 0.00000; energy -155623.946257
N1 0.00018 0.00069 -0.00086
N2 0.00105 0.00133 -0.00027
N3 -0.00052 0.00004 -0.00055
N4 -0.00107 -0.00117 0.00076
N5 -0.00066 -0.00182 0.00087
N6 0.00099 0.00055 -0.00050
N7 0.00007 -0.00064 0.00070
N8 0.00013 0.00088 0.00149
N9 0.00062 -0.00065 -0.00086
K1 0.00044 0.00038 0.00116
K2 0.00644 0.00016 0.00019
K3 0.00003 0.00026 -0.00040
K4 0.00005 0.00019 0.00004
K5 -0.00013 -0.00014 -0.00004
K6 -0.00059 0.00013 0.00021
Rb1 -0.00005 0.00001 -0.00009
Rb2 -0.00005 -0.00023 -0.00006
Rb3 -0.00010 -0.00010 -0.00003
Rb4 -0.00014 -0.00008 0.00010
Rb5 -0.00012 -0.00015 0.00009
Rb6 -0.00017 0.00044 -0.00076
Rb7 0.00054 -0.00059 -0.00097
Cs1 0.00026 0.00027 -0.00025
Cs2 -0.01362 -0.00154 0.00014
Cs3 -0.00035 -0.00002 -0.00044
Cs4 0.00004 -0.00036 -0.00103
Cs5 0.00065 0.00066 0.00182
Cs6 -0.00004 -0.00006 -0.00004
Cs7 -0.00048 -0.00013 0.00016
Tl1 0.00361 0.00224 -0.00167
Tl2 -0.00055 -0.00076 0.00055
Tl3 0.00198 0.00190 0.00035
Tl4 -0.00088 0.00047 0.00008
Tl5 0.00079 0.00032 0.00001
Tl6 0.00166 -0.00183 0.00038
Tl7 -0.00004 -0.00064 -0.00027

Cs2 moved by -0.01500 -0.00003 0.00000; energy -155623.946254
N1 0.00083 0.00094 -0.00102
N2 0.00087 0.00133 -0.00033
N3 -0.00052 -0.00004 -0.00073
N4 -0.00138 -0.00106 0.00107
N5 -0.00054 -0.00169 0.00044
N6 0.00077 0.00027 0.00005
N7 -0.00012 -0.00045 0.00086
N8 0.00012 0.00089 0.00141
N9 0.00063 -0.00067 -0.00068
K1 -0.00011 -0.00001 -0.00127
K2 -0.00653 -0.00008 0.00008
K3 -0.00011 -0.00014 0.00044
K4 0.00013 0.00018 0.00006
K5 -0.00012 -0.00013 -0.00004
K6 0.00061 -0.00009 -0.00017
Rb1 -0.00007 0.00001 -0.00010
Rb2 -0.00005 -0.00022 -0.00013
Rb3 -0.00009 -0.00010 -0.00005
Rb4 -0.00014 -0.00009 0.00011
Rb5 -0.00013 -0.00015 0.00011
Rb6 -0.00020 0.00045 -0.00070
Rb7 -0.00024 0.00075 0.00079
Cs1 0.00034 0.00025 -0.00041
Cs2 0.01370 0.00171 -0.00021
Cs3 0.00036 -0.00037 -0.00012
Cs4 -0.00042 0.00028 0.00116
Cs5 0.00013 0.00060 -0.00165
Cs6 -0.00013 -0.00010 -0.00008
Cs7 -0.00044 -0.00014 0.00019
Tl1 -0.00402 -0.00291 0.00192
Tl2 0.00049 0.00084 -0.00054
Tl3 -0.00165 -0.00142 -0.00040
Tl4 0.00072 -0.00050 -0.00014
Tl5 -0.00135 -0.00068 0.00019
Tl6 -0.00172 0.00220 -0.00024
Tl7 0.00037 0.00037 0.00010

Cs2 moved by -0.00021 0.01500 -0.00003; energy -155623.946260
N1 0.00062 0.00083 -0.00105
N2 0.00094 0.00130 -0.00042
N3 -0.00057 -0.00006 -0.00052
N4 -0.00123 -0.00109 0.00099
N5 -0.00050 -0.00164 0.00034
N6 0.00082 0.00029 0.00015
N7 0.00000 -0.00047 0.00084
N8 0.00006 0.00093 0.00155
N9 0.00070 -0.00072 -0.00086
K1 0.00038 0.00001 0.00031
K2 0.00013 -0.00059 0.00006
K3 0.00010 0.00020 -0.00041
K4 0.00005 0.00009 0.00004
K5 -0.00012 -0.00015 -0.00005
K6 0.00001 0.00547 -0.00007
Rb1 -0.00007 0.00002 -0.00011
Rb2 -0.00005 -0.00024 -0.00011
Rb3 -0.00010 -0.00012 -0.00007
Rb4 -0.00013 -0.00008 0.00011
Rb5 -0.00013 -0.00015 0.00011
Rb6 -0.00019 0.00045 -0.00072
Rb7 -0.00044 0.00028 0.00067
Cs1 0.00030 0.00031 -0.00046
Cs2 -0.00144 -0.01055 0.00054
Cs3 0.00006 0.00094 -0.00138
Cs4 -0.00068 0.00014 0.00078
Cs5 0.00032 0.00021 -0.00011
Cs6 -0.00009 -0.00014 -0.00009
Cs7 -0.00045 -0.00011 0.00018
Tl1 0.00205 0.00144 -0.00086
Tl2 -0.00087 -0.00071 0.00011
Tl3 0.00179 0.00271 0.00071
Tl4 0.00041 -0.00060 0.00021
Tl5 0.00038 0.00058 -0.00011
Tl6 -0.00214 0.00181 -0.00026
Tl7 0.00003 -0.00055 -0.00006

Cs2 moved by 0.00021 -0.01500 0.00003; energy -155623.946298
N1 0.00040 0.00080 -0.00083
N2 0.00098 0.00136 -0.00018
N3 -0.00046 0.00005 -0.00075
N4 -0.00122 -0.00113 0.00085
N5 -0.00070 -0.00188 0.00098
N6 0.00094 0.00053 -0.00060
N7 -0.00005 -0.00062 0.00072
N8 0.00019 0.00084 0.00135
N9 0.00055 -0.00060 -0.00068
K1 -0.00005 0.00036 -0.00040
K2 -0.00022 0.00064 0.00023
K3 -0.00019 -0.00008 0.00045
K4 0.00013 0.00027 0.00006
K5 -0.00013 -0.00012 -0.00003
K6 0.00001 -0.00541 0.00008
Rb1 -0.00005 -0.00001 -0.00008
Rb2 -0.00005 -0.00021 -0.00008
Rb3 -0.00009 -0.00009 0.00000
Rb4 -0.00015 -0.00008 0.00010
Rb5 -0.00012 -0.00014 0.00009
Rb6 -0.00019 0.00044 -0.00074
Rb7 0.00074 -0.00011 -0.00085
Cs1 0.00031 0.00021 -0.00021
Cs2 0.00138 0.01060 -0.00057
Cs3 -0.00006 -0.00132 0.00084
Cs4 0.00029 -0.00024 -0.00066
Cs5 0.00046 0.00105 0.00025
Cs6 -0.00008 -0.00002 -0.00003
Cs7 -0.00047 -0.00016 0.00017
Tl1 -0.00239 -0.00202 0.00105
Tl2 0.00079 0.00079 -0.00010
Tl3 -0.00142 -0.00220 -0.00075
Tl4 -0.00056 0.00056 -0.00027
Tl5 -0.00093 -0.00093 0.00033
Tl6 0.00210 -0.00142 0.00039
Tl7 0.00030 0.00029 -0.00012

Cs2 moved by -0.00104 -0.00126 0.01491; energy -155623.946294
N1 -0.00009 0.00069 -0.00055
N2 0.00037 0.00152 0.00020
N3 -0.00050 -0.00006 -0.00081
N4 -0.00078 -0.00101 0.00004
N5 -0.00073 -0.00186 0.00080
N6 0.00101 0.00071 -0.00051
N7 0.00073 -0.00084 -0.00036
N8 0.00019 0.00086 0.00136
N9 0.00056 -0.00065 -0.00063
K1 0.00125 0.00048 0.00182
K2 -0.00057 -0.00002 -0.00068
K3 -0.00027 -0.00032 0.00073
K4 0.00003 0.00021 0.00000
K5 -0.00012 -0.00012 -0.00005
K6 0.00014 -0.00060 -0.00045
Rb1 -0.00006 -0.00001 -0.00005
Rb2 -0.00002 -0.00022 -0.00012
Rb3 -0.00010 -0.00015 -0.00012
Rb4 -0.00016 -0.00006 0.00005
Rb5 -0.00013 -0.00014 0.00008
Rb6 -0.00018 0.00043 -0.00085
Rb7 -0.00072 0.00088 0.00085
Cs1 0.00031 0.00020 -0.00026
Cs2 0.00131 0.00154 -0.00870
Cs3 -0.00005 -0.00130 0.00072
Cs4 -0.00119 0.00050 0.00146
Cs5 0.00178 0.00062 0.00241
Cs6 -0.00002 -0.00001 -0.00015
Cs7 -0.00046 -0.00015 0.00013
Tl1 -0.00301 -0.00206 0.00151
Tl2 0.00019 0.00057 -0.00011
Tl3 0.00071 0.00086 0.00066
Tl4 0.00004 -0.00007 0.00055
Tl5 -0.00012 0.00001 0.00019
Tl6 0.00060 -0.00043 0.00094
Tl7 0.00007 -0.00001 -0.00010

Cs2 moved by 0.00104 0.00126 -0.01491; energy -155623.946290
N1 0.00110 0.00094 -0.00133
N2 0.00154 0.00114 -0.00078
N3 -0.00053 0.00005 -0.00047
N4 -0.00167 -0.00122 0.00179
N5 -0.00047 -0.00166 0.00052
N6 0.00075 0.00011 0.00006
N7 -0.00077 -0.00026 0.00189
N8 0.00006 0.00091 0.00154
N9 0.00069 -0.00068 -0.00091
K1 -0.00094 -0.00012 -0.00195
K2 0.00048 0.00008 0.00098
K3 0.00019 0.00045 -0.00071
K4 0.00015 0.00016 0.00010
K5 -0.00013 -0.00015 -0.00003
K6 -0.00012 0.00065 0.00049
Rb1 -0.00006 0.00002 -0.00015
Rb2 -0.00009 -0.00023 -0.00006
Rb3 -0.00008 -0.00006 0.00005
Rb4 -0.00012 -0.00010 0.00016
Rb5 -0.00012 -0.00015 0.00012
Rb6 -0.00020 0.00045 -0.00061
Rb7 0.00103 -0.00073 -0.00103
Cs1 0.00030 0.00032 -0.00040
Cs2 -0.00120 -0.00153 0.00876
Cs3 0.00006 0.00090 -0.00128
Cs4 0.00080 -0.00059 -0.00132
Cs5 -0.00097 0.00064 -0.00223
Cs6 -0.00015 -0.00015 0.00003
Cs7 -0.00045 -0.00013 0.00022
Tl1 0.00264 0.00145 -0.00133
Tl2 -0.00026 -0.00050 0.00012
Tl3 -0.00041 -0.00042 -0.00074
Tl4 -0.00021 0.00005 -0.00062
Tl5 -0.00039 -0.00031 0.00003
Tl6 -0.00074 0.00090 -0.00083
Tl7 0.00026 -0.00026 -0.00008

Cs3 moved by 0.01500 0.00003 0.00000; energy -155623.946178
N1 0.00011 0.00100 -0.00109
N2 0.00165 0.00093 -0.00089
N3 0.00054 0.00100 -0.00162
N4 -0.00127 -0.00120 0.00100
N5 -0.00137 -0.00229 0.00339
N6 0.00247 0.00137 -0.00207
N7 -0.00010 -0.00005 0.00126
N8 -0.00152 0.00147 0.00422
N9 0.00311 -0.00109 -0.00522
K1 0.00012 0.00013 0.00001
K2 0.00006 -0.00049 0.00011
K3 -0.00011 -0.00004 -0.00012
K4 0.00018 0.00020 -0.00005
K5 0.00005 -0.00022 -0.00024
K6 -0.00046 0.00008 -0.00010
Rb1 -0.00007 0.00000 -0.00009
Rb2 -0.00005 -0.00023 -0.00009
Rb3 -0.00008 -0.00010 -0.00003
Rb4 -0.00014 -0.00008 0.00013
Rb5 -0.00031 -0.00017 -0.00009
Rb6 -0.00023 0.00035 -0.00075
Rb7 0.00025 0.00006 -0.00010
Cs1 0.00083 -0.00131 0.00225
Cs2 -0.00033 0.00005 -0.00006
Cs3 -0.02429 0.00389 0.00172
Cs4 0.00065 0.00206 -0.00029
Cs5 0.00137 0.00355 0.00102
Cs6 0.00133 -0.00206 -0.00263
Cs7 -0.00041 0.00003 0.00007
Tl1 0.00738 -0.00541 0.00426
Tl2 0.00023 -0.00030 -0.00014
Tl3 0.00412 -0.00382 -0.00280
Tl4 0.00121 0.00151 0.00153
Tl5 -0.00071 -0.00036 0.00028
Tl6 0.00146 0.00097 -0.00184
Tl7 0.00432 0.00060 -0.00092

Cs3 moved by -0.01500 -0.00003 0.00000; energy -155623.946174
N1 0.00090 0.00063 -0.00078
N2 0.00027 0.00172 0.00029
N3 -0.00158 -0.00104 0.00040
N4 -0.00117 -0.00102 0.00083
N5 0.00019 -0.00120 -0.00214
N6 -0.00073 -0.00057 0.00171
N7 0.00005 -0.00104 0.00030
N8 0.00174 0.00032 -0.00129
N9 -0.00183 -0.00024 0.00366
K1 0.00021 0.00024 -0.00011
K2 -0.00014 0.00055 0.00017
K3 0.00002 0.00017 0.00017
K4 0.00001 0.00016 0.00015
K5 -0.00030 -0.00005 0.00016
K6 0.00048 -0.00002 0.00014
Rb1 -0.00005 0.00001 -0.00010
Rb2 -0.00005 -0.00022 -0.00010
Rb3 -0.00011 -0.00010 -0.00004
Rb4 -0.00014 -0.00008 0.00008
Rb5 0.00006 -0.00013 0.00029
Rb6 -0.00015 0.00054 -0.00070
Rb7 0.00006 0.00011 -0.00008
Cs1 -0.00023 0.00181 -0.00290
Cs2 0.00038 -0.00007 0.00010
Cs3 0.02428 -0.00431 -0.00211
Cs4 -0.00103 -0.00217 0.00043
Cs5 -0.00058 -0.00224 -0.00085
Cs6 -0.00150 0.00192 0.00255
Cs7 -0.00051 -0.00030 0.00028
Tl1 -0.00790 0.00501 -0.00422
Tl2 -0.00029 0.00037 0.00015
Tl3 -0.00374 0.00417 0.00265
Tl4 -0.00144 -0.00154 -0.00166
Tl5 0.00018 0.00006 -0.00007
Tl6 -0.00154 -0.00050 0.00189
Tl7 -0.00382 -0.00090 0.00074

Cs3 moved by -0.00021 0.01500 -0.00003; energy -155623.946229
N1 0.00043 0.00086 -0.00128
N2 0.00050 0.00157 0.00083
N3 0.00035 0.00205 -0.00299
N4 -0.00140 -0.00164 0.00125
N5 -0.00190 -0.00248 0.00486
N6 0.00262 0.00191 -0.00305
N7 0.00047 -0.00164 -0.00070
N8 -0.00140 0.00120 0.00431
N9 0.00261 -0.00044 -0.00502
K1 0.00020 0.00020 -0.00006
K2 -0.00015 0.00014 0.00029
K3 -0.00002 0.00003 0.00004
K4 0.00011 0.00018 0.00008
K5 0.00007 -0.00022 -0.00023
K6 0.00008 -0.00037 0.00122
Rb1 -0.00006 0.00000 -0.00007
Rb2 -0.00005 -0.00022 -0.00010
Rb3 -0.00009 -0.00010 -0.00005
Rb4 -0.00014 -0.00008 0.00011
Rb5 -0.00027 -0.00015 -0.00019
Rb6 -0.00039 0.00043 -0.00070
Rb7 0.00009 0.00012 -0.00004
Cs1 -0.00141 0.00126 -0.00243
Cs2 0.00020 0.00112 -0.00099
Cs3 0.00448 -0.01677 0.00241
Cs4 0.00174 0.00303 -0.00053
Cs5 0.00243 0.00362 0.00146
Cs6 -0.00070 0.00020 0.00153
Cs7 -0.00031 0.00002 0.00000
Tl1 -0.00501 0.00234 -0.00227
Tl2 -0.00004 0.00014 0.00027
Tl3 -0.00369 0.00270 0.00200
Tl4 0.00046 0.00057 0.00082
Tl5 0.00002 -0.00008 0.00006
Tl6 0.00015 0.00051 -0.00067
Tl7 -0.00001 -0.00004 -0.00018

Cs3 moved by 0.00021 -0.01500 0.00003; energy -155623.946239
N1 0.00058 0.00077 -0.00060
N2 0.00139 0.00109 -0.00138
N3 -0.00141 -0.00207 0.00180
N4 -0.00104 -0.00059 0.00059
N5 0.00072 -0.00101 -0.00357
N6 -0.00087 -0.00111 0.00266
N7 -0.00048 0.00054 0.00220
N8 0.00163 0.00059 -0.00140
N9 -0.00135 -0.00088 0.00348
K1 0.00013 0.00017 -0.00005
K2 0.00006 -0.00008 0.00000
K3 -0.00007 0.00009 0.00001
K4 0.00007 0.00018 0.00002
K5 -0.00031 -0.00005 0.00015
K6 -0.00006 0.00044 -0.00118
Rb1 -0.00006 0.00001 -0.00013
Rb2 -0.00005 -0.00023 -0.00009
Rb3 -0.00010 -0.00011 -0.00003
Rb4 -0.00013 -0.00008 0.00011
Rb5 0.00002 -0.00014 0.00039
Rb6 0.00001 0.00046 -0.00075
Rb7 0.00021 0.00004 -0.00013
Cs1 0.00203 -0.00074 0.00178
Cs2 -0.00016 -0.00114 0.00101
Cs3 -0.00446 0.01639 -0.00306
Cs4 -0.00218 -0.00315 0.00069
Cs5 -0.00158 -0.00231 -0.00128
Cs6 0.00052 -0.00037 -0.00163
Cs7 -0.00061 -0.00029 0.00035
Tl1 0.00461 -0.00290 0.00240
Tl2 -0.00003 -0.00007 -0.00026
Tl3 0.00410 -0.00230 -0.00214
Tl4 -0.00062 -0.00058 -0.00090
Tl5 -0.00054 -0.00024 0.00016
Tl6 -0.00030 -0.00006 0.00079
Tl7 0.00033 -0.00023 0.00001

Cs3 moved by -0.00104 -0.00126 0.01491; energy -155623.946178
N1 -0.00013 0.00070 -0.00050
N2 -0.00035 0.00155 0.00172
N3 -0.00195 -0.00319 0.00383
N4 -0.00027 -0.00091 0.00049
N5 -0.00455 -0.00496 0.01050
N6 0.00539 0.00476 -0.00698
N7 0.00096 -0.00079 -0.00126
N8 0.00315 -0.00020 -0.00468
N9 -0.00445 -0.00061 0.00961
K1 0.00016 0.00022 -0.00013
K2 -0.00016 0.00014 0.00033
K3 -0.00001 0.00005 -0.00003
K4 0.00009 0.00021 0.00005
K5 -0.00050 0.00006 0.00030
K6 0.00013 0.00134 0.00427
Rb1 -0.00005 0.00000 -0.00012
Rb2 -0.00004 -0.00022 -0.00009
Rb3 -0.00011 -0.00010 -0.00003
Rb4 -0.00014 -0.00008 0.00008
Rb5 0.00021 0.00012 0.00027
Rb6 -0.00038 0.00020 -0.00073
Rb7 0.00011 0.00007 -0.00008
Cs1 0.00250 -0.00169 0.00184
Cs2 -0.00013 -0.00121 0.00101
Cs3 0.00331 0.00373 -0.02536
Cs4 -0.00082 -0.00123 -0.00069
Cs5 0.00023 0.00043 -0.00068
Cs6 -0.00163 0.00226 0.00150
Cs7 -0.00042 -0.00063 0.00027
Tl1 0.00318 -0.00228 0.00114
Tl2 -0.00005 0.00004 0.00030
Tl3 -0.00244 0.00231 0.00142
Tl4 0.00155 0.00041 0.00097
Tl5 -0.00044 -0.00014 0.00055
Tl6 -0.00197 -0.00007 0.00164
Tl7 0.00003 -0.00030 -0.00075

Cs3 moved by 0.00104 0.00126 -0.01491; energy -155623.946162
N1 0.00115 0.00093 -0.00138
N2 0.00227 0.00111 -0.00231
N3 0.00075 0.00294 -0.00472
N4 -0.00218 -0.00131 0.00135
N5 0.00331 0.00140 -0.00907
N6 -0.00352 -0.00381 0.00658
N7 -0.00101 -0.00030 0.00281
N8 -0.00287 0.00198 0.00752
N9 0.00560 -0.00076 -0.01097
K1 0.00017 0.00015 0.00003
K2 0.00007 -0.00009 -0.00004
K3 -0.00007 0.00007 0.00007
K4 0.00009 0.00016 0.00005
K5 0.00025 -0.00033 -0.00038
K6 -0.00011 -0.00131 -0.00430
Rb1 -0.00006 0.00001 -0.00007
Rb2 -0.00006 -0.00023 -0.00010
Rb3 -0.00008 -0.00011 -0.00004
Rb4 -0.00013 -0.00008 0.00014
Rb5 -0.00046 -0.00041 -0.00007
Rb6 0.00000 0.00068 -0.00073
Rb7 0.00019 0.00009 -0.00009
Cs1 -0.00184 0.00217 -0.00248
Cs2 0.00017 0.00120 -0.00097
Cs3 -0.00317 -0.00388 0.02418
Cs4 0.00044 0.00115 0.00080
Cs5 0.00054 0.00081 0.00083
Cs6 0.00142 -0.00238 -0.00160
Cs7 -0.00050 0.00035 0.00008
Tl1 -0.00351 0.00172 -0.00095
Tl2 -0.00004 0.00004 -0.00030
Tl3 0.00277 -0.00190 -0.00149
Tl4 -0.00175 -0.00044 -0.00105
Tl5 -0.00006 -0.00018 -0.00034
Tl6 0.00191 0.00054 -0.00158
Tl7 0.00029 0.00003 0.00059

Cs4 moved by 0.01500 0.00003 0.00000; energy -155623.946259
N1 0.00971 0.00479 -0.01049
N2 -0.00676 0.00234 0.01022
N3 0.00073 0.00174 0.00044
N4 -0.00127 -0.00169 0.00225
N5 -0.00100 -0.00188 0.00138
N6 0.00088 0.00095 -0.00109
N7 0.01144 -0.00349 -0.00690
N8 0.00116 0.00044 -0.00106
N9 -0.00046 0.00015 0.00264
K1 0.00019 0.00019 -0.00002
K2 0.00016 0.00021 0.00094
K3 -0.00004 0.00006 0.00007
K4 0.00009 0.00018 0.00010
K5 -0.00027 -0.00010 0.00012
K6 0.00000 0.00007 -0.00015
Rb1 -0.00006 0.00001 -0.00011
Rb2 -0.00005 -0.00022 -0.00010
Rb3 -0.00009 -0.00010 -0.00005
Rb4 -0.00014 -0.00008 0.00009
Rb5 -0.00001 -0.00007 0.00016
Rb6 -0.00086 0.00034 -0.00067
Rb7 0.00012 0.00005 -0.00007
Cs1 0.00184 0.00070 -0.00027
Cs2 0.00025 -0.00049 -0.00101
Cs3 0.00084 0.00179 -0.00069
Cs4 -0.01932 -0.00459 0.00149
Cs5 0.00252 0.00079 -0.00063
Cs6 -0.00020 0.00007 -0.00012
Cs7 0.00013 -0.00031 0.00036
Tl1 0.00024 0.00042 0.00042
Tl2 -0.00018 -0.00004 -0.00013
Tl3 -0.00060 0.00047 0.00068
Tl4 0.00033 -0.00176 0.00183
Tl5 0.00007 -0.00004 -0.00003
Tl6 -0.00002 0.00058 0.00003
Tl7 0.00060 -0.00148 0.00035

Cs4 moved by -0.01500 -0.00003 0.00000; energy -155623.946168
N1 -0.00878 -0.00319 0.00871
N2 0.00867 0.00032 -0.01073
N3 -0.00179 -0.00172 -0.00168
N4 -0.00140 -0.00068 -0.00013
N5 -0.00021 -0.00163 -0.00004
N6 0.00088 -0.00012 0.00060
N7 -0.01133 0.00230 0.00851
N8 -0.00092 0.00133 0.00396
N9 0.00173 -0.00147 -0.00419
K1 0.00014 0.00018 -0.00008
K2 -0.00025 -0.00015 -0.00066
K3 -0.00005 0.00006 -0.00003
K4 0.00010 0.00018 -0.00001
K5 0.00002 -0.00017 -0.00021
K6 0.00002 -0.00002 0.00018
Rb1 -0.00006 0.00000 -0.00008
Rb2 -0.00005 -0.00023 -0.00009
Rb3 -0.00009 -0.00010 -0.00003
Rb4 -0.00013 -0.00008 0.00012
Rb5 -0.00024 -0.00023 0.00004
Rb6 0.00049 0.00054 -0.00079
Rb7 0.00018 0.00011 -0.00010
Cs1 -0.00124 -0.00017 -0.00036
Cs2 -0.00021 0.00048 0.00104
Cs3 -0.00084 -0.00216 0.00013
Cs4 0.01913 0.00466 -0.00190
Cs5 -0.00173 0.00044 0.00081
Cs6 0.00003 -0.00022 0.00000
Cs7 -0.00105 0.00004 -0.00002
Tl1 -0.00055 -0.00100 -0.00024
Tl2 0.00011 0.00012 0.00015
Tl3 0.00090 -0.00002 -0.00077
Tl4 -0.00051 0.00175 -0.00191
Tl5 -0.00060 -0.00029 0.00026
Tl6 -0.00012 -0.00012 0.00008
Tl7 -0.00028 0.00126 -0.00054

Cs4 moved by -0.00021 0.01500 -0.00003; energy -155623.946213
N1 0.00331 0.00150 -0.00433
N2 0.00495 0.00100 -0.00483
N3 0.00254 0.00423 0.00054
N4 -0.00172 -0.00014 0.00172
N5 -0.00119 -0.00247 0.00235
N6 0.00154 0.00110 -0.00185
N7 -0.00462 0.00088 0.00449
N8 0.00254 -0.00042 -0.00302
N9 -0.00260 0.00156 0.00715
K1 0.00018 0.00021 -0.00006
K2 0.00022 -0.00009 0.00057
K3 -0.00008 0.00006 0.00000
K4 0.00011 0.00015 0.00000
K5 -0.00044 0.00002 0.00032
K6 0.00003 0.00000 -0.00020
Rb1 -0.00006 0.00001 -0.00014
Rb2 -0.00005 -0.00023 -0.00009
Rb3 -0.00009 -0.00011 -0.00005
Rb4 -0.00013 -0.00008 0.00009
Rb5 0.00020 0.00001 0.00032
Rb6 -0.00029 0.00030 -0.00040
Rb7 0.00014 0.00009 -0.00011
Cs1 0.00028 0.00043 0.00010
Cs2 -0.00030 0.00019 0.00057
Cs3 0.00212 0.00292 -0.00107
Cs4 -0.00455 -0.01968 0.00132
Cs5 0.00099 0.00094 -0.00037
Cs6 -0.00010 0.00264 -0.00204
Cs7 -0.00054 -0.00028 0.00073
Tl1 0.00016 0.00192 0.00177
Tl2 -0.00008 0.00035 0.00008
Tl3 -0.00016 0.00050 0.00004
Tl4 -0.00129 0.00188 -0.00345
Tl5 -0.00034 -0.00001 -0.00010
Tl6 0.00004 -0.00003 0.00026
Tl7 -0.00074 0.00068 -0.00031

Cs4 moved by 0.00021 -0.01500 0.00003; energy -155623.946211
N1 -0.00225 0.00017 0.00241
N2 -0.00299 0.00167 0.00423
N3 -0.00346 -0.00404 -0.00160
N4 -0.00077 -0.00212 0.00018
N5 -0.00001 -0.00106 -0.00102
N6 0.00022 -0.00028 0.00138
N7 0.00455 -0.00199 -0.00289
N8 -0.00230 0.00218 0.00592
N9 0.00387 -0.00284 -0.00866
K1 0.00015 0.00016 -0.00005
K2 -0.00031 0.00015 -0.00028
K3 -0.00001 0.00006 0.00004
K4 0.00007 0.00022 0.00010
K5 0.00019 -0.00029 -0.00040
K6 -0.00001 0.00005 0.00023
Rb1 -0.00006 0.00000 -0.00006
Rb2 -0.00005 -0.00022 -0.00010
Rb3 -0.00009 -0.00009 -0.00003
Rb4 -0.00014 -0.00008 0.00012
Rb5 -0.00045 -0.00030 -0.00012
Rb6 -0.00009 0.00058 -0.00105
Rb7 0.00016 0.00008 -0.00007
Cs1 0.00033 0.00009 -0.00077
Cs2 0.00034 -0.00020 -0.00053
Cs3 -0.00207 -0.00327 0.00049
Cs4 0.00408 0.01940 -0.00133
Cs5 -0.00021 0.00033 0.00053
Cs6 -0.00007 -0.00284 0.00198
Cs7 -0.00038 0.00000 -0.00038
Tl1 -0.00048 -0.00262 -0.00167
Tl2 0.00001 -0.00027 -0.00008
Tl3 0.00048 -0.00005 -0.00012
Tl4 0.00108 -0.00186 0.00329
Tl5 -0.00019 -0.00031 0.00031
Tl6 -0.00017 0.00050 -0.00015
Tl7 0.00103 -0.00090 0.00014

Cs4 moved by -0.00104 -0.00126 0.01491; energy -155623.946161
N1 -0.00808 -0.00254 0.00775
N2 -0.00574 0.00133 0.00885
N3 0.00236 0.00364 0.00096
N4 -0.00039 -0.00072 0.00264
N5 -0.00057 -0.00144 -0.00034
N6 0.00035 -0.00001 0.00076
N7 0.00792 -0.00197 -0.00493
N8 0.00092 0.00033 -0.00051
N9 -0.00103 0.00092 0.00420
K1 0.00013 0.00014 -0.00008
K2 0.00076 0.00038 0.00174
K3 0.00001 0.00012 0.00001
K4 0.00000 0.00025 0.00015
K5 -0.00032 -0.00001 0.00014
K6 0.00003 -0.00007 0.00023
Rb1 -0.00006 0.00000 -0.00009
Rb2 -0.00004 -0.00023 -0.00009
Rb3 -0.00010 -0.00010 -0.00006
Rb4 -0.00014 -0.00008 0.00010
Rb5 0.00003 -0.00004 0.00032
Rb6 0.00008 0.00059 -0.00129
Rb7 0.00019 0.00004 0.00006
Cs1 0.00074 -0.00018 -0.00034
Cs2 -0.00105 0.00071 0.00141
Cs3 -0.00060 -0.00121 -0.00101
Cs4 0.00337 0.00324 -0.02565
Cs5 0.00060 0.00106 -0.00021
Cs6 -0.00044 -0.00044 0.00044
Cs7 -0.00079 -0.00109 0.00062
Tl1 0.00039 0.00057 0.00045
Tl2 0.00002 -0.00003 0.00036
Tl3 0.00081 0.00038 -0.00034
Tl4 0.00084 -0.00303 0.00370
Tl5 -0.00003 -0.00043 0.00052
Tl6 -0.00074 0.00069 0.00004
Tl7 0.00054 -0.00076 -0.00052

Cs4 moved by 0.00104 0.00126 -0.01491; energy -155623.946167
N1 0.00895 0.00414 -0.00958
N2 0.00776 0.00125 -0.00927
N3 -0.00331 -0.00349 -0.00215
N4 -0.00234 -0.00169 -0.00039
N5 -0.00062 -0.00207 0.00164
N6 0.00140 0.00083 -0.00119
N7 -0.00796 0.00086 0.00652
N8 -0.00071 0.00143 0.00345
N9 0.00232 -0.00221 -0.00578
K1 0.00020 0.00023 -0.00003
K2 -0.00087 -0.00033 -0.00148
K3 -0.00010 0.00000 0.00003
K4 0.00018 0.00011 -0.00005
K5 0.00007 -0.00026 -0.00022
K6 -0.00001 0.00013 -0.00021
Rb1 -0.00006 0.00001 -0.00010
Rb2 -0.00006 -0.00022 -0.00010
Rb3 -0.00008 -0.00011 -0.00002
Rb4 -0.00013 -0.00008 0.00011
Rb5 -0.00028 -0.00025 -0.00012
Rb6 -0.00045 0.00030 -0.00017
Rb7 0.00011 0.00013 -0.00024
Cs1 -0.00013 0.00069 -0.00033
Cs2 0.00111 -0.00073 -0.00138
Cs3 0.00059 0.00081 0.00046
Cs4 -0.00342 -0.00328 0.02520
Cs5 0.00020 0.00021 0.00036
Cs6 0.00026 0.00027 -0.00056
Cs7 -0.00013 0.00081 -0.00026
Tl1 -0.00070 -0.00117 -0.00028
Tl2 -0.00010 0.00010 -0.00035
Tl3 -0.00051 0.00007 0.00026
Tl4 -0.00108 0.00313 -0.00389
Tl5 -0.00049 0.00013 -0.00031
Tl6 0.00060 -0.00021 0.00006
Tl7 -0.00021 0.00049 0.00034

Cs5 moved by 0.01500 0.00003 0.00000; energy -155623.946114
N1 -0.00805 -0.00166 0.01056
N2 0.00949 -0.00095 -0.01116
N3 -0.00027 -0.00018 -0.00096
N4 0.01425 0.00466 -0.00262
N5 0.00094 0.00006 -0.00527
N6 0.00163 -0.00005 0.00360
N7 0.00009 0.00016 0.00317
N8 0.00037 0.00094 0.00111
N9 0.00010 -0.00058 -0.00020
K1 0.00022 0.00021 -0.00011
K2 0.00023 0.00017 -0.00080
K3 -0.00007 0.00009 0.00001
K4 0.00012 0.00015 -0.00002
K5 -0.00017 -0.00013 0.00001
K6 0.00005 0.00006 -0.00004
Rb1 -0.00007 0.00002 -0.00010
Rb2 -0.00006 -0.00024 -0.00009
Rb3 -0.00009 -0.00012 -0.00002
Rb4 -0.00013 -0.00007 0.00009
Rb5 -0.00014 -0.00024 0.00044
Rb6 0.00089 0.00042 -0.00098
Rb7 0.00013 0.00006 -0.00012
Cs1 0.00052 -0.00031 -0.00056
Cs2 0.00029 -0.00007 0.00141
Cs3 0.00098 0.00182 -0.00020
Cs4 0.00194 0.00060 0.00047
Cs5 -0.02349 -0.00035 0.00267
Cs6 0.00072 -0.00072 0.00109
Cs7 -0.00156 0.00008 0.00019
Tl1 0.00028 -0.00125 -0.00182
Tl2 0.00017 0.00033 0.00031
Tl3 0.00051 0.00018 0.00002
Tl4 -0.00001 0.00037 0.00012
Tl5 -0.00019 -0.00026 0.00041
Tl6 -0.00032 -0.00052 -0.00024
Tl7 0.00067 -0.00267 -0.00037

Cs5 moved by -0.01500 -0.00003 0.00000; energy -155623.946243
N1 0.00910 0.00329 -0.01244
N2 -0.00766 0.00365 0.01074
N3 -0.00077 0.00017 -0.00032
N4 -0.01658 -0.00674 0.00470
N5 -0.00211 -0.00358 0.00660
N6 0.00005 0.00084 -0.00400
N7 -0.00043 -0.00117 -0.00138
N8 -0.00012 0.00083 0.00178
N9 0.00115 -0.00074 -0.00135
K1 0.00011 0.00015 0.00001
K2 -0.00033 -0.00010 0.00109
K3 -0.00002 0.00003 0.00003
K4 0.00006 0.00022 0.00012
K5 -0.00009 -0.00014 -0.00009
K6 -0.00003 -0.00001 0.00007
Rb1 -0.00005 -0.00001 -0.00009
Rb2 -0.00004 -0.00021 -0.00009
Rb3 -0.00010 -0.00008 -0.00005
Rb4 -0.00015 -0.00009 0.00012
Rb5 -0.00011 -0.00005 -0.00024
Rb6 -0.00127 0.00046 -0.00049
Rb7 0.00018 0.00010 -0.00005
Cs1 0.00010 0.00081 -0.00011
Cs2 -0.00023 0.00006 -0.00138
Cs3 -0.00097 -0.00223 -0.00036
Cs4 -0.00232 -0.00066 -0.00033
Cs5 0.02445 0.00148 -0.00321
Cs6 -0.00089 0.00055 -0.00117
Cs7 0.00065 -0.00036 0.00016
Tl1 -0.00054 0.00062 0.00196
Tl2 -0.00024 -0.00025 -0.00030
Tl3 -0.00020 0.00025 -0.00008
Tl4 -0.00015 -0.00040 -0.00020
Tl5 -0.00032 -0.00006 -0.00019
Tl6 0.00018 0.00100 0.00037
Tl7 -0.00033 0.00237 0.00019

Cs5 moved by -0.00021 0.01500 -0.00003; energy -155623.946261
N1 -0.00380 0.00016 0.00460
N2 -0.00302 0.00155 0.00340
N3 -0.00032 -0.00004 -0.00074
N4 0.00561 0.00150 -0.00080
N5 0.00371 0.00195 -0.00793
N6 -0.00095 -0.00034 0.00371
N7 0.00171 0.00116 0.00013
N8 0.00014 0.00096 0.00143
N9 0.00064 -0.00075 -0.00059
K1 0.00014 0.00016 -0.00001
K2 0.00011 -0.00008 -0.00022
K3 -0.00006 0.00005 -0.00002
K4 0.00009 0.00022 0.00010
K5 -0.00011 -0.00018 0.00000
K6 -0.00007 0.00000 0.00012
Rb1 -0.00006 0.00002 -0.00010
Rb2 -0.00006 -0.00023 -0.00010
Rb3 -0.00009 -0.00009 -0.00003
Rb4 -0.00012 -0.00009 0.00010
Rb5 -0.00017 -0.00029 0.00040
Rb6 -0.00021 0.00135 -0.00110
Rb7 0.00009 0.00011 -0.00006
Cs1 -0.00023 0.00206 0.00149
Cs2 0.00005 -0.00043 -0.00005
Cs3 0.00284 0.00276 -0.00002
Cs4 -0.00005 0.00025 0.00053
Cs5 -0.00013 -0.01868 -0.00412
Cs6 -0.00109 -0.00010 -0.00066
Cs7 -0.00057 -0.00035 -0.00028
Tl1 -0.00140 -0.00020 0.00071
Tl2 -0.00014 0.00010 -0.00008
Tl3 -0.00020 0.00292 -0.00220
Tl4 0.00020 -0.00004 0.00012
Tl5 -0.00032 -0.00004 -0.00032
Tl6 -0.00053 0.00087 0.00141
Tl7 -0.00168 0.00382 0.00119

Cs5 moved by 0.00021 -0.01500 0.00003; energy -155623.946164
N1 0.00487 0.00146 -0.00652
N2 0.00497 0.00108 -0.00404
N3 -0.00071 0.00003 -0.00054
N4 -0.00810 -0.00372 0.00270
N5 -0.00493 -0.00544 0.00929
N6 0.00262 0.00098 -0.00403
N7 -0.00178 -0.00223 0.00148
N8 0.00011 0.00081 0.00146
N9 0.00061 -0.00057 -0.00094
K1 0.00019 0.00021 -0.00010
K2 -0.00020 0.00014 0.00051
K3 -0.00003 0.00008 0.00006
K4 0.00009 0.00014 0.00000
K5 -0.00014 -0.00009 -0.00008
K6 0.00009 0.00005 -0.00009
Rb1 -0.00006 -0.00001 -0.00009
Rb2 -0.00004 -0.00022 -0.00009
Rb3 -0.00009 -0.00011 -0.00005
Rb4 -0.00015 -0.00008 0.00012
Rb5 -0.00008 0.00000 -0.00020
Rb6 -0.00017 -0.00045 -0.00036
Rb7 0.00021 0.00006 -0.00012
Cs1 0.00083 -0.00151 -0.00211
Cs2 0.00000 0.00042 0.00009
Cs3 -0.00291 -0.00319 -0.00055
Cs4 -0.00034 -0.00035 -0.00040
Cs5 0.00095 0.02021 0.00418
Cs6 0.00091 -0.00005 0.00055
Cs7 -0.00035 0.00007 0.00063
Tl1 0.00109 -0.00037 -0.00053
Tl2 0.00006 -0.00001 0.00008
Tl3 0.00049 -0.00235 0.00204
Tl4 -0.00037 0.00001 -0.00019
Tl5 -0.00021 -0.00029 0.00054
Tl6 0.00041 -0.00041 -0.00134
Tl7 0.00212 -0.00428 -0.00137

Cs5 moved by -0.00104 -0.00126 0.01491; energy -155623.946113
N1 -0.00641 0.00123 0.01625
N2 -0.00554 0.00305 0.00531
N3 -0.00081 0.00017 -0.00022
N4 0.01027 0.00153 -0.00337
N5 -0.00588 -0.00656 0.00912
N6 0.00308 0.00262 -0.00097
N7 0.00057 -0.00166 0.00500
N8 0.00001 0.00095 0.00169
N9 0.00096 -0.00081 -0.00130
K1 0.00007 0.00012 0.00002
K2 -0.00102 -0.00038 0.00198
K3 0.00002 0.00009 0.00001
K4 0.00001 0.00029 0.00016
K5 -0.00002 -0.00023 -0.00011
K6 -0.00002 -0.00001 0.00007
Rb1 -0.00005 -0.00001 -0.00006
Rb2 -0.00004 -0.00022 -0.00009
Rb3 -0.00010 -0.00009 -0.00005
Rb4 -0.00015 -0.00008 0.00012
Rb5 -0.00014 0.00008 -0.00030
Rb6 -0.00030 0.00035 -0.00119
Rb7 0.00023 0.00006 0.00008
Cs1 -0.00022 0.00136 0.00020
Cs2 0.00171 -0.00011 0.00234
Cs3 0.00063 0.00081 -0.00087
Cs4 -0.00107 -0.00058 -0.00037
Cs5 0.00520 -0.00189 -0.03490
Cs6 0.00108 0.00009 -0.00020
Cs7 -0.00086 -0.00005 -0.00068
Tl1 -0.00101 0.00001 0.00062
Tl2 -0.00039 -0.00028 0.00016
Tl3 -0.00017 -0.00163 0.00100
Tl4 0.00033 -0.00042 -0.00052
Tl5 -0.00023 -0.00003 0.00035
Tl6 0.00003 0.00175 0.00167
Tl7 0.00020 0.00051 -0.00095

Cs5 moved by 0.00104 0.00126 -0.01491; energy -155623.946087
N1 0.00764 0.00057 -0.01762
N2 0.00730 -0.00037 -0.00588
N3 -0.00022 -0.00017 -0.00106
N4 -0.01268 -0.00371 0.00528
N5 0.00462 0.00298 -0.00772
N6 -0.00149 -0.00199 0.00081
N7 -0.00082 0.00064 -0.00312
N8 0.00024 0.00082 0.00121
N9 0.00030 -0.00050 -0.00024
K1 0.00026 0.00025 -0.00013
K2 0.00095 0.00045 -0.00173
K3 -0.00010 0.00003 0.00004
K4 0.00017 0.00007 -0.00006
K5 -0.00023 -0.00004 0.00003
K6 0.00004 0.00006 -0.00004
Rb1 -0.00007 0.00002 -0.00014
Rb2 -0.00006 -0.00023 -0.00009
Rb3 -0.00008 -0.00012 -0.00003
Rb4 -0.00013 -0.00008 0.00009
Rb5 -0.00012 -0.00037 0.00049
Rb6 -0.00009 0.00054 -0.00023
Rb7 0.00007 0.00011 -0.00026
Cs1 0.00083 -0.00083 -0.00087
Cs2 -0.00169 0.00010 -0.00233
Cs3 -0.00060 -0.00115 0.00033
Cs4 0.00068 0.00048 0.00051
Cs5 -0.00413 0.00303 0.03388
Cs6 -0.00127 -0.00024 0.00009
Cs7 -0.00005 -0.00023 0.00103
Tl1 0.00072 -0.00060 -0.00045
Tl2 0.00032 0.00035 -0.00017
Tl3 0.00046 0.00215 -0.00111
Tl4 -0.00050 0.00039 0.00044
Tl5 -0.00028 -0.00028 -0.00013
Tl6 -0.00015 -0.00134 -0.00161
Tl7 0.00013 -0.00076 0.00078

Cs6 moved by 0.01500 0.00003 0.00000; energy -155623.946287
N1 0.01158 0.00381 -0.01029
N2 -0.00344 0.00763 0.01100
N3 0.00048 -0.00019 -0.00183
N4 -0.00888 -0.00751 0.00998
N5 -0.00233 -0.00713 0.01534
N6 0.00745 0.00523 -0.01392
N7 0.00846 -0.00257 -0.00879
N8 0.00173 0.00105 -0.00042
N9 -0.00056 -0.00446 0.00301
K1 0.00015 0.00018 -0.00008
K2 -0.00006 0.00006 0.00016
K3 -0.00002 0.00007 0.00002
K4 0.00006 0.00019 0.00008
K5 -0.00035 0.00021 -0.00075
K6 0.00006 0.00001 0.00001
Rb1 -0.00006 0.00001 -0.00009
Rb2 -0.00005 -0.00022 -0.00009
Rb3 -0.00011 -0.00008 -0.00006
Rb4 -0.00012 -0.00010 0.00007
Rb5 0.00017 -0.00019 0.00030
Rb6 -0.00041 0.00024 -0.00071
Rb7 0.00014 0.00011 -0.00010
Cs1 0.00001 0.00084 -0.00017
Cs2 0.00007 -0.00001 0.00008
Cs3 0.00142 -0.00079 -0.00177
Cs4 -0.00031 -0.00006 -0.00029
Cs5 0.00119 -0.00035 0.00123
Cs6 -0.01848 0.00252 -0.00479
Cs7 -0.00025 -0.00046 0.00004
Tl1 0.00003 -0.00037 0.00028
Tl2 -0.00004 0.00016 -0.00004
Tl3 0.00008 0.00015 -0.00029
Tl4 -0.00011 -0.00006 -0.00036
Tl5 -0.00027 -0.00037 -0.00017
Tl6 0.00010 0.00032 0.00002
Tl7 0.00264 0.00219 0.00338

Cs6 moved by -0.01500 -0.00003 0.00000; energy -155623.946157
N1 -0.01062 -0.00212 0.00842
N2 0.00542 -0.00481 -0.01154
N3 -0.00150 0.00014 0.00058
N4 0.00636 0.00541 -0.00813
N5 0.00128 0.00348 -0.01372
N6 -0.00542 -0.00431 0.01326
N7 -0.00841 0.00151 0.01033
N8 -0.00147 0.00073 0.00331
N9 0.00177 0.00314 -0.00456
K1 0.00018 0.00018 -0.00003
K2 -0.00004 0.00000 0.00012
K3 -0.00007 0.00005 0.00002
K4 0.00012 0.00018 0.00002
K5 0.00011 -0.00048 0.00067
K6 -0.00003 0.00004 0.00002
Rb1 -0.00006 0.00000 -0.00010
Rb2 -0.00005 -0.00023 -0.00010
Rb3 -0.00008 -0.00012 -0.00002
Rb4 -0.00015 -0.00006 0.00014
Rb5 -0.00043 -0.00010 -0.00010
Rb6 0.00004 0.00064 -0.00075
Rb7 0.00016 0.00006 -0.00008
Cs1 0.00060 -0.00032 -0.00049
Cs2 -0.00002 0.00000 -0.00005
Cs3 -0.00141 0.00040 0.00120
Cs4 -0.00007 -0.00003 0.00043
Cs5 -0.00042 0.00162 -0.00108
Cs6 0.01791 -0.00286 0.00464
Cs7 -0.00067 0.00018 0.00030
Tl1 -0.00034 -0.00021 -0.00010
Tl2 -0.00004 -0.00009 0.00004
Tl3 0.00022 0.00030 0.00020
Tl4 -0.00007 0.00003 0.00029
Tl5 -0.00025 0.00005 0.00038
Tl6 -0.00023 0.00014 0.00010
Tl7 -0.00234 -0.00252 -0.00364

Cs6 moved by -0.00021 0.01500 -0.00003; energy -155623.946094
N1 -0.00764 -0.00133 0.00718
N2 -0.00157 0.00753 0.00881
N3 -0.00015 -0.00118 0.00107
N4 0.00422 0.00706 -0.00726
N5 0.00007 0.00026 -0.00360
N6 -0.00128 -0.00098 0.00362
N7 0.00649 -0.00100 -0.00676
N8 -0.00029 0.00134 0.00319
N9 -0.00234 0.01122 -0.00727
K1 0.00013 0.00015 -0.00004
K2 -0.00004 0.00001 0.00016
K3 0.00000 0.00007 0.00003
K4 0.00006 0.00020 0.00011
K5 0.00067 -0.00014 -0.00176
K6 0.00000 0.00008 0.00008
Rb1 -0.00006 -0.00004 -0.00007
Rb2 -0.00006 -0.00020 -0.00010
Rb3 -0.00009 -0.00010 -0.00003
Rb4 -0.00013 -0.00007 0.00013
Rb5 -0.00102 -0.00034 -0.00070
Rb6 0.00015 0.00073 -0.00101
Rb7 0.00018 0.00009 -0.00007
Cs1 0.00029 0.00041 -0.00015
Cs2 0.00004 -0.00006 0.00008
Cs3 -0.00200 0.00008 0.00195
Cs4 -0.00005 0.00272 -0.00007
Cs5 -0.00025 0.00061 0.00019
Cs6 0.00282 -0.03163 -0.00068
Cs7 -0.00029 0.00199 0.00100
Tl1 -0.00026 -0.00011 -0.00007
Tl2 0.00011 0.00009 -0.00004
Tl3 0.00020 0.00022 -0.00007
Tl4 -0.00012 0.00009 -0.00021
Tl5 -0.00034 -0.00020 -0.00020
Tl6 0.00012 0.00025 -0.00037
Tl7 0.00242 0.00218 0.00291

Cs6 moved by 0.00021 -0.01500 0.00003; energy -155623.946149
N1 0.00862 0.00301 -0.00905
N2 0.00371 -0.00466 -0.00932
N3 -0.00086 0.00107 -0.00233
N4 -0.00687 -0.00899 0.00908
N5 -0.00124 -0.00371 0.00479
N6 0.00301 0.00176 -0.00396
N7 -0.00649 -0.00004 0.00832
N8 0.00060 0.00030 -0.00030
N9 0.00377 -0.01311 0.00600
K1 0.00020 0.00021 -0.00007
K2 -0.00005 0.00005 0.00012
K3 -0.00009 0.00005 0.00001
K4 0.00013 0.00017 -0.00002
K5 -0.00092 -0.00012 0.00168
K6 0.00002 -0.00003 -0.00005
Rb1 -0.00006 0.00006 -0.00012
Rb2 -0.00004 -0.00025 -0.00009
Rb3 -0.00010 -0.00011 -0.00005
Rb4 -0.00014 -0.00010 0.00008
Rb5 0.00077 0.00006 0.00091
Rb6 -0.00052 0.00015 -0.00046
Rb7 0.00012 0.00007 -0.00011
Cs1 0.00031 0.00010 -0.00051
Cs2 0.00001 0.00005 -0.00005
Cs3 0.00201 -0.00045 -0.00252
Cs4 -0.00033 -0.00277 0.00015
Cs5 0.00105 0.00065 -0.00002
Cs6 -0.00322 0.03157 0.00028
Cs7 -0.00064 -0.00224 -0.00060
Tl1 -0.00005 -0.00048 0.00025
Tl2 -0.00018 -0.00002 0.00004
Tl3 0.00010 0.00023 -0.00001
Tl4 -0.00005 -0.00011 0.00014
Tl5 -0.00018 -0.00011 0.00042
Tl6 -0.00026 0.00021 0.00048
Tl7 -0.00213 -0.00246 -0.00314

Cs6 moved by -0.00104 -0.00126 0.01491; energy -155623.946260
N1 0.00037 0.00039 0.00018
N2 0.00096 0.00137 0.00055
N3 -0.00297 0.00151 0.00364
N4 -0.00106 -0.00094 0.00117
N5 -0.00065 -0.00285 0.00393
N6 0.00138 0.00116 -0.00260
N7 -0.00036 -0.00053 0.00100
N8 -0.00172 0.00118 0.00574
N9 0.00581 -0.00656 -0.00696
K1 0.00020 0.00022 -0.00008
K2 -0.00001 -0.00002 0.00021
K3 -0.00006 0.00008 0.00007
K4 0.00013 0.00012 0.00006
K5 -0.00106 -0.00097 0.00206
K6 0.00002 0.00002 0.00002
Rb1 -0.00005 -0.00002 -0.00016
Rb2 -0.00004 -0.00021 -0.00013
Rb3 -0.00010 -0.00011 -0.00007
Rb4 -0.00016 -0.00011 -0.00008
Rb5 0.00072 -0.00034 0.00080
Rb6 0.00018 0.00082 -0.00042
Rb7 0.00010 0.00012 -0.00004
Cs1 0.00052 0.00018 -0.00048
Cs2 0.00004 -0.00003 -0.00008
Cs3 -0.00248 0.00135 0.00113
Cs4 -0.00025 -0.00226 0.00042
Cs5 0.00151 0.00012 -0.00013
Cs6 -0.00372 0.00191 -0.01678
Cs7 -0.00039 0.00131 0.00128
Tl1 0.00037 0.00046 0.00296
Tl2 -0.00015 0.00013 0.00049
Tl3 0.00013 -0.00011 -0.00029
Tl4 -0.00015 0.00015 -0.00035
Tl5 -0.00015 -0.00045 -0.00011
Tl6 -0.00023 0.00020 -0.00007
Tl7 0.00330 0.00274 0.00310

Cs6 moved by 0.00104 0.00126 -0.01491; energy -155623.946209
N1 0.00068 0.00128 -0.00212
N2 0.00099 0.00124 -0.00122
N3 0.00190 -0.00148 -0.00487
N4 -0.00143 -0.00138 0.00075
N5 -0.00052 -0.00064 -0.00267
N6 0.00035 -0.00037 0.00220
N7 0.00029 -0.00054 0.00062
N8 0.00200 0.00046 -0.00277
N9 -0.00454 0.00520 0.00539
K1 0.00013 0.00014 -0.00003
K2 -0.00009 0.00008 0.00007
K3 -0.00002 0.00004 -0.00003
K4 0.00005 0.00024 0.00004
K5 0.00080 0.00067 -0.00210
K6 0.00000 0.00003 0.00001
Rb1 -0.00007 0.00003 -0.00003
Rb2 -0.00006 -0.00024 -0.00006
Rb3 -0.00008 -0.00010 -0.00001
Rb4 -0.00011 -0.00005 0.00029
Rb5 -0.00096 0.00004 -0.00059
Rb6 -0.00056 0.00008 -0.00104
Rb7 0.00021 0.00005 -0.00014
Cs1 0.00009 0.00035 -0.00019
Cs2 0.00000 0.00002 0.00012
Cs3 0.00253 -0.00176 -0.00171
Cs4 -0.00013 0.00220 -0.00030
Cs5 -0.00073 0.00115 0.00028
Cs6 0.00359 -0.00183 0.01674
Cs7 -0.00053 -0.00154 -0.00093
Tl1 -0.00070 -0.00106 -0.00293
Tl2 0.00008 -0.00006 -0.00049
Tl3 0.00017 0.00056 0.00022
Tl4 -0.00002 -0.00017 0.00028
Tl5 -0.00037 0.00013 0.00033
Tl6 0.00010 0.00027 0.00019
Tl7 -0.00303 -0.00306 -0.00331

Cs7 moved by 0.01500 0.00003 0.00000; energy -155623.946196
N1 0.01914 0.00603 -0.00743
N2 0.00091 -0.00040 0.00449
N3 -0.00062 -0.00038 -0.00081
N4 -0.01174 -0.00386 0.01438
N5 -0.00135 -0.00199 0.00237
N6 0.00111 0.00099 -0.00194
N7 0.01020 -0.00271 -0.01245
N8 0.00020 0.00213 0.00184
N9 0.00087 0.00016 -0.00164
K1 0.00017 0.00017 -0.00007
K2 -0.00003 0.00004 0.00015
K3 -0.00002 0.00009 0.00000
K4 0.00007 0.00019 0.00006
K5 -0.00020 -0.00101 -0.00032
K6 0.00002 0.00003 0.00002
Rb1 0.00026 -0.00015 -0.00071
Rb2 -0.00019 -0.00022 -0.00004
Rb3 0.00001 -0.00007 -0.00006
Rb4 -0.00027 -0.00025 0.00048
Rb5 0.00031 0.00104 0.00037
Rb6 0.00285 0.00045 -0.00042
Rb7 0.00014 0.00007 -0.00010
Cs1 0.00069 0.00003 -0.00008
Cs2 0.00001 0.00001 0.00001
Cs3 0.00005 -0.00004 -0.00022
Cs4 0.00040 -0.00012 -0.00023
Cs5 -0.00071 0.00050 -0.00041
Cs6 0.00012 0.00011 0.00005
Cs7 -0.02219 -0.00071 0.00254
Tl1 -0.00021 -0.00027 0.00003
Tl2 0.00002 0.00009 -0.00002
Tl3 0.00016 0.00019 -0.00007
Tl4 -0.00007 -0.00003 -0.00002
Tl5 -0.00029 -0.00016 0.00011
Tl6 -0.00008 0.00021 0.00007
Tl7 0.00023 -0.00017 0.00004

Cs7 moved by -0.01500 -0.00003 0.00000; energy -155623.946194
N1 -0.01839 -0.00451 0.00539
N2 0.00129 0.00291 -0.00536
N3 -0.00039 0.00037 -0.00051
N4 0.00930 0.00165 -0.01266
N5 0.00014 -0.00153 -0.00105
N6 0.00065 -0.00015 0.00150
N7 -0.01017 0.00160 0.01388
N8 0.00005 -0.00038 0.00104
N9 0.00034 -0.00148 0.00016
K1 0.00016 0.00019 -0.00004
K2 -0.00006 0.00002 0.00013
K3 -0.00006 0.00003 0.00004
K4 0.00011 0.00017 0.00004
K5 -0.00004 0.00073 0.00023
K6 0.00000 0.00003 0.00001
Rb1 -0.00038 0.00016 0.00052
Rb2 0.00008 -0.00023 -0.00015
Rb3 -0.00019 -0.00014 -0.00002
Rb4 0.00000 0.00009 -0.00027
Rb5 -0.00057 -0.00132 -0.00017
Rb6 -0.00322 0.00040 -0.00108
Rb7 0.00016 0.00009 -0.00008
Cs1 -0.00008 0.00050 -0.00060
Cs2 0.00004 -0.00002 0.00002
Cs3 -0.00005 -0.00035 -0.00033
Cs4 -0.00078 0.00003 0.00037
Cs5 0.00150 0.00076 0.00058
Cs6 -0.00029 -0.00026 -0.00016
Cs7 0.02118 0.00072 -0.00149
Tl1 -0.00009 -0.00032 0.00014
Tl2 -0.00009 -0.00001 0.00003
Tl3 0.00015 0.00026 -0.00001
Tl4 -0.00011 0.00001 -0.00005
Tl5 -0.00023 -0.00016 0.00011
Tl6 -0.00006 0.00026 0.00004
Tl7 0.00010 -0.00009 -0.00022

Cs7 moved by -0.00021 0.01500 -0.00003; energy -155623.946199
N1 0.00324 0.00215 -0.00264
N2 0.00141 0.00252 -0.00065
N3 -0.00297 -0.00036 0.00355
N4 -0.00327 -0.00127 0.00399
N5 -0.00123 -0.00260 0.00178
N6 0.00177 0.00121 -0.00119
N7 -0.00243 -0.00051 0.00360
N8 -0.00059 0.00883 0.00228
N9 0.00536 0.00134 -0.00881
K1 0.00018 0.00020 -0.00005
K2 -0.00003 0.00004 0.00012
K3 -0.00005 0.00006 0.00003
K4 0.00009 0.00017 0.00005
K5 -0.00124 0.00370 0.00102
K6 0.00000 0.00000 -0.00001
Rb1 -0.00013 0.00008 -0.00015
Rb2 -0.00003 -0.00035 0.00000
Rb3 -0.00009 -0.00010 0.00005
Rb4 -0.00033 0.00008 -0.00091
Rb5 0.00138 0.00130 0.00083
Rb6 -0.00041 0.00006 -0.00037
Rb7 0.00014 0.00008 -0.00011
Cs1 0.00030 0.00035 -0.00075
Cs2 0.00003 0.00002 0.00001
Cs3 0.00017 -0.00003 -0.00075
Cs4 -0.00038 -0.00019 -0.00091
Cs5 0.00063 0.00042 0.00017
Cs6 -0.00041 0.00202 0.00150
Cs7 -0.00090 -0.01879 -0.00230
Tl1 -0.00014 -0.00029 0.00015
Tl2 -0.00001 0.00002 -0.00001
Tl3 0.00006 0.00021 0.00003
Tl4 0.00003 -0.00011 0.00001
Tl5 -0.00025 -0.00014 0.00017
Tl6 -0.00016 0.00026 0.00014
Tl7 0.00024 -0.00036 0.00011

Cs7 moved by 0.00021 -0.01500 0.00003; energy -155623.946245
N1 -0.00211 -0.00049 0.00072
N2 0.00052 0.00012 0.00003
N3 0.00190 0.00033 -0.00479
N4 0.00075 -0.00094 -0.00208
N5 0.00001 -0.00092 -0.00045
N6 -0.00001 -0.00039 0.00072
N7 0.00234 -0.00055 -0.00200
N8 0.00092 -0.00653 0.00045
N9 -0.00404 -0.00252 0.00717
K1 0.00015 0.00017 -0.00005
K2 -0.00006 0.00002 0.00017
K3 -0.00003 0.00006 0.00001
K4 0.00009 0.00019 0.00005
K5 0.00095 -0.00396 -0.00108
K6 0.00002 0.00005 0.00004
Rb1 0.00001 -0.00007 -0.00004
Rb2 -0.00007 -0.00010 -0.00019
Rb3 -0.00010 -0.00010 -0.00012
Rb4 0.00006 -0.00024 0.00112
Rb5 -0.00160 -0.00159 -0.00062
Rb6 0.00004 0.00083 -0.00109
Rb7 0.00016 0.00009 -0.00007
Cs1 0.00032 0.00017 0.00009
Cs2 0.00001 -0.00003 0.00002
Cs3 -0.00016 -0.00035 0.00019
Cs4 -0.00001 0.00009 0.00104
Cs5 0.00016 0.00083 -0.00003
Cs6 0.00024 -0.00220 -0.00166
Cs7 -0.00014 0.01783 0.00284
Tl1 -0.00017 -0.00029 0.00003
Tl2 -0.00006 0.00006 0.00001
Tl3 0.00024 0.00024 -0.00011
Tl4 -0.00020 0.00009 -0.00008
Tl5 -0.00026 -0.00018 0.00005
Tl6 0.00002 0.00021 -0.00002
Tl7 0.00009 0.00010 -0.00028

Cs7 moved by -0.00104 -0.00126 0.01491; energy -155623.946172
N1 0.01272 0.00441 -0.00625
N2 0.00094 0.00254 0.00187
N3 -0.00041 0.00150 -0.00043
N4 -0.00729 -0.00263 0.01641
N5 -0.00023 -0.00176 0.00013
N6 0.00088 0.00037 0.00032
N7 -0.00857 0.00159 0.00903
N8 -0.00002 -0.00282 0.00234
N9 -0.00002 -0.00375 -0.00043
K1 0.00019 0.00020 0.00000
K2 -0.00006 0.00003 0.00012
K3 -0.00008 0.00004 0.00006
K4 0.00012 0.00017 0.00005
K5 -0.00035 0.00050 -0.00037
K6 0.00001 0.00004 0.00000
Rb1 -0.00081 0.00011 0.00046
Rb2 0.00001 -0.00014 -0.00035
Rb3 -0.00010 -0.00002 0.00004
Rb4 0.00039 -0.00114 0.00224
Rb5 0.00009 0.00015 -0.00011
Rb6 -0.00068 -0.00011 -0.00066
Rb7 0.00014 0.00009 -0.00006
Cs1 0.00043 0.00078 -0.00006
Cs2 0.00001 -0.00001 -0.00003
Cs3 -0.00012 -0.00039 -0.00017
Cs4 -0.00003 0.00053 0.00065
Cs5 0.00047 0.00020 -0.00079
Cs6 -0.00020 0.00051 0.00096
Cs7 0.00305 -0.00099 -0.02494
Tl1 -0.00016 -0.00033 0.00008
Tl2 -0.00002 0.00001 0.00004
Tl3 0.00018 0.00017 0.00001
Tl4 -0.00009 0.00005 0.00000
Tl5 -0.00025 -0.00012 0.00013
Tl6 -0.00012 0.00024 0.00001
Tl7 -0.00002 0.00002 -0.00030

Cs7 moved by 0.00104 0.00126 -0.01491; energy -155623.946160
N1 -0.01178 -0.00284 0.00431
N2 0.00130 -0.00007 -0.00280
N3 -0.00062 -0.00158 -0.00089
N4 0.00457 0.00035 -0.01497
N5 -0.00097 -0.00177 0.00120
N6 0.00089 0.00048 -0.00077
N7 0.00866 -0.00270 -0.00753
N8 0.00030 0.00464 0.00051
N9 0.00123 0.00255 -0.00099
K1 0.00014 0.00017 -0.00010
K2 -0.00003 0.00003 0.00017
K3 -0.00001 0.00008 -0.00002
K4 0.00006 0.00020 0.00005
K5 0.00010 -0.00078 0.00028
K6 0.00001 0.00002 0.00003
Rb1 0.00068 -0.00009 -0.00064
Rb2 -0.00012 -0.00031 0.00017
Rb3 -0.00009 -0.00018 -0.00011
Rb4 -0.00065 0.00096 -0.00199
Rb5 -0.00035 -0.00045 0.00031
Rb6 0.00031 0.00100 -0.00081
Rb7 0.00017 0.00008 -0.00011
Cs1 0.00018 -0.00027 -0.00061
Cs2 0.00004 0.00000 0.00006
Cs3 0.00013 0.00001 -0.00039
Cs4 -0.00036 -0.00061 -0.00056
Cs5 0.00032 0.00106 0.00095
Cs6 0.00003 -0.00070 -0.00108
Cs7 -0.00409 0.00100 0.02611
Tl1 -0.00015 -0.00025 0.00010
Tl2 -0.00005 0.00007 -0.00003
Tl3 0.00012 0.00029 -0.00009
Tl4 -0.00008 -0.00008 -0.00007
Tl5 -0.00027 -0.00020 0.00009
Tl6 -0.00002 0.00023 0.00011
Tl7 0.00035 -0.00028 0.00013

Tl1 moved by 0.01500 0.00003 0.00000; energy -155623.946062
N1 0.00022 0.00094 -0.00078
N2 0.00147 0.00132 -0.00094
N3 -0.00058 -0.00019 -0.00063
N4 -0.00080 -0.00122 0.00064
N5 -0.00027 -0.00132 -0.00009
N6 0.00072 -0.00004 0.00069
N7 -0.00026 -0.00031 0.00153
N8 0.00021 0.00083 0.00148
N9 0.00056 -0.00073 -0.00069
K1 0.00022 0.00025 -0.00003
K2 0.00026 -0.00180 0.00143
K3 0.00003 0.00012 0.00003
K4 0.00019 0.00017 0.00021
K5 -0.00011 -0.00014 -0.00011
K6 -0.00069 0.00035 0.00001
Rb1 -0.00008 0.00002 -0.00010
Rb2 -0.00008 -0.00024 -0.00012
Rb3 -0.00009 -0.00007 0.00000
Rb4 -0.00010 -0.00012 0.00012
Rb5 -0.00015 -0.00013 0.00012
Rb6 -0.00018 0.00044 -0.00071
Rb7 0.00033 -0.00009 -0.00005
Cs1 0.00017 0.00031 -0.00028
Cs2 0.00389 0.00231 -0.00242
Cs3 0.00774 -0.00497 0.00328
Cs4 0.00020 0.00029 0.00067
Cs5 0.00078 -0.00060 -0.00085
Cs6 0.00010 -0.00018 0.00048
Cs7 -0.00052 -0.00012 0.00017
Tl1 -0.03686 -0.01379 -0.00566
Tl2 0.00062 0.00048 0.00035
Tl3 0.00093 0.00060 -0.00005
Tl4 0.00014 0.00225 0.00167
Tl5 0.00048 0.00044 0.00159
Tl6 0.01316 0.00579 0.00675
Tl7 0.00833 0.00919 -0.00771

Tl1 moved by -0.01500 -0.00003 0.00000; energy -155623.946100
N1 0.00080 0.00069 -0.00110
N2 0.00045 0.00134 0.00035
N3 -0.00045 0.00019 -0.00065
N4 -0.00166 -0.00101 0.00121
N5 -0.00093 -0.00220 0.00141
N6 0.00103 0.00085 -0.00115
N7 0.00020 -0.00078 0.00003
N8 0.00003 0.00094 0.00142
N9 0.00070 -0.00059 -0.00086
K1 0.00012 0.00012 -0.00007
K2 -0.00035 0.00188 -0.00117
K3 -0.00012 0.00000 0.00002
K4 -0.00001 0.00019 -0.00011
K5 -0.00014 -0.00013 0.00003
K6 0.00071 -0.00030 0.00001
Rb1 -0.00004 -0.00001 -0.00009
Rb2 -0.00002 -0.00021 -0.00006
Rb3 -0.00009 -0.00013 -0.00007
Rb4 -0.00017 -0.00004 0.00009
Rb5 -0.00011 -0.00016 0.00008
Rb6 -0.00020 0.00045 -0.00075
Rb7 -0.00003 0.00026 -0.00013
Cs1 0.00044 0.00021 -0.00038
Cs2 -0.00374 -0.00224 0.00236
Cs3 -0.00753 0.00441 -0.00372
Cs4 -0.00059 -0.00038 -0.00054
Cs5 -0.00005 0.00189 0.00105
Cs6 -0.00027 0.00002 -0.00060
Cs7 -0.00040 -0.00015 0.00019
Tl1 0.03696 0.01371 0.00582
Tl2 -0.00071 -0.00039 -0.00034
Tl3 -0.00064 -0.00014 -0.00002
Tl4 -0.00026 -0.00221 -0.00171
Tl5 -0.00096 -0.00074 -0.00130
Tl6 -0.01391 -0.00560 -0.00701
Tl7 -0.00808 -0.00974 0.00777

Tl1 moved by -0.00021 0.01500 -0.00003; energy -155623.946049
N1 0.00183 0.00108 -0.00179
N2 0.00186 0.00123 -0.00113
N3 -0.00049 0.00024 -0.00036
N4 -0.00276 -0.00127 0.00193
N5 -0.00053 -0.00183 0.00052
N6 0.00087 0.00019 -0.00017
N7 -0.00108 -0.00021 0.00192
N8 0.00000 0.00084 0.00163
N9 0.00101 -0.00063 -0.00088
K1 0.00024 0.00041 -0.00009
K2 -0.00224 0.00408 -0.00417
K3 -0.00008 0.00012 -0.00005
K4 0.00000 0.00025 0.00020
K5 -0.00013 -0.00014 -0.00012
K6 -0.00007 0.00010 -0.00016
Rb1 -0.00007 -0.00001 -0.00011
Rb2 -0.00006 -0.00020 -0.00006
Rb3 -0.00009 -0.00012 -0.00003
Rb4 -0.00012 -0.00006 0.00013
Rb5 -0.00014 -0.00016 0.00007
Rb6 -0.00018 0.00047 -0.00070
Rb7 -0.00005 0.00020 -0.00026
Cs1 0.00027 0.00011 0.00001
Cs2 0.00256 0.00173 -0.00140
Cs3 -0.00527 0.00240 -0.00247
Cs4 0.00052 0.00228 0.00121
Cs5 -0.00055 0.00071 0.00034
Cs6 -0.00017 0.00011 0.00071
Cs7 -0.00043 -0.00014 0.00014
Tl1 -0.01307 -0.04362 -0.00065
Tl2 0.00006 0.00026 0.00047
Tl3 0.00055 0.00045 -0.00027
Tl4 0.00183 0.01537 0.00546
Tl5 0.00009 0.00129 0.00668
Tl6 0.00628 0.00346 0.00382
Tl7 0.00958 0.01103 -0.01039

Tl1 moved by 0.00021 -0.01500 0.00003; energy -155623.946014
N1 -0.00080 0.00056 -0.00010
N2 0.00006 0.00142 0.00054
N3 -0.00055 -0.00025 -0.00091
N4 0.00029 -0.00096 -0.00008
N5 -0.00067 -0.00168 0.00080
N6 0.00088 0.00063 -0.00028
N7 0.00102 -0.00088 -0.00036
N8 0.00025 0.00094 0.00127
N9 0.00025 -0.00069 -0.00067
K1 0.00009 -0.00004 -0.00001
K2 0.00206 -0.00392 0.00432
K3 0.00000 -0.00001 0.00009
K4 0.00019 0.00011 -0.00011
K5 -0.00012 -0.00013 0.00004
K6 0.00008 -0.00005 0.00018
Rb1 -0.00005 0.00002 -0.00008
Rb2 -0.00004 -0.00025 -0.00013
Rb3 -0.00009 -0.00009 -0.00005
Rb4 -0.00016 -0.00010 0.00008
Rb5 -0.00012 -0.00013 0.00013
Rb6 -0.00020 0.00041 -0.00076
Rb7 0.00035 -0.00003 0.00008
Cs1 0.00034 0.00041 -0.00068
Cs2 -0.00247 -0.00174 0.00142
Cs3 0.00539 -0.00283 0.00196
Cs4 -0.00088 -0.00227 -0.00101
Cs5 0.00132 0.00054 -0.00018
Cs6 0.00000 -0.00026 -0.00082
Cs7 -0.00049 -0.00013 0.00021
Tl1 0.01319 0.04382 0.00087
Tl2 -0.00014 -0.00021 -0.00048
Tl3 -0.00024 -0.00002 0.00020
Tl4 -0.00207 -0.01617 -0.00583
Tl5 -0.00062 -0.00154 -0.00648
Tl6 -0.00648 -0.00293 -0.00374
Tl7 -0.00961 -0.01153 0.01056

Tl1 moved by -0.00104 -0.00126 0.01491; energy -155623.946143
N1 0.00161 0.00108 -0.00195
N2 0.00213 0.00087 -0.00174
N3 -0.00059 0.00005 -0.00017
N4 -0.00218 -0.00162 0.00195
N5 -0.00008 -0.00135 -0.00042
N6 0.00042 0.00001 0.00097
N7 -0.00112 0.00002 0.00248
N8 0.00013 0.00073 0.00183
N9 0.00068 -0.00063 -0.00122
K1 0.00038 0.00040 -0.00021
K2 0.00200 -0.00430 0.00321
K3 -0.00004 0.00011 -0.00001
K4 0.00055 -0.00017 -0.00056
K5 -0.00010 -0.00014 -0.00013
K6 -0.00019 0.00014 0.00051
Rb1 -0.00007 0.00001 -0.00007
Rb2 -0.00007 -0.00023 -0.00007
Rb3 -0.00010 -0.00014 0.00002
Rb4 -0.00012 -0.00005 0.00010
Rb5 -0.00016 -0.00020 0.00008
Rb6 -0.00017 0.00049 -0.00061
Rb7 -0.00026 0.00031 -0.00008
Cs1 0.00003 0.00019 -0.00032
Cs2 -0.00222 -0.00127 0.00152
Cs3 0.00415 -0.00235 0.00080
Cs4 0.00005 0.00147 0.00046
Cs5 -0.00145 0.00131 0.00058
Cs6 0.00011 -0.00023 0.00286
Cs7 -0.00051 -0.00008 0.00017
Tl1 -0.00199 0.00366 -0.03602
Tl2 -0.00007 0.00030 0.00059
Tl3 0.00073 0.00049 -0.00053
Tl4 0.00140 0.00433 -0.00101
Tl5 -0.00112 0.00225 0.01837
Tl6 0.00611 0.00334 0.00057
Tl7 -0.00791 -0.00877 0.00805

Tl1 moved by 0.00104 0.00126 -0.01491; energy -155623.946028
N1 -0.00059 0.00055 0.00008
N2 -0.00019 0.00179 0.00113
N3 -0.00044 -0.00005 -0.00110
N4 -0.00027 -0.00060 -0.00012
N5 -0.00112 -0.00216 0.00173
N6 0.00133 0.00081 -0.00142
N7 0.00106 -0.00112 -0.00091
N8 0.00012 0.00104 0.00107
N9 0.00057 -0.00069 -0.00033
K1 -0.00005 -0.00003 0.00010
K2 -0.00216 0.00447 -0.00297
K3 -0.00004 0.00001 0.00006
K4 -0.00037 0.00053 0.00066
K5 -0.00015 -0.00013 0.00005
K6 0.00020 -0.00010 -0.00049
Rb1 -0.00004 0.00001 -0.00012
Rb2 -0.00004 -0.00022 -0.00012
Rb3 -0.00009 -0.00006 -0.00010
Rb4 -0.00016 -0.00011 0.00012
Rb5 -0.00010 -0.00010 0.00011
Rb6 -0.00021 0.00040 -0.00085
Rb7 0.00056 -0.00015 -0.00009
Cs1 0.00058 0.00032 -0.00034
Cs2 0.00231 0.00129 -0.00148
Cs3 -0.00410 0.00195 -0.00138
Cs4 -0.00043 -0.00154 -0.00033
Cs5 0.00220 -0.00003 -0.00042
Cs6 -0.00026 0.00008 -0.00283
Cs7 -0.00041 -0.00019 0.00018
Tl1 0.00202 -0.00378 0.03681
Tl2 -0.00001 -0.00024 -0.00059
Tl3 -0.00043 -0.00004 0.00045
Tl4 -0.00156 -0.00435 0.00100
Tl5 0.00058 -0.00283 -0.01905
Tl6 -0.00631 -0.00288 -0.00040
Tl7 0.00799 0.00819 -0.00811

Tl2 moved by 0.01500 0.00003 0.00000; energy -155623.946148
N1 0.00091 0.00100 -0.00129
N2 0.00112 0.00119 -0.00044
N3 -0.00051 0.00004 -0.00076
N4 -0.00181 -0.00129 0.00140
N5 -0.00061 -0.00171 0.00064
N6 0.00098 0.00040 -0.00017
N7 -0.00010 -0.00036 0.00108
N8 0.00020 0.00082 0.00134
N9 0.00051 -0.00065 -0.00056
K1 0.00015 0.00024 0.00031
K2 0.00037 -0.00317 0.00109
K3 0.00169 0.00128 0.00290
K4 0.00441 0.00006 -0.00520
K5 -0.00011 -0.00014 -0.00006
K6 0.00731 -0.00070 -0.00093
Rb1 -0.00010 0.00004 -0.00009
Rb2 -0.00008 -0.00027 -0.00016
Rb3 -0.00009 -0.00011 -0.00002
Rb4 -0.00011 -0.00009 0.00011
Rb5 -0.00014 -0.00015 0.00009
Rb6 -0.00023 0.00041 -0.00070
Rb7 0.00032 -0.00211 0.00131
Cs1 0.00025 0.00028 -0.00005
Cs2 -0.00050 -0.00084 0.00014
Cs3 0.00027 -0.00020 -0.00026
Cs4 -0.00034 -0.00009 0.00011
Cs5 0.00059 0.00053 -0.00027
Cs6 -0.00009 0.00007 -0.00016
Cs7 -0.00040 -0.00011 0.00019
Tl1 0.00050 -0.00018 0.00011
Tl2 -0.02905 -0.00125 -0.00843
Tl3 0.00213 0.00148 -0.00293
Tl4 0.00756 0.00117 0.01257
Tl5 0.00544 0.00645 -0.00067
Tl6 -0.00096 -0.00160 -0.00060
Tl7 0.00048 -0.00040 0.00036

Tl2 moved by -0.01500 -0.00003 0.00000; energy -155623.946133
N1 0.00011 0.00063 -0.00058
N2 0.00080 0.00147 -0.00015
N3 -0.00052 -0.00004 -0.00051
N4 -0.00064 -0.00094 0.00044
N5 -0.00059 -0.00181 0.00069
N6 0.00078 0.00043 -0.00029
N7 0.00005 -0.00073 0.00047
N8 0.00004 0.00096 0.00156
N9 0.00075 -0.00067 -0.00099
K1 0.00018 0.00013 -0.00041
K2 -0.00049 0.00321 -0.00080
K3 -0.00177 -0.00118 -0.00290
K4 -0.00410 0.00031 0.00512
K5 -0.00014 -0.00013 -0.00003
K6 -0.00764 0.00083 0.00103
Rb1 -0.00002 -0.00003 -0.00010
Rb2 -0.00002 -0.00018 -0.00002
Rb3 -0.00009 -0.00010 -0.00006
Rb4 -0.00017 -0.00008 0.00010
Rb5 -0.00011 -0.00014 0.00011
Rb6 -0.00014 0.00048 -0.00076
Rb7 0.00000 0.00228 -0.00148
Cs1 0.00036 0.00024 -0.00061
Cs2 0.00054 0.00083 -0.00010
Cs3 -0.00025 -0.00019 -0.00029
Cs4 -0.00005 0.00000 0.00001
Cs5 0.00019 0.00073 0.00043
Cs6 -0.00009 -0.00023 0.00004
Cs7 -0.00052 -0.00016 0.00016
Tl1 -0.00083 -0.00040 0.00006
Tl2 0.02883 0.00108 0.00816
Tl3 -0.00181 -0.00101 0.00287
Tl4 -0.00753 -0.00118 -0.01222
Tl5 -0.00582 -0.00652 0.00089
Tl6 0.00084 0.00201 0.00067
Tl7 -0.00012 0.00013 -0.00052

Tl2 moved by -0.00021 0.01500 -0.00003; energy -155623.946079
N1 0.00061 0.00080 -0.00097
N2 0.00113 0.00116 -0.00059
N3 -0.00060 -0.00001 -0.00060
N4 -0.00136 -0.00090 0.00104
N5 -0.00059 -0.00157 0.00043
N6 0.00093 0.00028 0.00013
N7 -0.00011 -0.00039 0.00102
N8 0.00007 0.00086 0.00158
N9 0.00067 -0.00066 -0.00086
K1 0.00021 -0.00005 0.00009
K2 -0.00318 0.00881 -0.00290
K3 0.00123 0.00192 0.00308
K4 -0.00040 -0.00011 0.00011
K5 -0.00011 -0.00016 -0.00006
K6 -0.00060 -0.00038 -0.00005
Rb1 -0.00003 0.00000 -0.00008
Rb2 -0.00004 -0.00022 -0.00002
Rb3 -0.00009 -0.00011 -0.00010
Rb4 -0.00015 -0.00006 0.00014
Rb5 -0.00014 -0.00016 0.00009
Rb6 -0.00021 0.00048 -0.00075
Rb7 -0.00182 0.00588 -0.00498
Cs1 0.00020 0.00028 -0.00005
Cs2 -0.00077 -0.00076 0.00044
Cs3 -0.00033 -0.00009 -0.00029
Cs4 -0.00027 0.00026 0.00001
Cs5 0.00068 0.00069 -0.00021
Cs6 0.00004 -0.00002 0.00005
Cs7 -0.00041 -0.00016 0.00014
Tl1 0.00027 -0.00006 0.00041
Tl2 -0.00079 -0.03470 -0.00893
Tl3 0.00124 0.00131 -0.00143
Tl4 0.00121 -0.00078 0.00304
Tl5 0.00574 0.00778 -0.00071
Tl6 -0.00205 0.01091 0.01135
Tl7 -0.00022 -0.00007 0.00043

Tl2 moved by 0.00021 -0.01500 0.00003; energy -155623.946119
N1 0.00041 0.00083 -0.00090
N2 0.00079 0.00150 -0.00001
N3 -0.00043 0.00000 -0.00068
N4 -0.00109 -0.00132 0.00079
N5 -0.00061 -0.00195 0.00087
N6 0.00082 0.00054 -0.00057
N7 0.00006 -0.00071 0.00053
N8 0.00018 0.00091 0.00132
N9 0.00058 -0.00067 -0.00068
K1 0.00011 0.00043 -0.00019
K2 0.00325 -0.00907 0.00333
K3 -0.00134 -0.00180 -0.00308
K4 0.00055 0.00047 0.00002
K5 -0.00014 -0.00011 -0.00002
K6 0.00063 0.00042 0.00008
Rb1 -0.00009 0.00002 -0.00011
Rb2 -0.00006 -0.00023 -0.00017
Rb3 -0.00010 -0.00010 0.00003
Rb4 -0.00013 -0.00010 0.00007
Rb5 -0.00011 -0.00013 0.00011
Rb6 -0.00017 0.00040 -0.00071
Rb7 0.00204 -0.00549 0.00462
Cs1 0.00041 0.00024 -0.00061
Cs2 0.00081 0.00074 -0.00040
Cs3 0.00035 -0.00029 -0.00026
Cs4 -0.00011 -0.00035 0.00011
Cs5 0.00010 0.00057 0.00037
Cs6 -0.00022 -0.00014 -0.00017
Cs7 -0.00051 -0.00012 0.00021
Tl1 -0.00058 -0.00053 -0.00023
Tl2 0.00056 0.03430 0.00857
Tl3 -0.00091 -0.00087 0.00133
Tl4 -0.00143 0.00070 -0.00316
Tl5 -0.00596 -0.00785 0.00095
Tl6 0.00178 -0.01007 -0.01077
Tl7 0.00054 -0.00017 -0.00060

Tl2 moved by -0.00104 -0.00126 0.01491; energy -155623.945986
N1 0.00101 0.00094 -0.00137
N2 0.00105 0.00108 -0.00077
N3 -0.00042 -0.00005 -0.00093
N4 -0.00175 -0.00107 0.00133
N5 -0.00059 -0.00142 -0.00007
N6 0.00103 -0.00007 0.00054
N7 -0.00013 -0.00001 0.00114
N8 0.00027 0.00079 0.00127
N9 0.00057 -0.00066 -0.00029
K1 0.00032 0.00007 -0.00015
K2 0.00106 -0.00362 0.00040
K3 0.00208 0.00235 0.00482
K4 -0.00528 0.00011 0.00543
K5 -0.00015 -0.00014 -0.00014
K6 -0.00162 0.00025 -0.00052
Rb1 -0.00008 0.00002 -0.00008
Rb2 -0.00008 -0.00022 -0.00005
Rb3 -0.00009 -0.00010 -0.00002
Rb4 -0.00009 -0.00007 0.00021
Rb5 -0.00014 -0.00015 0.00011
Rb6 -0.00014 0.00043 -0.00073
Rb7 0.00175 -0.00539 0.00276
Cs1 0.00049 0.00042 -0.00086
Cs2 0.00067 0.00024 -0.00010
Cs3 -0.00013 0.00006 0.00004
Cs4 -0.00031 0.00000 0.00041
Cs5 0.00066 0.00056 0.00032
Cs6 -0.00014 -0.00014 0.00043
Cs7 -0.00049 -0.00014 0.00021
Tl1 0.00010 0.00017 0.00073
Tl2 -0.00629 -0.00601 -0.05109
Tl3 -0.00520 -0.00441 0.01529
Tl4 0.01247 0.00343 0.01251
Tl5 0.00074 0.00101 0.00062
Tl6 -0.00068 0.01172 0.00853
Tl7 -0.00048 0.00004 0.00008

Tl2 moved by 0.00104 0.00126 -0.01491; energy -155623.945989
N1 0.00001 0.00069 -0.00050
N2 0.00086 0.00158 0.00018
N3 -0.00061 0.00005 -0.00035
N4 -0.00070 -0.00115 0.00050
N5 -0.00063 -0.00211 0.00140
N6 0.00075 0.00090 -0.00101
N7 0.00008 -0.00109 0.00041
N8 -0.00002 0.00099 0.00163
N9 0.00068 -0.00067 -0.00124
K1 0.00000 0.00030 0.00004
K2 -0.00113 0.00364 -0.00014
K3 -0.00227 -0.00234 -0.00492
K4 0.00567 0.00025 -0.00547
K5 -0.00010 -0.00013 0.00006
K6 0.00164 -0.00020 0.00053
Rb1 -0.00003 -0.00001 -0.00011
Rb2 -0.00002 -0.00023 -0.00014
Rb3 -0.00009 -0.00010 -0.00006
Rb4 -0.00018 -0.00009 0.00000
Rb5 -0.00011 -0.00015 0.00009
Rb6 -0.00024 0.00045 -0.00072
Rb7 -0.00150 0.00570 -0.00297
Cs1 0.00012 0.00010 0.00020
Cs2 -0.00061 -0.00024 0.00013
Cs3 0.00014 -0.00044 -0.00059
Cs4 -0.00007 -0.00010 -0.00028
Cs5 0.00012 0.00071 -0.00014
Cs6 -0.00003 -0.00002 -0.00054
Cs7 -0.00043 -0.00013 0.00014
Tl1 -0.00042 -0.00074 -0.00052
Tl2 0.00598 0.00587 0.05019
Tl3 0.00521 0.00464 -0.01460
Tl4 -0.01210 -0.00336 -0.01222
Tl5 -0.00129 -0.00138 -0.00041
Tl6 0.00049 -0.01087 -0.00827
Tl7 0.00081 -0.00031 -0.00029

Tl3 moved by 0.01500 0.00003 0.00000; energy -155623.946085
N1 0.00039 0.00081 -0.00064
N2 0.00027 0.00140 0.00036
N3 -0.00022 -0.00003 -0.00102
N4 -0.00085 -0.00100 0.00065
N5 -0.00058 -0.00164 0.00085
N6 0.00066 0.00031 -0.00042
N7 0.00043 -0.00044 0.00002
N8 0.00028 0.00084 0.00105
N9 0.00039 -0.00064 -0.00034
K1 0.00024 0.00011 0.00005
K2 0.00095 -0.00209 -0.00127
K3 0.00010 0.00018 -0.00004
K4 0.00023 0.00014 -0.00008
K5 -0.00016 -0.00012 0.00001
K6 0.00260 -0.00106 0.00240
Rb1 -0.00007 0.00001 -0.00010
Rb2 -0.00007 -0.00024 -0.00009
Rb3 -0.00009 -0.00012 -0.00002
Rb4 -0.00012 -0.00007 0.00011
Rb5 -0.00011 -0.00011 0.00015
Rb6 -0.00022 0.00042 -0.00073
Rb7 0.00024 -0.00009 -0.00004
Cs1 0.00066 0.00007 -0.00041
Cs2 0.00182 0.00161 0.00084
Cs3 0.00389 -0.00397 -0.00290
Cs4 -0.00094 -0.00038 0.00065
Cs5 0.00075 0.00029 -0.00025
Cs6 -0.00016 -0.00003 -0.00008
Cs7 -0.00045 -0.00023 0.00020
Tl1 0.00064 0.00011 0.00077
Tl2 0.00191 0.00114 -0.00503
Tl3 -0.03620 -0.01335 0.00389
Tl4 0.01609 0.00655 -0.00466
Tl5 0.00045 -0.00004 -0.00086
Tl6 0.00140 0.00316 -0.00129
Tl7 0.00584 0.00850 0.00826

Tl3 moved by -0.01500 -0.00003 0.00000; energy -155623.946090
N1 0.00063 0.00082 -0.00123
N2 0.00164 0.00126 -0.00095
N3 -0.00081 0.00002 -0.00026
N4 -0.00160 -0.00123 0.00119
N5 -0.00062 -0.00188 0.00047
N6 0.00110 0.00052 -0.00004
N7 -0.00047 -0.00066 0.00152
N8 -0.00004 0.00093 0.00185
N9 0.00087 -0.00068 -0.00120
K1 0.00009 0.00026 -0.00015
K2 -0.00102 0.00210 0.00151
K3 -0.00019 -0.00006 0.00008
K4 -0.00004 0.00022 0.00018
K5 -0.00009 -0.00015 -0.00009
K6 -0.00265 0.00117 -0.00248
Rb1 -0.00005 0.00000 -0.00010
Rb2 -0.00003 -0.00021 -0.00010
Rb3 -0.00009 -0.00008 -0.00006
Rb4 -0.00015 -0.00009 0.00011
Rb5 -0.00014 -0.00018 0.00005
Rb6 -0.00016 0.00047 -0.00073
Rb7 0.00006 0.00025 -0.00014
Cs1 -0.00006 0.00045 -0.00024
Cs2 -0.00180 -0.00167 -0.00083
Cs3 -0.00396 0.00371 0.00244
Cs4 0.00056 0.00028 -0.00051
Cs5 0.00004 0.00096 0.00040
Cs6 -0.00001 -0.00013 -0.00004
Cs7 -0.00047 -0.00004 0.00015
Tl1 -0.00093 -0.00070 -0.00058
Tl2 -0.00203 -0.00106 0.00500
Tl3 0.03593 0.01324 -0.00382
Tl4 -0.01545 -0.00624 0.00435
Tl5 -0.00096 -0.00028 0.00107
Tl6 -0.00159 -0.00272 0.00143
Tl7 -0.00552 -0.00857 -0.00824

Tl3 moved by -0.00021 0.01500 -0.00003; energy -155623.946097
N1 -0.00078 0.00031 0.00005
N2 0.00074 0.00150 0.00021
N3 -0.00046 -0.00012 -0.00044
N4 -0.00014 -0.00050 -0.00036
N5 -0.00061 -0.00216 0.00092
N6 0.00104 0.00119 -0.00068
N7 0.00031 -0.00078 0.00025
N8 0.00016 0.00088 0.00144
N9 0.00056 -0.00059 -0.00099
K1 0.00021 0.00020 -0.00017
K2 -0.00251 0.00244 0.00282
K3 -0.00004 0.00022 0.00000
K4 -0.00004 0.00017 -0.00003
K5 -0.00014 -0.00013 -0.00002
K6 -0.00100 0.00012 -0.00040
Rb1 -0.00004 -0.00002 -0.00011
Rb2 -0.00003 -0.00020 -0.00008
Rb3 -0.00011 -0.00014 -0.00003
Rb4 -0.00016 -0.00004 0.00010
Rb5 -0.00011 -0.00013 0.00012
Rb6 -0.00015 0.00045 -0.00074
Rb7 0.00013 0.00019 -0.00014
Cs1 0.00026 0.00056 -0.00068
Cs2 0.00162 0.00242 0.00095
Cs3 -0.00410 0.00234 0.00184
Cs4 0.00006 0.00024 0.00024
Cs5 0.00034 0.00321 -0.00156
Cs6 -0.00015 -0.00008 -0.00040
Cs7 -0.00050 -0.00015 0.00011
Tl1 0.00020 -0.00004 0.00039
Tl2 0.00119 0.00111 -0.00432
Tl3 -0.01274 -0.03918 -0.00213
Tl4 0.00677 0.00290 -0.00268
Tl5 -0.00031 -0.00007 -0.00017
Tl6 0.00255 0.01375 -0.00419
Tl7 0.00797 0.01017 0.01086

Tl3 moved by 0.00021 -0.01500 0.00003; energy -155623.946035
N1 0.00182 0.00133 -0.00194
N2 0.00119 0.00115 -0.00082
N3 -0.00057 0.00011 -0.00083
N4 -0.00233 -0.00173 0.00222
N5 -0.00058 -0.00135 0.00037
N6 0.00072 -0.00039 0.00025
N7 -0.00037 -0.00030 0.00131
N8 0.00009 0.00089 0.00146
N9 0.00069 -0.00073 -0.00056
K1 0.00011 0.00017 0.00006
K2 0.00251 -0.00243 -0.00261
K3 -0.00005 -0.00010 0.00005
K4 0.00022 0.00019 0.00013
K5 -0.00011 -0.00014 -0.00006
K6 0.00100 -0.00007 0.00042
Rb1 -0.00008 0.00003 -0.00009
Rb2 -0.00008 -0.00025 -0.00011
Rb3 -0.00008 -0.00006 -0.00005
Rb4 -0.00011 -0.00012 0.00012
Rb5 -0.00014 -0.00017 0.00008
Rb6 -0.00023 0.00044 -0.00071
Rb7 0.00017 -0.00001 -0.00003
Cs1 0.00034 -0.00004 0.00002
Cs2 -0.00164 -0.00249 -0.00096
Cs3 0.00400 -0.00266 -0.00232
Cs4 -0.00045 -0.00032 -0.00013
Cs5 0.00044 -0.00206 0.00180
Cs6 -0.00002 -0.00007 0.00028
Cs7 -0.00042 -0.00012 0.00024
Tl1 -0.00051 -0.00051 -0.00021
Tl2 -0.00125 -0.00107 0.00433
Tl3 0.01268 0.03898 0.00196
Tl4 -0.00687 -0.00300 0.00258
Tl5 -0.00019 -0.00022 0.00038
Tl6 -0.00258 -0.01264 0.00404
Tl7 -0.00735 -0.01022 -0.01067

Tl3 moved by -0.00104 -0.00126 0.01491; energy -155623.946155
N1 0.00192 0.00113 -0.00190
N2 0.00217 0.00098 -0.00175
N3 -0.00074 0.00008 -0.00007
N4 -0.00261 -0.00136 0.00217
N5 -0.00019 -0.00134 -0.00036
N6 0.00053 -0.00022 0.00107
N7 -0.00139 -0.00015 0.00236
N8 -0.00018 0.00095 0.00203
N9 0.00114 -0.00073 -0.00158
K1 0.00010 0.00015 0.00001
K2 -0.00186 0.00270 0.00187
K3 -0.00020 -0.00018 -0.00017
K4 0.00044 -0.00021 -0.00030
K5 -0.00010 -0.00016 -0.00010
K6 0.00235 -0.00103 0.00216
Rb1 -0.00005 0.00002 -0.00007
Rb2 -0.00003 -0.00024 -0.00008
Rb3 -0.00010 -0.00008 -0.00002
Rb4 -0.00015 -0.00010 0.00008
Rb5 -0.00016 -0.00021 0.00007
Rb6 -0.00014 0.00046 -0.00063
Rb7 -0.00011 0.00030 0.00003
Cs1 0.00035 0.00043 -0.00023
Cs2 0.00013 0.00041 0.00067
Cs3 -0.00267 0.00191 0.00116
Cs4 0.00057 0.00004 -0.00024
Cs5 0.00043 -0.00170 0.00114
Cs6 -0.00032 -0.00012 -0.00030
Cs7 -0.00048 -0.00006 0.00023
Tl1 -0.00025 -0.00057 -0.00050
Tl2 -0.00304 -0.00143 0.01498
Tl3 0.00740 0.00217 -0.02837
Tl4 -0.00576 -0.00330 -0.00121
Tl5 -0.00007 0.00011 0.00086
Tl6 -0.00193 -0.00555 -0.00036
Tl7 0.00502 0.00691 0.00733

Tl3 moved by 0.00104 0.00126 -0.01491; energy -155623.946124
N1 -0.00090 0.00050 0.00003
N2 -0.00024 0.00168 0.00115
N3 -0.00030 -0.00008 -0.00120
N4 0.00015 -0.00086 -0.00034
N5 -0.00101 -0.00217 0.00168
N6 0.00123 0.00104 -0.00152
N7 0.00134 -0.00095 -0.00081
N8 0.00043 0.00082 0.00087
N9 0.00012 -0.00060 0.00003
K1 0.00023 0.00021 -0.00011
K2 0.00180 -0.00269 -0.00159
K3 0.00012 0.00030 0.00020
K4 -0.00025 0.00057 0.00040
K5 -0.00015 -0.00011 0.00002
K6 -0.00240 0.00111 -0.00216
Rb1 -0.00007 -0.00001 -0.00012
Rb2 -0.00007 -0.00021 -0.00011
Rb3 -0.00008 -0.00012 -0.00006
Rb4 -0.00013 -0.00006 0.00013
Rb5 -0.00010 -0.00008 0.00013
Rb6 -0.00023 0.00042 -0.00083
Rb7 0.00041 -0.00014 -0.00021
Cs1 0.00025 0.00009 -0.00038
Cs2 -0.00009 -0.00042 -0.00063
Cs3 0.00263 -0.00226 -0.00173
Cs4 -0.00094 -0.00014 0.00037
Cs5 0.00036 0.00290 -0.00095
Cs6 0.00014 -0.00004 0.00019
Cs7 -0.00044 -0.00021 0.00012
Tl1 -0.00005 -0.00001 0.00066
Tl2 0.00321 0.00168 -0.01570
Tl3 -0.00748 -0.00217 0.02883
Tl4 0.00566 0.00329 0.00121
Tl5 -0.00043 -0.00041 -0.00064
Tl6 0.00179 0.00613 0.00052
Tl7 -0.00454 -0.00699 -0.00745

Tl4 moved by 0.01500 0.00003 0.00000; energy -155623.945940
N1 0.00123 0.00094 -0.00175
N2 0.00196 0.00117 -0.00142
N3 -0.00062 0.00018 -0.00039
N4 -0.00236 -0.00090 0.00187
N5 -0.00038 -0.00168 0.00001
N6 0.00090 0.00022 0.00044
N7 -0.00089 -0.00052 0.00193
N8 -0.00002 0.00088 0.00188
N9 0.00095 -0.00068 -0.00119
K1 0.00002 0.00033 0.00004
K2 0.00077 0.00171 0.00067
K3 -0.00009 -0.00010 -0.00031
K4 0.00015 0.00025 0.00034
K5 -0.00010 -0.00014 -0.00013
K6 0.00688 0.00009 -0.00429
Rb1 -0.00005 -0.00001 -0.00008
Rb2 -0.00005 -0.00020 -0.00012
Rb3 -0.00009 -0.00011 0.00000
Rb4 -0.00014 -0.00008 0.00009
Rb5 -0.00016 -0.00017 0.00004
Rb6 -0.00012 0.00041 -0.00069
Rb7 0.00052 0.00034 -0.00041
Cs1 0.00032 0.00041 -0.00052
Cs2 -0.00078 0.00047 0.00013
Cs3 0.00137 0.00039 0.00155
Cs4 0.00022 -0.00122 0.00096
Cs5 0.00046 0.00091 0.00051
Cs6 -0.00011 -0.00012 -0.00013
Cs7 -0.00044 -0.00002 0.00018
Tl1 0.00005 0.00165 0.00176
Tl2 0.00741 0.00146 0.01277
Tl3 0.01550 0.00708 -0.00397
Tl4 -0.04918 0.00303 -0.00024
Tl5 -0.00094 0.00113 -0.00219
Tl6 0.01487 -0.01253 0.00187
Tl7 0.00292 -0.00456 -0.00921

Tl4 moved by -0.01500 -0.00003 0.00000; energy -155623.946028
N1 -0.00020 0.00069 -0.00014
N2 -0.00003 0.00148 0.00081
N3 -0.00042 -0.00019 -0.00087
N4 -0.00011 -0.00132 -0.00001
N5 -0.00081 -0.00183 0.00129
N6 0.00085 0.00060 -0.00088
N7 0.00083 -0.00057 -0.00037
N8 0.00026 0.00090 0.00103
N9 0.00031 -0.00064 -0.00037
K1 0.00030 0.00003 -0.00013
K2 -0.00085 -0.00167 -0.00039
K3 0.00000 0.00022 0.00035
K4 0.00003 0.00012 -0.00024
K5 -0.00014 -0.00013 0.00005
K6 -0.00659 0.00000 0.00414
Rb1 -0.00007 0.00002 -0.00011
Rb2 -0.00005 -0.00025 -0.00007
Rb3 -0.00009 -0.00009 -0.00008
Rb4 -0.00013 -0.00009 0.00012
Rb5 -0.00009 -0.00012 0.00016
Rb6 -0.00026 0.00047 -0.00076
Rb7 -0.00022 -0.00017 0.00024
Cs1 0.00029 0.00011 -0.00015
Cs2 0.00081 -0.00048 -0.00009
Cs3 -0.00129 -0.00074 -0.00205
Cs4 -0.00061 0.00112 -0.00083
Cs5 0.00033 0.00034 -0.00037
Cs6 -0.00007 -0.00005 0.00000
Cs7 -0.00048 -0.00025 0.00017
Tl1 -0.00035 -0.00232 -0.00160
Tl2 -0.00768 -0.00144 -0.01326
Tl3 -0.01604 -0.00702 0.00416
Tl4 0.05004 -0.00300 0.00029
Tl5 0.00045 -0.00151 0.00247
Tl6 -0.01538 0.01340 -0.00180
Tl7 -0.00256 0.00439 0.00926

Tl4 moved by -0.00021 0.01500 -0.00003; energy -155623.946073
N1 0.00024 0.00096 -0.00066
N2 0.00011 0.00164 0.00066
N3 -0.00038 -0.00008 -0.00103
N4 -0.00073 -0.00126 0.00081
N5 -0.00067 -0.00181 0.00099
N6 0.00076 0.00043 -0.00052
N7 0.00060 -0.00085 -0.00031
N8 0.00033 0.00085 0.00099
N9 0.00033 -0.00058 -0.00025
K1 0.00003 0.00009 0.00031
K2 0.00103 0.00410 0.00217
K3 -0.00003 -0.00001 0.00006
K4 0.00023 0.00024 -0.00026
K5 -0.00016 -0.00011 0.00001
K6 0.00088 0.00012 -0.00050
Rb1 -0.00007 0.00002 -0.00008
Rb2 -0.00007 -0.00023 -0.00013
Rb3 -0.00007 -0.00014 -0.00004
Rb4 -0.00013 -0.00008 0.00013
Rb5 -0.00009 -0.00010 0.00014
Rb6 -0.00021 0.00039 -0.00071
Rb7 0.00035 0.00050 0.00021
Cs1 0.00043 0.00045 -0.00044
Cs2 0.00052 -0.00058 -0.00006
Cs3 0.00151 0.00040 0.00028
Cs4 -0.00194 0.00180 -0.00298
Cs5 0.00078 0.00061 -0.00031
Cs6 -0.00013 0.00002 0.00011
Cs7 -0.00048 -0.00024 0.00023
Tl1 0.00209 0.01589 0.00608
Tl2 0.00104 -0.00071 0.00326
Tl3 0.00631 0.00318 -0.00259
Tl4 0.00383 -0.04446 0.00284
Tl5 0.00115 0.01021 -0.01306
Tl6 -0.01338 0.00947 -0.00137
Tl7 -0.00401 -0.00010 0.00600

Tl4 moved by 0.00021 -0.01500 0.00003; energy -155623.945981
N1 0.00079 0.00068 -0.00123
N2 0.00183 0.00102 -0.00126
N3 -0.00065 0.00007 -0.00025
N4 -0.00174 -0.00097 0.00104
N5 -0.00053 -0.00171 0.00033
N6 0.00100 0.00039 0.00007
N7 -0.00065 -0.00025 0.00188
N8 -0.00009 0.00092 0.00192
N9 0.00093 -0.00074 -0.00130
K1 0.00030 0.00028 -0.00041
K2 -0.00119 -0.00425 -0.00197
K3 -0.00006 0.00013 -0.00002
K4 -0.00004 0.00013 0.00036
K5 -0.00009 -0.00016 -0.00010
K6 -0.00088 -0.00008 0.00055
Rb1 -0.00005 -0.00001 -0.00011
Rb2 -0.00003 -0.00022 -0.00005
Rb3 -0.00012 -0.00007 -0.00003
Rb4 -0.00014 -0.00008 0.00008
Rb5 -0.00016 -0.00019 0.00006
Rb6 -0.00017 0.00049 -0.00075
Rb7 -0.00005 -0.00033 -0.00038
Cs1 0.00019 0.00007 -0.00024
Cs2 -0.00048 0.00058 0.00010
Cs3 -0.00149 -0.00078 -0.00083
Cs4 0.00159 -0.00192 0.00319
Cs5 0.00001 0.00065 0.00045
Cs6 -0.00004 -0.00018 -0.00023
Cs7 -0.00044 -0.00004 0.00012
Tl1 -0.00230 -0.01566 -0.00557
Tl2 -0.00105 0.00078 -0.00319
Tl3 -0.00602 -0.00270 0.00252
Tl4 -0.00378 0.04343 -0.00279
Tl5 -0.00164 -0.01018 0.01271
Tl6 0.01292 -0.00885 0.00145
Tl7 0.00431 -0.00026 -0.00611

Tl4 moved by -0.00104 -0.00126 0.01491; energy -155623.946004
N1 0.00139 0.00097 -0.00139
N2 0.00172 0.00133 -0.00126
N3 -0.00060 0.00003 -0.00015
N4 -0.00216 -0.00115 0.00167
N5 0.00035 -0.00103 -0.00123
N6 -0.00020 -0.00017 0.00205
N7 -0.00086 -0.00058 0.00217
N8 -0.00007 0.00087 0.00190
N9 0.00071 -0.00073 -0.00139
K1 0.00032 0.00020 -0.00024
K2 0.00053 0.00157 0.00065
K3 0.00005 -0.00017 -0.00020
K4 0.00025 0.00014 -0.00025
K5 -0.00010 -0.00012 -0.00007
K6 -0.00490 -0.00051 0.00255
Rb1 -0.00008 0.00004 -0.00008
Rb2 -0.00006 -0.00026 -0.00011
Rb3 -0.00008 -0.00009 -0.00001
Rb4 -0.00012 -0.00011 0.00006
Rb5 -0.00016 -0.00021 0.00016
Rb6 -0.00016 0.00053 -0.00069
Rb7 0.00026 -0.00006 -0.00017
Cs1 0.00034 0.00045 -0.00063
Cs2 0.00014 0.00025 0.00063
Cs3 0.00139 0.00061 0.00075
Cs4 0.00183 -0.00350 0.00396
Cs5 0.00052 0.00076 -0.00037
Cs6 -0.00041 -0.00026 -0.00042
Cs7 -0.00045 -0.00009 0.00021
Tl1 0.00133 0.00388 -0.00096
Tl2 0.01141 0.00322 0.01215
Tl3 -0.00596 -0.00322 -0.00132
Tl4 0.00314 0.00585 -0.04496
Tl5 -0.00289 -0.01326 0.01092
Tl6 0.00185 -0.00099 -0.00136
Tl7 -0.00828 0.00585 0.01741

Tl4 moved by 0.00104 0.00126 -0.01491; energy -155623.946032
N1 -0.00038 0.00066 -0.00048
N2 0.00021 0.00133 0.00066
N3 -0.00043 -0.00004 -0.00113
N4 -0.00029 -0.00108 0.00016
N5 -0.00154 -0.00249 0.00253
N6 0.00196 0.00099 -0.00250
N7 0.00082 -0.00052 -0.00061
N8 0.00032 0.00091 0.00100
N9 0.00054 -0.00059 -0.00015
K1 0.00002 0.00017 0.00013
K2 -0.00061 -0.00151 -0.00035
K3 -0.00014 0.00029 0.00023
K4 -0.00007 0.00022 0.00033
K5 -0.00015 -0.00015 -0.00001
K6 0.00502 0.00056 -0.00253
Rb1 -0.00004 -0.00003 -0.00011
Rb2 -0.00004 -0.00019 -0.00008
Rb3 -0.00011 -0.00012 -0.00007
Rb4 -0.00015 -0.00006 0.00015
Rb5 -0.00009 -0.00008 0.00004
Rb6 -0.00022 0.00036 -0.00077
Rb7 0.00005 0.00023 -0.00001
Cs1 0.00027 0.00008 -0.00003
Cs2 -0.00011 -0.00026 -0.00059
Cs3 -0.00133 -0.00097 -0.00129
Cs4 -0.00214 0.00328 -0.00371
Cs5 0.00027 0.00049 0.00054
Cs6 0.00023 0.00010 0.00030
Cs7 -0.00048 -0.00018 0.00015
Tl1 -0.00162 -0.00447 0.00107
Tl2 -0.01198 -0.00326 -0.01248
Tl3 0.00623 0.00363 0.00117
Tl4 -0.00267 -0.00649 0.04497
Tl5 0.00244 0.01354 -0.01103
Tl6 -0.00197 0.00144 0.00150
Tl7 0.00817 -0.00578 -0.01697

Tl5 moved by 0.01500 0.00003 0.00000; energy -155623.946126
N1 0.00005 0.00068 -0.00055
N2 0.00098 0.00126 -0.00029
N3 -0.00044 0.00003 -0.00044
N4 -0.00100 -0.00084 0.00042
N5 -0.00066 -0.00183 0.00082
N6 0.00102 0.00039 -0.00048
N7 0.00021 -0.00037 0.00060
N8 -0.00007 0.00092 0.00159
N9 0.00097 -0.00071 -0.00104
K1 0.00140 0.00149 -0.00208
K2 0.00027 -0.00188 -0.00014
K3 0.00005 -0.00009 -0.00022
K4 0.00026 -0.00048 -0.00024
K5 -0.00011 -0.00015 -0.00003
K6 0.00470 -0.00301 0.00022
Rb1 -0.00008 0.00003 -0.00013
Rb2 -0.00007 -0.00021 -0.00011
Rb3 -0.00012 -0.00010 -0.00004
Rb4 -0.00012 -0.00008 0.00008
Rb5 -0.00015 -0.00013 0.00011
Rb6 -0.00016 0.00044 -0.00075
Rb7 0.00327 -0.00032 0.00329
Cs1 0.00055 0.00048 -0.00065
Cs2 0.00112 0.00069 0.00030
Cs3 -0.00045 0.00008 -0.00048
Cs4 0.00014 -0.00011 0.00031
Cs5 0.00046 0.00057 0.00010
Cs6 -0.00010 -0.00016 0.00005
Cs7 -0.00049 -0.00013 0.00018
Tl1 0.00058 0.00006 -0.00072
Tl2 0.00553 0.00586 0.00190
Tl3 0.00087 0.00018 0.00019
Tl4 -0.00076 0.00142 -0.00270
Tl5 -0.02782 -0.00473 0.01028
Tl6 0.01043 0.00131 -0.00844
Tl7 -0.00025 -0.00054 -0.00092

Tl5 moved by -0.01500 -0.00003 0.00000; energy -155623.946172
N1 0.00097 0.00095 -0.00133
N2 0.00094 0.00140 -0.00030
N3 -0.00059 -0.00003 -0.00083
N4 -0.00145 -0.00139 0.00142
N5 -0.00053 -0.00168 0.00049
N6 0.00073 0.00043 0.00004
N7 -0.00026 -0.00072 0.00095
N8 0.00032 0.00085 0.00131
N9 0.00027 -0.00061 -0.00050
K1 -0.00108 -0.00111 0.00197
K2 -0.00035 0.00196 0.00044
K3 -0.00014 0.00021 0.00027
K4 -0.00008 0.00085 0.00035
K5 -0.00014 -0.00012 -0.00005
K6 -0.00452 0.00292 -0.00016
Rb1 -0.00004 -0.00002 -0.00007
Rb2 -0.00004 -0.00024 -0.00008
Rb3 -0.00006 -0.00011 -0.00004
Rb4 -0.00015 -0.00008 0.00013
Rb5 -0.00010 -0.00016 0.00009
Rb6 -0.00021 0.00045 -0.00071
Rb7 -0.00314 0.00051 -0.00361
Cs1 0.00006 0.00004 -0.00001
Cs2 -0.00102 -0.00065 -0.00024
Cs3 0.00044 -0.00046 -0.00008
Cs4 -0.00053 0.00003 -0.00019
Cs5 0.00033 0.00068 0.00006
Cs6 -0.00007 0.00000 -0.00016
Cs7 -0.00043 -0.00014 0.00017
Tl1 -0.00086 -0.00067 0.00082
Tl2 -0.00573 -0.00604 -0.00193
Tl3 -0.00055 0.00028 -0.00026
Tl4 0.00063 -0.00138 0.00257
Tl5 0.02780 0.00468 -0.01023
Tl6 -0.01100 -0.00087 0.00896
Tl7 0.00057 0.00027 0.00074

Tl5 moved by -0.00021 0.01500 -0.00003; energy -155623.946102
N1 0.00071 0.00099 -0.00129
N2 0.00088 0.00133 -0.00003
N3 -0.00035 0.00002 -0.00073
N4 -0.00148 -0.00112 0.00125
N5 -0.00047 -0.00173 0.00053
N6 0.00076 0.00037 -0.00010
N7 0.00000 -0.00031 0.00049
N8 0.00018 0.00080 0.00128
N9 0.00054 -0.00066 -0.00051
K1 0.00113 0.00272 -0.00338
K2 -0.00215 0.00631 0.00159
K3 -0.00009 0.00007 -0.00027
K4 -0.00034 0.00223 0.00268
K5 -0.00011 -0.00011 -0.00005
K6 -0.00329 0.00155 -0.00017
Rb1 -0.00002 -0.00003 -0.00011
Rb2 -0.00001 -0.00021 -0.00009
Rb3 -0.00011 -0.00008 -0.00001
Rb4 -0.00016 -0.00009 0.00009
Rb5 -0.00016 -0.00012 0.00012
Rb6 -0.00016 0.00034 -0.00070
Rb7 -0.00042 -0.00003 -0.00046
Cs1 0.00061 0.00028 -0.00056
Cs2 0.00053 0.00076 0.00028
Cs3 -0.00021 -0.00012 -0.00026
Cs4 -0.00007 0.00011 -0.00020
Cs5 0.00029 0.00075 0.00020
Cs6 -0.00030 -0.00013 -0.00037
Cs7 -0.00046 -0.00011 0.00022
Tl1 0.00041 0.00112 0.00277
Tl2 0.00621 0.00774 0.00227
Tl3 0.00027 0.00030 0.00023
Tl4 0.00123 0.01000 -0.01229
Tl5 -0.00442 -0.03234 0.01001
Tl6 0.00086 -0.00045 -0.00214
Tl7 0.00016 -0.00015 -0.00029

Tl5 moved by 0.00021 -0.01500 0.00003; energy -155623.946127
N1 0.00030 0.00064 -0.00059
N2 0.00105 0.00133 -0.00057
N3 -0.00069 -0.00003 -0.00054
N4 -0.00097 -0.00111 0.00059
N5 -0.00073 -0.00179 0.00078
N6 0.00100 0.00045 -0.00035
N7 -0.00005 -0.00079 0.00107
N8 0.00006 0.00098 0.00162
N9 0.00072 -0.00067 -0.00103
K1 -0.00077 -0.00232 0.00319
K2 0.00194 -0.00600 -0.00123
K3 0.00000 0.00005 0.00031
K4 0.00054 -0.00193 -0.00268
K5 -0.00014 -0.00016 -0.00003
K6 0.00339 -0.00152 0.00022
Rb1 -0.00010 0.00004 -0.00008
Rb2 -0.00009 -0.00024 -0.00010
Rb3 -0.00008 -0.00013 -0.00007
Rb4 -0.00011 -0.00007 0.00013
Rb5 -0.00009 -0.00017 0.00008
Rb6 -0.00021 0.00054 -0.00076
Rb7 0.00073 0.00019 0.00029
Cs1 0.00000 0.00024 -0.00011
Cs2 -0.00044 -0.00074 -0.00023
Cs3 0.00020 -0.00026 -0.00029
Cs4 -0.00031 -0.00020 0.00032
Cs5 0.00050 0.00051 -0.00005
Cs6 0.00013 -0.00004 0.00025
Cs7 -0.00046 -0.00016 0.00013
Tl1 -0.00074 -0.00171 -0.00261
Tl2 -0.00658 -0.00792 -0.00231
Tl3 0.00004 0.00015 -0.00031
Tl4 -0.00139 -0.01038 0.01273
Tl5 0.00411 0.03242 -0.01015
Tl6 -0.00094 0.00095 0.00223
Tl7 0.00018 -0.00013 0.00013

Tl5 moved by -0.00104 -0.00126 0.01491; energy -155623.945996
N1 0.00101 0.00075 -0.00124
N2 0.00111 0.00103 -0.00064
N3 -0.00059 -0.00006 -0.00062
N4 -0.00161 -0.00136 0.00105
N5 -0.00057 -0.00156 0.00028
N6 0.00067 0.00025 0.00013
N7 -0.00028 -0.00029 0.00113
N8 0.00031 0.00085 0.00139
N9 0.00046 -0.00056 -0.00070
K1 -0.00152 -0.00307 0.00502
K2 -0.00017 0.00123 -0.00015
K3 -0.00015 0.00008 0.00023
K4 -0.00014 0.00289 0.00327
K5 -0.00016 -0.00015 -0.00008
K6 0.00056 -0.00015 -0.00068
Rb1 -0.00007 0.00005 -0.00002
Rb2 -0.00007 -0.00022 -0.00014
Rb3 -0.00004 -0.00010 -0.00010
Rb4 -0.00013 -0.00009 0.00017
Rb5 -0.00008 -0.00015 0.00010
Rb6 -0.00019 0.00051 -0.00079
Rb7 0.00356 -0.00028 0.00184
Cs1 -0.00009 0.00015 0.00017
Cs2 -0.00018 -0.00034 0.00003
Cs3 0.00022 -0.00026 0.00020
Cs4 -0.00036 -0.00026 0.00046
Cs5 0.00069 0.00020 0.00030
Cs6 -0.00034 -0.00038 -0.00030
Cs7 -0.00046 -0.00008 0.00020
Tl1 0.00120 0.00632 0.01975
Tl2 -0.00172 -0.00185 0.00006
Tl3 -0.00087 -0.00007 0.00060
Tl4 -0.00245 -0.01409 0.01111
Tl5 0.01239 0.01308 -0.04795
Tl6 -0.01060 -0.00251 0.00628
Tl7 0.00065 0.00050 -0.00036

Tl5 moved by 0.00104 0.00126 -0.01491; energy -155623.945983
N1 0.00001 0.00088 -0.00064
N2 0.00081 0.00163 0.00004
N3 -0.00044 0.00005 -0.00065
N4 -0.00085 -0.00086 0.00078
N5 -0.00063 -0.00196 0.00104
N6 0.00109 0.00057 -0.00059
N7 0.00023 -0.00080 0.00044
N8 -0.00006 0.00092 0.00152
N9 0.00080 -0.00076 -0.00085
K1 0.00193 0.00359 -0.00530
K2 0.00009 -0.00118 0.00041
K3 0.00006 0.00004 -0.00019
K4 0.00034 -0.00263 -0.00325
K5 -0.00009 -0.00012 -0.00001
K6 -0.00056 0.00023 0.00070
Rb1 -0.00005 -0.00004 -0.00017
Rb2 -0.00003 -0.00024 -0.00004
Rb3 -0.00015 -0.00011 0.00003
Rb4 -0.00014 -0.00007 0.00004
Rb5 -0.00018 -0.00014 0.00010
Rb6 -0.00018 0.00037 -0.00067
Rb7 -0.00335 0.00046 -0.00203
Cs1 0.00071 0.00037 -0.00084
Cs2 0.00023 0.00032 0.00000
Cs3 -0.00023 -0.00012 -0.00074
Cs4 -0.00001 0.00016 -0.00032
Cs5 0.00009 0.00106 -0.00013
Cs6 0.00017 0.00022 0.00019
Cs7 -0.00046 -0.00019 0.00015
Tl1 -0.00146 -0.00658 -0.01863
Tl2 0.00168 0.00197 -0.00006
Tl3 0.00117 0.00051 -0.00063
Tl4 0.00225 0.01345 -0.01082
Tl5 -0.01258 -0.01316 0.04700
Tl6 0.01010 0.00295 -0.00605
Tl7 -0.00032 -0.00078 0.00017

Tl6 moved by 0.01500 0.00003 0.00000; energy -155623.946056
N1 -0.00047 0.00067 -0.00056
N2 0.00066 0.00143 0.00034
N3 -0.00043 0.00010 -0.00069
N4 -0.00038 -0.00117 0.00045
N5 -0.00071 -0.00181 0.00089
N6 0.00111 0.00059 -0.00056
N7 0.00049 -0.00049 0.00010
N8 0.00011 0.00089 0.00134
N9 0.00066 -0.00071 -0.00076
K1 0.00016 -0.00002 0.00013
K2 0.00105 0.00153 -0.00002
K3 -0.00012 0.00017 0.00004
K4 0.00030 0.00039 0.00024
K5 -0.00014 -0.00013 -0.00001
K6 0.00252 0.00191 0.00191
Rb1 -0.00005 0.00000 -0.00006
Rb2 -0.00006 -0.00021 -0.00007
Rb3 -0.00009 -0.00009 -0.00010
Rb4 -0.00013 -0.00009 0.00013
Rb5 -0.00012 -0.00012 0.00013
Rb6 -0.00020 0.00043 -0.00075
Rb7 0.00023 -0.00014 0.00016
Cs1 0.00034 0.00042 -0.00049
Cs2 0.00168 -0.00205 0.00063
Cs3 0.00147 0.00004 -0.00208
Cs4 -0.00014 0.00006 -0.00061
Cs5 0.00015 0.00016 0.00011
Cs6 0.00008 0.00011 -0.00020
Cs7 -0.00047 -0.00023 0.00012
Tl1 0.01370 0.00647 0.00805
Tl2 -0.00098 -0.00186 -0.00077
Tl3 0.00166 0.00285 -0.00161
Tl4 0.01522 -0.01313 0.00189
Tl5 0.01069 0.00090 -0.00971
Tl6 -0.04890 0.00538 -0.00159
Tl7 0.00111 -0.00223 0.00397

Tl6 moved by -0.01500 -0.00003 0.00000; energy -155623.945933
N1 0.00151 0.00096 -0.00133
N2 0.00128 0.00123 -0.00095
N3 -0.00060 -0.00011 -0.00058
N4 -0.00210 -0.00106 0.00141
N5 -0.00047 -0.00170 0.00040
N6 0.00063 0.00022 0.00014
N7 -0.00055 -0.00060 0.00148
N8 0.00013 0.00089 0.00157
N9 0.00060 -0.00062 -0.00079
K1 0.00017 0.00038 -0.00023
K2 -0.00114 -0.00143 0.00031
K3 0.00003 -0.00004 0.00001
K4 -0.00012 -0.00003 -0.00014
K5 -0.00011 -0.00014 -0.00007
K6 -0.00263 -0.00197 -0.00195
Rb1 -0.00007 0.00001 -0.00013
Rb2 -0.00005 -0.00024 -0.00012
Rb3 -0.00009 -0.00012 0.00002
Rb4 -0.00014 -0.00007 0.00008
Rb5 -0.00013 -0.00017 0.00007
Rb6 -0.00017 0.00045 -0.00071
Rb7 0.00007 0.00030 -0.00034
Cs1 0.00027 0.00011 -0.00019
Cs2 -0.00171 0.00214 -0.00061
Cs3 -0.00154 -0.00045 0.00159
Cs4 -0.00024 -0.00015 0.00072
Cs5 0.00064 0.00111 0.00004
Cs6 -0.00025 -0.00027 0.00008
Cs7 -0.00045 -0.00004 0.00024
Tl1 -0.01336 -0.00672 -0.00746
Tl2 0.00083 0.00196 0.00081
Tl3 -0.00134 -0.00237 0.00151
Tl4 -0.01503 0.01270 -0.00189
Tl5 -0.01075 -0.00117 0.00946
Tl6 0.04770 -0.00494 0.00165
Tl7 -0.00085 0.00194 -0.00410

Tl6 moved by -0.00021 0.01500 -0.00003; energy -155623.946008
N1 0.00082 0.00078 -0.00103
N2 0.00129 0.00125 -0.00104
N3 -0.00060 -0.00012 -0.00057
N4 -0.00138 -0.00074 0.00106
N5 -0.00036 -0.00165 0.00007
N6 0.00088 0.00028 0.00046
N7 -0.00044 -0.00030 0.00163
N8 -0.00004 0.00098 0.00170
N9 0.00089 -0.00085 -0.00085
K1 0.00026 0.00001 0.00012
K2 0.00090 0.00199 -0.00103
K3 -0.00022 -0.00001 -0.00025
K4 0.00041 0.00057 -0.00014
K5 -0.00012 -0.00014 -0.00009
K6 0.00233 0.00187 0.00056
Rb1 -0.00006 0.00001 -0.00010
Rb2 -0.00004 -0.00022 -0.00007
Rb3 -0.00009 -0.00012 -0.00006
Rb4 -0.00014 -0.00007 0.00010
Rb5 -0.00016 -0.00018 0.00009
Rb6 -0.00015 0.00049 -0.00072
Rb7 -0.00010 0.00020 -0.00036
Cs1 0.00041 0.00034 -0.00060
Cs2 -0.00207 0.00165 -0.00068
Cs3 0.00071 0.00011 -0.00049
Cs4 0.00016 -0.00031 0.00052
Cs5 -0.00037 0.00128 0.00165
Cs6 0.00000 -0.00006 -0.00009
Cs7 -0.00048 -0.00011 0.00018
Tl1 0.00534 0.00287 0.00378
Tl2 -0.00179 0.01034 0.01185
Tl3 0.00298 0.01308 -0.00443
Tl4 -0.01311 0.00907 -0.00141
Tl5 0.00066 -0.00085 -0.00247
Tl6 0.00577 -0.04168 -0.00329
Tl7 -0.00209 0.00025 -0.00399

Tl6 moved by 0.00021 -0.01500 0.00003; energy -155623.946069
N1 0.00020 0.00085 -0.00085
N2 0.00064 0.00140 0.00044
N3 -0.00043 0.00011 -0.00070
N4 -0.00108 -0.00149 0.00079
N5 -0.00083 -0.00186 0.00124
N6 0.00087 0.00053 -0.00090
N7 0.00038 -0.00079 -0.00006
N8 0.00028 0.00079 0.00121
N9 0.00036 -0.00047 -0.00070
K1 0.00007 0.00036 -0.00022
K2 -0.00092 -0.00180 0.00128
K3 0.00014 0.00013 0.00029
K4 -0.00022 -0.00021 0.00024
K5 -0.00013 -0.00013 0.00002
K6 -0.00237 -0.00182 -0.00055
Rb1 -0.00005 0.00000 -0.00009
Rb2 -0.00006 -0.00023 -0.00012
Rb3 -0.00010 -0.00008 -0.00001
Rb4 -0.00013 -0.00009 0.00011
Rb5 -0.00010 -0.00012 0.00011
Rb6 -0.00023 0.00040 -0.00073
Rb7 0.00040 -0.00003 0.00018
Cs1 0.00020 0.00018 -0.00006
Cs2 0.00202 -0.00159 0.00070
Cs3 -0.00071 -0.00049 -0.00007
Cs4 -0.00055 0.00021 -0.00041
Cs5 0.00114 0.00000 -0.00145
Cs6 -0.00018 -0.00010 -0.00004
Cs7 -0.00044 -0.00016 0.00017
Tl1 -0.00562 -0.00349 -0.00359
Tl2 0.00184 -0.01064 -0.01237
Tl3 -0.00281 -0.01332 0.00464
Tl4 0.01329 -0.00925 0.00138
Tl5 -0.00125 0.00055 0.00273
Tl6 -0.00609 0.04309 0.00352
Tl7 0.00245 -0.00046 0.00387

Tl6 moved by -0.00104 -0.00126 0.01491; energy -155623.946089
N1 0.00144 0.00142 -0.00203
N2 0.00174 0.00128 -0.00090
N3 -0.00064 0.00000 0.00031
N4 -0.00222 -0.00188 0.00230
N5 -0.00033 -0.00162 0.00026
N6 0.00067 0.00027 0.00041
N7 -0.00076 -0.00055 0.00173
N8 -0.00025 0.00103 0.00197
N9 0.00128 -0.00093 -0.00181
K1 0.00007 0.00035 -0.00032
K2 -0.00060 -0.00103 0.00079
K3 -0.00025 0.00016 -0.00011
K4 -0.00006 0.00027 -0.00019
K5 -0.00006 -0.00017 -0.00013
K6 0.00129 0.00064 0.00069
Rb1 -0.00004 0.00000 -0.00009
Rb2 -0.00001 -0.00021 -0.00006
Rb3 -0.00009 -0.00014 0.00000
Rb4 -0.00017 -0.00004 0.00010
Rb5 -0.00019 -0.00019 0.00004
Rb6 -0.00019 0.00045 -0.00067
Rb7 0.00033 -0.00011 0.00212
Cs1 0.00056 0.00043 -0.00063
Cs2 0.00037 -0.00031 0.00092
Cs3 -0.00206 -0.00099 0.00131
Cs4 -0.00025 0.00018 0.00008
Cs5 0.00016 0.00201 0.00171
Cs6 -0.00015 -0.00052 -0.00021
Cs7 -0.00044 -0.00005 0.00014
Tl1 0.00529 0.00286 0.00049
Tl2 -0.00046 0.01012 0.00826
Tl3 -0.00155 -0.00521 -0.00046
Tl4 0.00176 -0.00123 -0.00148
Tl5 -0.00957 -0.00244 0.00632
Tl6 0.00100 0.00017 -0.03510
Tl7 0.00436 -0.00401 0.01425

Tl6 moved by 0.00104 0.00126 -0.01491; energy -155623.946103
N1 -0.00042 0.00021 0.00015
N2 0.00018 0.00138 0.00030
N3 -0.00040 0.00000 -0.00158
N4 -0.00024 -0.00035 -0.00046
N5 -0.00087 -0.00189 0.00106
N6 0.00109 0.00055 -0.00087
N7 0.00071 -0.00054 -0.00018
N8 0.00049 0.00074 0.00093
N9 -0.00002 -0.00039 0.00026
K1 0.00026 0.00001 0.00021
K2 0.00051 0.00110 -0.00050
K3 0.00017 -0.00004 0.00014
K4 0.00025 0.00009 0.00029
K5 -0.00018 -0.00010 0.00005
K6 -0.00128 -0.00058 -0.00065
Rb1 -0.00007 0.00002 -0.00010
Rb2 -0.00009 -0.00024 -0.00012
Rb3 -0.00009 -0.00006 -0.00007
Rb4 -0.00010 -0.00012 0.00012
Rb5 -0.00006 -0.00010 0.00016
Rb6 -0.00019 0.00043 -0.00079
Rb7 -0.00004 0.00030 -0.00244
Cs1 0.00005 0.00009 -0.00003
Cs2 -0.00034 0.00030 -0.00088
Cs3 0.00198 0.00059 -0.00182
Cs4 -0.00014 -0.00026 0.00005
Cs5 0.00061 -0.00069 -0.00149
Cs6 -0.00003 0.00035 0.00010
Cs7 -0.00048 -0.00022 0.00021
Tl1 -0.00555 -0.00340 -0.00038
Tl2 0.00042 -0.01039 -0.00839
Tl3 0.00183 0.00558 0.00033
Tl4 -0.00197 0.00124 0.00138
Tl5 0.00938 0.00216 -0.00620
Tl6 -0.00160 0.00075 0.03504
Tl7 -0.00378 0.00351 -0.01383

Tl7 moved by 0.01500 0.00003 0.00000; energy -155623.946127
N1 0.00079 0.00124 -0.00153
N2 0.00097 0.00124 0.00030
N3 -0.00025 0.00004 -0.00021
N4 -0.00169 -0.00204 0.00143
N5 -0.00190 -0.00209 0.00300
N6 0.00266 0.00091 -0.00238
N7 0.00045 -0.00062 0.00010
N8 -0.00011 0.00095 0.00141
N9 0.00129 -0.00073 -0.00093
K1 0.00020 0.00018 -0.00011
K2 0.00053 -0.00052 0.00013
K3 -0.00003 0.00005 0.00010
K4 0.00009 0.00036 0.00011
K5 -0.00005 -0.00020 -0.00016
K6 0.00016 0.00016 -0.00014
Rb1 -0.00006 -0.00002 -0.00012
Rb2 -0.00005 -0.00020 -0.00011
Rb3 -0.00009 -0.00012 -0.00002
Rb4 -0.00014 -0.00006 0.00010
Rb5 -0.00021 -0.00008 -0.00003
Rb6 -0.00041 0.00025 -0.00059
Rb7 -0.00001 0.00037 -0.00037
Cs1 0.00324 0.00309 -0.00492
Cs2 -0.00018 -0.00015 -0.00011
Cs3 0.00400 -0.00029 -0.00013
Cs4 0.00026 -0.00094 0.00040
Cs5 0.00089 -0.00123 -0.00001
Cs6 0.00242 0.00227 0.00354
Cs7 -0.00039 -0.00006 0.00000
Tl1 0.00809 0.00956 -0.00665
Tl2 0.00027 -0.00034 -0.00066
Tl3 0.00583 0.00791 0.00575
Tl4 0.00265 -0.00419 -0.00854
Tl5 -0.00067 -0.00017 0.00057
Tl6 0.00093 -0.00200 0.00401
Tl7 -0.02950 -0.01250 0.00673

Tl7 moved by -0.01500 -0.00003 0.00000; energy -155623.946142
N1 0.00022 0.00040 -0.00035
N2 0.00095 0.00142 -0.00090
N3 -0.00077 -0.00005 -0.00107
N4 -0.00076 -0.00020 0.00040
N5 0.00070 -0.00143 -0.00169
N6 -0.00092 -0.00008 0.00193
N7 -0.00049 -0.00047 0.00146
N8 0.00035 0.00083 0.00149
N9 -0.00002 -0.00059 -0.00061
K1 0.00013 0.00019 0.00000
K2 -0.00062 0.00058 0.00016
K3 -0.00006 0.00007 -0.00006
K4 0.00009 0.00000 -0.00002
K5 -0.00020 -0.00007 0.00008
K6 -0.00014 -0.00011 0.00016
Rb1 -0.00005 0.00003 -0.00007
Rb2 -0.00006 -0.00025 -0.00008
Rb3 -0.00010 -0.00008 -0.00006
Rb4 -0.00013 -0.00010 0.00011
Rb5 -0.00004 -0.00021 0.00023
Rb6 0.00003 0.00064 -0.00087
Rb7 0.00031 -0.00020 0.00019
Cs1 -0.00266 -0.00263 0.00435
Cs2 0.00023 0.00014 0.00014
Cs3 -0.00415 -0.00007 -0.00042
Cs4 -0.00063 0.00081 -0.00026
Cs5 -0.00011 0.00254 0.00017
Cs6 -0.00256 -0.00237 -0.00358
Cs7 -0.00053 -0.00021 0.00035
Tl1 -0.00832 -0.00988 0.00660
Tl2 -0.00033 0.00042 0.00067
Tl3 -0.00554 -0.00763 -0.00599
Tl4 -0.00283 0.00408 0.00830
Tl5 0.00015 -0.00014 -0.00035
Tl6 -0.00103 0.00249 -0.00391
Tl7 0.02987 0.01217 -0.00650

Tl7 moved by -0.00021 0.01500 -0.00003; energy -155623.946123
N1 0.00011 0.00055 -0.00066
N2 0.00069 0.00150 -0.00024
N3 -0.00024 -0.00020 -0.00146
N4 -0.00056 -0.00119 0.00079
N5 0.00045 -0.00113 -0.00167
N6 -0.00059 0.00012 0.00199
N7 0.00028 -0.00038 0.00086
N8 0.00069 0.00067 0.00079
N9 -0.00077 -0.00020 0.00048
K1 0.00023 0.00028 -0.00017
K2 0.00021 -0.00004 0.00020
K3 -0.00009 0.00005 0.00005
K4 0.00040 0.00027 -0.00015
K5 -0.00025 -0.00006 0.00011
K6 -0.00019 0.00024 -0.00016
Rb1 -0.00008 0.00001 -0.00008
Rb2 -0.00007 -0.00023 -0.00008
Rb3 -0.00008 -0.00012 -0.00004
Rb4 -0.00012 -0.00006 0.00011
Rb5 -0.00006 -0.00013 0.00039
Rb6 -0.00009 0.00048 -0.00080
Rb7 0.00032 0.00003 0.00005
Cs1 0.00320 0.00274 -0.00484
Cs2 -0.00048 -0.00043 0.00007
Cs3 0.00070 -0.00009 -0.00039
Cs4 -0.00154 0.00071 -0.00059
Cs5 -0.00220 0.00476 0.00089
Cs6 0.00225 0.00225 0.00320
Cs7 -0.00050 -0.00036 0.00031
Tl1 0.00935 0.01112 -0.00690
Tl2 -0.00031 0.00009 0.00017
Tl3 0.00844 0.01031 0.00815
Tl4 -0.00456 0.00008 0.00557
Tl5 -0.00065 -0.00018 0.00072
Tl6 -0.00220 0.00057 -0.00394
Tl7 -0.01171 -0.03206 -0.00273

Tl7 moved by 0.00021 -0.01500 0.00003; energy -155623.946117
N1 0.00092 0.00108 -0.00123
N2 0.00123 0.00116 -0.00036
N3 -0.00080 0.00020 0.00019
N4 -0.00191 -0.00104 0.00105
N5 -0.00165 -0.00238 0.00297
N6 0.00233 0.00070 -0.00243
N7 -0.00033 -0.00072 0.00070
N8 -0.00045 0.00110 0.00212
N9 0.00204 -0.00113 -0.00203
K1 0.00010 0.00009 0.00007
K2 -0.00030 0.00010 0.00009
K3 0.00000 0.00007 -0.00001
K4 -0.00022 0.00009 0.00025
K5 0.00000 -0.00021 -0.00020
K6 0.00021 -0.00019 0.00019
Rb1 -0.00003 0.00000 -0.00012
Rb2 -0.00003 -0.00022 -0.00010
Rb3 -0.00011 -0.00008 -0.00004
Rb4 -0.00015 -0.00010 0.00011
Rb5 -0.00019 -0.00016 -0.00019
Rb6 -0.00029 0.00040 -0.00065
Rb7 -0.00002 0.00014 -0.00024
Cs1 -0.00264 -0.00224 0.00425
Cs2 0.00052 0.00042 -0.00004
Cs3 -0.00069 -0.00030 -0.00017
Cs4 0.00121 -0.00085 0.00073
Cs5 0.00287 -0.00331 -0.00071
Cs6 -0.00237 -0.00240 -0.00325
Cs7 -0.00042 0.00010 0.00004
Tl1 -0.00933 -0.01145 0.00676
Tl2 0.00023 -0.00001 -0.00017
Tl3 -0.00840 -0.01008 -0.00857
Tl4 0.00444 -0.00006 -0.00569
Tl5 0.00014 -0.00015 -0.00050
Tl6 0.00202 -0.00014 0.00402
Tl7 0.01202 0.03160 0.00314

Tl7 moved by -0.00104 -0.00126 0.01491; energy -155623.945954
N1 0.00231 0.00153 -0.00284
N2 0.00337 0.00095 -0.00299
N3 -0.00127 0.00016 0.00009
N4 -0.00354 -0.00138 0.00333
N5 0.00034 -0.00179 -0.00053
N6 0.00054 0.00015 0.00098
N7 -0.00234 -0.00045 0.00370
N8 -0.00010 0.00099 0.00215
N9 0.00150 -0.00084 -0.00157
K1 -0.00004 0.00007 0.00031
K2 -0.00001 0.00006 0.00022
K3 0.00012 0.00014 0.00026
K4 -0.00007 0.00025 0.00027
K5 -0.00001 -0.00020 -0.00042
K6 0.00007 0.00004 0.00044
Rb1 -0.00003 -0.00001 -0.00004
Rb2 -0.00004 -0.00023 -0.00009
Rb3 -0.00008 -0.00013 -0.00013
Rb4 -0.00018 -0.00005 0.00015
Rb5 -0.00024 -0.00032 -0.00015
Rb6 -0.00018 0.00057 -0.00075
Rb7 0.00013 0.00017 0.00004
Cs1 -0.00461 -0.00426 0.00637
Cs2 -0.00011 0.00007 0.00000
Cs3 -0.00116 -0.00030 -0.00101
Cs4 0.00034 -0.00027 -0.00032
Cs5 0.00029 0.00168 -0.00075
Cs6 0.00307 0.00267 0.00316
Cs7 -0.00033 0.00008 -0.00002
Tl1 -0.00904 -0.01224 0.00775
Tl2 0.00039 0.00057 0.00030
Tl3 0.00714 0.00953 0.00771
Tl4 -0.00886 0.00602 0.01682
Tl5 -0.00101 -0.00037 -0.00032
Tl6 0.00393 -0.00333 0.01382
Tl7 0.00970 0.00049 -0.05596

Tl7 moved by 0.00104 0.00126 -0.01491; energy -155623.945910
N1 -0.00132 0.00009 0.00098
N2 -0.00144 0.00168 0.00238
N3 0.00023 -0.00016 -0.00138
N4 0.00111 -0.00081 -0.00153
N5 -0.00158 -0.00176 0.00191
N6 0.00127 0.00068 -0.00152
N7 0.00229 -0.00063 -0.00215
N8 0.00035 0.00078 0.00074
N9 -0.00024 -0.00048 0.00006
K1 0.00037 0.00030 -0.00042
K2 -0.00008 0.00000 0.00005
K3 -0.00021 -0.00003 -0.00022
K4 0.00026 0.00011 -0.00017
K5 -0.00024 -0.00007 0.00033
K6 -0.00006 0.00001 -0.00043
Rb1 -0.00009 0.00003 -0.00015
Rb2 -0.00006 -0.00022 -0.00010
Rb3 -0.00011 -0.00008 0.00005
Rb4 -0.00009 -0.00011 0.00006
Rb5 -0.00001 0.00003 0.00034
Rb6 -0.00019 0.00031 -0.00071
Rb7 0.00016 0.00000 -0.00024
Cs1 0.00505 0.00462 -0.00684
Cs2 0.00015 -0.00007 0.00004
Cs3 0.00118 -0.00008 0.00047
Cs4 -0.00072 0.00018 0.00045
Cs5 0.00049 -0.00045 0.00093
Cs6 -0.00316 -0.00274 -0.00321
Cs7 -0.00059 -0.00035 0.00037
Tl1 0.00902 0.01204 -0.00765
Tl2 -0.00048 -0.00051 -0.00028
Tl3 -0.00702 -0.00933 -0.00780
Tl4 0.00917 -0.00640 -0.01752
Tl5 0.00052 0.00008 0.00053
Tl6 -0.00433 0.00406 -0.01429
Tl7 -0.00962 -0.00071 0.05693
```

The force constants are Φ(iα, jβ) = −ΔF(jβ)/Δu(iα), with the forces at rest taken off. In the first cell the force on N1 changes by -0.66913 eV/Å along its shift, so its spring that way is 0.66913/0.015 = 44.608 eV/Å² from this one sense. The two senses are averaged, and symmetry supplies the other atoms.

An exact Φ is symmetric, and each row sums to zero over the atoms, since moving the whole crystal costs nothing. The raw one is asymmetric by 0.0042 eV/Å² in root mean square and 0.12 at most, and its sums miss zero by up to 0.00085. Both faults were taken out. That repair, weighted by the masses and applied to a mode's eigenvector, measures the mode's noise, which is taken as no less than the root-mean-square asymmetry divided by the mode's mean mass, weighted by the squared displacements. For the lowest mode its size is 0.0001 eV/Å²/amu, which is worth 521.47 × √0.0001 = 5.2 cm⁻¹. A mode whose frequency is under its own noise can't be told from zero.

Each site's own block of Φ gives the springs that hold it when all other atoms stand still, and the frequencies at which it would rattle alone:

| Site | Atoms | Principal springs (eV/Å²) | Lone frequencies (cm⁻¹) |
| --- | --- | --- | --- |
| N1 | 1 | 1.00 2.76 80.24 | 140 232 1248 |
| N2 | 1 | 1.78 2.52 83.38 | 186 221 1272 |
| N3 | 1 | 3.74 4.25 87.90 | 269 287 1306 |
| N4 | 1 | 1.06 2.67 79.91 | 144 227 1246 |
| N5 | 1 | 1.39 2.16 90.13 | 164 205 1323 |
| N6 | 1 | 1.10 2.78 90.76 | 146 232 1327 |
| N7 | 1 | 1.95 3.03 83.95 | 194 242 1277 |
| N8 | 1 | 3.99 4.33 82.98 | 278 290 1269 |
| N9 | 1 | 13.24 14.40 153.17 | 507 529 1724 |
| K1 | 1 | 0.41 0.54 0.83 | 54 61 76 |
| K2 | 1 | 0.65 0.75 2.03 | 67 72 119 |
| K3 | 1 | 0.42 0.45 0.93 | 54 56 80 |
| K4 | 1 | 0.43 0.62 1.08 | 55 66 86 |
| K5 | 1 | 0.42 0.52 1.39 | 54 60 98 |
| K6 | 1 | 0.60 0.82 1.69 | 65 76 108 |
| Rb1 | 1 | 0.30 0.42 0.52 | 31 36 41 |
| Rb2 | 1 | 0.40 0.46 0.48 | 35 38 39 |
| Rb3 | 1 | 0.37 0.46 0.51 | 34 38 40 |
| Rb4 | 1 | 0.32 0.44 0.53 | 32 38 41 |
| Rb5 | 1 | 0.47 1.02 1.39 | 39 57 67 |
| Rb6 | 1 | 0.86 1.61 2.12 | 52 72 82 |
| Rb7 | 1 | 0.48 0.65 1.32 | 39 45 65 |
| Cs1 | 1 | 0.63 1.41 1.51 | 36 54 56 |
| Cs2 | 1 | 0.57 0.67 0.96 | 34 37 44 |
| Cs3 | 1 | 0.92 1.67 1.77 | 43 59 60 |
| Cs4 | 1 | 0.99 1.50 1.79 | 45 55 61 |
| Cs5 | 1 | 1.20 1.59 2.43 | 49 57 70 |
| Cs6 | 1 | 0.85 1.48 2.14 | 42 55 66 |
| Cs7 | 1 | 1.14 1.43 1.81 | 48 54 61 |
| Tl1 | 1 | 1.66 2.50 3.70 | 47 58 70 |
| Tl2 | 1 | 1.72 2.11 3.88 | 48 53 72 |
| Tl3 | 1 | 1.45 2.08 3.40 | 44 53 67 |
| Tl4 | 1 | 2.74 3.08 3.42 | 60 64 67 |
| Tl5 | 1 | 1.55 1.81 3.73 | 45 49 70 |
| Tl6 | 1 | 2.22 2.78 3.42 | 54 61 67 |
| Tl7 | 1 | 1.15 2.86 3.87 | 39 62 72 |

### The modes

Dividing Φ by the square roots of the two masses gives the dynamical matrix, whose eigenvalues are the squared frequencies. Three are the crystal's rigid translations, which leaves 105 optical modes. The matrix was first split by the point group's representations, so that each mode has a label however close two frequencies lie. By symmetry the optical modes are 105A, allowed in both Raman and infrared spectra.

For the highest mode the eigenvalue is 16.3235 eV/Å²/amu, and 521.47 × √16.3235 = 2106.9 cm⁻¹. The number of atoms that take part is the inverse of the sum of the squares of their shares of the kinetic energy.

| Mode | cm⁻¹ | THz | Symmetry | Allowed in | Atoms taking part | Kinetic energy and motion |
| --- | --- | --- | --- | --- | --- | --- |
| 1 | 10.2 | 0.30 | A | Raman and infrared | 7.5 | Rb 75% |
| 2 | 11.7 | 0.35 | A | Raman and infrared | 7.7 | Rb 75% |
| 3 | 14.5 | 0.44 | A | Raman and infrared | 18.1 | Tl 39%, Cs 27%, Rb 22% |
| 4 | 16.7 | 0.50 | A | Raman and infrared | 14.6 | Rb 39%, Cs 32%, Tl 17% |
| 5 | 17.1 | 0.51 | A | Raman and infrared | 16.9 | Rb 35%, K 23%, Tl 20% |
| 6 | 20.7 | 0.62 | A | Raman and infrared | 13.7 | Cs 35%, Tl 29%, Rb 26% |
| 7 | 22.6 | 0.68 | A | Raman and infrared | 14.4 | Rb 48%, Tl 20%, Cs 16% |
| 8 | 23.3 | 0.70 | A | Raman and infrared | 9.5 | Rb 46%, Tl 22%, K 15% |
| 9 | 24.8 | 0.74 | A | Raman and infrared | 17.2 | Rb 34%, Tl 27%, Cs 27% |
| 10 | 25.6 | 0.77 | A | Raman and infrared | 14.8 | Rb 45%, Cs 21%, Tl 16% |
| 11 | 27.2 | 0.82 | A | Raman and infrared | 12.9 | Rb 38%, Tl 27%, Cs 23% |
| 12 | 28.0 | 0.84 | A | Raman and infrared | 5.1 | Rb 77% |
| 13 | 28.5 | 0.85 | A | Raman and infrared | 8.4 | Rb 54%, Cs 33% |
| 14 | 28.9 | 0.87 | A | Raman and infrared | 12.1 | Rb 50%, Cs 28%, Tl 15% |
| 15 | 29.2 | 0.88 | A | Raman and infrared | 5.7 | Cs 63%, Tl 15% |
| 16 | 30.2 | 0.90 | A | Raman and infrared | 8.7 | Rb 62%, Cs 18% |
| 17 | 31.5 | 0.94 | A | Raman and infrared | 8.3 | Rb 62%, Cs 23% |
| 18 | 32.3 | 0.97 | A | Raman and infrared | 11.2 | Cs 53%, Rb 24% |
| 19 | 33.0 | 0.99 | A | Raman and infrared | 14.2 | Cs 41%, Tl 29%, Rb 20% |
| 20 | 33.3 | 1.00 | A | Raman and infrared | 9.8 | Cs 51%, Rb 24% |
| 21 | 33.5 | 1.00 | A | Raman and infrared | 12.1 | Cs 40%, Tl 26%, Rb 23% |
| 22 | 34.4 | 1.03 | A | Raman and infrared | 11.0 | Cs 51%, Rb 24%, Tl 19% |
| 23 | 35.4 | 1.06 | A | Raman and infrared | 11.8 | Rb 58%, Cs 25% |
| 24 | 35.9 | 1.08 | A | Raman and infrared | 12.8 | Cs 39%, Tl 32%, Rb 19% |
| 25 | 36.2 | 1.08 | A | Raman and infrared | 15.1 | Rb 33%, Cs 32%, Tl 25% |
| 26 | 37.6 | 1.13 | A | Raman and infrared | 14.2 | K 32%, Rb 25%, Tl 25% |
| 27 | 38.2 | 1.15 | A | Raman and infrared | 9.5 | Rb 61%, Cs 25% |
| 28 | 39.4 | 1.18 | A | Raman and infrared | 14.2 | Tl 49%, Cs 25% |
| 29 | 39.6 | 1.19 | A | Raman and infrared | 16.6 | Tl 43%, Rb 27%, Cs 23% |
| 30 | 41.0 | 1.23 | A | Raman and infrared | 12.8 | Cs 49%, Rb 24%, Tl 19% |
| 31 | 42.6 | 1.28 | A | Raman and infrared | 9.6 | Cs 59%, Tl 17% |
| 32 | 44.0 | 1.32 | A | Raman and infrared | 14.2 | Tl 51%, Cs 21%, K 18% |
| 33 | 44.3 | 1.33 | A | Raman and infrared | 10.4 | Cs 36%, K 30%, Rb 20% |
| 34 | 45.1 | 1.35 | A | Raman and infrared | 15.6 | Cs 37%, Tl 26%, Rb 24% |
| 35 | 45.7 | 1.37 | A | Raman and infrared | 14.8 | Tl 47%, Cs 25% |
| 36 | 46.4 | 1.39 | A | Raman and infrared | 13.0 | Cs 36%, K 24%, Tl 22% |
| 37 | 47.2 | 1.41 | A | Raman and infrared | 12.6 | Cs 46%, Tl 31% |
| 38 | 47.7 | 1.43 | A | Raman and infrared | 12.4 | Tl 35%, Rb 31%, Cs 26% |
| 39 | 48.9 | 1.47 | A | Raman and infrared | 12.7 | Cs 58%, Rb 20% |
| 40 | 49.5 | 1.48 | A | Raman and infrared | 16.9 | Tl 35%, Cs 32%, Rb 22% |
| 41 | 49.8 | 1.49 | A | Raman and infrared | 13.4 | Cs 35%, Tl 33%, Rb 17% |
| 42 | 51.1 | 1.53 | A | Raman and infrared | 11.2 | Rb 50%, Cs 32% |
| 43 | 51.4 | 1.54 | A | Raman and infrared | 11.0 | Rb 48%, Cs 34% |
| 44 | 52.6 | 1.58 | A | Raman and infrared | 9.7 | Rb 46%, Cs 35% |
| 45 | 53.4 | 1.60 | A | Raman and infrared | 14.2 | Tl 47%, Cs 32% |
| 46 | 53.8 | 1.61 | A | Raman and infrared | 17.7 | Rb 41%, Tl 34% |
| 47 | 54.6 | 1.64 | A | Raman and infrared | 7.8 | Rb 68%, Cs 16% |
| 48 | 56.2 | 1.69 | A | Raman and infrared | 14.5 | Cs 45%, K 20%, Tl 17% |
| 49 | 57.1 | 1.71 | A | Raman and infrared | 8.6 | Cs 55%, Tl 27% |
| 50 | 57.4 | 1.72 | A | Raman and infrared | 16.8 | Cs 30%, Rb 27%, K 26% |
| 51 | 58.1 | 1.74 | A | Raman and infrared | 9.4 | K 36%, Cs 24%, Tl 22% |
| 52 | 60.0 | 1.80 | A | Raman and infrared | 15.0 | K 41%, Cs 25%, Tl 22% |
| 53 | 60.8 | 1.82 | A | Raman and infrared | 14.1 | Tl 33%, K 26%, Rb 22% |
| 54 | 61.6 | 1.85 | A | Raman and infrared | 11.3 | Tl 38%, K 34%, Rb 17% |
| 55 | 62.1 | 1.86 | A | Raman and infrared | 9.0 | K 33%, Rb 25%, Cs 22% |
| 56 | 64.0 | 1.92 | A | Raman and infrared | 14.4 | Tl 41%, Cs 26%, K 25% |
| 57 | 64.2 | 1.93 | A | Raman and infrared | 10.3 | Tl 66%, K 22% |
| 58 | 65.9 | 1.98 | A | Raman and infrared | 8.8 | Cs 47%, Tl 23%, K 18% |
| 59 | 66.6 | 2.00 | A | Raman and infrared | 8.9 | K 54%, Tl 28% |
| 60 | 68.4 | 2.05 | A | Raman and infrared | 8.6 | K 44%, Cs 23%, Tl 18% |
| 61 | 69.1 | 2.07 | A | Raman and infrared | 11.7 | Rb 27%, Cs 25%, Tl 24% |
| 62 | 70.7 | 2.12 | A | Raman and infrared | 10.7 | Rb 33%, Cs 29%, Tl 19% |
| 63 | 71.4 | 2.14 | A | Raman and infrared | 11.4 | Rb 30%, K 29%, Tl 21% |
| 64 | 72.0 | 2.16 | A | Raman and infrared | 6.3 | K 58%, Cs 15% |
| 65 | 74.0 | 2.22 | A | Raman and infrared | 8.0 | K 57%, Tl 20% |
| 66 | 76.3 | 2.29 | A | Raman and infrared | 9.3 | K 54%, Tl 33% |
| 67 | 76.8 | 2.30 | A | Raman and infrared | 11.6 | Tl 46%, K 29%, Cs 15% |
| 68 | 78.6 | 2.36 | A | Raman and infrared | 6.0 | K 78% |
| 69 | 81.2 | 2.43 | A | Raman and infrared | 6.5 | K 70%, Tl 25% |
| 70 | 83.2 | 2.49 | A | Raman and infrared | 11.1 | K 57% |
| 71 | 85.7 | 2.57 | A | Raman and infrared | 14.7 | K 40%, Tl 34% |
| 72 | 86.3 | 2.59 | A | Raman and infrared | 7.4 | K 60%, Tl 19% |
| 73 | 89.5 | 2.68 | A | Raman and infrared | 5.1 | N 75%; shifts N₂ groups |
| 74 | 90.3 | 2.71 | A | Raman and infrared | 4.5 | K 48%, Tl 48% |
| 75 | 93.7 | 2.81 | A | Raman and infrared | 9.1 | Tl 70%, K 27% |
| 76 | 95.6 | 2.87 | A | Raman and infrared | 5.8 | Tl 89% |
| 77 | 100.3 | 3.01 | A | Raman and infrared | 5.9 | Tl 51%, K 47% |
| 78 | 108.2 | 3.24 | A | Raman and infrared | 4.5 | N 89%; shifts N₂ groups |
| 79 | 113.3 | 3.40 | A | Raman and infrared | 1.4 | K 87% |
| 80 | 114.5 | 3.43 | A | Raman and infrared | 3.0 | N 89%; shifts N₂ groups |
| 81 | 117.9 | 3.54 | A | Raman and infrared | 5.0 | N 84%; shifts N₃ groups |
| 82 | 122.8 | 3.68 | A | Raman and infrared | 1.2 | K 92% |
| 83 | 124.8 | 3.74 | A | Raman and infrared | 5.7 | N 77%, K 16% |
| 84 | 131.3 | 3.94 | A | Raman and infrared | 8.8 | N 85% |
| 85 | 134.5 | 4.03 | A | Raman and infrared | 7.3 | N 80% |
| 86 | 138.7 | 4.16 | A | Raman and infrared | 6.4 | N 92%; shifts N₂ groups |
| 87 | 141.3 | 4.24 | A | Raman and infrared | 3.0 | N 93% |
| 88 | 147.5 | 4.42 | A | Raman and infrared | 5.2 | N 93%; shifts N₂ groups |
| 89 | 158.9 | 4.76 | A | Raman and infrared | 4.3 | N 96%; turns N₃ groups |
| 90 | 166.3 | 4.98 | A | Raman and infrared | 3.4 | N 96%; turns N₂ groups |
| 91 | 170.9 | 5.12 | A | Raman and infrared | 2.6 | N 93%; shifts N₂ groups |
| 92 | 173.2 | 5.19 | A | Raman and infrared | 3.4 | N 94%; shifts N₂ groups |
| 93 | 194.3 | 5.83 | A | Raman and infrared | 2.9 | N 97%; turns N₂ groups |
| 94 | 195.4 | 5.86 | A | Raman and infrared | 2.7 | N 90%; shifts N₂ groups |
| 95 | 225.6 | 6.76 | A | Raman and infrared | 3.6 | N 100%; turns N₂ groups |
| 96 | 269.3 | 8.07 | A | Raman and infrared | 4.4 | N 100%; turns N₂ groups |
| 97 | 283.4 | 8.50 | A | Raman and infrared | 2.9 | N 100%; turns N₂ groups |
| 98 | 342.7 | 10.27 | A | Raman and infrared | 4.0 | N 100%; turns N₂ groups |
| 99 | 618.7 | 18.55 | A | Raman and infrared | 2.0 | N 100%; bends N₃ groups |
| 100 | 633.6 | 19.00 | A | Raman and infrared | 1.9 | N 100%; bends N₃ groups |
| 101 | 1358.3 | 40.72 | A | Raman and infrared | 2.0 | N 100%; stretches N–N symmetrically |
| 102 | 1730.4 | 51.88 | A | Raman and infrared | 3.4 | N 100%; stretches N–N |
| 103 | 1796.6 | 53.86 | A | Raman and infrared | 4.9 | N 100%; stretches N–N |
| 104 | 1885.2 | 56.52 | A | Raman and infrared | 3.1 | N 100%; stretches N–N |
| 105 | 2106.9 | 63.16 | A | Raman and infrared | 2.0 | N 100%; stretches N–N out of phase |

The eigenvectors of the lowest and highest modes follow, weighted by mass and of unit length, with one partner of any degenerate set:

| Atom | 10 cm⁻¹ (A) | 12 cm⁻¹ (A) | 15 cm⁻¹ (A) | 1885 cm⁻¹ (A) | 2107 cm⁻¹ (A) |
| --- | --- | --- | --- | --- | --- |
| N1 | 0.047 0.027 0.004 | -0.040 -0.018 0.002 | -0.079 -0.029 0.008 | 0.112 0.037 -0.098 | -0.008 -0.003 0.007 |
| N2 | 0.031 0.006 -0.003 | -0.039 0.004 0.002 | -0.063 -0.004 0.010 | 0.181 -0.035 -0.209 | -0.021 0.005 0.024 |
| N3 | 0.020 0.010 0.006 | -0.016 0.002 -0.015 | -0.035 -0.016 0.004 | 0.010 -0.006 -0.025 | 0.196 -0.061 -0.376 |
| N4 | 0.047 0.027 0.004 | -0.040 -0.011 0.005 | -0.076 -0.033 0.009 | -0.111 -0.036 0.099 | 0.008 0.003 -0.008 |
| N5 | 0.015 0.021 -0.011 | -0.015 -0.020 -0.004 | -0.056 -0.008 0.002 | 0.222 0.210 -0.549 | -0.015 -0.014 0.035 |
| N6 | 0.029 0.021 -0.006 | -0.027 -0.009 -0.005 | -0.053 -0.005 0.004 | -0.223 -0.207 0.552 | 0.014 0.013 -0.036 |
| N7 | 0.031 0.015 -0.004 | -0.039 0.000 0.003 | -0.060 0.004 0.012 | -0.180 0.034 0.210 | 0.021 -0.004 -0.025 |
| N8 | -0.042 -0.026 -0.020 | 0.019 -0.021 0.008 | -0.081 -0.035 -0.017 | 0.014 -0.006 -0.027 | 0.177 -0.064 -0.332 |
| N9 | -0.012 -0.009 -0.007 | 0.002 -0.010 -0.004 | -0.059 -0.026 -0.007 | -0.028 0.010 0.052 | -0.375 0.125 0.714 |
| K1 | -0.003 -0.028 -0.041 | 0.059 0.035 -0.005 | 0.076 0.074 0.010 | 0.000 0.000 0.000 | 0.000 0.000 0.000 |
| K2 | 0.021 0.027 -0.006 | -0.006 0.051 -0.007 | 0.077 0.016 0.002 | 0.000 0.000 0.000 | 0.000 0.000 0.000 |
| K3 | -0.014 0.018 0.002 | 0.076 0.011 -0.007 | 0.103 0.048 -0.020 | 0.000 0.000 0.000 | 0.000 0.000 0.000 |
| K4 | -0.018 -0.030 0.041 | 0.023 0.062 -0.002 | 0.112 0.063 -0.027 | 0.000 0.000 0.000 | 0.000 0.000 0.000 |
| K5 | -0.110 -0.128 -0.025 | 0.057 0.003 0.016 | -0.136 -0.035 -0.029 | 0.001 0.000 -0.001 | 0.001 -0.001 -0.002 |
| K6 | 0.006 0.057 0.024 | 0.003 0.027 -0.018 | 0.103 -0.042 -0.030 | 0.000 0.000 0.000 | 0.000 0.000 0.000 |
| Rb1 | -0.295 -0.278 -0.067 | 0.267 -0.380 -0.040 | -0.176 0.041 -0.001 | 0.000 0.000 0.000 | 0.000 0.000 0.000 |
| Rb2 | -0.299 -0.306 0.034 | 0.218 -0.386 0.052 | -0.132 0.021 -0.020 | 0.000 0.000 0.000 | 0.000 0.000 0.000 |
| Rb3 | -0.283 -0.295 -0.086 | 0.208 -0.264 -0.005 | -0.130 0.072 -0.032 | 0.000 0.000 0.000 | 0.000 0.000 0.000 |
| Rb4 | -0.311 -0.285 0.081 | 0.286 -0.268 0.013 | -0.173 0.057 0.020 | 0.000 0.000 0.000 | 0.000 0.000 0.000 |
| Rb5 | -0.129 0.082 -0.059 | 0.113 -0.181 -0.007 | -0.221 -0.042 -0.025 | 0.000 0.001 -0.002 | -0.001 0.000 0.000 |
| Rb6 | 0.102 0.011 -0.034 | -0.108 -0.050 -0.006 | -0.191 -0.028 0.038 | -0.002 -0.003 -0.003 | 0.000 0.000 0.000 |
| Rb7 | -0.035 0.000 -0.005 | 0.015 0.082 0.039 | 0.152 0.056 0.011 | 0.000 0.000 0.000 | 0.000 0.000 0.000 |
| Cs1 | 0.086 0.053 -0.011 | -0.062 -0.019 -0.066 | -0.099 -0.005 0.011 | -0.001 0.001 0.001 | 0.001 0.000 0.000 |
| Cs2 | 0.048 0.102 -0.036 | -0.036 0.077 0.028 | 0.115 -0.074 0.047 | 0.000 0.000 0.000 | 0.000 0.000 0.000 |
| Cs3 | 0.060 0.089 0.035 | -0.076 0.017 -0.038 | 0.006 -0.166 -0.020 | 0.000 0.001 0.002 | 0.000 0.000 -0.001 |
| Cs4 | 0.129 0.041 -0.017 | -0.149 0.028 0.017 | -0.238 -0.042 0.062 | 0.001 0.000 0.001 | 0.000 -0.001 -0.001 |
| Cs5 | 0.126 0.070 0.006 | -0.131 0.022 -0.009 | -0.217 -0.049 0.005 | -0.001 -0.001 0.002 | 0.000 0.000 0.000 |
| Cs6 | 0.069 0.034 0.020 | -0.077 -0.029 0.033 | -0.136 -0.053 0.002 | 0.003 0.000 0.001 | -0.001 0.000 0.001 |
| Cs7 | 0.155 -0.103 0.075 | -0.135 -0.039 0.023 | -0.256 -0.093 0.022 | 0.000 0.000 -0.001 | 0.000 0.001 0.000 |
| Tl1 | 0.094 0.063 -0.048 | -0.071 0.131 0.043 | 0.070 0.045 0.125 | 0.000 0.000 0.000 | 0.000 0.000 0.000 |
| Tl2 | -0.041 0.048 0.052 | 0.040 0.120 -0.019 | 0.337 0.070 -0.079 | 0.000 0.000 0.000 | 0.000 0.000 0.000 |
| Tl3 | 0.042 0.085 0.057 | -0.011 0.089 -0.039 | 0.198 -0.029 -0.130 | 0.000 0.000 0.000 | 0.000 0.000 0.000 |
| Tl4 | 0.033 0.059 -0.008 | -0.014 0.134 0.013 | 0.204 0.069 0.030 | 0.000 0.000 0.000 | 0.000 0.000 0.000 |
| Tl5 | -0.006 0.045 -0.042 | 0.030 0.138 0.036 | 0.288 0.091 0.086 | 0.000 0.000 0.000 | 0.000 0.000 0.000 |
| Tl6 | 0.049 0.087 0.025 | -0.031 0.109 -0.027 | 0.171 0.008 -0.059 | 0.000 0.000 0.000 | 0.000 0.000 0.000 |
| Tl7 | 0.103 0.087 0.005 | -0.094 0.107 -0.016 | -0.040 0.006 -0.036 | 0.000 0.000 0.000 | 0.000 0.000 0.000 |

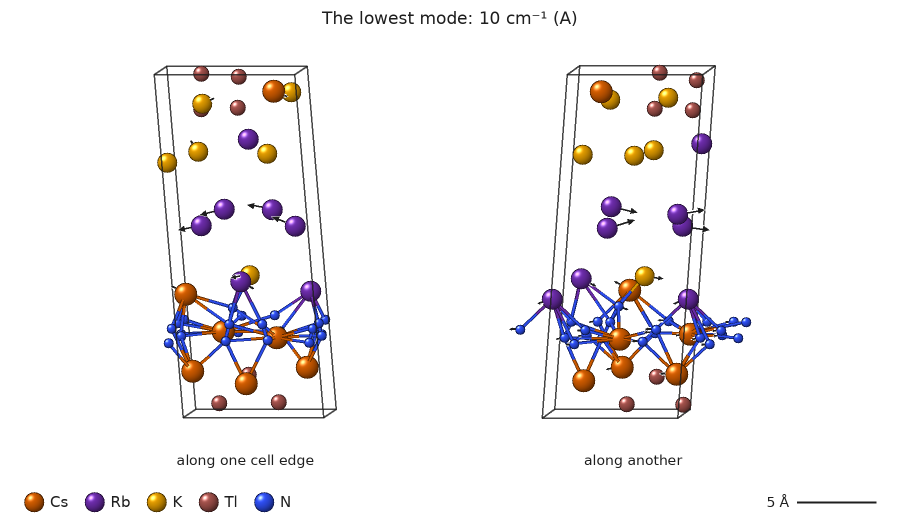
The lowest mode of polymorph S159 of Cs7K6Rb7Tl7N9, at 10 cm⁻¹ (A). Its kinetic energy and motion: Rb 75%. The arrows give the atoms' displacements, much enlarged and seen along two edges of the cell. Those under 15% of the largest are left out.

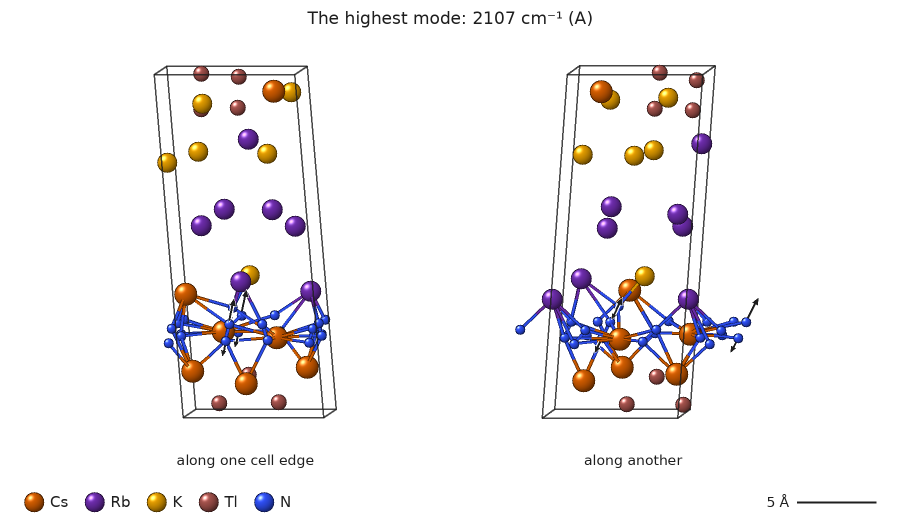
The highest mode of polymorph S159 of Cs7K6Rb7Tl7N9, at 2107 cm⁻¹ (A). Its kinetic energy and motion: N 100%; stretches N–N out of phase. The arrows give the atoms' displacements, much enlarged and seen along two edges of the cell. Those under 15% of the largest are left out.

### Convergence and error bars

To test the settings, a mode was frozen in, by 0.03 Å for the atom that moves most, in both senses. The table has its normal coordinate Q in Å √amu, and the returned forces projected on it, in eV/(Å √amu). The frequency is 521.47 times the root of (F₋ − F₊)/2Q.

| Mode | k-mesh | Cutoff (eV) | Q | F₊ | F₋ | cm⁻¹ |
| --- | --- | --- | --- | --- | --- | --- |
| 10 cm⁻¹ (A) | 4×4×2 | 500 | 0.64524 | -0.000242 | 0.000253 | 10.21 |
| 10 cm⁻¹ (A) | 6×6×3 | 500 | 0.64524 | -0.000244 | 0.000251 | 10.21 |
| 10 cm⁻¹ (A) | 4×4×2 | 650 | 0.64524 | -0.000248 | 0.000250 | 10.24 |
| 2107 cm⁻¹ (A) | 4×4×2 | 500 | 0.13762 | -2.309026 | 2.242769 | 2120.63 |
| 2107 cm⁻¹ (A) | 6×6×3 | 500 | 0.13762 | -2.309426 | 2.242325 | 2120.62 |
| 2107 cm⁻¹ (A) | 4×4×2 | 650 | 0.13762 | -2.301700 | 2.239030 | 2118.05 |

So the mode at 10 cm⁻¹ (A) moves by 0.00 for the finer mesh, 0.03 for the higher cutoff, 0.04 for freezing the mode in place of single atoms and 1.26 for the noise in the force constants, which add in quadrature to ±1.3 cm⁻¹.

So the mode at 2107 cm⁻¹ (A) moves by 0.01 for the finer mesh, 2.58 for the higher cutoff, 13.77 for freezing the mode in place of single atoms and 0.47 for the noise in the force constants, which add in quadrature to ±14.1 cm⁻¹.

A frozen mode moves its atoms further than the force constants' step does, so in a stiff bond the change from freezing it is largely that longer step's anharmonicity, and overstates the error.

The error bars are numerical, and rounded up. They leave out the functional's own error, which is usually the larger, and all effects of temperature.

### Against the learned potential

The search kept no frequencies for this cell, so they can't be compared.


```
Our DFT code, r²SCAN+rVV10, a relaxation of the cell and the atoms: 36 atoms (P1 at rest), 4×4×2 k-points, 500 eV, 19 s on one NVIDIA H100 GPU
Our DFT code, r²SCAN+rVV10, the forces and stress at rest: 36 atoms (P1 at rest), 4×4×2 k-points, 500 eV, 6 s on one NVIDIA H100 GPU
Our DFT code, r²SCAN+rVV10, the forces of a displaced cell: 36 atoms (P1 at rest), 4×4×2 k-points, 500 eV, 6 s (median of 216 runs) on one NVIDIA H100 GPU
Our DFT code, r²SCAN+rVV10, the forces of a frozen mode: 36 atoms (P1 at rest), 4×4×2 k-points, 500 eV, 6 s (median of 4 runs) on one NVIDIA H100 GPU
Our DFT code, r²SCAN+rVV10, the forces of a frozen mode: 36 atoms (P1 at rest), 6×6×3 k-points, 500 eV, 12 s (median of 4 runs) on one NVIDIA H100 GPU
Our DFT code, r²SCAN+rVV10, the forces of a frozen mode: 36 atoms (P1 at rest), 4×4×2 k-points, 650 eV, 8 s (median of 4 runs) on one NVIDIA H100 GPU
```

### Limits

Only Γ was calculated, so these modes say nothing of distortions that enlarge the cell. They are harmonic, at 0 K.

## The vibrations under pressure: polymorph S159 of Cs7K6Rb7Tl7N9

The modes are from r²SCAN+rVV10, in our DFT code. The log of the vibrations tells of the occupations.

Pressure shortens bonds and usually raises their frequencies, and a mode that falls instead may point to a coming distortion. The elastic constants and the atoms' shifts under strain, from strained cells, gave the cell and the atoms for a small pressure of each sign. Each of those cells then had its force constants calculated as the relaxed one had, by displacements of 0.015 Å in r²SCAN+rVV10, in our DFT code.

The relaxed cell was strained in each of the six ways, in both senses, with the atoms held at their fractional places. The stress in GPa, positive in tension, and the forces in eV/Å are from r²SCAN+rVV10 on a mesh of 5×5×2 k-points. Shears are engineering strains, and tensors are listed as xx, yy, zz, yz, xz and xy. Our DFT code returned:

```
strain xx +1%
stress 0.2348 0.0589 0.1706 0.0010 -0.0803 0.0042
N1 0.39069 0.13718 -0.32863
N2 0.30091 -0.07186 -0.34137
N3 -0.09031 0.03451 0.19306
N4 -0.39565 -0.13566 0.33387
N5 0.05582 0.04605 -0.14964
N6 -0.06982 -0.04673 0.15068
N7 -0.29229 0.06211 0.33600
N8 0.10932 -0.03133 -0.18207
N9 0.00366 0.00726 -0.00282
K1 -0.00350 -0.00341 0.00066
K2 -0.00220 -0.00227 0.00274
K3 0.00492 0.00344 0.00074
K4 -0.01386 0.00150 0.00682
K5 0.00862 -0.00366 -0.00369
K6 0.00478 0.00452 0.00044
Rb1 0.00180 0.00060 0.00275
Rb2 0.00124 0.00015 0.00030
Rb3 0.00023 -0.00106 -0.00090
Rb4 -0.00040 0.00042 0.00064
Rb5 -0.01410 -0.00294 -0.00680
Rb6 0.00831 0.00750 -0.02849
Rb7 0.01530 -0.00119 0.00249
Cs1 -0.01082 -0.00516 -0.00923
Cs2 -0.00126 -0.00350 0.00393
Cs3 0.00056 0.00033 -0.00328
Cs4 -0.01425 -0.00298 0.02151
Cs5 0.00661 0.00488 0.02270
Cs6 0.00822 0.00138 -0.00182
Cs7 -0.00170 -0.00370 -0.02183
Tl1 -0.01185 -0.02140 0.00156
Tl2 0.00269 0.00882 0.00950
Tl3 0.02140 0.02434 -0.00787
Tl4 -0.05112 0.00596 -0.00037
Tl5 -0.02216 -0.01108 0.00364
Tl6 0.05447 -0.00370 0.00487
Tl7 -0.00427 0.00064 -0.01009

strain xx -1%
stress -0.2545 -0.0557 -0.1885 0.0015 0.0869 -0.0070
N1 -0.41451 -0.13892 0.35346
N2 -0.30755 0.07429 0.34956
N3 0.08666 -0.03672 -0.19869
N4 0.41674 0.14397 -0.36146
N5 -0.06066 -0.06161 0.16958
N6 0.07777 0.05991 -0.16691
N7 0.30204 -0.06957 -0.34955
N8 -0.11101 0.03498 0.18388
N9 -0.00253 -0.00760 0.00189
K1 -0.00158 0.00176 -0.00440
K2 0.00117 0.00133 -0.00462
K3 0.00230 -0.00196 -0.00636
K4 0.00982 0.00023 -0.01397
K5 -0.00473 0.00291 0.00947
K6 -0.00364 -0.00211 -0.00223
Rb1 0.00036 -0.00101 0.00071
Rb2 -0.00051 -0.00043 0.00288
Rb3 -0.00104 -0.00195 -0.00050
Rb4 -0.00177 0.00302 -0.00236
Rb5 0.01074 0.00304 0.00970
Rb6 -0.00762 -0.00854 0.02716
Rb7 -0.01341 0.00098 -0.00831
Cs1 0.01111 0.00173 0.01028
Cs2 0.00255 0.00586 -0.00324
Cs3 -0.00124 0.00027 0.00485
Cs4 0.01432 0.00209 -0.01804
Cs5 -0.00486 -0.00360 -0.01513
Cs6 -0.00609 0.00064 0.00123
Cs7 -0.00061 0.00488 0.02620
Tl1 0.01990 0.02521 -0.00186
Tl2 -0.00413 -0.00467 -0.01471
Tl3 -0.03054 -0.02932 0.00217
Tl4 0.05362 -0.01070 0.01369
Tl5 0.02350 0.00666 -0.01303
Tl6 -0.06052 0.00598 0.00056
Tl7 0.00595 -0.00104 0.01814

strain yy +1%
stress 0.0519 0.1678 0.0769 -0.0095 -0.0085 0.0031
N1 0.03550 0.02503 -0.04217
N2 0.01505 -0.00886 -0.04184
N3 0.00282 -0.01046 -0.00204
N4 -0.03887 -0.02509 0.03348
N5 0.05448 0.05368 -0.13467
N6 -0.05495 -0.03415 0.13375
N7 -0.01494 -0.00641 0.03697
N8 0.01190 -0.01641 -0.02239
N9 -0.02023 0.02608 0.02174
K1 -0.00358 -0.00392 0.00047
K2 -0.00256 0.00810 -0.00308
K3 0.00542 0.00086 0.00275
K4 -0.00352 0.00557 0.00289
K5 0.00583 -0.00430 -0.00122
K6 0.00176 0.00625 0.00023
Rb1 -0.00007 0.00192 0.00223
Rb2 -0.00122 0.00088 -0.00159
Rb3 -0.00091 -0.00138 -0.00275
Rb4 -0.00111 -0.00043 0.00005
Rb5 -0.00226 0.00406 -0.00280
Rb6 -0.00258 -0.01441 -0.00788
Rb7 0.00529 -0.01705 0.00583
Cs1 0.00374 -0.01564 -0.00634
Cs2 0.00298 -0.00748 0.00240
Cs3 -0.00082 -0.00148 -0.00053
Cs4 0.00259 0.00933 0.00915
Cs5 0.00196 -0.01304 0.00845
Cs6 0.00629 -0.00163 0.00384
Cs7 -0.00007 0.02341 -0.00447
Tl1 -0.01850 -0.03094 -0.00482
Tl2 0.00467 0.02435 0.01414
Tl3 0.01658 0.02529 0.00281
Tl4 -0.01619 0.04501 0.00409
Tl5 -0.00351 -0.01617 0.01239
Tl6 0.00812 -0.04264 0.00051
Tl7 0.00087 0.01208 -0.01955

strain yy -1%
stress -0.0628 -0.1732 -0.0889 0.0124 0.0117 -0.0052
N1 -0.04693 -0.02039 0.05104
N2 -0.01555 0.00870 0.03809
N3 -0.00380 0.00840 0.00077
N4 0.04726 0.02709 -0.04431
N5 -0.06127 -0.06785 0.15226
N6 0.06262 0.04456 -0.14797
N7 0.01866 0.00237 -0.03839
N8 -0.01330 0.02183 0.02180
N9 0.02320 -0.02793 -0.02281
K1 -0.00144 0.00236 -0.00432
K2 0.00165 -0.00974 0.00095
K3 0.00174 0.00055 -0.00852
K4 -0.00106 -0.00423 -0.00991
K5 -0.00168 0.00328 0.00662
K6 0.00009 -0.00348 -0.00095
Rb1 0.00219 -0.00233 0.00120
Rb2 0.00196 -0.00111 0.00493
Rb3 0.00005 -0.00163 0.00144
Rb4 -0.00109 0.00385 -0.00184
Rb5 -0.00185 -0.00439 0.00518
Rb6 0.00416 0.01516 0.00532
Rb7 -0.00281 0.01797 -0.01183
Cs1 -0.00614 0.01350 0.00689
Cs2 -0.00247 0.00927 -0.00145
Cs3 0.00032 0.00208 0.00088
Cs4 -0.00306 -0.01070 -0.00472
Cs5 -0.00066 0.01589 0.00047
Cs6 -0.00296 0.00473 -0.00494
Cs7 -0.00251 -0.02554 0.00824
Tl1 0.02614 0.03670 0.00451
Tl2 -0.00775 -0.02072 -0.01971
Tl3 -0.02366 -0.03113 -0.00901
Tl4 0.01570 -0.05397 0.00904
Tl5 0.00401 0.01147 -0.02215
Tl6 -0.00975 0.04887 0.00491
Tl7 -0.00006 -0.01349 0.02841

strain zz +1%
stress 0.1688 0.0832 0.4471 -0.0016 -0.1618 0.0089
N1 0.31678 0.10896 -0.30281
N2 0.39301 -0.07282 -0.45859
N3 -0.39404 0.12306 0.72663
N4 -0.31711 -0.10683 0.30032
N5 0.29722 0.27955 -0.72451
N6 -0.29406 -0.27598 0.72862
N7 -0.39181 0.06871 0.47020
N8 0.35397 -0.12055 -0.67101
N9 0.03743 0.00018 -0.06399
K1 -0.00504 -0.00542 0.00547
K2 -0.00021 -0.00215 0.00883
K3 0.00557 0.00471 0.00341
K4 -0.00354 0.00511 0.00526
K5 0.00624 -0.00192 -0.00229
K6 0.00137 0.00222 0.01274
Rb1 0.00093 0.00015 -0.00104
Rb2 0.00144 -0.00235 0.00464
Rb3 -0.00140 -0.00003 0.00002
Rb4 -0.00053 0.00119 -0.00298
Rb5 -0.00267 0.00366 -0.02247
Rb6 0.00001 -0.00152 -0.04123
Rb7 0.00317 -0.00267 0.00911
Cs1 -0.00435 0.00931 -0.00135
Cs2 -0.00162 -0.00146 0.00120
Cs3 -0.00211 -0.00551 0.01145
Cs4 -0.00785 0.00253 0.01796
Cs5 -0.00473 0.00463 0.03803
Cs6 0.01032 -0.00504 -0.00232
Cs7 0.00502 -0.00643 -0.03443
Tl1 -0.01069 -0.01857 -0.02754
Tl2 0.01493 0.02066 0.04118
Tl3 0.01498 0.01858 -0.02377
Tl4 -0.02327 0.01527 0.00710
Tl5 -0.02051 -0.01646 0.03895
Tl6 0.01499 -0.01407 0.01161
Tl7 0.00814 -0.00871 -0.06237

strain zz -1%
stress -0.1905 -0.0825 -0.4798 0.0040 0.1763 -0.0119
N1 -0.33998 -0.10775 0.31785
N2 -0.41527 0.07643 0.46938
N3 0.42511 -0.13554 -0.77336
N4 0.33717 0.11245 -0.31761
N5 -0.32666 -0.31509 0.78182
N6 0.32481 0.30988 -0.78364
N7 0.41733 -0.07788 -0.48698
N8 -0.38463 0.13411 0.71158
N9 -0.03905 -0.00102 0.06802
K1 0.00022 0.00419 -0.00981
K2 -0.00089 0.00126 -0.01073
K3 0.00114 -0.00369 -0.00970
K4 -0.00041 -0.00396 -0.01234
K5 -0.00268 0.00121 0.00793
K6 0.00029 0.00062 -0.01385
Rb1 0.00119 -0.00055 0.00447
Rb2 -0.00067 0.00224 -0.00137
Rb3 0.00054 -0.00308 -0.00117
Rb4 -0.00160 0.00224 0.00122
Rb5 -0.00140 -0.00486 0.02668
Rb6 0.00116 0.00137 0.04045
Rb7 -0.00071 0.00280 -0.01561
Cs1 0.00179 -0.01348 0.00274
Cs2 0.00244 0.00329 0.00049
Cs3 0.00189 0.00671 -0.01354
Cs4 0.00810 -0.00420 -0.01450
Cs5 0.00640 -0.00270 -0.03259
Cs6 -0.00585 0.00763 0.00390
Cs7 -0.00722 0.00784 0.03950
Tl1 0.01771 0.02259 0.02971
Tl2 -0.01786 -0.01613 -0.04918
Tl3 -0.02251 -0.02326 0.01980
Tl4 0.02529 -0.02206 0.00556
Tl5 0.02093 0.01133 -0.05181
Tl6 -0.01825 0.01814 -0.00710
Tl7 -0.00784 0.00891 0.07382

strain yz +2%
stress -0.0070 -0.0216 -0.0148 0.1632 0.0169 -0.0197
N1 -0.19940 -0.06819 0.17064
N2 0.10183 -0.06279 -0.11717
N3 -0.14438 0.03429 0.25580
N4 0.19610 0.05564 -0.18410
N5 -0.20444 -0.22858 0.53801
N6 0.18900 0.22096 -0.50931
N7 -0.08713 0.05163 0.09208
N8 0.13803 -0.04020 -0.25558
N9 0.00452 0.00431 0.01751
K1 0.00384 0.00674 -0.01231
K2 0.00012 -0.00261 -0.00444
K3 0.00853 0.01293 0.00475
K4 -0.00301 0.01192 0.00497
K5 0.00866 -0.00868 0.00012
K6 0.00119 0.00784 0.00254
Rb1 0.00122 0.00159 0.00290
Rb2 -0.00035 -0.00688 -0.00261
Rb3 -0.00208 -0.00596 0.00276
Rb4 0.00168 0.00535 -0.00279
Rb5 -0.01120 -0.01752 0.01299
Rb6 -0.01553 -0.01480 0.01371
Rb7 -0.00427 0.02113 -0.01170
Cs1 -0.01338 -0.02083 0.02189
Cs2 0.00683 0.00735 -0.00721
Cs3 0.01488 0.00094 -0.02297
Cs4 0.02040 0.00815 0.00152
Cs5 0.00703 0.01988 0.01138
Cs6 -0.00267 0.01285 -0.01627
Cs7 0.00286 -0.01529 -0.01697
Tl1 -0.00396 -0.01362 -0.02827
Tl2 -0.00109 0.03251 0.03143
Tl3 -0.00084 0.00218 0.02925
Tl4 -0.01389 -0.01057 0.05081
Tl5 0.00308 0.02878 -0.02615
Tl6 0.00177 0.00182 -0.03769
Tl7 -0.00392 -0.03224 -0.00946

strain yz -2%
stress -0.0062 0.0219 -0.0037 -0.1597 -0.0121 0.0158
N1 0.18424 0.07551 -0.16009
N2 -0.10118 0.06061 0.10977
N3 0.14385 -0.03101 -0.25456
N4 -0.18333 -0.05608 0.17165
N5 0.18658 0.21202 -0.49887
N6 -0.17117 -0.21080 0.47243
N7 0.08950 -0.05310 -0.08978
N8 -0.14027 0.03798 0.25608
N9 -0.00142 -0.00374 -0.01926
K1 -0.00881 -0.00707 0.00728
K2 -0.00138 0.00136 0.00129
K3 -0.00174 -0.01203 -0.01128
K4 -0.00112 -0.01146 -0.01354
K5 -0.00493 0.00776 0.00568
K6 -0.00022 -0.00506 -0.00304
Rb1 0.00099 -0.00231 0.00143
Rb2 0.00132 0.00628 0.00545
Rb3 0.00133 0.00309 -0.00489
Rb4 -0.00370 -0.00147 0.00179
Rb5 0.00679 0.01612 -0.00846
Rb6 0.01726 0.01686 -0.01465
Rb7 0.00641 -0.01932 0.00463
Cs1 0.01054 0.01662 -0.01973
Cs2 -0.00574 -0.00573 0.00771
Cs3 -0.01520 0.00020 0.02103
Cs4 -0.02086 -0.01105 0.00241
Cs5 -0.00457 -0.01710 -0.00380
Cs6 0.00678 -0.00883 0.01557
Cs7 -0.00564 0.01520 0.02050
Tl1 0.01270 0.01646 0.02781
Tl2 0.00023 -0.03249 -0.03734
Tl3 -0.00737 -0.00698 -0.03743
Tl4 0.01329 0.00208 -0.03718
Tl5 -0.00332 -0.02967 0.01649
Tl6 -0.00445 0.00463 0.04344
Tl7 0.00461 0.03252 0.02151

strain xz +2%
stress -0.1786 -0.0197 -0.3566 0.0153 0.3515 -0.0028
N1 -0.64430 -0.22006 0.57608
N2 -0.65202 0.13367 0.76244
N3 0.43470 -0.15489 -0.84374
N4 0.66154 0.22323 -0.59263
N5 -0.25752 -0.23673 0.61593
N6 0.24501 0.23045 -0.62090
N7 0.64843 -0.14142 -0.75229
N8 -0.37438 0.14411 0.76418
N9 -0.03412 0.00940 0.07885
K1 0.00481 0.00558 -0.00665
K2 0.01072 -0.00357 -0.00129
K3 0.01182 0.00664 -0.00013
K4 0.01948 -0.00156 -0.01015
K5 -0.01176 0.00898 0.01762
K6 0.00420 0.00427 -0.00191
Rb1 0.00257 -0.00059 0.00175
Rb2 -0.00105 -0.00038 0.00310
Rb3 -0.00202 -0.00402 -0.00263
Rb4 0.00268 0.00483 -0.00016
Rb5 -0.01756 -0.01053 0.00548
Rb6 -0.05990 -0.01152 0.03373
Rb7 0.01378 -0.00466 0.00246
Cs1 -0.01759 -0.00427 0.00342
Cs2 0.00785 0.00858 -0.00403
Cs3 -0.00948 0.00902 -0.01203
Cs4 0.03869 0.02288 -0.03177
Cs5 0.04984 0.00769 -0.02771
Cs6 -0.00979 -0.01369 -0.00497
Cs7 -0.05089 0.00383 0.02606
Tl1 0.00052 0.00027 -0.02304
Tl2 0.01979 0.00307 0.02408
Tl3 -0.02479 -0.00113 0.02360
Tl4 -0.01225 -0.01983 -0.03951
Tl5 0.02303 -0.00045 -0.03720
Tl6 0.00639 0.00465 0.04830
Tl7 -0.02643 -0.00187 0.02564

strain xz -2%
stress 0.1556 0.0207 0.3193 -0.0137 -0.3370 -0.0009
N1 0.57792 0.20304 -0.52271
N2 0.60098 -0.12162 -0.70593
N3 -0.41849 0.14189 0.78640
N4 -0.59738 -0.19950 0.53547
N5 0.25024 0.20875 -0.56984
N6 -0.23672 -0.20533 0.57930
N7 -0.59494 0.12396 0.68808
N8 0.35453 -0.13029 -0.71391
N9 0.03613 -0.01143 -0.07718
K1 -0.00954 -0.00708 0.00252
K2 -0.01149 0.00241 -0.00088
K3 -0.00501 -0.00562 -0.00640
K4 -0.02224 0.00300 0.00114
K5 0.01384 -0.00864 -0.01042
K6 -0.00218 -0.00082 -0.00025
Rb1 -0.00044 -0.00006 0.00224
Rb2 0.00167 0.00018 -0.00012
Rb3 0.00110 0.00106 0.00091
Rb4 -0.00499 -0.00123 -0.00149
Rb5 0.01585 0.01085 -0.00149
Rb6 0.05893 0.00917 -0.02995
Rb7 -0.01254 0.00491 -0.00934
Cs1 0.01448 -0.00085 -0.00140
Cs2 -0.00605 -0.00635 0.00464
Cs3 0.00948 -0.00790 0.01230
Cs4 -0.03655 -0.02308 0.03263
Cs5 -0.04596 -0.00663 0.03125
Cs6 0.01423 0.01777 0.00607
Cs7 0.04681 -0.00127 -0.01723
Tl1 0.00771 0.00371 0.02095
Tl2 -0.02726 0.00122 -0.03017
Tl3 0.01816 -0.00424 -0.02958
Tl4 0.01381 0.01382 0.05339
Tl5 -0.01812 -0.00433 0.02847
Tl6 -0.01138 -0.00176 -0.04365
Tl7 0.02537 0.00227 -0.01381

strain xy +2%
stress 0.0040 0.0087 0.0141 -0.0167 0.0006 0.1217
N1 0.20926 0.06071 -0.16353
N2 -0.09687 0.02139 0.07902
N3 0.06493 -0.01641 -0.14314
N4 -0.21305 -0.05859 0.16680
N5 0.06874 0.08259 -0.18616
N6 -0.05510 -0.09195 0.17327
N7 0.07237 -0.02057 -0.07315
N8 -0.06700 0.02639 0.14202
N9 0.01632 -0.02550 -0.00626
K1 -0.00830 -0.00224 0.00311
K2 -0.00164 -0.00298 -0.00378
K3 0.00975 0.00365 0.00286
K4 -0.00071 -0.00222 -0.00499
K5 -0.00392 0.00576 0.00920
K6 0.00540 0.00541 0.00047
Rb1 0.00280 -0.00188 0.00183
Rb2 0.00069 -0.00279 0.00074
Rb3 0.00030 -0.00277 -0.00235
Rb4 -0.00343 0.00116 0.00228
Rb5 -0.00690 0.00451 -0.00998
Rb6 0.02192 -0.01099 -0.01364
Rb7 -0.00266 0.00982 -0.00825
Cs1 0.01006 0.01257 -0.01036
Cs2 -0.01501 0.01169 0.00689
Cs3 0.00462 -0.00002 0.01449
Cs4 -0.01736 0.00344 0.02311
Cs5 0.01143 -0.00716 0.01348
Cs6 0.00163 0.01391 -0.00036
Cs7 -0.02139 0.00599 -0.00008
Tl1 -0.04460 -0.03863 -0.01550
Tl2 0.02321 0.01896 0.00859
Tl3 0.05407 0.03303 -0.00639
Tl4 0.03162 -0.04874 -0.00925
Tl5 -0.02570 -0.02049 0.00976
Tl6 -0.03027 0.03692 0.00178
Tl7 0.00478 -0.00397 -0.00247

strain xy -2%
stress -0.0184 -0.0078 -0.0274 0.0188 0.0026 -0.1234
N1 -0.22772 -0.05578 0.17923
N2 0.09666 -0.02034 -0.08325
N3 -0.06665 0.01467 0.14167
N4 0.22853 0.06009 -0.18375
N5 -0.07388 -0.09535 0.20593
N6 0.06243 0.10164 -0.18972
N7 -0.06869 0.01583 0.07385
N8 0.06551 -0.02414 -0.14247
N9 -0.01481 0.02407 0.00431
K1 0.00282 0.00047 -0.00674
K2 0.00136 0.00168 0.00112
K3 -0.00232 -0.00178 -0.00838
K4 -0.00325 0.00336 -0.00143
K5 0.00825 -0.00683 -0.00364
K6 -0.00370 -0.00410 -0.00163
Rb1 -0.00064 0.00144 0.00182
Rb2 0.00008 0.00272 0.00228
Rb3 -0.00125 -0.00041 0.00070
Rb4 0.00131 0.00225 -0.00377
Rb5 0.00340 -0.00473 0.01235
Rb6 -0.02105 0.01239 0.01116
Rb7 0.00520 -0.00924 0.00256
Cs1 -0.01207 -0.01388 0.01162
Cs2 0.01516 -0.00849 -0.00663
Cs3 -0.00479 0.00077 -0.01363
Cs4 0.01725 -0.00660 -0.01934
Cs5 -0.01055 0.01182 -0.00586
Cs6 0.00185 -0.01367 0.00042
Cs7 0.01924 -0.00619 0.00287
Tl1 0.05152 0.04308 0.01370
Tl2 -0.02794 -0.01617 -0.01421
Tl3 -0.06028 -0.03687 -0.00025
Tl4 -0.02707 0.04140 0.02172
Tl5 0.02518 0.01717 -0.01972
Tl6 0.02652 -0.03312 0.00371
Tl7 -0.00562 0.00282 0.01335
```

### The squeezed cell

Its vectors, as rows in Å, are:

```
 8.6439   0.0165  -0.0077
-0.1275   8.9392  -0.0245
-1.5288  -1.8457  21.6685
```

It returned this stress in GPa, positive in tension:

```
-0.0704   0.0001  -0.0017
 0.0001  -0.0729   0.0003
-0.0017   0.0003  -0.0691
```

So its pressure is +0.0709 GPa from the relaxed cell's -0.0001, at a volume -1.20% from it. The largest force left on an atom is 19.3 meV/Å. Its displaced cells returned these forces in eV/Å, with the shifts in Å:

```
at rest
N1 0.00245 0.00140 -0.00258
N2 0.00157 0.00126 -0.00095
N3 -0.00998 0.00295 0.01622
N4 -0.00294 -0.00153 0.00256
N5 -0.00022 -0.00107 0.00098
N6 0.00087 0.00012 -0.00051
N7 -0.00076 -0.00028 0.00174
N8 0.00812 -0.00241 -0.01315
N9 0.00154 -0.00094 -0.00280
K1 0.00010 0.00014 0.00017
K2 -0.00009 0.00009 0.00012
K3 -0.00007 0.00004 0.00026
K4 0.00014 0.00023 0.00031
K5 -0.00018 -0.00015 0.00003
K6 0.00013 -0.00005 -0.00009
Rb1 -0.00003 0.00009 -0.00017
Rb2 -0.00004 -0.00031 -0.00010
Rb3 -0.00011 -0.00004 -0.00001
Rb4 -0.00021 -0.00014 -0.00005
Rb5 -0.00017 -0.00029 -0.00031
Rb6 -0.00029 0.00049 -0.00078
Rb7 0.00012 0.00012 0.00011
Cs1 0.00064 0.00029 -0.00051
Cs2 -0.00014 -0.00008 -0.00019
Cs3 0.00000 -0.00020 -0.00021
Cs4 -0.00027 0.00006 0.00005
Cs5 0.00043 0.00052 0.00003
Cs6 -0.00019 -0.00035 -0.00011
Cs7 -0.00018 0.00023 -0.00035
Tl1 -0.00016 -0.00049 -0.00002
Tl2 -0.00001 0.00011 -0.00003
Tl3 0.00024 0.00046 0.00000
Tl4 -0.00017 -0.00003 0.00016
Tl5 -0.00027 -0.00005 0.00004
Tl6 0.00009 0.00008 0.00015
Tl7 0.00003 -0.00028 -0.00003

N1 moved by 0.01500 0.00003 -0.00001
N1 -0.66254 -0.22003 0.56638
N2 -0.02709 0.00651 0.02611
N3 -0.00818 0.00259 0.01304
N4 0.63798 0.21855 -0.56561
N5 -0.00545 -0.00734 0.01521
N6 0.00641 0.00787 -0.01581
N7 0.02596 -0.00505 -0.02552
N8 0.00740 -0.00385 -0.01431
N9 0.00155 -0.00020 0.00009
K1 0.00023 0.00029 0.00007
K2 0.00001 0.00011 -0.00010
K3 -0.00024 -0.00004 0.00029
K4 0.00029 0.00008 0.00005
K5 -0.00079 0.00026 0.00066
K6 0.00011 -0.00016 -0.00014
Rb1 -0.00013 0.00007 -0.00056
Rb2 -0.00004 -0.00018 -0.00026
Rb3 -0.00011 -0.00016 0.00005
Rb4 -0.00017 -0.00015 -0.00022
Rb5 0.00048 -0.00031 -0.00030
Rb6 0.00232 0.00084 -0.00172
Rb7 0.00001 0.00023 -0.00013
Cs1 -0.00732 0.00696 -0.00106
Cs2 -0.00046 0.00003 -0.00080
Cs3 -0.00039 -0.00028 -0.00090
Cs4 0.00892 0.00286 -0.00763
Cs5 -0.00811 -0.00391 -0.00797
Cs6 0.01112 -0.00835 -0.00024
Cs7 0.01886 0.00306 0.01389
Tl1 -0.00045 0.00078 0.00119
Tl2 0.00041 0.00024 0.00049
Tl3 0.00014 -0.00080 0.00130
Tl4 0.00054 -0.00030 0.00108
Tl5 -0.00074 0.00013 0.00051
Tl6 -0.00090 0.00038 0.00106
Tl7 0.00035 -0.00070 0.00179

N1 moved by -0.01500 -0.00003 0.00001
N1 0.63171 0.20336 -0.52063
N2 0.03003 -0.00397 -0.02797
N3 -0.01182 0.00331 0.01940
N4 -0.60802 -0.20200 0.51921
N5 0.00509 0.00520 -0.01342
N6 -0.00477 -0.00764 0.01502
N7 -0.02737 0.00447 0.02889
N8 0.00883 -0.00097 -0.01195
N9 0.00157 -0.00167 -0.00572
K1 -0.00003 -0.00001 0.00027
K2 -0.00019 0.00007 0.00033
K3 0.00010 0.00012 0.00023
K4 0.00000 0.00038 0.00058
K5 0.00043 -0.00057 -0.00061
K6 0.00015 0.00007 -0.00003
Rb1 0.00007 0.00012 0.00022
Rb2 -0.00005 -0.00044 0.00006
Rb3 -0.00011 0.00008 -0.00008
Rb4 -0.00025 -0.00013 0.00011
Rb5 -0.00083 -0.00026 -0.00032
Rb6 -0.00332 -0.00006 0.00061
Rb7 0.00022 0.00003 0.00035
Cs1 0.00860 -0.00638 0.00003
Cs2 0.00018 -0.00018 0.00043
Cs3 0.00039 -0.00012 0.00049
Cs4 -0.00940 -0.00270 0.00764
Cs5 0.00892 0.00495 0.00800
Cs6 -0.01140 0.00754 -0.00003
Cs7 -0.01891 -0.00244 -0.01424
Tl1 0.00012 -0.00175 -0.00122
Tl2 -0.00042 -0.00002 -0.00054
Tl3 0.00033 0.00171 -0.00129
Tl4 -0.00086 0.00023 -0.00075
Tl5 0.00020 -0.00023 -0.00044
Tl6 0.00106 -0.00021 -0.00078
Tl7 -0.00028 0.00014 -0.00184

N1 moved by -0.00021 0.01500 -0.00004
N1 -0.19909 -0.07841 0.17356
N2 -0.00663 0.00207 0.00798
N3 -0.00944 0.00318 0.01487
N4 0.19665 0.06899 -0.17424
N5 -0.00298 -0.00274 0.00597
N6 0.00297 0.00282 -0.00584
N7 0.00702 -0.00053 -0.00776
N8 0.00785 -0.00266 -0.01345
N9 0.00145 -0.00113 -0.00170
K1 0.00015 0.00019 0.00009
K2 -0.00005 0.00009 0.00006
K3 -0.00014 0.00008 0.00028
K4 0.00026 0.00019 0.00016
K5 -0.00019 -0.00065 0.00064
K6 0.00010 -0.00009 -0.00020
Rb1 -0.00004 0.00000 -0.00026
Rb2 -0.00002 -0.00024 -0.00019
Rb3 -0.00010 -0.00013 0.00000
Rb4 -0.00025 -0.00007 -0.00019
Rb5 -0.00002 -0.00020 -0.00027
Rb6 -0.00042 0.00192 -0.00010
Rb7 0.00010 0.00010 0.00006
Cs1 -0.00663 0.00815 -0.00160
Cs2 -0.00026 -0.00007 -0.00032
Cs3 0.00020 -0.00015 -0.00028
Cs4 0.00362 0.00071 -0.00289
Cs5 -0.00195 -0.00012 0.00019
Cs6 0.00260 -0.00236 -0.00049
Cs7 0.00487 0.00152 0.00358
Tl1 -0.00004 -0.00025 0.00027
Tl2 0.00018 0.00010 0.00009
Tl3 0.00023 -0.00002 0.00026
Tl4 -0.00006 0.00011 0.00033
Tl5 -0.00042 0.00012 -0.00002
Tl6 -0.00004 0.00003 0.00074
Tl7 0.00048 -0.00055 0.00068

N1 moved by 0.00021 -0.01500 0.00004
N1 0.20742 0.08951 -0.18212
N2 0.01012 0.00035 -0.01018
N3 -0.01054 0.00273 0.01759
N4 -0.20574 -0.08062 0.18281
N5 0.00269 0.00070 -0.00425
N6 -0.00139 -0.00271 0.00503
N7 -0.00889 0.00004 0.01158
N8 0.00841 -0.00214 -0.01286
N9 0.00161 -0.00076 -0.00390
K1 0.00006 0.00010 0.00024
K2 -0.00012 0.00009 0.00018
K3 -0.00001 0.00000 0.00024
K4 0.00003 0.00027 0.00046
K5 -0.00017 0.00036 -0.00060
K6 0.00016 -0.00001 0.00002
Rb1 -0.00003 0.00018 -0.00007
Rb2 -0.00007 -0.00038 -0.00001
Rb3 -0.00012 0.00005 -0.00002
Rb4 -0.00017 -0.00021 0.00007
Rb5 -0.00035 -0.00038 -0.00033
Rb6 0.00000 -0.00092 -0.00150
Rb7 0.00013 0.00015 0.00016
Cs1 0.00783 -0.00746 0.00056
Cs2 -0.00001 -0.00009 -0.00006
Cs3 -0.00020 -0.00024 -0.00011
Cs4 -0.00428 -0.00062 0.00310
Cs5 0.00293 0.00123 0.00006
Cs6 -0.00312 0.00178 0.00024
Cs7 -0.00537 -0.00107 -0.00443
Tl1 -0.00029 -0.00074 -0.00032
Tl2 -0.00020 0.00012 -0.00015
Tl3 0.00024 0.00094 -0.00027
Tl4 -0.00029 -0.00017 -0.00001
Tl5 -0.00013 -0.00023 0.00010
Tl6 0.00023 0.00012 -0.00046
Tl7 -0.00041 0.00001 -0.00080

N1 moved by -0.00105 -0.00127 0.01491
N1 0.57828 0.19839 -0.56625
N2 0.02455 -0.00323 -0.02648
N3 -0.01106 0.00310 0.01922
N4 -0.57027 -0.19618 0.53973
N5 0.00469 0.00420 -0.01226
N6 -0.00393 -0.00677 0.01364
N7 -0.02418 0.00501 0.02837
N8 0.00911 -0.00075 -0.01252
N9 0.00083 -0.00149 -0.00513
K1 -0.00006 0.00002 0.00026
K2 -0.00011 0.00007 0.00026
K3 0.00010 0.00009 0.00026
K4 -0.00005 0.00036 0.00057
K5 0.00029 -0.00025 -0.00111
K6 0.00016 0.00008 -0.00001
Rb1 -0.00008 0.00012 0.00020
Rb2 -0.00009 -0.00048 0.00006
Rb3 -0.00009 0.00017 0.00004
Rb4 -0.00017 -0.00022 0.00023
Rb5 -0.00077 -0.00050 -0.00042
Rb6 -0.00152 0.00005 0.00504
Rb7 0.00019 0.00008 0.00031
Cs1 0.01209 -0.01075 0.00128
Cs2 -0.00003 -0.00019 0.00025
Cs3 -0.00015 -0.00054 0.00027
Cs4 -0.01073 -0.00356 0.00861
Cs5 0.01257 0.00645 0.01837
Cs6 -0.01067 0.00837 0.00120
Cs7 -0.00813 -0.00171 -0.00735
Tl1 0.00002 -0.00140 -0.00120
Tl2 -0.00042 0.00006 -0.00051
Tl3 0.00054 0.00154 -0.00097
Tl4 -0.00100 0.00024 -0.00041
Tl5 0.00017 -0.00041 -0.00030
Tl6 0.00054 -0.00002 -0.00106
Tl7 -0.00065 0.00005 -0.00214

N1 moved by 0.00105 0.00127 -0.01491
N1 -0.62687 -0.21252 0.59010
N2 -0.02145 0.00572 0.02457
N3 -0.00889 0.00279 0.01318
N4 0.61861 0.21040 -0.56369
N5 -0.00507 -0.00635 0.01419
N6 0.00559 0.00696 -0.01467
N7 0.02259 -0.00557 -0.02502
N8 0.00716 -0.00404 -0.01381
N9 0.00223 -0.00037 -0.00039
K1 0.00026 0.00026 0.00008
K2 -0.00006 0.00011 -0.00003
K3 -0.00025 -0.00001 0.00026
K4 0.00034 0.00009 0.00005
K5 -0.00066 -0.00003 0.00113
K6 0.00010 -0.00017 -0.00017
Rb1 0.00002 0.00006 -0.00054
Rb2 0.00000 -0.00014 -0.00025
Rb3 -0.00012 -0.00025 -0.00007
Rb4 -0.00025 -0.00006 -0.00035
Rb5 0.00042 -0.00008 -0.00020
Rb6 0.00040 0.00073 -0.00596
Rb7 0.00004 0.00017 -0.00009
Cs1 -0.01084 0.01133 -0.00222
Cs2 -0.00025 0.00004 -0.00064
Cs3 0.00014 0.00015 -0.00067
Cs4 0.01031 0.00375 -0.00856
Cs5 -0.01198 -0.00561 -0.01890
Cs6 0.01029 -0.00907 -0.00133
Cs7 0.00786 0.00218 0.00676
Tl1 -0.00035 0.00043 0.00118
Tl2 0.00041 0.00017 0.00047
Tl3 -0.00006 -0.00066 0.00099
Tl4 0.00069 -0.00031 0.00074
Tl5 -0.00071 0.00031 0.00037
Tl6 -0.00038 0.00019 0.00136
Tl7 0.00073 -0.00061 0.00210

N2 moved by 0.01500 0.00003 -0.00001
N1 -0.02605 -0.00734 0.01777
N2 -0.54604 0.11118 0.61082
N3 -0.00567 -0.00309 0.01040
N4 0.02549 0.00537 -0.01909
N5 -0.01164 -0.00600 0.02944
N6 0.01346 0.00620 -0.03284
N7 0.52308 -0.10446 -0.60858
N8 0.01031 -0.00314 -0.01854
N9 -0.00447 0.00105 0.00863
K1 0.00020 0.00022 0.00013
K2 -0.00004 0.00009 -0.00007
K3 -0.00017 0.00002 0.00026
K4 0.00023 0.00014 0.00015
K5 -0.00096 0.00046 0.00067
K6 0.00002 -0.00017 -0.00012
Rb1 -0.00005 0.00008 -0.00058
Rb2 -0.00006 -0.00024 -0.00011
Rb3 -0.00011 -0.00021 -0.00016
Rb4 -0.00013 -0.00007 -0.00031
Rb5 0.00065 0.00014 0.00040
Rb6 0.01631 -0.00554 0.01321
Rb7 0.00003 0.00017 -0.00014
Cs1 0.00814 0.00778 -0.00153
Cs2 -0.00004 -0.00009 -0.00077
Cs3 0.00068 -0.00062 -0.00151
Cs4 -0.00789 0.00383 -0.00697
Cs5 0.00895 -0.00340 -0.00620
Cs6 -0.00450 -0.00286 -0.00061
Cs7 -0.00015 0.00072 -0.00063
Tl1 0.00032 0.00041 0.00125
Tl2 0.00016 0.00029 0.00008
Tl3 -0.00044 0.00024 0.00115
Tl4 0.00082 -0.00087 0.00093
Tl5 -0.00026 -0.00015 0.00019
Tl6 -0.00022 0.00039 0.00094
Tl7 0.00005 -0.00055 0.00236

N2 moved by -0.01500 -0.00003 0.00001
N1 0.03104 0.01013 -0.02304
N2 0.52971 -0.10064 -0.56590
N3 -0.01428 0.00900 0.02208
N4 -0.03143 -0.00843 0.02428
N5 0.01131 0.00374 -0.02745
N6 -0.01186 -0.00590 0.03187
N7 -0.50513 0.09605 0.56476
N8 0.00593 -0.00167 -0.00773
N9 0.00757 -0.00293 -0.01425
K1 0.00001 0.00006 0.00020
K2 -0.00014 0.00009 0.00030
K3 0.00002 0.00006 0.00026
K4 0.00006 0.00032 0.00048
K5 0.00060 -0.00077 -0.00063
K6 0.00024 0.00008 -0.00005
Rb1 -0.00001 0.00011 0.00024
Rb2 -0.00003 -0.00039 -0.00010
Rb3 -0.00010 0.00013 0.00014
Rb4 -0.00029 -0.00022 0.00020
Rb5 -0.00100 -0.00072 -0.00101
Rb6 -0.01671 0.00632 -0.01438
Rb7 0.00020 0.00008 0.00036
Cs1 -0.00682 -0.00711 0.00046
Cs2 -0.00023 -0.00006 0.00040
Cs3 -0.00070 0.00022 0.00111
Cs4 0.00739 -0.00373 0.00712
Cs5 -0.00806 0.00439 0.00617
Cs6 0.00408 0.00209 0.00035
Cs7 -0.00040 -0.00014 0.00013
Tl1 -0.00065 -0.00139 -0.00129
Tl2 -0.00017 -0.00007 -0.00014
Tl3 0.00091 0.00067 -0.00114
Tl4 -0.00115 0.00080 -0.00059
Tl5 -0.00028 0.00004 -0.00012
Tl6 0.00038 -0.00022 -0.00066
Tl7 0.00000 -0.00001 -0.00242

N2 moved by -0.00021 0.01500 -0.00004
N1 0.00823 0.00246 -0.00699
N2 0.11730 -0.05256 -0.13104
N3 -0.01238 0.00651 0.01854
N4 -0.00831 -0.00221 0.00699
N5 0.00569 -0.00795 -0.00035
N6 -0.01059 0.00695 0.00980
N7 -0.10822 0.04335 0.12361
N8 0.00793 -0.00235 -0.01174
N9 0.00380 -0.00133 -0.00811
K1 0.00003 0.00008 0.00019
K2 -0.00012 0.00006 0.00020
K3 0.00002 0.00007 0.00027
K4 0.00009 0.00029 0.00033
K5 0.00023 -0.00035 -0.00031
K6 0.00016 0.00000 0.00000
Rb1 0.00001 0.00014 0.00005
Rb2 -0.00008 -0.00034 -0.00008
Rb3 -0.00013 0.00002 0.00005
Rb4 -0.00015 -0.00021 -0.00005
Rb5 -0.00038 -0.00118 -0.00091
Rb6 -0.00425 0.00221 -0.00362
Rb7 0.00017 0.00011 0.00024
Cs1 -0.00105 -0.00168 0.00069
Cs2 -0.00014 -0.00011 0.00000
Cs3 -0.00042 0.00002 -0.00001
Cs4 0.00087 -0.00035 0.00027
Cs5 -0.00200 0.00079 0.00171
Cs6 0.00612 0.00601 0.00102
Cs7 -0.00187 0.00141 0.00089
Tl1 -0.00016 -0.00059 -0.00051
Tl2 -0.00015 -0.00007 -0.00029
Tl3 0.00032 0.00064 -0.00035
Tl4 -0.00034 0.00029 0.00016
Tl5 -0.00035 -0.00005 -0.00026
Tl6 0.00019 0.00000 0.00008
Tl7 -0.00008 -0.00009 -0.00044

N2 moved by 0.00021 -0.01500 0.00004
N1 -0.00291 0.00041 0.00157
N2 -0.10628 0.04953 0.11955
N3 -0.00771 -0.00048 0.01405
N4 0.00200 -0.00091 -0.00157
N5 -0.00586 0.00608 0.00147
N6 0.01232 -0.00724 -0.01008
N7 0.09882 -0.03816 -0.11033
N8 0.00827 -0.00248 -0.01443
N9 -0.00059 -0.00051 0.00221
K1 0.00018 0.00021 0.00014
K2 -0.00006 0.00011 0.00003
K3 -0.00017 0.00001 0.00025
K4 0.00020 0.00017 0.00030
K5 -0.00059 0.00003 0.00037
K6 0.00010 -0.00010 -0.00018
Rb1 -0.00007 0.00005 -0.00039
Rb2 -0.00001 -0.00028 -0.00012
Rb3 -0.00009 -0.00010 -0.00008
Rb4 -0.00027 -0.00007 -0.00005
Rb5 0.00003 0.00056 0.00031
Rb6 0.00360 -0.00117 0.00191
Rb7 0.00006 0.00013 -0.00002
Cs1 0.00225 0.00212 -0.00170
Cs2 -0.00014 -0.00004 -0.00038
Cs3 0.00040 -0.00043 -0.00041
Cs4 -0.00128 0.00043 -0.00006
Cs5 0.00278 0.00030 -0.00162
Cs6 -0.00659 -0.00678 -0.00124
Cs7 0.00157 -0.00089 -0.00161
Tl1 -0.00017 -0.00039 0.00047
Tl2 0.00014 0.00028 0.00024
Tl3 0.00016 0.00029 0.00034
Tl4 -0.00001 -0.00034 0.00016
Tl5 -0.00020 -0.00005 0.00035
Tl6 -0.00002 0.00014 0.00020
Tl7 0.00014 -0.00046 0.00034

N2 moved by -0.00105 -0.00127 0.01491
N1 0.03077 0.01123 -0.02648
N2 0.58349 -0.11306 -0.72958
N3 -0.01539 0.00928 0.02235
N4 -0.03225 -0.01122 0.02723
N5 0.01470 0.01180 -0.02994
N6 -0.01432 -0.01238 0.02942
N7 -0.57738 0.10721 0.71891
N8 0.00527 -0.00095 -0.00720
N9 0.00845 -0.00395 -0.01489
K1 0.00000 0.00000 0.00025
K2 -0.00019 0.00007 0.00039
K3 0.00008 0.00011 0.00028
K4 0.00000 0.00039 0.00060
K5 0.00095 -0.00083 -0.00080
K6 0.00029 0.00007 0.00001
Rb1 0.00021 0.00007 0.00029
Rb2 -0.00001 -0.00042 0.00001
Rb3 -0.00015 0.00015 0.00011
Rb4 -0.00043 -0.00014 0.00020
Rb5 -0.00111 -0.00089 -0.00197
Rb6 -0.00768 0.00354 -0.00616
Rb7 0.00023 0.00008 0.00047
Cs1 -0.00974 -0.00895 0.00194
Cs2 -0.00011 -0.00019 0.00031
Cs3 -0.00061 0.00088 0.00193
Cs4 0.01060 -0.00440 0.00990
Cs5 -0.01080 0.00436 0.00552
Cs6 0.01085 0.00855 0.00235
Cs7 0.00454 -0.00007 0.00259
Tl1 -0.00081 -0.00138 -0.00162
Tl2 -0.00016 -0.00019 -0.00052
Tl3 0.00091 0.00095 -0.00142
Tl4 -0.00133 0.00093 -0.00085
Tl5 -0.00026 0.00023 -0.00027
Tl6 0.00074 -0.00066 -0.00053
Tl7 0.00063 -0.00022 -0.00283

N2 moved by 0.00105 0.00127 -0.01491
N1 -0.02602 -0.00854 0.02136
N2 -0.64369 0.13043 0.78036
N3 -0.00450 -0.00349 0.01000
N4 0.02644 0.00819 -0.02219
N5 -0.01506 -0.01417 0.03190
N6 0.01594 0.01278 -0.03028
N7 0.63938 -0.12256 -0.76842
N8 0.01100 -0.00384 -0.01918
N9 -0.00548 0.00211 0.00949
K1 0.00020 0.00029 0.00008
K2 0.00001 0.00011 -0.00016
K3 -0.00022 -0.00003 0.00024
K4 0.00028 0.00007 0.00002
K5 -0.00131 0.00053 0.00085
K6 -0.00003 -0.00016 -0.00018
Rb1 -0.00027 0.00012 -0.00063
Rb2 -0.00008 -0.00021 -0.00020
Rb3 -0.00007 -0.00023 -0.00014
Rb4 0.00001 -0.00014 -0.00032
Rb5 0.00075 0.00030 0.00134
Rb6 0.00729 -0.00264 0.00477
Rb7 -0.00001 0.00018 -0.00025
Cs1 0.01107 0.00955 -0.00294
Cs2 -0.00016 0.00004 -0.00069
Cs3 0.00061 -0.00130 -0.00237
Cs4 -0.01131 0.00467 -0.01007
Cs5 0.01184 -0.00338 -0.00555
Cs6 -0.01123 -0.00926 -0.00249
Cs7 -0.00517 0.00067 -0.00303
Tl1 0.00050 0.00043 0.00160
Tl2 0.00014 0.00040 0.00046
Tl3 -0.00046 -0.00004 0.00143
Tl4 0.00102 -0.00102 0.00121
Tl5 -0.00029 -0.00033 0.00034
Tl6 -0.00058 0.00082 0.00084
Tl7 -0.00058 -0.00035 0.00279

N3 moved by 0.01500 0.00003 -0.00001
N1 0.00431 0.00198 -0.00352
N2 0.00591 -0.00105 -0.00637
N3 -0.35434 0.08062 0.52391
N4 -0.00375 -0.00290 0.00374
N5 0.00612 0.00579 -0.00893
N6 -0.00315 -0.00331 0.01124
N7 -0.00610 0.00080 0.00766
N8 0.00546 -0.01624 -0.09414
N9 0.33723 -0.06967 -0.43430
K1 0.00011 0.00014 0.00016
K2 -0.00009 0.00008 0.00014
K3 -0.00008 0.00009 0.00025
K4 0.00014 0.00028 0.00032
K5 -0.00359 0.00154 0.00351
K6 0.00014 0.00001 0.00001
Rb1 -0.00004 0.00019 -0.00024
Rb2 -0.00005 -0.00037 -0.00016
Rb3 -0.00012 -0.00006 -0.00019
Rb4 -0.00018 -0.00019 -0.00029
Rb5 0.00260 -0.00029 -0.00053
Rb6 -0.00022 0.00065 -0.00052
Rb7 0.00014 0.00008 0.00015
Cs1 0.00609 -0.00084 0.00052
Cs2 -0.00014 -0.00013 -0.00018
Cs3 0.00103 0.00074 -0.00149
Cs4 0.00099 0.00325 0.00340
Cs5 0.00069 0.00073 -0.00026
Cs6 0.00086 -0.00004 -0.00251
Cs7 -0.00025 -0.00222 -0.00048
Tl1 -0.00022 -0.00047 -0.00010
Tl2 0.00001 0.00003 0.00007
Tl3 0.00053 0.00051 -0.00020
Tl4 -0.00027 0.00011 0.00009
Tl5 -0.00020 0.00013 -0.00002
Tl6 0.00017 -0.00001 0.00000
Tl7 0.00026 0.00003 -0.00076

N3 moved by -0.01500 -0.00003 0.00001
N1 0.00067 0.00083 -0.00169
N2 -0.00269 0.00352 0.00436
N3 0.33439 -0.07847 -0.51616
N4 -0.00220 -0.00020 0.00145
N5 -0.00643 -0.00779 0.01069
N6 0.00481 0.00349 -0.01203
N7 0.00448 -0.00132 -0.00405
N8 0.01191 0.01178 0.06980
N9 -0.33584 0.07118 0.45141
K1 0.00010 0.00015 0.00017
K2 -0.00009 0.00010 0.00010
K3 -0.00007 -0.00001 0.00027
K4 0.00015 0.00018 0.00030
K5 0.00323 -0.00183 -0.00344
K6 0.00012 -0.00010 -0.00019
Rb1 -0.00002 0.00000 -0.00009
Rb2 -0.00004 -0.00025 -0.00004
Rb3 -0.00010 -0.00002 0.00016
Rb4 -0.00024 -0.00010 0.00018
Rb5 -0.00294 -0.00030 -0.00012
Rb6 -0.00036 0.00032 -0.00104
Rb7 0.00009 0.00017 0.00007
Cs1 -0.00433 0.00131 -0.00148
Cs2 -0.00013 -0.00003 -0.00020
Cs3 -0.00107 -0.00113 0.00106
Cs4 -0.00151 -0.00312 -0.00329
Cs5 0.00017 0.00032 0.00030
Cs6 -0.00124 -0.00066 0.00228
Cs7 -0.00010 0.00271 -0.00022
Tl1 -0.00010 -0.00051 0.00006
Tl2 -0.00002 0.00020 -0.00012
Tl3 -0.00005 0.00041 0.00020
Tl4 -0.00007 -0.00017 0.00024
Tl5 -0.00035 -0.00023 0.00009
Tl6 0.00000 0.00016 0.00028
Tl7 -0.00021 -0.00058 0.00069

N3 moved by -0.00021 0.01500 -0.00004
N1 0.00212 0.00163 -0.00246
N2 -0.00442 0.00466 0.00530
N3 0.07065 -0.08034 -0.13762
N4 -0.00226 -0.00058 0.00175
N5 0.00342 0.00258 -0.00307
N6 -0.00068 -0.00101 0.00468
N7 0.00451 -0.00037 -0.00521
N8 -0.00586 -0.04412 0.01328
N9 -0.06782 0.11281 0.12176
K1 0.00010 0.00014 0.00018
K2 -0.00009 0.00010 0.00007
K3 -0.00006 0.00003 0.00028
K4 0.00014 0.00023 0.00033
K5 0.00052 -0.00104 -0.00087
K6 0.00011 -0.00005 -0.00001
Rb1 -0.00004 0.00008 -0.00012
Rb2 -0.00005 -0.00031 -0.00009
Rb3 -0.00010 -0.00001 0.00007
Rb4 -0.00021 -0.00016 -0.00002
Rb5 -0.00085 -0.00053 -0.00049
Rb6 -0.00050 0.00036 -0.00069
Rb7 0.00011 0.00015 0.00011
Cs1 -0.00044 0.00100 -0.00093
Cs2 -0.00010 -0.00013 -0.00025
Cs3 0.00105 0.00190 -0.00313
Cs4 0.00149 0.00436 0.00425
Cs5 0.00026 0.00048 0.00018
Cs6 -0.00047 -0.00141 0.00132
Cs7 -0.00047 -0.00005 0.00099
Tl1 -0.00036 -0.00025 0.00004
Tl2 0.00004 0.00011 -0.00008
Tl3 0.00022 0.00034 0.00006
Tl4 0.00001 -0.00010 0.00021
Tl5 -0.00025 -0.00002 -0.00002
Tl6 0.00020 -0.00004 0.00013
Tl7 0.00007 -0.00046 0.00010

N3 moved by 0.00021 -0.01500 0.00004
N1 0.00287 0.00120 -0.00278
N2 0.00776 -0.00225 -0.00740
N3 -0.09532 0.09137 0.17899
N4 -0.00373 -0.00252 0.00346
N5 -0.00374 -0.00461 0.00486
N6 0.00237 0.00121 -0.00547
N7 -0.00619 -0.00017 0.00891
N8 0.02199 0.03876 -0.03944
N9 0.07581 -0.11931 -0.13628
K1 0.00011 0.00015 0.00015
K2 -0.00009 0.00008 0.00017
K3 -0.00008 0.00005 0.00024
K4 0.00015 0.00023 0.00030
K5 -0.00095 0.00077 0.00099
K6 0.00015 -0.00005 -0.00017
Rb1 -0.00002 0.00011 -0.00021
Rb2 -0.00004 -0.00032 -0.00011
Rb3 -0.00011 -0.00007 -0.00010
Rb4 -0.00021 -0.00013 -0.00009
Rb5 0.00055 -0.00006 -0.00012
Rb6 -0.00008 0.00061 -0.00086
Rb7 0.00013 0.00010 0.00011
Cs1 0.00167 -0.00039 -0.00008
Cs2 -0.00018 -0.00002 -0.00013
Cs3 -0.00105 -0.00229 0.00269
Cs4 -0.00211 -0.00437 -0.00430
Cs5 0.00060 0.00056 -0.00013
Cs6 0.00003 0.00081 -0.00154
Cs7 0.00013 0.00051 -0.00173
Tl1 0.00003 -0.00073 -0.00008
Tl2 -0.00005 0.00011 0.00002
Tl3 0.00026 0.00057 -0.00006
Tl4 -0.00035 0.00004 0.00012
Tl5 -0.00030 -0.00008 0.00009
Tl6 -0.00002 0.00019 0.00015
Tl7 -0.00001 -0.00009 -0.00017

N3 moved by -0.00105 -0.00127 0.01491
N1 -0.00073 -0.00002 0.00009
N2 -0.00401 0.00329 0.00484
N3 0.55537 -0.15854 -1.05769
N4 0.00051 0.00051 -0.00107
N5 -0.00578 -0.00562 0.01042
N6 0.00514 0.00381 -0.01150
N7 0.00525 -0.00158 -0.00570
N8 -0.06730 0.02573 0.09010
N9 -0.49165 0.13396 0.96725
K1 0.00009 0.00015 0.00016
K2 -0.00009 0.00009 0.00004
K3 -0.00005 -0.00002 0.00022
K4 0.00014 0.00016 0.00025
K5 0.00559 -0.00334 -0.00687
K6 0.00014 -0.00017 -0.00035
Rb1 -0.00004 -0.00009 0.00000
Rb2 -0.00006 -0.00020 -0.00007
Rb3 -0.00006 -0.00002 0.00018
Rb4 -0.00025 -0.00007 0.00027
Rb5 -0.00500 -0.00129 -0.00176
Rb6 -0.00047 0.00037 -0.00117
Rb7 0.00010 0.00017 0.00009
Cs1 0.00556 -0.00057 -0.00069
Cs2 -0.00004 0.00004 -0.00035
Cs3 -0.00116 -0.00284 0.00415
Cs4 0.00060 0.00068 0.00130
Cs5 0.00009 0.00041 0.00043
Cs6 -0.00150 0.00132 0.00422
Cs7 -0.00040 0.00458 0.00004
Tl1 -0.00015 -0.00023 0.00047
Tl2 -0.00014 0.00017 -0.00033
Tl3 -0.00014 0.00066 0.00056
Tl4 0.00006 -0.00042 0.00064
Tl5 -0.00008 -0.00016 0.00006
Tl6 0.00002 0.00016 0.00111
Tl7 0.00044 -0.00109 0.00066

N3 moved by 0.00105 0.00127 -0.01491
N1 0.00577 0.00287 -0.00537
N2 0.00719 -0.00079 -0.00676
N3 -0.51389 0.14462 0.99787
N4 -0.00653 -0.00364 0.00630
N5 0.00536 0.00350 -0.00851
N6 -0.00344 -0.00362 0.01056
N7 -0.00682 0.00107 0.00924
N8 0.08003 -0.02895 -0.11358
N9 0.43666 -0.11764 -0.88285
K1 0.00011 0.00013 0.00018
K2 -0.00008 0.00009 0.00019
K3 -0.00009 0.00010 0.00030
K4 0.00014 0.00030 0.00038
K5 -0.00583 0.00297 0.00676
K6 0.00012 0.00008 0.00017
Rb1 -0.00002 0.00028 -0.00033
Rb2 -0.00003 -0.00042 -0.00013
Rb3 -0.00015 -0.00007 -0.00020
Rb4 -0.00017 -0.00022 -0.00038
Rb5 0.00453 0.00069 0.00108
Rb6 -0.00011 0.00060 -0.00039
Rb7 0.00013 0.00008 0.00013
Cs1 -0.00423 0.00118 -0.00031
Cs2 -0.00023 -0.00020 -0.00003
Cs3 0.00135 0.00264 -0.00490
Cs4 -0.00121 -0.00074 -0.00127
Cs5 0.00075 0.00065 -0.00038
Cs6 0.00110 -0.00207 -0.00439
Cs7 0.00007 -0.00396 -0.00074
Tl1 -0.00018 -0.00075 -0.00052
Tl2 0.00013 0.00006 0.00027
Tl3 0.00063 0.00024 -0.00056
Tl4 -0.00039 0.00035 -0.00031
Tl5 -0.00046 0.00006 0.00000
Tl6 0.00015 0.00001 -0.00082
Tl7 -0.00035 0.00052 -0.00071

N4 moved by 0.01500 0.00003 -0.00001
N1 0.60753 0.20086 -0.51408
N2 0.03000 -0.00356 -0.02889
N3 -0.01075 0.00368 0.01978
N4 -0.62841 -0.20303 0.51856
N5 0.00541 0.00526 -0.01205
N6 -0.00484 -0.00848 0.01311
N7 -0.02788 0.00498 0.02967
N8 0.00899 -0.00081 -0.01235
N9 0.00119 -0.00176 -0.00537
K1 -0.00005 0.00003 0.00024
K2 -0.00024 0.00010 0.00036
K3 0.00010 0.00008 0.00025
K4 -0.00003 0.00034 0.00054
K5 0.00043 -0.00056 -0.00104
K6 0.00019 0.00009 -0.00006
Rb1 0.00002 0.00010 0.00025
Rb2 -0.00010 -0.00040 -0.00002
Rb3 -0.00009 0.00016 0.00005
Rb4 -0.00018 -0.00016 0.00001
Rb5 -0.00103 -0.00067 -0.00033
Rb6 0.01081 0.00408 -0.00947
Rb7 0.00023 0.00005 0.00034
Cs1 0.01201 -0.01021 0.00019
Cs2 0.00001 -0.00007 0.00028
Cs3 -0.00007 -0.00038 0.00076
Cs4 0.00008 -0.00031 0.00075
Cs5 0.01568 0.00751 0.01303
Cs6 -0.00778 0.00485 0.00003
Cs7 -0.01063 -0.00178 -0.00725
Tl1 0.00026 -0.00197 -0.00110
Tl2 -0.00060 -0.00005 -0.00057
Tl3 0.00060 0.00149 -0.00126
Tl4 -0.00126 0.00046 -0.00081
Tl5 -0.00004 -0.00028 -0.00034
Tl6 0.00093 -0.00005 -0.00083
Tl7 -0.00047 0.00041 -0.00235

N4 moved by -0.01500 -0.00003 0.00001
N1 -0.63847 -0.21772 0.56030
N2 -0.02694 0.00610 0.02703
N3 -0.00919 0.00221 0.01267
N4 0.65847 0.21959 -0.56445
N5 -0.00582 -0.00744 0.01403
N6 0.00658 0.00876 -0.01413
N7 0.02639 -0.00553 -0.02623
N8 0.00727 -0.00399 -0.01396
N9 0.00189 -0.00012 -0.00020
K1 0.00026 0.00026 0.00009
K2 0.00007 0.00007 -0.00013
K3 -0.00024 0.00000 0.00027
K4 0.00032 0.00012 0.00008
K5 -0.00079 0.00026 0.00106
K6 0.00007 -0.00018 -0.00012
Rb1 -0.00008 0.00009 -0.00059
Rb2 0.00000 -0.00022 -0.00018
Rb3 -0.00012 -0.00024 -0.00007
Rb4 -0.00024 -0.00012 -0.00013
Rb5 0.00067 0.00007 -0.00030
Rb6 -0.01147 -0.00318 0.00810
Rb7 0.00000 0.00020 -0.00012
Cs1 -0.01086 0.01100 -0.00119
Cs2 -0.00029 -0.00007 -0.00066
Cs3 0.00005 -0.00004 -0.00116
Cs4 -0.00042 0.00054 -0.00083
Cs5 -0.01497 -0.00669 -0.01336
Cs6 0.00744 -0.00558 -0.00022
Cs7 0.01035 0.00226 0.00657
Tl1 -0.00059 0.00099 0.00106
Tl2 0.00059 0.00027 0.00053
Tl3 -0.00011 -0.00060 0.00127
Tl4 0.00094 -0.00052 0.00114
Tl5 -0.00051 0.00018 0.00041
Tl6 -0.00077 0.00022 0.00112
Tl7 0.00053 -0.00095 0.00228

N4 moved by -0.00021 0.01500 -0.00004
N1 0.20622 0.08055 -0.18086
N2 0.00832 0.00068 -0.01010
N3 -0.01134 0.00390 0.01826
N4 -0.20745 -0.09133 0.18339
N5 0.00147 0.00039 -0.00283
N6 -0.00087 -0.00226 0.00402
N7 -0.00853 0.00031 0.01014
N8 0.00812 -0.00157 -0.01196
N9 0.00187 -0.00143 -0.00529
K1 0.00001 0.00006 0.00028
K2 -0.00011 0.00008 0.00024
K3 0.00003 0.00003 0.00025
K4 0.00004 0.00033 0.00049
K5 0.00001 0.00000 -0.00051
K6 0.00011 0.00007 0.00006
Rb1 -0.00003 0.00011 0.00003
Rb2 -0.00006 -0.00034 -0.00008
Rb3 -0.00012 0.00005 -0.00001
Rb4 -0.00020 -0.00021 -0.00002
Rb5 -0.00045 -0.00054 -0.00054
Rb6 0.00428 0.00080 -0.00443
Rb7 0.00014 0.00019 0.00019
Cs1 0.00458 -0.00180 -0.00078
Cs2 -0.00019 -0.00005 -0.00008
Cs3 -0.00009 -0.00072 -0.00006
Cs4 -0.00097 0.00104 0.00071
Cs5 0.00598 0.00316 0.00325
Cs6 -0.00684 0.00784 0.00024
Cs7 -0.00304 0.00006 -0.00223
Tl1 -0.00026 -0.00065 -0.00057
Tl2 -0.00019 0.00031 0.00003
Tl3 0.00037 0.00105 -0.00019
Tl4 0.00007 -0.00019 0.00012
Tl5 0.00002 -0.00005 -0.00020
Tl6 0.00002 0.00046 -0.00061
Tl7 -0.00091 -0.00036 -0.00037

N4 moved by 0.00021 -0.01500 0.00004
N1 -0.19817 -0.06910 0.17226
N2 -0.00477 0.00171 0.00788
N3 -0.00866 0.00201 0.01420
N4 0.19838 0.07970 -0.17471
N5 -0.00178 -0.00243 0.00460
N6 0.00251 0.00237 -0.00487
N7 0.00663 -0.00077 -0.00632
N8 0.00816 -0.00322 -0.01435
N9 0.00120 -0.00046 -0.00030
K1 0.00020 0.00023 0.00006
K2 -0.00006 0.00010 -0.00001
K3 -0.00018 0.00005 0.00027
K4 0.00025 0.00013 0.00014
K5 -0.00036 -0.00031 0.00056
K6 0.00015 -0.00016 -0.00024
Rb1 -0.00004 0.00007 -0.00036
Rb2 -0.00003 -0.00029 -0.00012
Rb3 -0.00010 -0.00013 -0.00002
Rb4 -0.00022 -0.00008 -0.00009
Rb5 0.00008 -0.00004 -0.00006
Rb6 -0.00473 0.00024 0.00279
Rb7 0.00010 0.00005 0.00003
Cs1 -0.00319 0.00226 -0.00016
Cs2 -0.00008 -0.00010 -0.00030
Cs3 0.00009 0.00032 -0.00033
Cs4 0.00029 -0.00088 -0.00053
Cs5 -0.00509 -0.00205 -0.00308
Cs6 0.00650 -0.00866 -0.00051
Cs7 0.00249 0.00042 0.00133
Tl1 -0.00006 -0.00036 0.00052
Tl2 0.00018 -0.00009 -0.00009
Tl3 0.00012 -0.00013 0.00018
Tl4 -0.00040 0.00012 0.00020
Tl5 -0.00055 -0.00006 0.00026
Tl6 0.00017 -0.00030 0.00089
Tl7 0.00098 -0.00018 0.00028

N4 moved by -0.00105 -0.00127 0.01491
N1 -0.62439 -0.21254 0.56313
N2 -0.02257 0.00563 0.02536
N3 -0.00868 0.00197 0.01212
N4 0.62430 0.21383 -0.58694
N5 -0.00569 -0.00694 0.01516
N6 0.00671 0.00765 -0.01588
N7 0.02386 -0.00521 -0.02487
N8 0.00790 -0.00370 -0.01521
N9 0.00118 -0.00006 0.00160
K1 0.00029 0.00028 0.00005
K2 -0.00001 0.00010 -0.00027
K3 -0.00030 -0.00003 0.00025
K4 0.00040 0.00008 -0.00001
K5 -0.00069 -0.00008 0.00110
K6 0.00005 -0.00020 -0.00021
Rb1 0.00010 0.00009 -0.00059
Rb2 -0.00001 -0.00024 -0.00011
Rb3 -0.00011 -0.00020 -0.00002
Rb4 -0.00032 -0.00003 -0.00030
Rb5 0.00042 0.00006 -0.00024
Rb6 -0.01311 -0.00326 0.00717
Rb7 0.00003 0.00020 -0.00018
Cs1 -0.01003 0.00970 -0.00087
Cs2 -0.00029 -0.00002 -0.00112
Cs3 0.00010 0.00020 -0.00068
Cs4 0.00095 0.00086 0.00153
Cs5 -0.00482 -0.00196 -0.00588
Cs6 0.01001 -0.00945 -0.00003
Cs7 0.01445 0.00348 0.01748
Tl1 -0.00048 0.00060 0.00121
Tl2 0.00054 0.00024 0.00045
Tl3 -0.00007 -0.00093 0.00124
Tl4 0.00082 -0.00015 0.00106
Tl5 -0.00082 0.00027 0.00021
Tl6 -0.00044 0.00019 0.00167
Tl7 0.00071 -0.00044 0.00260

N4 moved by 0.00105 0.00127 -0.01491
N1 0.57502 0.19796 -0.53922
N2 0.02566 -0.00316 -0.02720
N3 -0.01129 0.00393 0.02032
N4 -0.57632 -0.19965 0.56303
N5 0.00531 0.00478 -0.01323
N6 -0.00501 -0.00736 0.01493
N7 -0.02531 0.00463 0.02828
N8 0.00832 -0.00113 -0.01105
N9 0.00193 -0.00181 -0.00722
K1 -0.00008 0.00001 0.00029
K2 -0.00017 0.00008 0.00051
K3 0.00016 0.00011 0.00027
K4 -0.00011 0.00038 0.00064
K5 0.00032 -0.00022 -0.00106
K6 0.00021 0.00011 0.00003
Rb1 -0.00016 0.00009 0.00025
Rb2 -0.00008 -0.00038 -0.00009
Rb3 -0.00011 0.00012 0.00000
Rb4 -0.00010 -0.00025 0.00019
Rb5 -0.00077 -0.00065 -0.00039
Rb6 0.01239 0.00418 -0.00864
Rb7 0.00020 0.00005 0.00040
Cs1 0.01135 -0.00918 -0.00021
Cs2 0.00002 -0.00013 0.00076
Cs3 -0.00011 -0.00060 0.00027
Cs4 -0.00119 -0.00058 -0.00178
Cs5 0.00558 0.00295 0.00575
Cs6 -0.01043 0.00879 -0.00025
Cs7 -0.01448 -0.00287 -0.01769
Tl1 0.00016 -0.00157 -0.00125
Tl2 -0.00056 -0.00002 -0.00051
Tl3 0.00054 0.00183 -0.00124
Tl4 -0.00113 0.00007 -0.00073
Tl5 0.00029 -0.00037 -0.00014
Tl6 0.00059 -0.00002 -0.00139
Tl7 -0.00064 -0.00013 -0.00265

N5 moved by 0.01500 0.00003 -0.00001
N1 -0.00275 -0.00149 0.00167
N2 -0.00979 0.00688 0.01345
N3 -0.00374 0.00657 0.01141
N4 0.00261 0.00014 -0.00239
N5 -0.18235 -0.15916 0.41413
N6 0.17787 0.14918 -0.41893
N7 0.00771 -0.00583 -0.00963
N8 0.00959 -0.00240 -0.01514
N9 -0.00179 0.00035 0.00508
K1 0.00018 0.00019 0.00011
K2 -0.00009 0.00013 0.00000
K3 -0.00010 0.00004 0.00031
K4 0.00021 0.00017 0.00011
K5 -0.00099 0.00017 0.00045
K6 0.00010 -0.00011 -0.00026
Rb1 -0.00014 0.00017 -0.00026
Rb2 -0.00015 -0.00034 -0.00015
Rb3 -0.00007 -0.00007 0.00010
Rb4 -0.00005 -0.00016 -0.00038
Rb5 0.00134 -0.00170 0.00258
Rb6 0.00246 0.00902 0.00527
Rb7 0.00010 0.00009 0.00002
Cs1 0.00355 -0.00573 -0.00150
Cs2 -0.00019 0.00002 -0.00032
Cs3 -0.00079 -0.00151 -0.00428
Cs4 -0.00067 -0.00053 0.00003
Cs5 0.00190 0.00484 -0.00480
Cs6 -0.00186 0.00025 -0.00013
Cs7 -0.00093 -0.00039 -0.00006
Tl1 0.00016 -0.00042 0.00054
Tl2 -0.00001 0.00012 -0.00001
Tl3 0.00027 0.00045 0.00042
Tl4 0.00005 -0.00010 0.00113
Tl5 -0.00035 0.00008 0.00008
Tl6 -0.00003 0.00031 0.00043
Tl7 -0.00127 0.00076 0.00092

N5 moved by -0.01500 -0.00003 0.00001
N1 0.00783 0.00434 -0.00695
N2 0.01323 -0.00441 -0.01593
N3 -0.01630 -0.00076 0.02113
N4 -0.00865 -0.00325 0.00765
N5 0.19134 0.15436 -0.40444
N6 -0.18533 -0.14624 0.41036
N7 -0.00954 0.00542 0.01370
N8 0.00662 -0.00244 -0.01113
N9 0.00485 -0.00231 -0.01082
K1 0.00003 0.00010 0.00023
K2 -0.00009 0.00005 0.00023
K3 -0.00004 0.00004 0.00021
K4 0.00008 0.00029 0.00052
K5 0.00065 -0.00046 -0.00043
K6 0.00016 0.00002 0.00009
Rb1 0.00008 0.00002 -0.00008
Rb2 0.00006 -0.00028 -0.00005
Rb3 -0.00014 -0.00001 -0.00013
Rb4 -0.00037 -0.00013 0.00027
Rb5 -0.00166 0.00117 -0.00332
Rb6 -0.00309 -0.00813 -0.00690
Rb7 0.00013 0.00016 0.00021
Cs1 -0.00231 0.00640 0.00048
Cs2 -0.00008 -0.00018 -0.00007
Cs3 0.00078 0.00115 0.00397
Cs4 0.00013 0.00067 0.00008
Cs5 -0.00107 -0.00386 0.00490
Cs6 0.00143 -0.00097 -0.00010
Cs7 0.00057 0.00086 -0.00063
Tl1 -0.00050 -0.00056 -0.00059
Tl2 0.00000 0.00010 -0.00006
Tl3 0.00022 0.00047 -0.00043
Tl4 -0.00039 0.00003 -0.00081
Tl5 -0.00020 -0.00018 -0.00001
Tl6 0.00021 -0.00016 -0.00014
Tl7 0.00135 -0.00133 -0.00100

N5 moved by -0.00021 0.01500 -0.00004
N1 -0.00369 -0.00033 0.00207
N2 -0.00299 -0.00586 0.01080
N3 -0.00336 0.00655 0.01255
N4 0.00332 -0.00008 -0.00268
N5 -0.15559 -0.17684 0.38513
N6 0.14646 0.15725 -0.37920
N7 0.00859 0.00956 -0.01922
N8 0.00904 -0.00230 -0.01496
N9 -0.00140 0.00123 0.00443
K1 0.00020 0.00020 0.00012
K2 -0.00010 0.00015 0.00013
K3 -0.00017 0.00005 0.00029
K4 0.00023 0.00019 0.00016
K5 -0.00083 -0.00008 0.00078
K6 0.00008 -0.00014 -0.00030
Rb1 -0.00015 0.00014 -0.00030
Rb2 -0.00016 -0.00036 -0.00022
Rb3 -0.00002 -0.00001 -0.00004
Rb4 -0.00010 -0.00021 -0.00010
Rb5 -0.00025 0.00061 0.00137
Rb6 0.00314 0.01150 0.00697
Rb7 0.00008 0.00010 -0.00003
Cs1 0.00239 -0.00516 -0.00072
Cs2 -0.00020 0.00004 -0.00028
Cs3 -0.00051 -0.00091 -0.00338
Cs4 -0.00039 -0.00063 0.00031
Cs5 0.00220 0.00417 -0.00428
Cs6 -0.00550 0.00154 -0.00145
Cs7 -0.00038 -0.00059 -0.00043
Tl1 0.00027 -0.00056 0.00041
Tl2 0.00005 0.00031 0.00034
Tl3 0.00037 0.00005 0.00039
Tl4 -0.00011 -0.00007 0.00090
Tl5 -0.00035 -0.00003 0.00024
Tl6 0.00004 0.00017 0.00028
Tl7 -0.00026 0.00033 -0.00006

N5 moved by 0.00021 -0.01500 0.00004
N1 0.00876 0.00322 -0.00729
N2 0.00653 0.00840 -0.01318
N3 -0.01679 -0.00073 0.02004
N4 -0.00928 -0.00304 0.00789
N5 0.15343 0.18424 -0.37893
N6 -0.14301 -0.16683 0.37389
N7 -0.01058 -0.00977 0.02299
N8 0.00715 -0.00250 -0.01125
N9 0.00450 -0.00324 -0.01029
K1 0.00001 0.00009 0.00021
K2 -0.00008 0.00003 0.00010
K3 0.00003 0.00003 0.00023
K4 0.00005 0.00027 0.00047
K5 0.00045 -0.00022 -0.00075
K6 0.00018 0.00005 0.00013
Rb1 0.00008 0.00005 -0.00004
Rb2 0.00008 -0.00026 0.00002
Rb3 -0.00019 -0.00007 0.00001
Rb4 -0.00032 -0.00008 0.00000
Rb5 -0.00010 -0.00125 -0.00195
Rb6 -0.00366 -0.01045 -0.00838
Rb7 0.00015 0.00015 0.00025
Cs1 -0.00114 0.00583 -0.00031
Cs2 -0.00007 -0.00019 -0.00010
Cs3 0.00055 0.00056 0.00312
Cs4 -0.00015 0.00076 -0.00021
Cs5 -0.00137 -0.00319 0.00439
Cs6 0.00525 -0.00231 0.00124
Cs7 0.00001 0.00108 -0.00025
Tl1 -0.00060 -0.00040 -0.00046
Tl2 -0.00006 -0.00009 -0.00040
Tl3 0.00011 0.00086 -0.00039
Tl4 -0.00023 0.00001 -0.00059
Tl5 -0.00019 -0.00007 -0.00017
Tl6 0.00013 -0.00002 0.00000
Tl7 0.00036 -0.00091 -0.00004

N5 moved by -0.00105 -0.00127 0.01491
N1 0.01755 0.00703 -0.01504
N2 0.03088 0.00105 -0.03205
N3 -0.02060 -0.00163 0.02522
N4 -0.01679 -0.00561 0.01628
N5 0.40541 0.38415 -1.03262
N6 -0.40533 -0.37779 1.02383
N7 -0.03110 -0.00133 0.03539
N8 0.00288 -0.00272 -0.00674
N9 0.01080 -0.00236 -0.01818
K1 -0.00012 -0.00005 0.00030
K2 -0.00021 0.00001 0.00031
K3 0.00022 0.00010 0.00022
K4 -0.00016 0.00041 0.00079
K5 0.00045 -0.00041 -0.00174
K6 0.00034 0.00021 0.00051
Rb1 0.00031 -0.00012 0.00006
Rb2 0.00019 -0.00024 0.00029
Rb3 -0.00025 0.00002 -0.00008
Rb4 -0.00056 -0.00010 0.00055
Rb5 0.00029 0.00339 -0.00598
Rb6 -0.00431 -0.01167 -0.00849
Rb7 0.00018 0.00020 0.00041
Cs1 -0.00563 0.01677 0.00265
Cs2 0.00008 -0.00041 -0.00005
Cs3 0.00283 0.00420 0.01065
Cs4 0.00047 0.00183 -0.00083
Cs5 -0.00556 -0.00866 0.00799
Cs6 0.01485 -0.00466 0.00405
Cs7 0.00158 0.00147 -0.00066
Tl1 -0.00096 -0.00062 -0.00124
Tl2 -0.00006 -0.00014 -0.00083
Tl3 0.00038 0.00075 -0.00105
Tl4 -0.00082 0.00028 -0.00188
Tl5 -0.00008 -0.00017 -0.00037
Tl6 0.00034 -0.00052 -0.00032
Tl7 0.00248 -0.00268 -0.00136

N5 moved by 0.00105 0.00127 -0.01491
N1 -0.01265 -0.00418 0.00990
N2 -0.02803 0.00183 0.03000
N3 0.00089 0.00762 0.00705
N4 0.01095 0.00255 -0.01123
N5 -0.45978 -0.43613 1.14122
N6 0.46126 0.42771 -1.13195
N7 0.02966 0.00066 -0.03168
N8 0.01340 -0.00217 -0.01971
N9 -0.00795 0.00051 0.01295
K1 0.00033 0.00035 0.00003
K2 0.00003 0.00017 -0.00008
K3 -0.00037 -0.00003 0.00030
K4 0.00045 0.00004 -0.00017
K5 -0.00089 0.00016 0.00172
K6 -0.00009 -0.00031 -0.00070
Rb1 -0.00037 0.00031 -0.00038
Rb2 -0.00028 -0.00038 -0.00048
Rb3 0.00003 -0.00011 0.00006
Rb4 0.00015 -0.00018 -0.00066
Rb5 -0.00072 -0.00421 0.00582
Rb6 0.00383 0.01273 0.00705
Rb7 0.00005 0.00006 -0.00019
Cs1 0.00698 -0.01638 -0.00360
Cs2 -0.00036 0.00026 -0.00033
Cs3 -0.00288 -0.00467 -0.01119
Cs4 -0.00104 -0.00173 0.00094
Cs5 0.00661 0.00987 -0.00811
Cs6 -0.01542 0.00392 -0.00422
Cs7 -0.00199 -0.00102 -0.00001
Tl1 0.00065 -0.00035 0.00121
Tl2 0.00004 0.00035 0.00077
Tl3 0.00009 0.00016 0.00107
Tl4 0.00051 -0.00036 0.00225
Tl5 -0.00048 0.00008 0.00044
Tl6 -0.00017 0.00068 0.00062
Tl7 -0.00245 0.00217 0.00129

N6 moved by 0.01500 0.00003 -0.00001
N1 0.00816 0.00367 -0.00686
N2 0.01449 -0.01006 -0.01658
N3 -0.01400 0.00135 0.02017
N4 -0.00874 -0.00330 0.00800
N5 0.18602 0.14438 -0.40633
N6 -0.19940 -0.14014 0.41540
N7 -0.00588 0.00754 0.01060
N8 0.00636 -0.00220 -0.01114
N9 0.00453 -0.00179 -0.00895
K1 0.00003 0.00009 0.00021
K2 -0.00008 -0.00002 0.00027
K3 -0.00003 0.00004 0.00018
K4 0.00007 0.00031 0.00051
K5 0.00013 -0.00045 -0.00009
K6 0.00015 0.00001 0.00002
Rb1 0.00007 0.00004 -0.00015
Rb2 0.00005 -0.00030 -0.00003
Rb3 -0.00013 0.00000 -0.00014
Rb4 -0.00037 -0.00016 0.00020
Rb5 -0.00003 0.00204 -0.00495
Rb6 -0.00129 -0.00532 -0.00513
Rb7 0.00010 0.00020 0.00017
Cs1 -0.00083 0.00607 0.00024
Cs2 -0.00002 -0.00013 -0.00006
Cs3 0.00162 0.00162 0.00462
Cs4 -0.00028 0.00074 -0.00045
Cs5 0.00132 -0.00121 0.00220
Cs6 0.00621 -0.00249 0.00064
Cs7 0.00006 0.00115 -0.00025
Tl1 -0.00032 -0.00049 -0.00049
Tl2 0.00009 0.00017 0.00011
Tl3 0.00000 0.00062 -0.00035
Tl4 -0.00013 -0.00017 -0.00096
Tl5 -0.00012 -0.00017 -0.00019
Tl6 0.00033 0.00009 -0.00005
Tl7 0.00186 -0.00176 -0.00038

N6 moved by -0.01500 -0.00003 0.00001
N1 -0.00307 -0.00085 0.00160
N2 -0.01094 0.01257 0.01410
N3 -0.00603 0.00450 0.01234
N4 0.00273 0.00023 -0.00275
N5 -0.17719 -0.14935 0.41602
N6 0.19199 0.14291 -0.42391
N7 0.00389 -0.00773 -0.00657
N8 0.00986 -0.00258 -0.01509
N9 -0.00142 -0.00015 0.00318
K1 0.00018 0.00020 0.00013
K2 -0.00009 0.00019 -0.00003
K3 -0.00012 0.00004 0.00034
K4 0.00021 0.00015 0.00012
K5 -0.00050 0.00016 0.00011
K6 0.00012 -0.00010 -0.00019
Rb1 -0.00013 0.00015 -0.00019
Rb2 -0.00014 -0.00033 -0.00017
Rb3 -0.00008 -0.00008 0.00011
Rb4 -0.00005 -0.00012 -0.00030
Rb5 -0.00027 -0.00258 0.00425
Rb6 0.00075 0.00613 0.00343
Rb7 0.00013 0.00005 0.00005
Cs1 0.00210 -0.00533 -0.00124
Cs2 -0.00025 -0.00002 -0.00033
Cs3 -0.00163 -0.00201 -0.00500
Cs4 -0.00029 -0.00059 0.00055
Cs5 -0.00039 0.00223 -0.00216
Cs6 -0.00679 0.00174 -0.00082
Cs7 -0.00044 -0.00067 -0.00042
Tl1 0.00000 -0.00050 0.00045
Tl2 -0.00010 0.00005 -0.00017
Tl3 0.00048 0.00030 0.00036
Tl4 -0.00020 0.00010 0.00127
Tl5 -0.00043 0.00006 0.00026
Tl6 -0.00015 0.00007 0.00034
Tl7 -0.00177 0.00117 0.00032

N6 moved by -0.00021 0.01500 -0.00004
N1 0.01029 0.00432 -0.00877
N2 0.00754 0.00869 -0.01264
N3 -0.01340 0.00178 0.01965
N4 -0.01162 -0.00400 0.00935
N5 0.14449 0.16586 -0.37353
N6 -0.13738 -0.17572 0.37037
N7 -0.01435 -0.00081 0.02023
N8 0.00715 -0.00290 -0.01186
N9 0.00370 -0.00210 -0.00774
K1 0.00002 0.00007 0.00022
K2 -0.00009 0.00003 0.00010
K3 0.00004 0.00005 0.00025
K4 0.00004 0.00027 0.00046
K5 0.00015 -0.00023 -0.00056
K6 0.00017 0.00002 0.00003
Rb1 0.00005 0.00008 -0.00012
Rb2 0.00005 -0.00032 0.00004
Rb3 -0.00016 -0.00003 -0.00003
Rb4 -0.00033 -0.00014 0.00012
Rb5 0.00088 0.00224 -0.00627
Rb6 -0.00131 -0.00478 -0.00383
Rb7 0.00017 0.00011 0.00029
Cs1 -0.00207 0.00643 -0.00025
Cs2 0.00000 -0.00020 0.00012
Cs3 0.00098 0.00137 0.00438
Cs4 0.00029 0.00075 -0.00031
Cs5 0.00005 -0.00002 0.00219
Cs6 0.00461 -0.00164 0.00087
Cs7 0.00040 0.00103 -0.00028
Tl1 -0.00061 -0.00072 -0.00047
Tl2 -0.00003 -0.00003 -0.00054
Tl3 0.00013 0.00125 -0.00058
Tl4 -0.00036 -0.00002 -0.00043
Tl5 -0.00029 -0.00008 -0.00012
Tl6 0.00026 -0.00004 0.00000
Tl7 0.00053 -0.00056 -0.00032

N6 moved by 0.00021 -0.01500 0.00004
N1 -0.00512 -0.00137 0.00341
N2 -0.00432 -0.00588 0.01033
N3 -0.00667 0.00406 0.01291
N4 0.00551 0.00082 -0.00404
N5 -0.14668 -0.15825 0.38001
N6 0.14101 0.16593 -0.37592
N7 0.01238 0.00039 -0.01616
N8 0.00905 -0.00188 -0.01435
N9 -0.00056 0.00014 0.00192
K1 0.00019 0.00021 0.00011
K2 -0.00008 0.00016 0.00014
K3 -0.00018 0.00003 0.00027
K4 0.00025 0.00019 0.00017
K5 -0.00053 -0.00007 0.00059
K6 0.00009 -0.00011 -0.00020
Rb1 -0.00011 0.00011 -0.00021
Rb2 -0.00014 -0.00031 -0.00024
Rb3 -0.00005 -0.00005 0.00000
Rb4 -0.00009 -0.00015 -0.00022
Rb5 -0.00122 -0.00276 0.00558
Rb6 0.00066 0.00557 0.00219
Rb7 0.00006 0.00014 -0.00006
Cs1 0.00333 -0.00587 -0.00074
Cs2 -0.00027 0.00004 -0.00049
Cs3 -0.00095 -0.00170 -0.00466
Cs4 -0.00081 -0.00062 0.00040
Cs5 0.00089 0.00113 -0.00216
Cs6 -0.00480 0.00091 -0.00108
Cs7 -0.00076 -0.00055 -0.00040
Tl1 0.00028 -0.00027 0.00042
Tl2 0.00002 0.00025 0.00047
Tl3 0.00036 -0.00034 0.00057
Tl4 0.00000 -0.00003 0.00076
Tl5 -0.00026 -0.00003 0.00020
Tl6 -0.00008 0.00018 0.00028
Tl7 -0.00040 -0.00003 0.00019

N6 moved by -0.00105 -0.00127 0.01491
N1 -0.01383 -0.00453 0.01080
N2 -0.03200 0.01089 0.02939
N3 0.00224 0.00837 0.00583
N4 0.01168 0.00334 -0.01242
N5 -0.46408 -0.42868 1.13217
N6 0.47009 0.42444 -1.15670
N7 0.02929 -0.01065 -0.02310
N8 0.01325 -0.00284 -0.02100
N9 -0.00860 0.00162 0.01552
K1 0.00031 0.00031 0.00000
K2 0.00005 0.00021 -0.00011
K3 -0.00034 -0.00003 0.00026
K4 0.00047 0.00003 -0.00024
K5 -0.00064 0.00017 0.00181
K6 -0.00011 -0.00033 -0.00075
Rb1 -0.00027 0.00030 -0.00034
Rb2 -0.00021 -0.00038 -0.00039
Rb3 -0.00002 -0.00012 0.00011
Rb4 0.00006 -0.00017 -0.00062
Rb5 -0.00263 -0.00773 0.01426
Rb6 0.00598 0.01714 0.01083
Rb7 0.00007 0.00005 -0.00025
Cs1 0.00704 -0.01668 -0.00221
Cs2 -0.00042 0.00031 -0.00049
Cs3 -0.00203 -0.00327 -0.00796
Cs4 -0.00118 -0.00167 0.00095
Cs5 0.00415 0.00462 -0.00073
Cs6 -0.01466 0.00357 -0.00330
Cs7 -0.00199 -0.00088 -0.00001
Tl1 0.00080 -0.00041 0.00132
Tl2 0.00006 0.00047 0.00082
Tl3 0.00011 -0.00007 0.00134
Tl4 0.00052 -0.00030 0.00263
Tl5 -0.00057 0.00008 0.00042
Tl6 -0.00029 0.00075 0.00085
Tl7 -0.00231 0.00205 0.00130

N6 moved by 0.00105 0.00127 -0.01491
N1 0.01885 0.00743 -0.01602
N2 0.03510 -0.00848 -0.03150
N3 -0.02198 -0.00240 0.02649
N4 -0.01760 -0.00645 0.01760
N5 0.40953 0.37637 -1.02314
N6 -0.41437 -0.37458 1.04893
N7 -0.03078 0.01046 0.02654
N8 0.00303 -0.00196 -0.00531
N9 0.01149 -0.00353 -0.02090
K1 -0.00010 -0.00002 0.00033
K2 -0.00023 -0.00003 0.00034
K3 0.00019 0.00010 0.00026
K4 -0.00018 0.00042 0.00087
K5 0.00022 -0.00044 -0.00180
K6 0.00037 0.00023 0.00059
Rb1 0.00021 -0.00012 0.00001
Rb2 0.00012 -0.00024 0.00018
Rb3 -0.00019 0.00004 -0.00013
Rb4 -0.00048 -0.00011 0.00050
Rb5 0.00226 0.00699 -0.01466
Rb6 -0.00643 -0.01586 -0.01216
Rb7 0.00016 0.00020 0.00047
Cs1 -0.00569 0.01712 0.00112
Cs2 0.00015 -0.00047 0.00012
Cs3 0.00200 0.00285 0.00746
Cs4 0.00062 0.00176 -0.00086
Cs5 -0.00314 -0.00335 0.00046
Cs6 0.01415 -0.00429 0.00301
Cs7 0.00157 0.00133 -0.00065
Tl1 -0.00113 -0.00054 -0.00136
Tl2 -0.00009 -0.00027 -0.00088
Tl3 0.00035 0.00097 -0.00133
Tl4 -0.00083 0.00022 -0.00231
Tl5 0.00002 -0.00016 -0.00035
Tl6 0.00046 -0.00060 -0.00057
Tl7 0.00235 -0.00259 -0.00135

N7 moved by 0.01500 0.00003 -0.00001
N1 0.02909 0.00967 -0.02355
N2 0.50594 -0.09272 -0.56147
N3 -0.01528 0.00824 0.02237
N4 -0.03005 -0.00947 0.02476
N5 0.00837 0.00864 -0.02826
N6 -0.00394 -0.01330 0.02828
N7 -0.52363 0.09288 0.57122
N8 0.00583 -0.00199 -0.00731
N9 0.00789 -0.00216 -0.01530
K1 0.00002 0.00005 0.00021
K2 -0.00016 0.00007 0.00036
K3 0.00004 0.00011 0.00027
K4 0.00006 0.00036 0.00052
K5 0.00056 -0.00062 -0.00031
K6 0.00026 0.00006 -0.00003
Rb1 0.00006 0.00011 0.00020
Rb2 -0.00001 -0.00040 -0.00005
Rb3 -0.00013 0.00007 0.00003
Rb4 -0.00033 -0.00020 0.00031
Rb5 -0.00072 -0.00066 -0.00118
Rb6 -0.00904 0.00490 -0.00906
Rb7 0.00021 0.00005 0.00038
Cs1 -0.00556 -0.00558 0.00137
Cs2 -0.00005 -0.00004 0.00056
Cs3 -0.00006 0.00026 0.00081
Cs4 0.01114 -0.00426 0.00852
Cs5 0.00106 0.00214 0.00060
Cs6 0.00819 0.00614 0.00069
Cs7 0.00995 -0.00189 -0.00851
Tl1 -0.00036 -0.00153 -0.00119
Tl2 -0.00008 0.00002 -0.00015
Tl3 0.00067 0.00078 -0.00130
Tl4 -0.00101 0.00056 -0.00068
Tl5 -0.00003 -0.00002 -0.00021
Tl6 0.00059 -0.00031 -0.00061
Tl7 0.00049 0.00003 -0.00229

N7 moved by -0.01500 -0.00003 0.00001
N1 -0.02420 -0.00690 0.01837
N2 -0.52227 0.10323 0.60678
N3 -0.00469 -0.00236 0.01007
N4 0.02419 0.00636 -0.01957
N5 -0.00879 -0.01070 0.03009
N6 0.00572 0.01345 -0.02921
N7 0.54150 -0.10132 -0.61460
N8 0.01041 -0.00282 -0.01897
N9 -0.00482 0.00031 0.00969
K1 0.00018 0.00024 0.00013
K2 -0.00002 0.00011 -0.00012
K3 -0.00019 -0.00003 0.00025
K4 0.00023 0.00010 0.00011
K5 -0.00092 0.00033 0.00037
K6 0.00000 -0.00016 -0.00015
Rb1 -0.00012 0.00008 -0.00054
Rb2 -0.00008 -0.00022 -0.00015
Rb3 -0.00009 -0.00015 -0.00006
Rb4 -0.00009 -0.00008 -0.00042
Rb5 0.00038 0.00007 0.00056
Rb6 0.00846 -0.00393 0.00747
Rb7 0.00002 0.00020 -0.00016
Cs1 0.00683 0.00615 -0.00238
Cs2 -0.00022 -0.00011 -0.00096
Cs3 0.00007 -0.00067 -0.00122
Cs4 -0.01177 0.00453 -0.00863
Cs5 0.00006 -0.00120 -0.00073
Cs6 -0.00871 -0.00697 -0.00086
Cs7 -0.01033 0.00240 0.00787
Tl1 0.00005 0.00056 0.00118
Tl2 0.00007 0.00020 0.00009
Tl3 -0.00020 0.00014 0.00130
Tl4 0.00068 -0.00064 0.00102
Tl5 -0.00051 -0.00009 0.00028
Tl6 -0.00042 0.00047 0.00090
Tl7 -0.00042 -0.00059 0.00223

N7 moved by -0.00021 0.01500 -0.00004
N1 -0.00240 0.00100 0.00249
N2 -0.10032 0.03904 0.11215
N3 -0.00890 0.00286 0.01494
N4 0.00240 -0.00087 -0.00209
N5 -0.00575 0.00833 0.00050
N6 0.00838 -0.00046 -0.01053
N7 0.09816 -0.05347 -0.10330
N8 0.00770 -0.00196 -0.01316
N9 0.00088 -0.00154 -0.00091
K1 0.00020 0.00022 0.00012
K2 -0.00007 0.00012 0.00008
K3 -0.00019 0.00000 0.00023
K4 0.00024 0.00019 0.00025
K5 -0.00046 -0.00011 0.00020
K6 0.00010 -0.00011 -0.00016
Rb1 -0.00008 0.00008 -0.00030
Rb2 -0.00004 -0.00030 -0.00014
Rb3 -0.00009 -0.00008 -0.00004
Rb4 -0.00022 -0.00010 -0.00011
Rb5 -0.00019 -0.00050 0.00062
Rb6 0.00205 0.00036 -0.00010
Rb7 0.00004 0.00015 -0.00004
Cs1 0.00470 0.00498 -0.00082
Cs2 -0.00023 0.00000 -0.00048
Cs3 0.00049 -0.00128 -0.00049
Cs4 -0.00332 0.00149 -0.00155
Cs5 0.00105 0.00221 -0.00097
Cs6 -0.00223 -0.00087 -0.00032
Cs7 -0.00234 0.00020 0.00171
Tl1 0.00006 -0.00013 0.00061
Tl2 0.00017 0.00027 0.00055
Tl3 0.00035 0.00022 0.00039
Tl4 -0.00014 -0.00033 0.00013
Tl5 -0.00011 0.00020 0.00032
Tl6 0.00014 0.00031 0.00018
Tl7 -0.00004 -0.00013 0.00007

N7 moved by 0.00021 -0.01500 0.00004
N1 0.00772 0.00187 -0.00790
N2 0.11126 -0.04240 -0.12362
N3 -0.01113 0.00314 0.01760
N4 -0.00872 -0.00225 0.00747
N5 0.00572 -0.01068 0.00100
N6 -0.00696 0.00029 0.01042
N7 -0.10768 0.05929 0.11614
N8 0.00849 -0.00285 -0.01302
N9 0.00230 -0.00038 -0.00490
K1 0.00001 0.00007 0.00022
K2 -0.00011 0.00006 0.00016
K3 0.00005 0.00008 0.00029
K4 0.00005 0.00027 0.00037
K5 0.00010 -0.00019 -0.00015
K6 0.00016 0.00002 -0.00002
Rb1 0.00002 0.00010 -0.00004
Rb2 -0.00005 -0.00033 -0.00006
Rb3 -0.00013 0.00000 0.00002
Rb4 -0.00020 -0.00019 0.00001
Rb5 -0.00017 -0.00010 -0.00123
Rb6 -0.00273 0.00062 -0.00162
Rb7 0.00019 0.00009 0.00026
Cs1 -0.00338 -0.00436 -0.00021
Cs2 -0.00004 -0.00015 0.00010
Cs3 -0.00051 0.00087 0.00008
Cs4 0.00288 -0.00143 0.00176
Cs5 -0.00018 -0.00117 0.00096
Cs6 0.00192 0.00024 0.00015
Cs7 0.00210 0.00026 -0.00249
Tl1 -0.00039 -0.00083 -0.00065
Tl2 -0.00019 -0.00006 -0.00060
Tl3 0.00013 0.00071 -0.00041
Tl4 -0.00021 0.00028 0.00021
Tl5 -0.00045 -0.00029 -0.00024
Tl6 0.00003 -0.00016 0.00010
Tl7 0.00010 -0.00043 -0.00017

N7 moved by -0.00105 -0.00127 0.01491
N1 -0.02601 -0.00913 0.02246
N2 -0.64105 0.12263 0.76893
N3 -0.00385 -0.00439 0.00824
N4 0.02632 0.00753 -0.02254
N5 -0.01184 -0.02355 0.03384
N6 0.00910 0.01903 -0.02425
N7 0.64931 -0.11279 -0.79982
N8 0.01149 -0.00320 -0.02047
N9 -0.00671 0.00149 0.01237
K1 0.00023 0.00029 0.00008
K2 0.00004 0.00014 -0.00029
K3 -0.00025 -0.00004 0.00025
K4 0.00033 0.00004 -0.00003
K5 -0.00114 0.00041 0.00073
K6 -0.00003 -0.00021 -0.00017
Rb1 -0.00022 0.00016 -0.00050
Rb2 -0.00007 -0.00028 -0.00011
Rb3 -0.00007 -0.00018 -0.00006
Rb4 -0.00002 -0.00012 -0.00039
Rb5 0.00070 0.00054 0.00090
Rb6 0.01345 -0.00420 0.01246
Rb7 -0.00002 0.00021 -0.00031
Cs1 0.01056 0.00921 -0.00195
Cs2 -0.00021 -0.00002 -0.00132
Cs3 0.00044 -0.00157 -0.00238
Cs4 -0.00839 0.00371 -0.00635
Cs5 0.00257 -0.00043 0.00417
Cs6 -0.01017 -0.00840 -0.00129
Cs7 -0.01402 0.00297 0.00782
Tl1 0.00055 0.00071 0.00186
Tl2 0.00028 0.00035 0.00034
Tl3 -0.00054 -0.00006 0.00156
Tl4 0.00104 -0.00113 0.00164
Tl5 -0.00049 -0.00037 0.00035
Tl6 -0.00064 0.00091 0.00119
Tl7 -0.00069 -0.00023 0.00303

N7 moved by 0.00105 0.00127 -0.01491
N1 0.03092 0.01183 -0.02752
N2 0.58038 -0.10493 -0.71787
N3 -0.01606 0.01025 0.02419
N4 -0.03208 -0.01051 0.02758
N5 0.01146 0.02153 -0.03221
N6 -0.00725 -0.01921 0.02344
N7 -0.58755 0.09758 0.75037
N8 0.00474 -0.00163 -0.00582
N9 0.00974 -0.00331 -0.01793
K1 -0.00003 0.00000 0.00026
K2 -0.00022 0.00004 0.00053
K3 0.00011 0.00012 0.00027
K4 -0.00004 0.00041 0.00065
K5 0.00078 -0.00070 -0.00068
K6 0.00028 0.00012 -0.00001
Rb1 0.00015 0.00003 0.00016
Rb2 -0.00002 -0.00035 -0.00010
Rb3 -0.00014 0.00010 0.00003
Rb4 -0.00040 -0.00017 0.00027
Rb5 -0.00105 -0.00115 -0.00148
Rb6 -0.01377 0.00506 -0.01359
Rb7 0.00025 0.00004 0.00053
Cs1 -0.00924 -0.00866 0.00084
Cs2 -0.00006 -0.00013 0.00098
Cs3 -0.00045 0.00118 0.00196
Cs4 0.00782 -0.00359 0.00640
Cs5 -0.00143 0.00135 -0.00441
Cs6 0.00973 0.00770 0.00099
Cs7 0.01348 -0.00242 -0.00844
Tl1 -0.00087 -0.00167 -0.00190
Tl2 -0.00031 -0.00014 -0.00039
Tl3 0.00100 0.00096 -0.00155
Tl4 -0.00135 0.00104 -0.00130
Tl5 -0.00005 0.00028 -0.00028
Tl6 0.00080 -0.00074 -0.00091
Tl7 0.00073 -0.00033 -0.00309

N8 moved by 0.01500 0.00003 -0.00001
N1 0.00179 0.00112 -0.00172
N2 0.00377 0.00110 -0.00370
N3 -0.01390 -0.01143 -0.06031
N4 -0.00214 -0.00157 0.00246
N5 0.00126 -0.00012 -0.00412
N6 -0.00088 -0.00085 0.00443
N7 -0.00306 -0.00069 0.00495
N8 -0.32093 0.08736 0.48517
N9 0.32701 -0.07620 -0.42877
K1 0.00012 0.00014 0.00017
K2 -0.00014 0.00008 0.00014
K3 -0.00008 0.00005 0.00030
K4 0.00015 0.00025 0.00033
K5 0.00396 -0.00153 -0.00287
K6 0.00014 -0.00001 -0.00001
Rb1 0.00005 0.00016 -0.00028
Rb2 -0.00001 -0.00035 -0.00011
Rb3 -0.00017 -0.00006 -0.00005
Rb4 -0.00025 -0.00019 -0.00011
Rb5 0.00690 0.00186 0.00515
Rb6 0.00004 0.00043 -0.00068
Rb7 0.00012 0.00009 0.00013
Cs1 -0.00429 0.00030 -0.00127
Cs2 -0.00013 -0.00015 -0.00012
Cs3 -0.00169 -0.00178 0.00267
Cs4 0.00080 0.00255 0.00115
Cs5 0.00068 0.00054 -0.00008
Cs6 0.00147 -0.00081 -0.00192
Cs7 -0.00016 -0.00062 -0.00048
Tl1 -0.00007 -0.00062 -0.00003
Tl2 0.00008 0.00005 0.00013
Tl3 0.00040 0.00048 -0.00030
Tl4 -0.00031 0.00018 -0.00003
Tl5 -0.00047 0.00001 0.00022
Tl6 0.00008 -0.00008 -0.00025
Tl7 -0.00018 0.00028 -0.00020

N8 moved by -0.01500 -0.00003 0.00001
N1 0.00322 0.00170 -0.00354
N2 -0.00061 0.00140 0.00179
N3 -0.00746 0.01714 0.09085
N4 -0.00387 -0.00155 0.00276
N5 -0.00171 -0.00203 0.00610
N6 0.00261 0.00107 -0.00545
N7 0.00152 0.00015 -0.00145
N8 0.33596 -0.08788 -0.48834
N9 -0.32140 0.06997 0.40139
K1 0.00009 0.00014 0.00016
K2 -0.00004 0.00010 0.00009
K3 -0.00006 0.00002 0.00022
K4 0.00014 0.00021 0.00030
K5 -0.00449 0.00137 0.00321
K6 0.00012 -0.00008 -0.00017
Rb1 -0.00011 0.00003 -0.00005
Rb2 -0.00008 -0.00028 -0.00009
Rb3 -0.00004 -0.00003 0.00003
Rb4 -0.00017 -0.00010 0.00001
Rb5 -0.00705 -0.00234 -0.00552
Rb6 -0.00061 0.00054 -0.00087
Rb7 0.00011 0.00016 0.00009
Cs1 0.00560 0.00031 0.00027
Cs2 -0.00014 -0.00001 -0.00026
Cs3 0.00168 0.00138 -0.00308
Cs4 -0.00133 -0.00242 -0.00104
Cs5 0.00017 0.00051 0.00013
Cs6 -0.00187 0.00009 0.00172
Cs7 -0.00018 0.00115 -0.00024
Tl1 -0.00026 -0.00036 -0.00001
Tl2 -0.00009 0.00018 -0.00018
Tl3 0.00008 0.00043 0.00030
Tl4 -0.00002 -0.00025 0.00035
Tl5 -0.00008 -0.00011 -0.00015
Tl6 0.00010 0.00025 0.00053
Tl7 0.00025 -0.00085 0.00015

N8 moved by -0.00021 0.01500 -0.00004
N1 0.00105 0.00114 -0.00109
N2 0.00081 0.00132 0.00050
N3 -0.02363 -0.03808 0.03997
N4 -0.00140 -0.00069 0.00147
N5 -0.00018 -0.00097 0.00077
N6 0.00107 -0.00039 -0.00103
N7 -0.00031 0.00018 0.00097
N8 0.10097 -0.09991 -0.18314
N9 -0.07954 0.12701 0.14509
K1 0.00009 0.00014 0.00017
K2 -0.00008 0.00009 0.00012
K3 -0.00006 0.00004 0.00025
K4 0.00011 0.00022 0.00031
K5 -0.00161 0.00189 0.00168
K6 0.00013 -0.00006 -0.00014
Rb1 -0.00002 0.00002 -0.00023
Rb2 -0.00003 -0.00025 -0.00009
Rb3 -0.00011 -0.00011 -0.00006
Rb4 -0.00021 -0.00006 0.00017
Rb5 0.00052 0.00079 0.00045
Rb6 -0.00029 0.00055 -0.00080
Rb7 0.00014 0.00010 0.00011
Cs1 0.00181 0.00000 -0.00039
Cs2 -0.00014 -0.00004 -0.00021
Cs3 0.00058 0.00012 -0.00123
Cs4 -0.00072 -0.00128 -0.00064
Cs5 0.00048 0.00060 0.00012
Cs6 -0.00005 0.00027 0.00017
Cs7 0.00096 0.00789 -0.00348
Tl1 -0.00023 -0.00054 -0.00019
Tl2 -0.00008 0.00009 -0.00014
Tl3 0.00020 0.00045 0.00007
Tl4 -0.00018 -0.00007 0.00014
Tl5 -0.00023 -0.00014 -0.00001
Tl6 0.00009 0.00017 0.00030
Tl7 0.00009 -0.00051 0.00005

N8 moved by 0.00021 -0.01500 0.00004
N1 0.00390 0.00168 -0.00412
N2 0.00231 0.00121 -0.00237
N3 0.00364 0.04480 -0.00760
N4 -0.00454 -0.00237 0.00368
N5 -0.00019 -0.00115 0.00119
N6 0.00064 0.00061 0.00002
N7 -0.00117 -0.00073 0.00247
N8 -0.08089 0.09005 0.15009
N9 0.07889 -0.12435 -0.14389
K1 0.00012 0.00015 0.00017
K2 -0.00009 0.00009 0.00012
K3 -0.00009 0.00003 0.00027
K4 0.00018 0.00023 0.00031
K5 0.00119 -0.00221 -0.00157
K6 0.00013 -0.00003 -0.00004
Rb1 -0.00004 0.00017 -0.00010
Rb2 -0.00006 -0.00037 -0.00011
Rb3 -0.00010 0.00003 0.00004
Rb4 -0.00021 -0.00023 -0.00028
Rb5 -0.00090 -0.00140 -0.00111
Rb6 -0.00029 0.00041 -0.00076
Rb7 0.00009 0.00015 0.00011
Cs1 -0.00046 0.00058 -0.00062
Cs2 -0.00013 -0.00012 -0.00017
Cs3 -0.00055 -0.00048 0.00076
Cs4 0.00016 0.00136 0.00073
Cs5 0.00037 0.00045 -0.00006
Cs6 -0.00036 -0.00083 -0.00048
Cs7 -0.00139 -0.00788 0.00297
Tl1 -0.00011 -0.00043 0.00015
Tl2 0.00007 0.00014 0.00008
Tl3 0.00028 0.00046 -0.00006
Tl4 -0.00015 0.00000 0.00020
Tl5 -0.00031 0.00004 0.00007
Tl6 0.00009 -0.00001 0.00000
Tl7 -0.00003 -0.00007 -0.00011

N8 moved by -0.00105 -0.00127 0.01491
N1 0.00149 0.00114 -0.00226
N2 -0.00380 0.00249 0.00474
N3 -0.08837 0.03211 0.11657
N4 -0.00237 -0.00043 0.00077
N5 -0.00226 -0.00295 0.00745
N6 0.00289 0.00144 -0.00830
N7 0.00506 -0.00027 -0.00522
N8 0.47942 -0.15159 -0.93146
N9 -0.39217 0.11669 0.81151
K1 0.00011 0.00018 0.00015
K2 -0.00006 0.00011 0.00006
K3 -0.00008 -0.00003 0.00022
K4 0.00018 0.00014 0.00024
K5 -0.00432 0.00179 0.00512
K6 0.00011 -0.00013 -0.00025
Rb1 0.00000 -0.00006 0.00013
Rb2 -0.00005 -0.00022 0.00003
Rb3 -0.00008 -0.00003 0.00033
Rb4 -0.00026 -0.00005 0.00027
Rb5 0.00079 0.00006 0.00111
Rb6 -0.00047 0.00027 -0.00111
Rb7 0.00006 0.00021 0.00004
Cs1 0.00656 -0.00043 0.00048
Cs2 -0.00009 0.00002 -0.00027
Cs3 0.00280 0.00268 -0.00588
Cs4 -0.00275 -0.00439 -0.00239
Cs5 0.00007 0.00049 0.00025
Cs6 -0.00222 0.00136 0.00419
Cs7 0.00012 0.00032 0.00091
Tl1 -0.00015 -0.00030 0.00039
Tl2 -0.00012 0.00025 -0.00021
Tl3 -0.00015 0.00046 0.00056
Tl4 0.00026 -0.00050 0.00061
Tl5 -0.00012 -0.00022 -0.00004
Tl6 -0.00003 0.00032 0.00069
Tl7 -0.00001 -0.00094 0.00059

N8 moved by 0.00105 0.00127 -0.01491
N1 0.00348 0.00167 -0.00294
N2 0.00712 -0.00007 -0.00685
N3 0.07172 -0.02756 -0.08665
N4 -0.00358 -0.00267 0.00441
N5 0.00192 0.00091 -0.00568
N6 -0.00123 -0.00127 0.00752
N7 -0.00677 -0.00024 0.00894
N8 -0.52004 0.16836 0.98901
N9 0.44899 -0.13900 -0.89906
K1 0.00009 0.00011 0.00019
K2 -0.00011 0.00008 0.00018
K3 -0.00006 0.00011 0.00030
K4 0.00011 0.00032 0.00038
K5 0.00352 -0.00185 -0.00472
K6 0.00015 0.00004 0.00007
Rb1 -0.00006 0.00025 -0.00046
Rb2 -0.00004 -0.00041 -0.00023
Rb3 -0.00014 -0.00006 -0.00036
Rb4 -0.00016 -0.00023 -0.00038
Rb5 -0.00085 -0.00056 -0.00160
Rb6 -0.00011 0.00071 -0.00044
Rb7 0.00017 0.00004 0.00018
Cs1 -0.00539 0.00105 -0.00152
Cs2 -0.00018 -0.00018 -0.00010
Cs3 -0.00284 -0.00316 0.00561
Cs4 0.00228 0.00461 0.00259
Cs5 0.00079 0.00057 -0.00021
Cs6 0.00185 -0.00205 -0.00447
Cs7 -0.00049 0.00001 -0.00160
Tl1 -0.00018 -0.00068 -0.00043
Tl2 0.00010 -0.00003 0.00015
Tl3 0.00064 0.00046 -0.00056
Tl4 -0.00059 0.00043 -0.00029
Tl5 -0.00042 0.00012 0.00011
Tl6 0.00020 -0.00017 -0.00041
Tl7 0.00009 0.00038 -0.00065

N9 moved by 0.01500 0.00003 -0.00001
N1 0.00252 0.00135 -0.00338
N2 -0.00434 0.00335 0.00570
N3 0.32719 -0.06728 -0.44607
N4 -0.00340 -0.00123 0.00228
N5 -0.00346 -0.00398 0.00990
N6 0.00380 0.00221 -0.01017
N7 0.00551 -0.00089 -0.00603
N8 0.33088 -0.07556 -0.40647
N9 -0.66816 0.14524 0.86074
K1 0.00011 0.00015 0.00017
K2 -0.00003 0.00008 0.00006
K3 -0.00008 -0.00004 0.00026
K4 0.00017 0.00019 0.00029
K5 0.00475 -0.00254 -0.00576
K6 0.00011 -0.00012 -0.00022
Rb1 0.00003 -0.00003 0.00003
Rb2 -0.00001 -0.00023 -0.00001
Rb3 -0.00012 -0.00002 0.00025
Rb4 -0.00028 -0.00006 0.00026
Rb5 -0.00340 -0.00022 0.00018
Rb6 -0.00033 0.00035 -0.00105
Rb7 0.00007 0.00022 0.00007
Cs1 0.00832 -0.00038 -0.00037
Cs2 -0.00014 0.00000 -0.00026
Cs3 0.00252 0.00189 -0.00506
Cs4 -0.00139 -0.00328 -0.00202
Cs5 -0.00012 0.00052 0.00034
Cs6 -0.00150 -0.00335 0.00478
Cs7 0.00009 0.00504 -0.00065
Tl1 -0.00025 -0.00010 0.00006
Tl2 -0.00013 0.00017 -0.00010
Tl3 0.00000 0.00040 0.00051
Tl4 0.00015 -0.00034 0.00024
Tl5 0.00008 -0.00015 -0.00012
Tl6 0.00012 0.00035 0.00084
Tl7 0.00073 -0.00172 0.00080

N9 moved by -0.01500 -0.00003 0.00001
N1 0.00254 0.00151 -0.00196
N2 0.00770 -0.00091 -0.00783
N3 -0.34576 0.06911 0.45130
N4 -0.00270 -0.00189 0.00303
N5 0.00315 0.00197 -0.00802
N6 -0.00213 -0.00208 0.00928
N7 -0.00720 0.00040 0.00974
N8 -0.31744 0.07575 0.40628
N9 0.67249 -0.14808 -0.86536
K1 0.00010 0.00014 0.00017
K2 -0.00014 0.00010 0.00017
K3 -0.00007 0.00012 0.00026
K4 0.00012 0.00027 0.00033
K5 -0.00505 0.00226 0.00586
K6 0.00015 0.00003 0.00005
Rb1 -0.00009 0.00022 -0.00036
Rb2 -0.00008 -0.00039 -0.00019
Rb3 -0.00010 -0.00006 -0.00027
Rb4 -0.00014 -0.00023 -0.00037
Rb5 0.00304 -0.00035 -0.00079
Rb6 -0.00024 0.00062 -0.00051
Rb7 0.00016 0.00003 0.00015
Cs1 -0.00702 0.00096 -0.00062
Cs2 -0.00014 -0.00016 -0.00012
Cs3 -0.00261 -0.00230 0.00467
Cs4 0.00086 0.00345 0.00215
Cs5 0.00099 0.00052 -0.00030
Cs6 0.00116 0.00259 -0.00497
Cs7 -0.00038 -0.00450 -0.00008
Tl1 -0.00008 -0.00089 -0.00012
Tl2 0.00012 0.00006 0.00006
Tl3 0.00048 0.00050 -0.00050
Tl4 -0.00048 0.00028 0.00008
Tl5 -0.00063 0.00004 0.00019
Tl6 0.00006 -0.00019 -0.00057
Tl7 -0.00064 0.00113 -0.00082

N9 moved by -0.00021 0.01500 -0.00004
N1 0.00326 0.00124 -0.00317
N2 0.00365 0.00082 -0.00402
N3 -0.08537 0.12141 0.15343
N4 -0.00383 -0.00205 0.00340
N5 0.00120 0.00127 -0.00038
N6 -0.00001 -0.00104 0.00216
N7 -0.00210 -0.00082 0.00415
N8 -0.06778 0.12110 0.12272
N9 0.15627 -0.26253 -0.27347
K1 0.00010 0.00013 0.00018
K2 -0.00009 0.00007 0.00013
K3 -0.00007 0.00007 0.00025
K4 0.00012 0.00025 0.00035
K5 -0.00179 0.00154 0.00220
K6 0.00014 0.00000 -0.00001
Rb1 -0.00002 0.00011 -0.00027
Rb2 -0.00004 -0.00032 -0.00011
Rb3 -0.00011 -0.00008 -0.00013
Rb4 -0.00020 -0.00012 -0.00013
Rb5 0.00170 0.00002 0.00123
Rb6 -0.00008 0.00085 -0.00071
Rb7 0.00012 0.00008 0.00012
Cs1 -0.00155 0.00062 -0.00061
Cs2 -0.00013 -0.00014 -0.00018
Cs3 -0.00041 0.00005 -0.00018
Cs4 0.00053 0.00228 0.00190
Cs5 0.00051 0.00042 -0.00014
Cs6 -0.00407 0.01243 -0.00543
Cs7 0.00053 0.00205 -0.00315
Tl1 -0.00024 -0.00045 0.00001
Tl2 0.00001 0.00012 -0.00002
Tl3 0.00026 0.00052 -0.00005
Tl4 -0.00018 0.00004 0.00010
Tl5 -0.00032 -0.00005 0.00013
Tl6 0.00004 -0.00011 -0.00015
Tl7 -0.00004 0.00018 -0.00018

N9 moved by 0.00021 -0.01500 0.00004
N1 0.00181 0.00161 -0.00215
N2 -0.00044 0.00163 0.00200
N3 0.06274 -0.11058 -0.11627
N4 -0.00223 -0.00107 0.00186
N5 -0.00149 -0.00327 0.00210
N6 0.00167 0.00125 -0.00289
N7 0.00047 0.00036 -0.00054
N8 0.08544 -0.13020 -0.15146
N9 -0.15170 0.25948 0.26565
K1 0.00011 0.00016 0.00016
K2 -0.00009 0.00011 0.00010
K3 -0.00007 0.00001 0.00027
K4 0.00016 0.00021 0.00028
K5 0.00145 -0.00188 -0.00216
K6 0.00012 -0.00009 -0.00016
Rb1 -0.00004 0.00008 -0.00006
Rb2 -0.00005 -0.00030 -0.00009
Rb3 -0.00010 0.00000 0.00011
Rb4 -0.00022 -0.00017 0.00002
Rb5 -0.00211 -0.00067 -0.00196
Rb6 -0.00050 0.00011 -0.00085
Rb7 0.00011 0.00017 0.00011
Cs1 0.00278 0.00000 -0.00038
Cs2 -0.00015 -0.00002 -0.00020
Cs3 0.00039 -0.00047 -0.00016
Cs4 -0.00105 -0.00210 -0.00169
Cs5 0.00035 0.00061 0.00018
Cs6 0.00354 -0.01273 0.00506
Cs7 -0.00089 -0.00158 0.00252
Tl1 -0.00010 -0.00052 -0.00006
Tl2 -0.00002 0.00011 -0.00003
Tl3 0.00023 0.00038 0.00005
Tl4 -0.00015 -0.00011 0.00022
Tl5 -0.00022 -0.00005 -0.00007
Tl6 0.00013 0.00026 0.00042
Tl7 0.00009 -0.00073 0.00009

N9 moved by -0.00105 -0.00127 0.01491
N1 0.00535 0.00257 -0.00463
N2 0.01328 -0.00386 -0.01311
N3 -0.43799 0.11321 0.89620
N4 -0.00549 -0.00406 0.00661
N5 0.00783 0.00634 -0.01400
N6 -0.00530 -0.00478 0.01741
N7 -0.01358 0.00166 0.01663
N8 -0.44938 0.14369 0.88319
N9 0.89242 -0.25196 -1.80728
K1 0.00012 0.00015 0.00017
K2 -0.00010 0.00008 0.00020
K3 -0.00009 0.00011 0.00034
K4 0.00014 0.00030 0.00037
K5 -0.00740 0.00380 0.01002
K6 0.00013 0.00005 0.00009
Rb1 -0.00011 0.00030 -0.00051
Rb2 -0.00005 -0.00044 -0.00018
Rb3 -0.00012 -0.00009 -0.00032
Rb4 -0.00011 -0.00025 -0.00055
Rb5 0.00825 0.00189 0.00441
Rb6 0.00008 0.00070 -0.00009
Rb7 0.00014 0.00007 0.00011
Cs1 -0.01001 0.00126 -0.00080
Cs2 -0.00024 -0.00016 -0.00006
Cs3 -0.00455 -0.00463 0.00971
Cs4 0.00309 0.00795 0.00589
Cs5 0.00104 0.00074 -0.00047
Cs6 0.00402 -0.00766 -0.00637
Cs7 -0.00104 -0.00828 -0.00028
Tl1 -0.00004 -0.00063 -0.00048
Tl2 0.00022 0.00001 0.00046
Tl3 0.00066 0.00023 -0.00080
Tl4 -0.00058 0.00048 -0.00043
Tl5 -0.00056 0.00022 0.00011
Tl6 0.00009 0.00001 -0.00090
Tl7 -0.00010 0.00097 -0.00068

N9 moved by 0.00105 0.00127 -0.01491
N1 -0.00029 0.00027 -0.00068
N2 -0.00997 0.00637 0.01097
N3 0.47826 -0.12664 -0.95351
N4 -0.00056 0.00092 -0.00134
N5 -0.00816 -0.00847 0.01581
N6 0.00699 0.00501 -0.01829
N7 0.01192 -0.00222 -0.01295
N8 0.40946 -0.12681 -0.82714
N9 -0.89363 0.24767 1.80909
K1 0.00009 0.00014 0.00016
K2 -0.00008 0.00010 0.00003
K3 -0.00005 -0.00003 0.00018
K4 0.00015 0.00015 0.00026
K5 0.00691 -0.00402 -0.00993
K6 0.00013 -0.00015 -0.00028
Rb1 0.00005 -0.00011 0.00018
Rb2 -0.00004 -0.00019 -0.00002
Rb3 -0.00009 0.00001 0.00028
Rb4 -0.00031 -0.00003 0.00043
Rb5 -0.00841 -0.00241 -0.00499
Rb6 -0.00067 0.00029 -0.00146
Rb7 0.00009 0.00018 0.00011
Cs1 0.01143 -0.00069 -0.00018
Cs2 -0.00004 0.00000 -0.00033
Cs3 0.00461 0.00425 -0.01012
Cs4 -0.00366 -0.00794 -0.00579
Cs5 -0.00018 0.00032 0.00052
Cs6 -0.00448 0.00715 0.00614
Cs7 0.00068 0.00860 -0.00045
Tl1 -0.00028 -0.00034 0.00045
Tl2 -0.00023 0.00021 -0.00052
Tl3 -0.00019 0.00069 0.00081
Tl4 0.00026 -0.00056 0.00077
Tl5 0.00001 -0.00032 -0.00005
Tl6 0.00008 0.00015 0.00120
Tl7 0.00018 -0.00154 0.00064

K1 moved by 0.01500 0.00003 -0.00001
N1 0.00258 0.00144 -0.00272
N2 0.00167 0.00118 -0.00105
N3 -0.00998 0.00295 0.01622
N4 -0.00309 -0.00163 0.00273
N5 -0.00015 -0.00098 0.00077
N6 0.00079 0.00003 -0.00031
N7 -0.00084 -0.00019 0.00187
N8 0.00813 -0.00242 -0.01314
N9 0.00155 -0.00095 -0.00278
K1 -0.00786 -0.00157 0.00137
K2 0.00024 -0.00020 -0.00088
K3 0.00100 0.00106 0.00026
K4 0.00008 0.00014 0.00040
K5 -0.00020 -0.00015 0.00001
K6 0.00017 -0.00026 -0.00014
Rb1 -0.00008 0.00009 -0.00035
Rb2 0.00063 -0.00035 0.00154
Rb3 0.00006 -0.00073 -0.00087
Rb4 -0.00012 0.00000 -0.00040
Rb5 -0.00016 -0.00029 -0.00030
Rb6 -0.00029 0.00048 -0.00076
Rb7 0.00431 0.00057 -0.00009
Cs1 0.00062 0.00030 -0.00051
Cs2 0.00014 0.00015 0.00098
Cs3 -0.00005 -0.00016 -0.00021
Cs4 -0.00025 0.00008 0.00002
Cs5 0.00048 0.00050 -0.00007
Cs6 -0.00021 -0.00038 -0.00007
Cs7 -0.00017 0.00025 -0.00033
Tl1 -0.00012 -0.00041 0.00021
Tl2 -0.00003 0.00017 0.00013
Tl3 0.00031 0.00051 -0.00005
Tl4 -0.00030 -0.00017 0.00030
Tl5 0.00097 0.00097 -0.00160
Tl6 0.00007 0.00018 0.00006
Tl7 0.00007 -0.00021 -0.00023

K1 moved by -0.01500 -0.00003 0.00001
N1 0.00232 0.00135 -0.00242
N2 0.00147 0.00133 -0.00085
N3 -0.00998 0.00296 0.01623
N4 -0.00278 -0.00143 0.00239
N5 -0.00029 -0.00116 0.00120
N6 0.00094 0.00020 -0.00070
N7 -0.00068 -0.00038 0.00161
N8 0.00811 -0.00239 -0.01317
N9 0.00153 -0.00094 -0.00282
K1 0.00806 0.00188 -0.00106
K2 -0.00042 0.00038 0.00112
K3 -0.00113 -0.00095 0.00025
K4 0.00022 0.00032 0.00023
K5 -0.00016 -0.00014 0.00005
K6 0.00009 0.00017 -0.00003
Rb1 0.00001 0.00010 0.00001
Rb2 -0.00072 -0.00027 -0.00175
Rb3 -0.00027 0.00064 0.00084
Rb4 -0.00030 -0.00029 0.00028
Rb5 -0.00019 -0.00029 -0.00031
Rb6 -0.00028 0.00049 -0.00079
Rb7 -0.00410 -0.00036 0.00033
Cs1 0.00067 0.00028 -0.00051
Cs2 -0.00042 -0.00030 -0.00135
Cs3 0.00004 -0.00023 -0.00020
Cs4 -0.00029 0.00004 0.00009
Cs5 0.00037 0.00055 0.00013
Cs6 -0.00018 -0.00032 -0.00014
Cs7 -0.00019 0.00022 -0.00037
Tl1 -0.00021 -0.00057 -0.00025
Tl2 0.00002 0.00005 -0.00020
Tl3 0.00017 0.00041 0.00006
Tl4 -0.00004 0.00011 0.00003
Tl5 -0.00150 -0.00108 0.00168
Tl6 0.00010 -0.00002 0.00023
Tl7 0.00000 -0.00035 0.00017

K1 moved by -0.00021 0.01500 -0.00004
N1 0.00260 0.00144 -0.00268
N2 0.00165 0.00119 -0.00109
N3 -0.00999 0.00295 0.01623
N4 -0.00306 -0.00162 0.00268
N5 -0.00017 -0.00101 0.00079
N6 0.00081 0.00005 -0.00035
N7 -0.00085 -0.00021 0.00189
N8 0.00812 -0.00241 -0.01312
N9 0.00154 -0.00096 -0.00280
K1 -0.00148 -0.00803 0.00206
K2 -0.00047 0.00014 0.00067
K3 0.00086 0.00051 0.00023
K4 0.00012 0.00510 0.00027
K5 -0.00022 -0.00015 0.00002
K6 0.00007 -0.00012 -0.00026
Rb1 -0.00003 -0.00011 -0.00022
Rb2 -0.00010 -0.00047 -0.00014
Rb3 -0.00083 0.00056 0.00135
Rb4 -0.00004 0.00000 -0.00049
Rb5 -0.00014 -0.00027 -0.00030
Rb6 -0.00030 0.00049 -0.00077
Rb7 0.00039 0.00044 -0.00019
Cs1 0.00062 0.00029 -0.00052
Cs2 0.00006 -0.00027 0.00009
Cs3 -0.00006 -0.00018 -0.00017
Cs4 -0.00026 0.00008 0.00001
Cs5 0.00045 0.00050 -0.00004
Cs6 -0.00019 -0.00038 -0.00007
Cs7 -0.00019 0.00025 -0.00033
Tl1 -0.00009 -0.00026 0.00022
Tl2 0.00007 -0.00015 -0.00018
Tl3 0.00016 0.00047 -0.00003
Tl4 -0.00001 -0.00013 0.00019
Tl5 0.00104 0.00256 -0.00312
Tl6 -0.00012 -0.00011 0.00028
Tl7 0.00003 -0.00019 -0.00013

K1 moved by 0.00021 -0.01500 0.00004
N1 0.00230 0.00135 -0.00247
N2 0.00149 0.00132 -0.00081
N3 -0.00997 0.00296 0.01622
N4 -0.00282 -0.00145 0.00244
N5 -0.00027 -0.00113 0.00117
N6 0.00091 0.00019 -0.00066
N7 -0.00066 -0.00036 0.00160
N8 0.00812 -0.00240 -0.01319
N9 0.00153 -0.00093 -0.00280
K1 0.00172 0.00835 -0.00181
K2 0.00029 0.00004 -0.00044
K3 -0.00100 -0.00042 0.00029
K4 0.00014 -0.00465 0.00036
K5 -0.00015 -0.00014 0.00004
K6 0.00019 0.00003 0.00009
Rb1 -0.00003 0.00030 -0.00012
Rb2 0.00002 -0.00016 -0.00006
Rb3 0.00062 -0.00064 -0.00138
Rb4 -0.00038 -0.00029 0.00038
Rb5 -0.00020 -0.00031 -0.00032
Rb6 -0.00028 0.00048 -0.00078
Rb7 -0.00016 -0.00018 0.00041
Cs1 0.00067 0.00029 -0.00050
Cs2 -0.00033 0.00011 -0.00048
Cs3 0.00006 -0.00021 -0.00024
Cs4 -0.00027 0.00004 0.00009
Cs5 0.00040 0.00055 0.00009
Cs6 -0.00020 -0.00032 -0.00015
Cs7 -0.00017 0.00022 -0.00037
Tl1 -0.00023 -0.00072 -0.00025
Tl2 -0.00007 0.00037 0.00012
Tl3 0.00031 0.00044 0.00004
Tl4 -0.00033 0.00006 0.00015
Tl5 -0.00161 -0.00269 0.00327
Tl6 0.00030 0.00026 0.00000
Tl7 0.00004 -0.00038 0.00008

K1 moved by -0.00105 -0.00127 0.01491
N1 0.00233 0.00131 -0.00248
N2 0.00152 0.00129 -0.00085
N3 -0.00999 0.00297 0.01621
N4 -0.00284 -0.00141 0.00243
N5 -0.00029 -0.00113 0.00114
N6 0.00091 0.00018 -0.00069
N7 -0.00070 -0.00035 0.00163
N8 0.00813 -0.00240 -0.01318
N9 0.00154 -0.00093 -0.00280
K1 0.00205 0.00296 -0.01150
K2 -0.00108 0.00058 0.00147
K3 -0.00047 -0.00019 0.00033
K4 0.00024 -0.00016 0.00004
K5 -0.00019 -0.00016 -0.00003
K6 -0.00001 -0.00026 -0.00009
Rb1 -0.00017 0.00009 -0.00038
Rb2 0.00151 -0.00029 0.00148
Rb3 -0.00084 0.00129 0.00128
Rb4 -0.00059 -0.00065 0.00100
Rb5 -0.00017 -0.00029 -0.00028
Rb6 -0.00026 0.00048 -0.00074
Rb7 -0.00029 -0.00020 -0.00019
Cs1 0.00068 0.00028 -0.00047
Cs2 0.00107 0.00031 0.00174
Cs3 0.00007 -0.00020 -0.00028
Cs4 -0.00024 0.00005 0.00004
Cs5 0.00036 0.00057 0.00012
Cs6 -0.00022 -0.00033 -0.00014
Cs7 -0.00019 0.00023 -0.00030
Tl1 -0.00015 -0.00056 -0.00021
Tl2 0.00037 0.00027 -0.00009
Tl3 0.00033 0.00033 0.00008
Tl4 -0.00010 0.00034 0.00001
Tl5 -0.00258 -0.00387 0.00543
Tl6 0.00029 0.00025 -0.00011
Tl7 -0.00002 -0.00042 0.00036

K1 moved by 0.00105 0.00127 -0.01491
N1 0.00257 0.00148 -0.00267
N2 0.00162 0.00122 -0.00105
N3 -0.00997 0.00294 0.01624
N4 -0.00303 -0.00165 0.00269
N5 -0.00015 -0.00101 0.00082
N6 0.00082 0.00005 -0.00032
N7 -0.00081 -0.00022 0.00186
N8 0.00812 -0.00241 -0.01313
N9 0.00154 -0.00095 -0.00280
K1 -0.00175 -0.00250 0.01164
K2 0.00089 -0.00039 -0.00121
K3 0.00032 0.00026 0.00019
K4 0.00004 0.00062 0.00059
K5 -0.00018 -0.00013 0.00008
K6 0.00027 0.00017 -0.00009
Rb1 0.00011 0.00009 0.00004
Rb2 -0.00162 -0.00034 -0.00170
Rb3 0.00064 -0.00139 -0.00131
Rb4 0.00018 0.00038 -0.00114
Rb5 -0.00017 -0.00029 -0.00034
Rb6 -0.00031 0.00049 -0.00081
Rb7 0.00052 0.00045 0.00041
Cs1 0.00061 0.00030 -0.00055
Cs2 -0.00132 -0.00045 -0.00209
Cs3 -0.00007 -0.00019 -0.00013
Cs4 -0.00029 0.00007 0.00007
Cs5 0.00049 0.00048 -0.00006
Cs6 -0.00017 -0.00037 -0.00008
Cs7 -0.00017 0.00024 -0.00039
Tl1 -0.00017 -0.00042 0.00018
Tl2 -0.00037 -0.00005 0.00004
Tl3 0.00014 0.00058 -0.00007
Tl4 -0.00024 -0.00041 0.00032
Tl5 0.00195 0.00359 -0.00517
Tl6 -0.00011 -0.00010 0.00039
Tl7 0.00009 -0.00015 -0.00042

K2 moved by 0.01500 0.00003 -0.00001
N1 0.00255 0.00143 -0.00259
N2 0.00162 0.00122 -0.00105
N3 -0.00998 0.00295 0.01622
N4 -0.00309 -0.00156 0.00263
N5 -0.00022 -0.00108 0.00086
N6 0.00087 0.00011 -0.00036
N7 -0.00083 -0.00026 0.00188
N8 0.00807 -0.00240 -0.01313
N9 0.00159 -0.00094 -0.00281
K1 0.00044 -0.00023 -0.00084
K2 -0.01253 0.00684 -0.00075
K3 0.00002 -0.00019 0.00076
K4 0.00022 0.00037 0.00011
K5 -0.00018 -0.00015 0.00003
K6 0.00015 0.00009 -0.00008
Rb1 -0.00005 0.00010 -0.00017
Rb2 -0.00005 -0.00032 -0.00013
Rb3 -0.00009 -0.00003 -0.00003
Rb4 -0.00020 -0.00015 -0.00006
Rb5 -0.00018 -0.00030 -0.00030
Rb6 -0.00029 0.00049 -0.00076
Rb7 0.00030 0.00085 0.00090
Cs1 0.00065 0.00032 -0.00058
Cs2 0.00648 0.00019 -0.00024
Cs3 0.00010 -0.00030 -0.00033
Cs4 -0.00006 0.00033 0.00092
Cs5 0.00071 0.00068 -0.00094
Cs6 -0.00020 -0.00035 -0.00007
Cs7 -0.00017 0.00025 -0.00036
Tl1 0.00014 -0.00273 0.00200
Tl2 0.00045 -0.00318 0.00086
Tl3 0.00123 -0.00210 -0.00202
Tl4 0.00064 0.00117 0.00092
Tl5 0.00004 -0.00223 -0.00027
Tl6 0.00121 0.00110 -0.00029
Tl7 0.00063 -0.00002 0.00007

K2 moved by -0.01500 -0.00003 0.00001
N1 0.00235 0.00136 -0.00256
N2 0.00152 0.00129 -0.00085
N3 -0.00998 0.00295 0.01623
N4 -0.00278 -0.00151 0.00249
N5 -0.00022 -0.00106 0.00110
N6 0.00086 0.00012 -0.00064
N7 -0.00069 -0.00031 0.00161
N8 0.00817 -0.00241 -0.01317
N9 0.00148 -0.00094 -0.00280
K1 -0.00023 0.00052 0.00116
K2 0.01238 -0.00666 0.00091
K3 -0.00017 0.00027 -0.00024
K4 0.00007 0.00009 0.00051
K5 -0.00019 -0.00014 0.00003
K6 0.00012 -0.00017 -0.00010
Rb1 -0.00002 0.00008 -0.00016
Rb2 -0.00004 -0.00031 -0.00007
Rb3 -0.00012 -0.00005 0.00000
Rb4 -0.00022 -0.00014 -0.00005
Rb5 -0.00017 -0.00028 -0.00031
Rb6 -0.00029 0.00048 -0.00080
Rb7 -0.00007 -0.00061 -0.00068
Cs1 0.00064 0.00027 -0.00044
Cs2 -0.00675 -0.00038 -0.00012
Cs3 -0.00011 -0.00009 -0.00008
Cs4 -0.00047 -0.00021 -0.00081
Cs5 0.00015 0.00036 0.00099
Cs6 -0.00019 -0.00036 -0.00015
Cs7 -0.00019 0.00022 -0.00034
Tl1 -0.00047 0.00172 -0.00201
Tl2 -0.00043 0.00342 -0.00092
Tl3 -0.00078 0.00308 0.00207
Tl4 -0.00100 -0.00125 -0.00060
Tl5 -0.00060 0.00211 0.00034
Tl6 -0.00102 -0.00094 0.00058
Tl7 -0.00056 -0.00054 -0.00013

K2 moved by -0.00021 0.01500 -0.00004
N1 0.00248 0.00139 -0.00260
N2 0.00157 0.00123 -0.00097
N3 -0.00999 0.00296 0.01623
N4 -0.00292 -0.00154 0.00257
N5 -0.00018 -0.00101 0.00091
N6 0.00076 0.00005 -0.00040
N7 -0.00078 -0.00026 0.00180
N8 0.00812 -0.00240 -0.01314
N9 0.00153 -0.00096 -0.00281
K1 -0.00019 0.00020 0.00065
K2 0.00691 -0.02932 0.00108
K3 -0.00018 0.00011 0.00019
K4 0.00028 0.00053 0.00003
K5 -0.00018 -0.00015 0.00003
K6 -0.00004 -0.00005 -0.00008
Rb1 -0.00004 0.00010 -0.00017
Rb2 -0.00005 -0.00032 -0.00012
Rb3 -0.00011 -0.00004 -0.00001
Rb4 -0.00020 -0.00014 -0.00007
Rb5 -0.00017 -0.00029 -0.00031
Rb6 -0.00030 0.00050 -0.00077
Rb7 0.00060 0.00110 0.00088
Cs1 0.00061 0.00028 -0.00051
Cs2 -0.00011 -0.00072 -0.00028
Cs3 -0.00054 -0.00009 -0.00011
Cs4 -0.00010 -0.00007 0.00039
Cs5 0.00055 0.00042 -0.00038
Cs6 -0.00017 -0.00037 -0.00017
Cs7 -0.00017 0.00024 -0.00035
Tl1 -0.00204 0.00355 -0.00429
Tl2 -0.00341 0.00951 -0.00337
Tl3 -0.00197 0.00300 0.00289
Tl4 0.00162 0.00449 0.00230
Tl5 -0.00226 0.00629 0.00168
Tl6 0.00160 0.00211 -0.00068
Tl7 -0.00052 -0.00033 -0.00004

K2 moved by 0.00021 -0.01500 0.00004
N1 0.00243 0.00140 -0.00255
N2 0.00157 0.00128 -0.00093
N3 -0.00997 0.00294 0.01623
N4 -0.00296 -0.00152 0.00255
N5 -0.00026 -0.00113 0.00105
N6 0.00097 0.00018 -0.00061
N7 -0.00074 -0.00031 0.00169
N8 0.00813 -0.00241 -0.01317
N9 0.00155 -0.00092 -0.00279
K1 0.00040 0.00009 -0.00031
K2 -0.00706 0.02935 -0.00093
K3 0.00003 -0.00003 0.00033
K4 0.00001 -0.00007 0.00059
K5 -0.00018 -0.00014 0.00002
K6 0.00031 -0.00004 -0.00010
Rb1 -0.00002 0.00009 -0.00016
Rb2 -0.00004 -0.00031 -0.00009
Rb3 -0.00011 -0.00004 -0.00001
Rb4 -0.00022 -0.00014 -0.00004
Rb5 -0.00018 -0.00029 -0.00031
Rb6 -0.00028 0.00048 -0.00078
Rb7 -0.00038 -0.00085 -0.00068
Cs1 0.00068 0.00030 -0.00051
Cs2 -0.00016 0.00058 -0.00010
Cs3 0.00053 -0.00030 -0.00030
Cs4 -0.00044 0.00018 -0.00029
Cs5 0.00030 0.00064 0.00043
Cs6 -0.00022 -0.00033 -0.00005
Cs7 -0.00019 0.00023 -0.00035
Tl1 0.00180 -0.00463 0.00438
Tl2 0.00326 -0.00896 0.00318
Tl3 0.00236 -0.00201 -0.00282
Tl4 -0.00190 -0.00436 -0.00188
Tl5 0.00183 -0.00664 -0.00167
Tl6 -0.00146 -0.00206 0.00102
Tl7 0.00059 -0.00023 -0.00002

K2 moved by -0.00105 -0.00127 0.01491
N1 0.00222 0.00133 -0.00245
N2 0.00138 0.00134 -0.00067
N3 -0.00996 0.00290 0.01615
N4 -0.00268 -0.00140 0.00218
N5 -0.00033 -0.00106 0.00119
N6 0.00102 0.00011 -0.00074
N7 -0.00051 -0.00033 0.00133
N8 0.00815 -0.00241 -0.01321
N9 0.00148 -0.00092 -0.00272
K1 -0.00087 0.00070 0.00150
K2 -0.00063 0.00306 -0.01138
K3 0.00027 -0.00018 0.00066
K4 0.00000 -0.00013 0.00074
K5 -0.00017 -0.00014 0.00004
K6 0.00013 0.00004 -0.00013
Rb1 -0.00002 0.00009 -0.00014
Rb2 -0.00005 -0.00034 -0.00023
Rb3 -0.00012 -0.00004 0.00002
Rb4 -0.00021 -0.00015 -0.00003
Rb5 -0.00019 -0.00028 -0.00031
Rb6 -0.00031 0.00048 -0.00081
Rb7 0.00074 0.00107 0.00082
Cs1 0.00065 0.00027 -0.00047
Cs2 -0.00056 -0.00012 -0.00104
Cs3 0.00000 -0.00005 -0.00001
Cs4 0.00051 0.00049 0.00169
Cs5 -0.00056 0.00014 0.00193
Cs6 -0.00018 -0.00033 -0.00003
Cs7 -0.00017 0.00021 -0.00038
Tl1 0.00139 -0.00508 0.00315
Tl2 0.00123 -0.00365 0.00031
Tl3 -0.00112 0.00324 0.00180
Tl4 0.00017 0.00168 0.00065
Tl5 -0.00045 0.00106 -0.00026
Tl6 -0.00030 -0.00140 0.00080
Tl7 0.00002 -0.00024 0.00005

K2 moved by 0.00105 0.00127 -0.01491
N1 0.00267 0.00146 -0.00270
N2 0.00175 0.00116 -0.00123
N3 -0.01000 0.00300 0.01630
N4 -0.00319 -0.00166 0.00293
N5 -0.00011 -0.00108 0.00078
N6 0.00071 0.00013 -0.00027
N7 -0.00100 -0.00024 0.00215
N8 0.00809 -0.00240 -0.01309
N9 0.00160 -0.00096 -0.00289
K1 0.00110 -0.00043 -0.00119
K2 0.00045 -0.00284 0.01154
K3 -0.00042 0.00026 -0.00015
K4 0.00029 0.00060 -0.00012
K5 -0.00020 -0.00016 0.00002
K6 0.00013 -0.00013 -0.00005
Rb1 -0.00004 0.00009 -0.00019
Rb2 -0.00004 -0.00029 0.00003
Rb3 -0.00010 -0.00004 -0.00005
Rb4 -0.00021 -0.00014 -0.00008
Rb5 -0.00016 -0.00030 -0.00030
Rb6 -0.00027 0.00049 -0.00075
Rb7 -0.00052 -0.00084 -0.00060
Cs1 0.00064 0.00031 -0.00056
Cs2 0.00028 -0.00003 0.00065
Cs3 0.00000 -0.00034 -0.00041
Cs4 -0.00103 -0.00037 -0.00156
Cs5 0.00139 0.00090 -0.00184
Cs6 -0.00021 -0.00037 -0.00019
Cs7 -0.00019 0.00026 -0.00032
Tl1 -0.00164 0.00398 -0.00313
Tl2 -0.00126 0.00389 -0.00033
Tl3 0.00156 -0.00227 -0.00180
Tl4 -0.00051 -0.00176 -0.00034
Tl5 -0.00010 -0.00114 0.00036
Tl6 0.00048 0.00155 -0.00051
Tl7 0.00005 -0.00033 -0.00011

K3 moved by 0.01500 0.00003 -0.00001
N1 0.00228 0.00133 -0.00241
N2 0.00148 0.00135 -0.00080
N3 -0.00998 0.00296 0.01624
N4 -0.00277 -0.00143 0.00235
N5 -0.00025 -0.00117 0.00127
N6 0.00091 0.00023 -0.00076
N7 -0.00064 -0.00040 0.00156
N8 0.00811 -0.00239 -0.01316
N9 0.00153 -0.00094 -0.00282
K1 0.00116 0.00108 -0.00007
K2 0.00001 -0.00001 0.00046
K3 -0.00829 -0.00199 -0.00208
K4 0.00421 0.00120 0.00055
K5 -0.00015 -0.00015 0.00003
K6 0.00043 -0.00041 -0.00075
Rb1 0.00013 0.00025 -0.00061
Rb2 0.00019 -0.00086 -0.00057
Rb3 0.00007 -0.00062 0.00031
Rb4 0.00004 0.00016 0.00090
Rb5 -0.00021 -0.00029 -0.00032
Rb6 -0.00032 0.00049 -0.00080
Rb7 -0.00006 0.00008 0.00026
Cs1 0.00067 0.00026 -0.00051
Cs2 -0.00007 0.00007 -0.00042
Cs3 -0.00007 -0.00017 -0.00018
Cs4 -0.00027 0.00002 0.00011
Cs5 0.00040 0.00051 0.00009
Cs6 -0.00017 -0.00031 -0.00012
Cs7 -0.00016 0.00022 -0.00038
Tl1 -0.00008 -0.00053 -0.00001
Tl2 0.00178 0.00152 0.00256
Tl3 0.00039 0.00047 -0.00015
Tl4 -0.00022 -0.00001 0.00026
Tl5 -0.00019 -0.00010 -0.00006
Tl6 0.00002 -0.00012 -0.00009
Tl7 0.00005 -0.00032 0.00014

K3 moved by -0.01500 -0.00003 0.00001
N1 0.00262 0.00146 -0.00273
N2 0.00166 0.00116 -0.00110
N3 -0.00998 0.00294 0.01621
N4 -0.00311 -0.00164 0.00277
N5 -0.00019 -0.00097 0.00070
N6 0.00082 0.00001 -0.00025
N7 -0.00087 -0.00016 0.00193
N8 0.00813 -0.00242 -0.01315
N9 0.00155 -0.00094 -0.00278
K1 -0.00097 -0.00082 0.00041
K2 -0.00019 0.00019 -0.00023
K3 0.00814 0.00203 0.00255
K4 -0.00390 -0.00070 0.00009
K5 -0.00022 -0.00015 0.00003
K6 -0.00017 0.00032 0.00058
Rb1 -0.00019 -0.00006 0.00027
Rb2 -0.00028 0.00024 0.00037
Rb3 -0.00029 0.00054 -0.00034
Rb4 -0.00046 -0.00045 -0.00102
Rb5 -0.00014 -0.00029 -0.00030
Rb6 -0.00026 0.00049 -0.00075
Rb7 0.00029 0.00017 -0.00004
Cs1 0.00062 0.00032 -0.00051
Cs2 -0.00021 -0.00023 0.00004
Cs3 0.00007 -0.00022 -0.00023
Cs4 -0.00027 0.00010 0.00000
Cs5 0.00045 0.00054 -0.00003
Cs6 -0.00022 -0.00039 -0.00010
Cs7 -0.00020 0.00024 -0.00031
Tl1 -0.00024 -0.00045 -0.00002
Tl2 -0.00179 -0.00127 -0.00258
Tl3 0.00009 0.00045 0.00016
Tl4 -0.00011 -0.00006 0.00008
Tl5 -0.00036 -0.00001 0.00013
Tl6 0.00016 0.00027 0.00038
Tl7 0.00001 -0.00024 -0.00020

K3 moved by -0.00021 0.01500 -0.00004
N1 0.00237 0.00144 -0.00253
N2 0.00155 0.00128 -0.00088
N3 -0.00993 0.00295 0.01617
N4 -0.00290 -0.00154 0.00249
N5 -0.00022 -0.00106 0.00105
N6 0.00086 0.00013 -0.00057
N7 -0.00069 -0.00032 0.00167
N8 0.00814 -0.00240 -0.01322
N9 0.00146 -0.00091 -0.00273
K1 0.00109 0.00060 0.00005
K2 -0.00032 0.00016 -0.00012
K3 -0.00196 -0.00880 -0.00274
K4 0.00100 0.00057 0.00044
K5 -0.00015 -0.00015 0.00003
K6 -0.00027 0.00023 0.00067
Rb1 0.00014 0.00020 -0.00043
Rb2 -0.00062 0.00010 0.00075
Rb3 -0.00066 0.00035 -0.00072
Rb4 0.00003 -0.00009 0.00032
Rb5 -0.00020 -0.00031 -0.00029
Rb6 -0.00032 0.00047 -0.00077
Rb7 0.00011 0.00475 0.00015
Cs1 0.00065 0.00026 -0.00050
Cs2 0.00007 0.00007 -0.00056
Cs3 -0.00011 -0.00022 -0.00023
Cs4 -0.00027 0.00007 0.00012
Cs5 0.00045 0.00051 0.00005
Cs6 -0.00018 -0.00034 -0.00009
Cs7 -0.00015 0.00023 -0.00037
Tl1 -0.00010 -0.00042 0.00004
Tl2 0.00128 0.00200 0.00268
Tl3 0.00036 0.00062 -0.00021
Tl4 -0.00033 -0.00010 -0.00008
Tl5 -0.00042 -0.00005 0.00005
Tl6 0.00020 0.00001 0.00025
Tl7 0.00002 -0.00029 0.00005

K3 moved by 0.00021 -0.01500 0.00004
N1 0.00253 0.00135 -0.00262
N2 0.00159 0.00123 -0.00102
N3 -0.01003 0.00296 0.01628
N4 -0.00298 -0.00152 0.00263
N5 -0.00022 -0.00108 0.00092
N6 0.00087 0.00011 -0.00044
N7 -0.00082 -0.00025 0.00181
N8 0.00811 -0.00241 -0.01309
N9 0.00161 -0.00097 -0.00287
K1 -0.00089 -0.00032 0.00028
K2 0.00015 0.00002 0.00036
K3 0.00179 0.00889 0.00319
K4 -0.00072 -0.00012 0.00019
K5 -0.00021 -0.00015 0.00003
K6 0.00052 -0.00033 -0.00084
Rb1 -0.00020 -0.00001 0.00009
Rb2 0.00054 -0.00072 -0.00096
Rb3 0.00044 -0.00043 0.00069
Rb4 -0.00045 -0.00020 -0.00043
Rb5 -0.00015 -0.00027 -0.00032
Rb6 -0.00025 0.00050 -0.00079
Rb7 0.00014 -0.00450 0.00010
Cs1 0.00064 0.00032 -0.00053
Cs2 -0.00035 -0.00022 0.00018
Cs3 0.00010 -0.00017 -0.00018
Cs4 -0.00027 0.00005 -0.00001
Cs5 0.00040 0.00054 0.00000
Cs6 -0.00021 -0.00036 -0.00013
Cs7 -0.00021 0.00023 -0.00033
Tl1 -0.00023 -0.00055 -0.00008
Tl2 -0.00127 -0.00179 -0.00270
Tl3 0.00012 0.00030 0.00022
Tl4 0.00000 0.00004 0.00041
Tl5 -0.00013 -0.00005 0.00001
Tl6 -0.00002 0.00015 0.00004
Tl7 0.00004 -0.00028 -0.00011

K3 moved by -0.00105 -0.00127 0.01491
N1 0.00250 0.00141 -0.00259
N2 0.00158 0.00126 -0.00095
N3 -0.00999 0.00297 0.01619
N4 -0.00296 -0.00154 0.00257
N5 -0.00017 -0.00103 0.00092
N6 0.00079 0.00010 -0.00049
N7 -0.00076 -0.00030 0.00175
N8 0.00816 -0.00242 -0.01318
N9 0.00154 -0.00095 -0.00273
K1 -0.00005 0.00001 0.00026
K2 0.00043 0.00003 0.00055
K3 -0.00168 -0.00214 -0.01019
K4 -0.00006 0.00022 0.00010
K5 -0.00020 -0.00016 0.00008
K6 -0.00061 0.00067 0.00106
Rb1 -0.00049 -0.00017 0.00062
Rb2 -0.00056 0.00048 0.00058
Rb3 0.00022 -0.00070 0.00045
Rb4 0.00066 0.00019 0.00127
Rb5 -0.00015 -0.00029 -0.00028
Rb6 -0.00028 0.00047 -0.00077
Rb7 0.00029 -0.00035 -0.00002
Cs1 0.00065 0.00027 -0.00050
Cs2 -0.00060 -0.00056 0.00055
Cs3 -0.00014 -0.00018 -0.00027
Cs4 -0.00021 0.00004 0.00004
Cs5 0.00041 0.00049 0.00000
Cs6 -0.00020 -0.00034 -0.00005
Cs7 -0.00020 0.00024 -0.00031
Tl1 -0.00016 -0.00055 -0.00005
Tl2 0.00283 0.00315 0.00519
Tl3 0.00017 0.00042 -0.00017
Tl4 -0.00048 0.00002 -0.00005
Tl5 -0.00051 -0.00035 0.00021
Tl6 0.00011 -0.00017 0.00000
Tl7 0.00012 -0.00025 0.00021

K3 moved by 0.00105 0.00127 -0.01491
N1 0.00241 0.00138 -0.00256
N2 0.00156 0.00125 -0.00095
N3 -0.00997 0.00293 0.01626
N4 -0.00291 -0.00152 0.00255
N5 -0.00027 -0.00111 0.00105
N6 0.00094 0.00014 -0.00052
N7 -0.00075 -0.00026 0.00174
N8 0.00808 -0.00239 -0.01312
N9 0.00153 -0.00093 -0.00287
K1 0.00026 0.00028 0.00007
K2 -0.00059 0.00014 -0.00031
K3 0.00144 0.00211 0.01058
K4 0.00034 0.00023 0.00052
K5 -0.00016 -0.00013 -0.00003
K6 0.00086 -0.00075 -0.00122
Rb1 0.00044 0.00037 -0.00097
Rb2 0.00048 -0.00112 -0.00079
Rb3 -0.00044 0.00063 -0.00048
Rb4 -0.00110 -0.00048 -0.00140
Rb5 -0.00020 -0.00029 -0.00033
Rb6 -0.00030 0.00050 -0.00079
Rb7 -0.00006 0.00059 0.00023
Cs1 0.00064 0.00031 -0.00052
Cs2 0.00031 0.00039 -0.00091
Cs3 0.00013 -0.00021 -0.00014
Cs4 -0.00032 0.00008 0.00007
Cs5 0.00044 0.00056 0.00005
Cs6 -0.00019 -0.00036 -0.00016
Cs7 -0.00016 0.00022 -0.00039
Tl1 -0.00016 -0.00042 0.00002
Tl2 -0.00274 -0.00282 -0.00510
Tl3 0.00031 0.00049 0.00017
Tl4 0.00015 -0.00007 0.00038
Tl5 -0.00003 0.00024 -0.00014
Tl6 0.00007 0.00032 0.00029
Tl7 -0.00005 -0.00032 -0.00026

K4 moved by 0.01500 0.00003 -0.00001
N1 0.00260 0.00151 -0.00275
N2 0.00165 0.00120 -0.00109
N3 -0.00999 0.00295 0.01623
N4 -0.00311 -0.00164 0.00280
N5 -0.00015 -0.00098 0.00069
N6 0.00079 0.00001 -0.00019
N7 -0.00084 -0.00019 0.00193
N8 0.00813 -0.00244 -0.01312
N9 0.00156 -0.00096 -0.00281
K1 0.00003 0.00014 0.00026
K2 -0.00001 0.00022 -0.00001
K3 0.00397 0.00093 0.00042
K4 -0.01237 0.00041 0.00441
K5 -0.00021 -0.00013 0.00001
K6 0.00147 0.00025 0.00180
Rb1 0.00009 0.00010 0.00022
Rb2 0.00005 -0.00030 -0.00022
Rb3 0.00037 0.00061 -0.00115
Rb4 -0.00020 -0.00024 -0.00012
Rb5 -0.00016 -0.00028 -0.00030
Rb6 -0.00025 0.00048 -0.00076
Rb7 0.00160 -0.00163 -0.00026
Cs1 0.00062 0.00033 -0.00050
Cs2 -0.00017 -0.00012 -0.00026
Cs3 0.00009 -0.00017 -0.00020
Cs4 -0.00027 0.00008 -0.00004
Cs5 0.00045 0.00053 -0.00005
Cs6 -0.00022 -0.00038 -0.00007
Cs7 -0.00020 0.00024 -0.00032
Tl1 -0.00006 -0.00058 0.00045
Tl2 0.00424 -0.00031 -0.00528
Tl3 0.00036 0.00033 0.00035
Tl4 -0.00010 0.00010 0.00035
Tl5 -0.00011 -0.00050 -0.00026
Tl6 0.00030 0.00040 0.00003
Tl7 0.00003 0.00002 -0.00017

K4 moved by -0.01500 -0.00003 0.00001
N1 0.00231 0.00128 -0.00240
N2 0.00149 0.00131 -0.00081
N3 -0.00997 0.00296 0.01623
N4 -0.00277 -0.00142 0.00232
N5 -0.00028 -0.00116 0.00128
N6 0.00094 0.00022 -0.00082
N7 -0.00068 -0.00038 0.00156
N8 0.00812 -0.00237 -0.01319
N9 0.00151 -0.00092 -0.00280
K1 0.00017 0.00015 0.00007
K2 -0.00016 -0.00004 0.00024
K3 -0.00414 -0.00090 0.00009
K4 0.01281 0.00006 -0.00396
K5 -0.00016 -0.00017 0.00004
K6 -0.00120 -0.00034 -0.00196
Rb1 -0.00015 0.00009 -0.00055
Rb2 -0.00014 -0.00033 0.00002
Rb3 -0.00059 -0.00068 0.00111
Rb4 -0.00022 -0.00005 0.00001
Rb5 -0.00019 -0.00030 -0.00031
Rb6 -0.00033 0.00050 -0.00079
Rb7 -0.00139 0.00191 0.00049
Cs1 0.00067 0.00025 -0.00053
Cs2 -0.00010 -0.00003 -0.00012
Cs3 -0.00009 -0.00022 -0.00021
Cs4 -0.00026 0.00004 0.00014
Cs5 0.00040 0.00052 0.00011
Cs6 -0.00017 -0.00032 -0.00014
Cs7 -0.00016 0.00023 -0.00038
Tl1 -0.00027 -0.00039 -0.00048
Tl2 -0.00438 0.00054 0.00540
Tl3 0.00011 0.00059 -0.00034
Tl4 -0.00024 -0.00017 -0.00002
Tl5 -0.00043 0.00038 0.00031
Tl6 -0.00012 -0.00025 0.00027
Tl7 0.00004 -0.00059 0.00012

K4 moved by -0.00021 0.01500 -0.00004
N1 0.00230 0.00135 -0.00245
N2 0.00147 0.00131 -0.00079
N3 -0.00993 0.00295 0.01616
N4 -0.00283 -0.00143 0.00242
N5 -0.00028 -0.00111 0.00117
N6 0.00095 0.00016 -0.00069
N7 -0.00063 -0.00032 0.00156
N8 0.00814 -0.00241 -0.01325
N9 0.00150 -0.00092 -0.00273
K1 0.00001 0.00502 0.00018
K2 0.00005 0.00039 -0.00021
K3 0.00082 0.00039 0.00035
K4 0.00049 -0.00855 -0.00183
K5 -0.00015 -0.00016 0.00004
K6 0.00040 -0.00028 0.00020
Rb1 -0.00003 0.00016 -0.00013
Rb2 0.00000 -0.00045 -0.00012
Rb3 0.00049 0.00016 -0.00075
Rb4 -0.00027 -0.00016 -0.00002
Rb5 -0.00019 -0.00030 -0.00031
Rb6 -0.00029 0.00048 -0.00078
Rb7 -0.00166 0.00105 0.00042
Cs1 0.00069 0.00029 -0.00054
Cs2 -0.00014 -0.00017 -0.00018
Cs3 0.00002 -0.00019 -0.00018
Cs4 -0.00027 0.00003 0.00012
Cs5 0.00039 0.00056 0.00014
Cs6 -0.00019 -0.00034 -0.00017
Cs7 -0.00017 0.00022 -0.00037
Tl1 -0.00018 -0.00042 -0.00037
Tl2 -0.00015 -0.00018 -0.00009
Tl3 0.00020 0.00045 -0.00040
Tl4 -0.00011 0.00003 0.00013
Tl5 -0.00097 0.00210 0.00309
Tl6 0.00030 0.00047 0.00029
Tl7 0.00022 -0.00019 0.00007

K4 moved by 0.00021 -0.01500 0.00004
N1 0.00261 0.00144 -0.00270
N2 0.00166 0.00120 -0.00111
N3 -0.01003 0.00296 0.01629
N4 -0.00305 -0.00163 0.00270
N5 -0.00016 -0.00103 0.00080
N6 0.00078 0.00008 -0.00032
N7 -0.00089 -0.00025 0.00192
N8 0.00810 -0.00240 -0.01306
N9 0.00158 -0.00096 -0.00288
K1 0.00022 -0.00473 0.00015
K2 -0.00023 -0.00022 0.00045
K3 -0.00096 -0.00030 0.00017
K4 -0.00022 0.00894 0.00238
K5 -0.00022 -0.00014 0.00002
K6 -0.00014 0.00018 -0.00039
Rb1 -0.00003 0.00003 -0.00020
Rb2 -0.00009 -0.00017 -0.00009
Rb3 -0.00070 -0.00025 0.00073
Rb4 -0.00014 -0.00013 -0.00009
Rb5 -0.00015 -0.00028 -0.00031
Rb6 -0.00028 0.00049 -0.00078
Rb7 0.00187 -0.00079 -0.00019
Cs1 0.00060 0.00029 -0.00049
Cs2 -0.00013 0.00001 -0.00020
Cs3 -0.00002 -0.00020 -0.00023
Cs4 -0.00026 0.00009 -0.00001
Cs5 0.00046 0.00048 -0.00009
Cs6 -0.00020 -0.00036 -0.00005
Cs7 -0.00019 0.00025 -0.00033
Tl1 -0.00015 -0.00056 0.00034
Tl2 0.00018 0.00041 0.00000
Tl3 0.00028 0.00047 0.00041
Tl4 -0.00022 -0.00009 0.00020
Tl5 0.00041 -0.00214 -0.00292
Tl6 -0.00012 -0.00032 0.00001
Tl7 -0.00015 -0.00037 -0.00012

K4 moved by -0.00105 -0.00127 0.01491
N1 0.00219 0.00124 -0.00234
N2 0.00140 0.00127 -0.00067
N3 -0.00997 0.00297 0.01617
N4 -0.00271 -0.00135 0.00226
N5 -0.00042 -0.00123 0.00144
N6 0.00106 0.00027 -0.00104
N7 -0.00056 -0.00035 0.00141
N8 0.00813 -0.00240 -0.01322
N9 0.00152 -0.00091 -0.00275
K1 0.00020 -0.00031 -0.00011
K2 -0.00031 -0.00023 0.00055
K3 -0.00021 0.00007 0.00006
K4 0.00525 -0.00116 -0.01125
K5 -0.00021 -0.00015 0.00008
K6 0.00189 0.00034 0.00163
Rb1 0.00042 0.00010 0.00081
Rb2 -0.00016 -0.00027 -0.00018
Rb3 -0.00133 -0.00085 0.00135
Rb4 -0.00023 -0.00008 0.00000
Rb5 -0.00015 -0.00027 -0.00027
Rb6 -0.00029 0.00049 -0.00076
Rb7 -0.00015 0.00050 -0.00005
Cs1 0.00068 0.00025 -0.00053
Cs2 -0.00014 -0.00008 -0.00024
Cs3 -0.00012 -0.00017 -0.00021
Cs4 -0.00021 0.00001 0.00016
Cs5 0.00036 0.00057 0.00014
Cs6 -0.00017 -0.00028 -0.00009
Cs7 -0.00016 0.00024 -0.00035
Tl1 -0.00002 -0.00033 -0.00060
Tl2 -0.00561 0.00015 0.00561
Tl3 0.00010 0.00040 -0.00035
Tl4 0.00012 -0.00036 -0.00016
Tl5 -0.00055 0.00259 0.00342
Tl6 0.00025 -0.00017 -0.00009
Tl7 0.00009 -0.00051 0.00018

K4 moved by 0.00105 0.00127 -0.01491
N1 0.00271 0.00155 -0.00280
N2 0.00173 0.00124 -0.00123
N3 -0.00999 0.00294 0.01628
N4 -0.00317 -0.00171 0.00286
N5 -0.00002 -0.00091 0.00053
N6 0.00067 -0.00003 0.00003
N7 -0.00096 -0.00022 0.00207
N8 0.00811 -0.00241 -0.01309
N9 0.00156 -0.00097 -0.00285
K1 0.00000 0.00060 0.00045
K2 0.00012 0.00040 -0.00031
K3 0.00007 0.00001 0.00046
K4 -0.00479 0.00151 0.01168
K5 -0.00016 -0.00015 -0.00003
K6 -0.00161 -0.00043 -0.00180
Rb1 -0.00049 0.00008 -0.00117
Rb2 0.00007 -0.00036 -0.00002
Rb3 0.00114 0.00079 -0.00139
Rb4 -0.00018 -0.00021 -0.00012
Rb5 -0.00019 -0.00031 -0.00035
Rb6 -0.00029 0.00048 -0.00080
Rb7 0.00038 -0.00025 0.00027
Cs1 0.00061 0.00034 -0.00049
Cs2 -0.00013 -0.00007 -0.00014
Cs3 0.00011 -0.00022 -0.00020
Cs4 -0.00032 0.00011 -0.00005
Cs5 0.00049 0.00048 -0.00008
Cs6 -0.00022 -0.00042 -0.00013
Cs7 -0.00020 0.00023 -0.00035
Tl1 -0.00031 -0.00064 0.00057
Tl2 0.00540 0.00008 -0.00552
Tl3 0.00037 0.00052 0.00036
Tl4 -0.00045 0.00029 0.00048
Tl5 -0.00001 -0.00260 -0.00326
Tl6 -0.00007 0.00032 0.00039
Tl7 -0.00002 -0.00006 -0.00025

K5 moved by 0.01500 0.00003 -0.00001
N1 0.00184 0.00137 -0.00214
N2 0.00080 0.00166 0.00017
N3 -0.01340 0.00366 0.02180
N4 -0.00233 -0.00134 0.00210
N5 -0.00105 -0.00173 0.00158
N6 0.00119 0.00047 -0.00091
N7 -0.00002 -0.00056 0.00081
N8 0.01245 -0.00381 -0.01705
N9 0.00646 -0.00253 -0.00983
K1 0.00008 0.00011 0.00015
K2 -0.00009 0.00009 0.00013
K3 -0.00004 0.00007 0.00024
K4 0.00012 0.00026 0.00029
K5 -0.01547 0.00284 0.00643
K6 0.00013 -0.00004 -0.00009
Rb1 0.00018 0.00083 -0.00062
Rb2 0.00023 -0.00070 -0.00117
Rb3 0.00009 -0.00026 0.00054
Rb4 0.00007 0.00046 0.00033
Rb5 0.00784 -0.00034 -0.00047
Rb6 0.00023 -0.00063 -0.00054
Rb7 0.00012 0.00011 0.00009
Cs1 0.00135 0.00057 0.00017
Cs2 -0.00014 -0.00007 -0.00019
Cs3 0.00017 -0.00001 -0.00056
Cs4 -0.00041 -0.00026 -0.00018
Cs5 0.00039 0.00054 0.00013
Cs6 -0.00043 0.00045 -0.00100
Cs7 -0.00026 -0.00087 -0.00069
Tl1 -0.00015 -0.00049 0.00001
Tl2 0.00001 0.00013 -0.00005
Tl3 0.00021 0.00044 0.00002
Tl4 -0.00015 -0.00007 0.00019
Tl5 -0.00026 -0.00004 0.00000
Tl6 0.00008 0.00008 0.00021
Tl7 0.00011 -0.00041 0.00008

K5 moved by -0.01500 -0.00003 0.00001
N1 0.00306 0.00142 -0.00301
N2 0.00235 0.00085 -0.00206
N3 -0.00658 0.00225 0.01067
N4 -0.00354 -0.00172 0.00301
N5 0.00059 -0.00044 0.00045
N6 0.00056 -0.00021 -0.00015
N7 -0.00150 -0.00001 0.00268
N8 0.00399 -0.00112 -0.00953
N9 -0.00333 0.00061 0.00414
K1 0.00013 0.00018 0.00018
K2 -0.00009 0.00009 0.00010
K3 -0.00011 0.00001 0.00028
K4 0.00016 0.00019 0.00034
K5 0.01487 -0.00298 -0.00604
K6 0.00013 -0.00006 -0.00009
Rb1 -0.00024 -0.00065 0.00029
Rb2 -0.00032 0.00008 0.00097
Rb3 -0.00031 0.00018 -0.00056
Rb4 -0.00049 -0.00075 -0.00044
Rb5 -0.00817 -0.00025 -0.00016
Rb6 -0.00082 0.00162 -0.00101
Rb7 0.00011 0.00014 0.00013
Cs1 -0.00006 0.00001 -0.00120
Cs2 -0.00014 -0.00008 -0.00019
Cs3 -0.00018 -0.00038 0.00015
Cs4 -0.00013 0.00038 0.00029
Cs5 0.00046 0.00050 -0.00008
Cs6 0.00003 -0.00115 0.00079
Cs7 -0.00011 0.00134 -0.00001
Tl1 -0.00018 -0.00048 -0.00005
Tl2 -0.00002 0.00010 -0.00001
Tl3 0.00027 0.00047 -0.00002
Tl4 -0.00019 0.00000 0.00014
Tl5 -0.00028 -0.00006 0.00007
Tl6 0.00010 0.00007 0.00009
Tl7 -0.00004 -0.00016 -0.00013

K5 moved by -0.00021 0.01500 -0.00004
N1 0.00286 0.00089 -0.00269
N2 0.00219 0.00106 -0.00161
N3 -0.00825 0.00206 0.01302
N4 -0.00334 -0.00138 0.00261
N5 0.00011 -0.00099 0.00072
N6 0.00056 0.00003 -0.00023
N7 -0.00124 -0.00025 0.00228
N8 0.00664 -0.00036 -0.01123
N9 -0.00092 0.00076 0.00118
K1 0.00010 0.00014 0.00015
K2 -0.00009 0.00009 0.00013
K3 -0.00007 0.00004 0.00024
K4 0.00016 0.00022 0.00032
K5 0.00291 -0.00792 -0.00292
K6 0.00013 -0.00003 -0.00008
Rb1 0.00067 0.00070 -0.00099
Rb2 -0.00041 -0.00028 0.00041
Rb3 -0.00030 0.00008 -0.00030
Rb4 0.00043 0.00039 0.00073
Rb5 -0.00048 -0.00111 -0.00044
Rb6 -0.00146 0.00126 -0.00112
Rb7 0.00010 0.00014 0.00011
Cs1 0.00094 0.00046 0.00002
Cs2 -0.00014 -0.00009 -0.00018
Cs3 -0.00009 -0.00028 -0.00002
Cs4 -0.00023 0.00021 0.00020
Cs5 0.00043 0.00048 -0.00007
Cs6 0.00017 -0.00036 -0.00090
Cs7 -0.00107 0.00412 0.00052
Tl1 -0.00017 -0.00049 -0.00002
Tl2 -0.00001 0.00009 -0.00003
Tl3 0.00025 0.00047 -0.00003
Tl4 -0.00017 -0.00001 0.00018
Tl5 -0.00029 -0.00003 0.00002
Tl6 0.00009 0.00007 0.00011
Tl7 -0.00003 -0.00020 -0.00009

K5 moved by 0.00021 -0.01500 0.00004
N1 0.00202 0.00189 -0.00243
N2 0.00094 0.00145 -0.00028
N3 -0.01170 0.00385 0.01941
N4 -0.00251 -0.00167 0.00249
N5 -0.00055 -0.00115 0.00125
N6 0.00117 0.00020 -0.00078
N7 -0.00027 -0.00032 0.00120
N8 0.00964 -0.00446 -0.01512
N9 0.00399 -0.00264 -0.00678
K1 0.00011 0.00015 0.00018
K2 -0.00008 0.00009 0.00011
K3 -0.00007 0.00004 0.00028
K4 0.00012 0.00024 0.00031
K5 -0.00334 0.00763 0.00304
K6 0.00013 -0.00006 -0.00010
Rb1 -0.00074 -0.00053 0.00067
Rb2 0.00033 -0.00035 -0.00062
Rb3 0.00009 -0.00016 0.00027
Rb4 -0.00084 -0.00067 -0.00082
Rb5 0.00012 0.00054 -0.00017
Rb6 0.00087 -0.00027 -0.00044
Rb7 0.00013 0.00011 0.00011
Cs1 0.00035 0.00013 -0.00105
Cs2 -0.00013 -0.00006 -0.00020
Cs3 0.00009 -0.00011 -0.00039
Cs4 -0.00031 -0.00009 -0.00009
Cs5 0.00042 0.00057 0.00013
Cs6 -0.00056 -0.00035 0.00068
Cs7 0.00075 -0.00367 -0.00126
Tl1 -0.00016 -0.00049 -0.00001
Tl2 0.00000 0.00014 -0.00002
Tl3 0.00022 0.00045 0.00003
Tl4 -0.00016 -0.00005 0.00015
Tl5 -0.00026 -0.00008 0.00005
Tl6 0.00009 0.00008 0.00018
Tl7 0.00010 -0.00036 0.00003

K5 moved by -0.00105 -0.00127 0.01491
N1 0.00308 0.00205 -0.00361
N2 0.00221 0.00091 -0.00177
N3 -0.00644 0.00209 0.00947
N4 -0.00398 -0.00210 0.00354
N5 0.00024 -0.00028 -0.00065
N6 0.00078 -0.00046 0.00123
N7 -0.00110 -0.00010 0.00245
N8 0.00509 -0.00099 -0.00838
N9 -0.00432 0.00111 0.00705
K1 0.00009 0.00013 0.00011
K2 -0.00009 0.00009 0.00012
K3 -0.00007 0.00004 0.00032
K4 0.00013 0.00024 0.00037
K5 0.00662 -0.00250 -0.01310
K6 0.00013 -0.00004 -0.00008
Rb1 -0.00060 -0.00094 0.00060
Rb2 -0.00111 0.00026 0.00152
Rb3 0.00050 -0.00036 0.00093
Rb4 0.00023 0.00068 0.00056
Rb5 -0.00087 -0.00041 -0.00134
Rb6 0.00013 0.00015 -0.00065
Rb7 0.00013 0.00011 0.00018
Cs1 0.00096 0.00106 0.00033
Cs2 -0.00014 -0.00009 -0.00021
Cs3 -0.00021 -0.00040 0.00012
Cs4 -0.00010 0.00044 0.00028
Cs5 0.00047 0.00057 -0.00004
Cs6 -0.00093 -0.00214 0.00186
Cs7 -0.00039 0.00100 -0.00068
Tl1 -0.00023 -0.00056 -0.00011
Tl2 -0.00002 0.00008 -0.00013
Tl3 0.00029 0.00048 -0.00006
Tl4 -0.00026 0.00002 0.00013
Tl5 -0.00026 -0.00006 0.00000
Tl6 0.00012 0.00002 0.00005
Tl7 -0.00008 -0.00012 -0.00041

K5 moved by 0.00105 0.00127 -0.01491
N1 0.00180 0.00072 -0.00152
N2 0.00092 0.00160 -0.00011
N3 -0.01354 0.00383 0.02302
N4 -0.00187 -0.00095 0.00155
N5 -0.00069 -0.00188 0.00265
N6 0.00096 0.00071 -0.00227
N7 -0.00041 -0.00047 0.00102
N8 0.01149 -0.00401 -0.01826
N9 0.00750 -0.00305 -0.01276
K1 0.00012 0.00015 0.00022
K2 -0.00009 0.00009 0.00011
K3 -0.00007 0.00004 0.00020
K4 0.00016 0.00022 0.00026
K5 -0.00740 0.00242 0.01351
K6 0.00013 -0.00006 -0.00010
Rb1 0.00052 0.00111 -0.00092
Rb2 0.00100 -0.00087 -0.00169
Rb3 -0.00069 0.00027 -0.00093
Rb4 -0.00064 -0.00095 -0.00067
Rb5 0.00051 -0.00016 0.00073
Rb6 -0.00070 0.00082 -0.00091
Rb7 0.00010 0.00014 0.00004
Cs1 0.00032 -0.00049 -0.00136
Cs2 -0.00014 -0.00007 -0.00017
Cs3 0.00020 0.00001 -0.00053
Cs4 -0.00044 -0.00032 -0.00017
Cs5 0.00038 0.00048 0.00009
Cs6 0.00056 0.00147 -0.00211
Cs7 0.00003 -0.00053 -0.00001
Tl1 -0.00009 -0.00041 0.00008
Tl2 0.00001 0.00014 0.00008
Tl3 0.00019 0.00043 0.00007
Tl4 -0.00008 -0.00009 0.00020
Tl5 -0.00028 -0.00004 0.00007
Tl6 0.00005 0.00013 0.00024
Tl7 0.00015 -0.00044 0.00036

K6 moved by 0.01500 0.00003 -0.00001
N1 0.00243 0.00136 -0.00255
N2 0.00146 0.00128 -0.00080
N3 -0.00997 0.00294 0.01624
N4 -0.00288 -0.00155 0.00248
N5 -0.00025 -0.00112 0.00119
N6 0.00088 0.00016 -0.00073
N7 -0.00063 -0.00031 0.00159
N8 0.00813 -0.00241 -0.01317
N9 0.00152 -0.00094 -0.00281
K1 0.00014 0.00009 0.00002
K2 -0.00007 -0.00009 0.00011
K3 0.00022 -0.00036 -0.00049
K4 0.00147 0.00052 0.00218
K5 -0.00018 -0.00015 0.00003
K6 -0.02608 0.00109 0.00086
Rb1 -0.00003 0.00008 -0.00017
Rb2 -0.00004 -0.00030 -0.00008
Rb3 -0.00010 -0.00004 0.00000
Rb4 -0.00021 -0.00014 -0.00005
Rb5 -0.00017 -0.00029 -0.00032
Rb6 -0.00031 0.00049 -0.00078
Rb7 0.00109 0.00118 -0.00097
Cs1 0.00064 0.00027 -0.00049
Cs2 -0.00077 -0.00008 -0.00010
Cs3 -0.00045 -0.00013 -0.00011
Cs4 -0.00028 0.00008 0.00008
Cs5 0.00046 0.00044 -0.00001
Cs6 -0.00015 -0.00036 -0.00010
Cs7 -0.00017 0.00023 -0.00035
Tl1 -0.00087 -0.00056 -0.00026
Tl2 0.00789 -0.00048 -0.00128
Tl3 0.00298 -0.00056 0.00260
Tl4 0.00672 0.00098 -0.00437
Tl5 0.00450 -0.00343 0.00068
Tl6 0.00285 0.00258 0.00192
Tl7 0.00021 -0.00048 0.00002

K6 moved by -0.01500 -0.00003 0.00001
N1 0.00247 0.00143 -0.00260
N2 0.00168 0.00123 -0.00110
N3 -0.00999 0.00297 0.01622
N4 -0.00300 -0.00151 0.00264
N5 -0.00019 -0.00102 0.00077
N6 0.00085 0.00008 -0.00027
N7 -0.00088 -0.00025 0.00189
N8 0.00811 -0.00240 -0.01314
N9 0.00156 -0.00095 -0.00280
K1 0.00006 0.00020 0.00031
K2 -0.00011 0.00026 0.00013
K3 -0.00037 0.00043 0.00101
K4 -0.00119 -0.00006 -0.00158
K5 -0.00019 -0.00015 0.00003
K6 0.02627 -0.00127 -0.00123
Rb1 -0.00003 0.00011 -0.00017
Rb2 -0.00005 -0.00032 -0.00012
Rb3 -0.00011 -0.00004 -0.00003
Rb4 -0.00021 -0.00014 -0.00006
Rb5 -0.00018 -0.00029 -0.00030
Rb6 -0.00026 0.00048 -0.00077
Rb7 -0.00086 -0.00092 0.00117
Cs1 0.00065 0.00031 -0.00053
Cs2 0.00049 -0.00007 -0.00028
Cs3 0.00045 -0.00026 -0.00031
Cs4 -0.00025 0.00004 0.00003
Cs5 0.00039 0.00061 0.00006
Cs6 -0.00024 -0.00034 -0.00012
Cs7 -0.00019 0.00024 -0.00034
Tl1 0.00053 -0.00040 0.00022
Tl2 -0.00754 0.00064 0.00115
Tl3 -0.00244 0.00143 -0.00251
Tl4 -0.00733 -0.00106 0.00489
Tl5 -0.00521 0.00346 -0.00063
Tl6 -0.00256 -0.00236 -0.00155
Tl7 -0.00014 -0.00009 -0.00009

K6 moved by -0.00021 0.01500 -0.00004
N1 0.00233 0.00135 -0.00246
N2 0.00145 0.00130 -0.00084
N3 -0.00992 0.00295 0.01611
N4 -0.00280 -0.00141 0.00242
N5 -0.00028 -0.00116 0.00123
N6 0.00092 0.00018 -0.00077
N7 -0.00065 -0.00035 0.00158
N8 0.00816 -0.00242 -0.01324
N9 0.00146 -0.00090 -0.00270
K1 -0.00011 0.00007 -0.00007
K2 0.00004 0.00009 0.00021
K3 -0.00044 0.00032 0.00098
K4 0.00042 0.00000 0.00068
K5 -0.00018 -0.00013 0.00004
K6 0.00169 -0.00944 0.00008
Rb1 -0.00002 0.00006 -0.00015
Rb2 -0.00005 -0.00028 -0.00007
Rb3 -0.00011 -0.00002 0.00007
Rb4 -0.00022 -0.00014 -0.00006
Rb5 -0.00019 -0.00029 -0.00032
Rb6 -0.00028 0.00047 -0.00079
Rb7 0.00131 0.00073 -0.00115
Cs1 0.00070 0.00030 -0.00050
Cs2 -0.00002 0.00547 -0.00036
Cs3 0.00007 -0.00061 0.00108
Cs4 -0.00022 0.00003 -0.00005
Cs5 0.00046 0.00050 -0.00001
Cs6 -0.00021 -0.00029 -0.00012
Cs7 -0.00018 0.00021 -0.00034
Tl1 0.00016 -0.00041 0.00014
Tl2 -0.00093 -0.00029 0.00014
Tl3 -0.00097 0.00056 -0.00123
Tl4 -0.00014 0.00003 -0.00034
Tl5 -0.00353 0.00159 -0.00027
Tl6 0.00210 0.00195 0.00108
Tl7 0.00016 -0.00005 0.00001

K6 moved by 0.00021 -0.01500 0.00004
N1 0.00257 0.00144 -0.00269
N2 0.00169 0.00121 -0.00106
N3 -0.01004 0.00295 0.01634
N4 -0.00308 -0.00165 0.00270
N5 -0.00016 -0.00098 0.00074
N6 0.00081 0.00005 -0.00023
N7 -0.00086 -0.00022 0.00191
N8 0.00808 -0.00239 -0.01307
N9 0.00161 -0.00099 -0.00290
K1 0.00032 0.00023 0.00040
K2 -0.00022 0.00009 0.00002
K3 0.00029 -0.00024 -0.00046
K4 -0.00012 0.00046 -0.00004
K5 -0.00019 -0.00016 0.00002
K6 -0.00144 0.00930 -0.00027
Rb1 -0.00004 0.00013 -0.00019
Rb2 -0.00004 -0.00035 -0.00013
Rb3 -0.00011 -0.00006 -0.00009
Rb4 -0.00020 -0.00014 -0.00005
Rb5 -0.00016 -0.00029 -0.00030
Rb6 -0.00029 0.00050 -0.00077
Rb7 -0.00107 -0.00049 0.00136
Cs1 0.00059 0.00029 -0.00052
Cs2 -0.00025 -0.00563 0.00000
Cs3 -0.00007 0.00021 -0.00150
Cs4 -0.00032 0.00008 0.00016
Cs5 0.00040 0.00055 0.00006
Cs6 -0.00018 -0.00040 -0.00010
Cs7 -0.00018 0.00026 -0.00036
Tl1 -0.00049 -0.00056 -0.00017
Tl2 0.00089 0.00052 -0.00019
Tl3 0.00146 0.00036 0.00124
Tl4 -0.00015 -0.00008 0.00065
Tl5 0.00291 -0.00167 0.00033
Tl6 -0.00189 -0.00179 -0.00077
Tl7 -0.00009 -0.00052 -0.00007

K6 moved by -0.00105 -0.00127 0.01491
N1 0.00241 0.00129 -0.00252
N2 0.00156 0.00134 -0.00087
N3 -0.00989 0.00303 0.01599
N4 -0.00292 -0.00139 0.00247
N5 -0.00038 -0.00128 0.00153
N6 0.00097 0.00022 -0.00112
N7 -0.00072 -0.00034 0.00169
N8 0.00820 -0.00245 -0.01330
N9 0.00141 -0.00087 -0.00262
K1 0.00006 -0.00002 0.00018
K2 -0.00009 0.00011 0.00007
K3 -0.00071 0.00078 0.00140
K4 0.00188 0.00055 0.00201
K5 -0.00018 -0.00014 0.00004
K6 0.00290 0.00084 -0.01271
Rb1 -0.00003 0.00010 -0.00014
Rb2 -0.00005 -0.00031 -0.00006
Rb3 -0.00011 0.00004 -0.00024
Rb4 -0.00020 -0.00019 -0.00008
Rb5 -0.00017 -0.00028 -0.00032
Rb6 -0.00029 0.00048 -0.00082
Rb7 -0.00128 -0.00109 0.00107
Cs1 0.00070 0.00021 -0.00047
Cs2 0.00009 -0.00063 -0.00067
Cs3 -0.00009 0.00104 0.00407
Cs4 -0.00044 -0.00017 0.00026
Cs5 0.00036 0.00063 0.00010
Cs6 -0.00020 -0.00029 -0.00010
Cs7 -0.00018 0.00021 -0.00037
Tl1 -0.00015 -0.00066 0.00047
Tl2 -0.00153 0.00012 -0.00055
Tl3 0.00272 0.00009 0.00231
Tl4 -0.00511 -0.00071 0.00283
Tl5 -0.00011 -0.00018 -0.00070
Tl6 0.00172 0.00036 0.00082
Tl7 -0.00014 -0.00046 0.00038

K6 moved by 0.00105 0.00127 -0.01491
N1 0.00249 0.00150 -0.00263
N2 0.00159 0.00117 -0.00103
N3 -0.01007 0.00287 0.01646
N4 -0.00295 -0.00167 0.00265
N5 -0.00006 -0.00087 0.00045
N6 0.00077 0.00001 0.00010
N7 -0.00080 -0.00022 0.00180
N8 0.00805 -0.00236 -0.01301
N9 0.00166 -0.00101 -0.00297
K1 0.00014 0.00031 0.00015
K2 -0.00009 0.00006 0.00016
K3 0.00058 -0.00072 -0.00090
K4 -0.00162 -0.00009 -0.00140
K5 -0.00019 -0.00015 0.00002
K6 -0.00262 -0.00089 0.01244
Rb1 -0.00003 0.00009 -0.00019
Rb2 -0.00004 -0.00031 -0.00014
Rb3 -0.00011 -0.00012 0.00022
Rb4 -0.00022 -0.00010 -0.00003
Rb5 -0.00018 -0.00030 -0.00029
Rb6 -0.00028 0.00049 -0.00073
Rb7 0.00153 0.00135 -0.00085
Cs1 0.00059 0.00037 -0.00055
Cs2 -0.00036 0.00048 0.00028
Cs3 0.00009 -0.00140 -0.00442
Cs4 -0.00010 0.00028 -0.00015
Cs5 0.00049 0.00042 -0.00004
Cs6 -0.00019 -0.00041 -0.00012
Cs7 -0.00018 0.00025 -0.00033
Tl1 -0.00018 -0.00032 -0.00051
Tl2 0.00150 0.00010 0.00052
Tl3 -0.00217 0.00079 -0.00227
Tl4 0.00469 0.00064 -0.00249
Tl5 -0.00041 0.00005 0.00078
Tl6 -0.00155 -0.00021 -0.00054
Tl7 0.00021 -0.00010 -0.00044

Rb1 moved by 0.01500 0.00003 -0.00001
N1 0.00235 0.00139 -0.00263
N2 0.00155 0.00130 -0.00070
N3 -0.00999 0.00294 0.01621
N4 -0.00289 -0.00152 0.00270
N5 -0.00033 -0.00119 0.00131
N6 0.00097 0.00020 -0.00073
N7 -0.00067 -0.00033 0.00156
N8 0.00820 -0.00239 -0.01312
N9 0.00159 -0.00093 -0.00287
K1 0.00006 0.00014 0.00002
K2 -0.00010 0.00008 0.00012
K3 0.00008 0.00021 -0.00018
K4 0.00026 0.00023 0.00078
K5 0.00003 0.00056 -0.00046
K6 0.00013 -0.00004 -0.00009
Rb1 -0.00646 0.00003 0.00004
Rb2 -0.00069 -0.00043 -0.00013
Rb3 0.00328 -0.00004 -0.00011
Rb4 0.00231 -0.00032 -0.00001
Rb5 0.00013 -0.00101 0.00029
Rb6 -0.00036 0.00074 -0.00037
Rb7 0.00018 0.00013 0.00016
Cs1 0.00068 0.00030 -0.00055
Cs2 -0.00013 -0.00008 -0.00019
Cs3 -0.00001 -0.00019 -0.00020
Cs4 -0.00027 0.00006 0.00006
Cs5 0.00041 0.00052 0.00004
Cs6 -0.00019 -0.00035 -0.00010
Cs7 0.00017 0.00016 -0.00110
Tl1 -0.00019 -0.00050 -0.00003
Tl2 -0.00005 0.00014 -0.00005
Tl3 0.00023 0.00048 0.00001
Tl4 -0.00016 -0.00004 0.00014
Tl5 -0.00029 -0.00001 0.00002
Tl6 0.00010 0.00007 0.00016
Tl7 0.00003 -0.00031 0.00000

Rb1 moved by -0.01500 -0.00003 0.00001
N1 0.00255 0.00140 -0.00252
N2 0.00159 0.00121 -0.00119
N3 -0.00997 0.00297 0.01624
N4 -0.00299 -0.00154 0.00242
N5 -0.00011 -0.00096 0.00066
N6 0.00076 0.00004 -0.00028
N7 -0.00085 -0.00024 0.00192
N8 0.00804 -0.00242 -0.01319
N9 0.00148 -0.00095 -0.00273
K1 0.00015 0.00015 0.00031
K2 -0.00007 0.00010 0.00011
K3 -0.00023 -0.00013 0.00070
K4 0.00002 0.00023 -0.00015
K5 -0.00039 -0.00086 0.00051
K6 0.00013 -0.00005 -0.00009
Rb1 0.00640 0.00015 -0.00038
Rb2 0.00060 -0.00019 -0.00007
Rb3 -0.00349 -0.00001 0.00011
Rb4 -0.00273 -0.00001 -0.00010
Rb5 -0.00048 0.00044 -0.00091
Rb6 -0.00022 0.00023 -0.00118
Rb7 0.00005 0.00012 0.00006
Cs1 0.00061 0.00028 -0.00048
Cs2 -0.00015 -0.00007 -0.00019
Cs3 0.00000 -0.00020 -0.00021
Cs4 -0.00026 0.00006 0.00005
Cs5 0.00044 0.00053 0.00001
Cs6 -0.00020 -0.00035 -0.00012
Cs7 -0.00053 0.00030 0.00039
Tl1 -0.00014 -0.00048 0.00000
Tl2 0.00004 0.00008 -0.00001
Tl3 0.00025 0.00044 -0.00001
Tl4 -0.00018 -0.00002 0.00019
Tl5 -0.00025 -0.00009 0.00005
Tl6 0.00008 0.00008 0.00013
Tl7 0.00004 -0.00026 -0.00006

Rb1 moved by -0.00021 0.01500 -0.00004
N1 0.00243 0.00130 -0.00255
N2 0.00155 0.00130 -0.00097
N3 -0.00988 0.00294 0.01605
N4 -0.00294 -0.00151 0.00256
N5 -0.00014 -0.00102 0.00077
N6 0.00081 0.00010 -0.00029
N7 -0.00074 -0.00029 0.00181
N8 0.00818 -0.00248 -0.01332
N9 0.00141 -0.00092 -0.00260
K1 0.00010 -0.00006 0.00015
K2 -0.00008 0.00010 0.00012
K3 0.00008 0.00014 0.00001
K4 0.00014 0.00029 0.00032
K5 0.00056 0.00047 -0.00090
K6 0.00012 -0.00008 -0.00009
Rb1 0.00002 -0.00791 0.00041
Rb2 -0.00009 0.00567 -0.00019
Rb3 -0.00027 0.00026 0.00048
Rb4 -0.00042 0.00037 -0.00014
Rb5 -0.00094 0.00016 -0.00110
Rb6 0.00002 0.00075 0.00020
Rb7 0.00012 0.00011 0.00010
Cs1 0.00064 0.00031 -0.00044
Cs2 -0.00014 -0.00006 -0.00020
Cs3 0.00000 -0.00020 -0.00021
Cs4 -0.00026 0.00007 0.00005
Cs5 0.00044 0.00054 0.00001
Cs6 -0.00019 -0.00040 -0.00014
Cs7 -0.00034 0.00031 -0.00023
Tl1 -0.00015 -0.00050 -0.00002
Tl2 0.00004 0.00010 -0.00001
Tl3 0.00025 0.00043 0.00002
Tl4 -0.00018 -0.00002 0.00020
Tl5 -0.00025 -0.00009 0.00008
Tl6 0.00008 0.00008 0.00013
Tl7 0.00001 -0.00028 -0.00005

Rb1 moved by 0.00021 -0.01500 0.00004
N1 0.00247 0.00149 -0.00259
N2 0.00158 0.00121 -0.00092
N3 -0.01008 0.00297 0.01641
N4 -0.00294 -0.00155 0.00256
N5 -0.00030 -0.00112 0.00120
N6 0.00092 0.00013 -0.00071
N7 -0.00077 -0.00027 0.00167
N8 0.00806 -0.00233 -0.01299
N9 0.00166 -0.00096 -0.00300
K1 0.00011 0.00035 0.00018
K2 -0.00010 0.00008 0.00012
K3 -0.00023 -0.00006 0.00051
K4 0.00014 0.00016 0.00031
K5 -0.00092 -0.00076 0.00094
K6 0.00014 -0.00002 -0.00009
Rb1 -0.00007 0.00808 -0.00075
Rb2 0.00000 -0.00630 0.00002
Rb3 0.00005 -0.00034 -0.00050
Rb4 0.00000 -0.00066 0.00003
Rb5 0.00059 -0.00074 0.00048
Rb6 -0.00059 0.00022 -0.00176
Rb7 0.00011 0.00014 0.00012
Cs1 0.00065 0.00027 -0.00059
Cs2 -0.00014 -0.00009 -0.00018
Cs3 0.00000 -0.00019 -0.00020
Cs4 -0.00027 0.00005 0.00006
Cs5 0.00041 0.00051 0.00004
Cs6 -0.00020 -0.00030 -0.00008
Cs7 -0.00002 0.00016 -0.00046
Tl1 -0.00018 -0.00047 -0.00002
Tl2 -0.00005 0.00012 -0.00004
Tl3 0.00023 0.00049 -0.00001
Tl4 -0.00016 -0.00005 0.00013
Tl5 -0.00030 -0.00002 -0.00001
Tl6 0.00010 0.00007 0.00016
Tl7 0.00006 -0.00029 -0.00001

Rb1 moved by -0.00105 -0.00127 0.01491
N1 0.00207 0.00130 -0.00224
N2 0.00116 0.00146 -0.00052
N3 -0.01006 0.00300 0.01640
N4 -0.00253 -0.00134 0.00218
N5 -0.00030 -0.00120 0.00118
N6 0.00088 0.00016 -0.00068
N7 -0.00040 -0.00040 0.00143
N8 0.00800 -0.00247 -0.01286
N9 0.00174 -0.00104 -0.00315
K1 -0.00007 0.00011 -0.00005
K2 -0.00009 0.00009 0.00014
K3 -0.00054 -0.00025 0.00107
K4 0.00052 0.00026 0.00131
K5 -0.00071 -0.00107 0.00079
K6 0.00013 -0.00003 -0.00007
Rb1 0.00063 0.00134 -0.00508
Rb2 -0.00003 -0.00089 -0.00036
Rb3 -0.00034 0.00041 0.00000
Rb4 -0.00034 -0.00024 -0.00020
Rb5 0.00046 -0.00097 0.00031
Rb6 0.00020 0.00145 0.00082
Rb7 0.00017 0.00011 0.00000
Cs1 0.00066 0.00028 -0.00069
Cs2 -0.00013 -0.00010 -0.00014
Cs3 0.00000 -0.00016 -0.00023
Cs4 -0.00028 0.00001 0.00006
Cs5 0.00042 0.00052 0.00007
Cs6 -0.00019 -0.00032 -0.00017
Cs7 -0.00080 0.00017 0.00020
Tl1 -0.00017 -0.00050 0.00001
Tl2 0.00000 0.00012 -0.00002
Tl3 0.00024 0.00045 0.00003
Tl4 -0.00015 -0.00002 0.00018
Tl5 -0.00030 -0.00007 0.00010
Tl6 0.00012 0.00007 0.00015
Tl7 0.00001 -0.00026 0.00002

Rb1 moved by 0.00105 0.00127 -0.01491
N1 0.00283 0.00149 -0.00290
N2 0.00197 0.00105 -0.00138
N3 -0.00990 0.00291 0.01605
N4 -0.00334 -0.00173 0.00294
N5 -0.00013 -0.00094 0.00079
N6 0.00085 0.00008 -0.00033
N7 -0.00112 -0.00016 0.00205
N8 0.00825 -0.00234 -0.01344
N9 0.00133 -0.00084 -0.00245
K1 0.00028 0.00018 0.00038
K2 -0.00009 0.00009 0.00009
K3 0.00038 0.00032 -0.00052
K4 -0.00022 0.00019 -0.00066
K5 0.00035 0.00079 -0.00075
K6 0.00013 -0.00007 -0.00011
Rb1 -0.00069 -0.00116 0.00476
Rb2 -0.00005 0.00026 0.00015
Rb3 0.00013 -0.00049 -0.00003
Rb4 -0.00008 -0.00004 0.00008
Rb5 -0.00082 0.00040 -0.00093
Rb6 -0.00078 -0.00050 -0.00240
Rb7 0.00005 0.00014 0.00023
Cs1 0.00063 0.00030 -0.00033
Cs2 -0.00014 -0.00006 -0.00024
Cs3 0.00000 -0.00023 -0.00018
Cs4 -0.00025 0.00010 0.00005
Cs5 0.00043 0.00053 -0.00001
Cs6 -0.00020 -0.00038 -0.00004
Cs7 0.00045 0.00029 -0.00091
Tl1 -0.00016 -0.00048 -0.00005
Tl2 -0.00001 0.00010 -0.00004
Tl3 0.00024 0.00047 -0.00002
Tl4 -0.00018 -0.00005 0.00015
Tl5 -0.00024 -0.00004 -0.00003
Tl6 0.00006 0.00008 0.00014
Tl7 0.00006 -0.00030 -0.00008

Rb2 moved by 0.01500 0.00003 -0.00001
N1 0.00245 0.00142 -0.00262
N2 0.00155 0.00122 -0.00092
N3 -0.00999 0.00295 0.01621
N4 -0.00299 -0.00155 0.00259
N5 -0.00033 -0.00119 0.00120
N6 0.00096 0.00022 -0.00066
N7 -0.00072 -0.00028 0.00172
N8 0.00816 -0.00239 -0.01316
N9 0.00157 -0.00094 -0.00281
K1 0.00078 0.00010 0.00179
K2 -0.00009 0.00008 0.00011
K3 0.00017 -0.00054 -0.00029
K4 0.00024 0.00027 0.00021
K5 0.00009 -0.00052 -0.00105
K6 0.00013 -0.00005 -0.00010
Rb1 -0.00067 0.00005 -0.00021
Rb2 -0.00713 -0.00033 -0.00028
Rb3 0.00220 0.00037 -0.00007
Rb4 0.00384 -0.00008 -0.00008
Rb5 0.00004 0.00007 0.00057
Rb6 -0.00016 0.00046 -0.00076
Rb7 0.00010 0.00036 -0.00049
Cs1 0.00064 0.00030 -0.00053
Cs2 -0.00014 -0.00008 -0.00015
Cs3 -0.00001 -0.00020 -0.00020
Cs4 -0.00026 0.00006 0.00006
Cs5 0.00042 0.00052 0.00004
Cs6 -0.00019 -0.00036 -0.00010
Cs7 -0.00032 0.00025 -0.00030
Tl1 -0.00020 -0.00050 -0.00003
Tl2 -0.00004 0.00012 -0.00006
Tl3 0.00022 0.00048 0.00002
Tl4 -0.00016 -0.00005 0.00015
Tl5 -0.00029 -0.00001 0.00001
Tl6 0.00008 0.00008 0.00019
Tl7 0.00004 -0.00030 -0.00002

Rb2 moved by -0.01500 -0.00003 0.00001
N1 0.00245 0.00137 -0.00253
N2 0.00159 0.00129 -0.00098
N3 -0.00997 0.00296 0.01624
N4 -0.00289 -0.00151 0.00253
N5 -0.00011 -0.00095 0.00076
N6 0.00077 0.00002 -0.00035
N7 -0.00080 -0.00028 0.00177
N8 0.00809 -0.00242 -0.01315
N9 0.00151 -0.00094 -0.00279
K1 -0.00057 0.00019 -0.00144
K2 -0.00009 0.00010 0.00012
K3 -0.00031 0.00062 0.00082
K4 0.00005 0.00019 0.00042
K5 -0.00046 0.00022 0.00110
K6 0.00013 -0.00004 -0.00008
Rb1 0.00061 0.00014 -0.00013
Rb2 0.00703 -0.00030 0.00008
Rb3 -0.00242 -0.00048 0.00005
Rb4 -0.00426 -0.00016 -0.00005
Rb5 -0.00038 -0.00065 -0.00119
Rb6 -0.00041 0.00051 -0.00079
Rb7 0.00013 -0.00011 0.00071
Cs1 0.00065 0.00028 -0.00050
Cs2 -0.00013 -0.00007 -0.00023
Cs3 0.00000 -0.00019 -0.00022
Cs4 -0.00027 0.00006 0.00005
Cs5 0.00044 0.00053 0.00002
Cs6 -0.00020 -0.00034 -0.00012
Cs7 -0.00004 0.00021 -0.00040
Tl1 -0.00013 -0.00048 0.00000
Tl2 0.00002 0.00010 0.00000
Tl3 0.00026 0.00043 -0.00001
Tl4 -0.00017 -0.00001 0.00018
Tl5 -0.00026 -0.00009 0.00006
Tl6 0.00009 0.00007 0.00010
Tl7 0.00003 -0.00026 -0.00004

Rb2 moved by -0.00021 0.01500 -0.00004
N1 0.00258 0.00147 -0.00273
N2 0.00165 0.00122 -0.00105
N3 -0.01004 0.00296 0.01633
N4 -0.00303 -0.00156 0.00262
N5 -0.00025 -0.00112 0.00104
N6 0.00088 0.00011 -0.00057
N7 -0.00085 -0.00027 0.00177
N8 0.00809 -0.00234 -0.01306
N9 0.00162 -0.00095 -0.00292
K1 0.00005 -0.00001 0.00014
K2 -0.00010 0.00008 0.00009
K3 -0.00063 0.00045 0.00107
K4 0.00016 0.00009 0.00035
K5 -0.00057 -0.00011 0.00058
K6 0.00014 -0.00001 -0.00009
Rb1 -0.00015 0.00608 -0.00026
Rb2 0.00006 -0.00753 -0.00050
Rb3 0.00033 0.00050 -0.00011
Rb4 -0.00015 0.00019 -0.00043
Rb5 0.00018 -0.00021 0.00015
Rb6 -0.00035 0.00052 -0.00086
Rb7 0.00032 0.00024 -0.00060
Cs1 0.00065 0.00027 -0.00055
Cs2 -0.00014 -0.00009 -0.00019
Cs3 0.00000 -0.00019 -0.00021
Cs4 -0.00027 0.00006 0.00005
Cs5 0.00041 0.00052 0.00003
Cs6 -0.00019 -0.00033 -0.00009
Cs7 -0.00016 0.00010 -0.00027
Tl1 -0.00017 -0.00047 -0.00002
Tl2 -0.00005 0.00012 -0.00002
Tl3 0.00022 0.00048 -0.00001
Tl4 -0.00014 -0.00004 0.00013
Tl5 -0.00026 -0.00004 0.00005
Tl6 0.00010 0.00008 0.00017
Tl7 0.00006 -0.00028 -0.00003

Rb2 moved by 0.00021 -0.01500 0.00004
N1 0.00232 0.00132 -0.00242
N2 0.00149 0.00129 -0.00085
N3 -0.00992 0.00295 0.01612
N4 -0.00285 -0.00150 0.00250
N5 -0.00019 -0.00102 0.00093
N6 0.00085 0.00013 -0.00044
N7 -0.00067 -0.00030 0.00171
N8 0.00816 -0.00247 -0.01325
N9 0.00146 -0.00093 -0.00268
K1 0.00015 0.00030 0.00018
K2 -0.00008 0.00010 0.00014
K3 0.00048 -0.00037 -0.00054
K4 0.00013 0.00037 0.00028
K5 0.00020 -0.00018 -0.00052
K6 0.00012 -0.00008 -0.00009
Rb1 0.00009 -0.00589 -0.00011
Rb2 -0.00014 0.00689 0.00032
Rb3 -0.00054 -0.00058 0.00009
Rb4 -0.00027 -0.00048 0.00032
Rb5 -0.00053 -0.00037 -0.00076
Rb6 -0.00023 0.00045 -0.00070
Rb7 -0.00009 0.00001 0.00082
Cs1 0.00064 0.00031 -0.00047
Cs2 -0.00013 -0.00007 -0.00019
Cs3 0.00000 -0.00020 -0.00021
Cs4 -0.00027 0.00006 0.00006
Cs5 0.00044 0.00053 0.00002
Cs6 -0.00020 -0.00037 -0.00012
Cs7 -0.00020 0.00037 -0.00042
Tl1 -0.00016 -0.00051 -0.00002
Tl2 0.00004 0.00011 -0.00003
Tl3 0.00025 0.00044 0.00002
Tl4 -0.00019 -0.00002 0.00020
Tl5 -0.00029 -0.00007 0.00002
Tl6 0.00007 0.00007 0.00012
Tl7 0.00001 -0.00028 -0.00003

Rb2 moved by -0.00105 -0.00127 0.01491
N1 0.00229 0.00129 -0.00243
N2 0.00156 0.00128 -0.00084
N3 -0.01003 0.00296 0.01625
N4 -0.00285 -0.00150 0.00255
N5 -0.00025 -0.00118 0.00133
N6 0.00093 0.00025 -0.00075
N7 -0.00070 -0.00033 0.00174
N8 0.00811 -0.00240 -0.01303
N9 0.00162 -0.00095 -0.00287
K1 0.00171 0.00015 0.00177
K2 -0.00012 0.00008 -0.00001
K3 -0.00051 0.00090 0.00096
K4 0.00001 0.00022 0.00023
K5 -0.00122 0.00037 0.00162
K6 0.00015 -0.00002 -0.00004
Rb1 -0.00001 -0.00051 -0.00042
Rb2 0.00026 -0.00012 -0.00641
Rb3 -0.00040 -0.00026 -0.00014
Rb4 -0.00052 -0.00054 -0.00024
Rb5 0.00065 0.00018 0.00082
Rb6 -0.00024 0.00033 -0.00064
Rb7 -0.00046 -0.00068 0.00194
Cs1 0.00063 0.00029 -0.00059
Cs2 -0.00010 -0.00009 -0.00022
Cs3 0.00001 -0.00020 -0.00020
Cs4 -0.00027 0.00006 0.00005
Cs5 0.00043 0.00052 0.00003
Cs6 -0.00019 -0.00035 -0.00015
Cs7 -0.00012 0.00033 -0.00062
Tl1 -0.00019 -0.00045 0.00001
Tl2 -0.00007 0.00019 0.00002
Tl3 0.00024 0.00047 0.00002
Tl4 -0.00019 -0.00007 0.00015
Tl5 -0.00029 -0.00004 -0.00002
Tl6 0.00011 0.00010 0.00018
Tl7 0.00002 -0.00027 -0.00003

Rb2 moved by 0.00105 0.00127 -0.01491
N1 0.00262 0.00150 -0.00273
N2 0.00158 0.00123 -0.00106
N3 -0.00993 0.00295 0.01620
N4 -0.00303 -0.00156 0.00257
N5 -0.00018 -0.00096 0.00063
N6 0.00080 -0.00001 -0.00025
N7 -0.00082 -0.00024 0.00175
N8 0.00813 -0.00241 -0.01328
N9 0.00146 -0.00093 -0.00274
K1 -0.00148 0.00014 -0.00142
K2 -0.00006 0.00010 0.00024
K3 0.00036 -0.00081 -0.00043
K4 0.00027 0.00024 0.00040
K5 0.00088 -0.00068 -0.00159
K6 0.00011 -0.00008 -0.00014
Rb1 -0.00006 0.00070 0.00010
Rb2 -0.00036 -0.00049 0.00620
Rb3 0.00019 0.00018 0.00011
Rb4 0.00010 0.00025 0.00014
Rb5 -0.00101 -0.00077 -0.00145
Rb6 -0.00034 0.00064 -0.00093
Rb7 0.00068 0.00091 -0.00169
Cs1 0.00066 0.00030 -0.00043
Cs2 -0.00017 -0.00007 -0.00016
Cs3 -0.00001 -0.00019 -0.00021
Cs4 -0.00026 0.00005 0.00005
Cs5 0.00043 0.00053 0.00003
Cs6 -0.00020 -0.00034 -0.00006
Cs7 -0.00024 0.00013 -0.00008
Tl1 -0.00014 -0.00052 -0.00004
Tl2 0.00006 0.00004 -0.00008
Tl3 0.00023 0.00045 -0.00001
Tl4 -0.00015 0.00001 0.00018
Tl5 -0.00026 -0.00006 0.00009
Tl6 0.00007 0.00005 0.00011
Tl7 0.00005 -0.00029 -0.00003

Rb3 moved by 0.01500 0.00003 -0.00001
N1 0.00245 0.00141 -0.00255
N2 0.00156 0.00124 -0.00099
N3 -0.00999 0.00296 0.01627
N4 -0.00293 -0.00154 0.00256
N5 -0.00019 -0.00098 0.00085
N6 0.00084 0.00006 -0.00043
N7 -0.00078 -0.00026 0.00178
N8 0.00806 -0.00241 -0.01313
N9 0.00153 -0.00095 -0.00282
K1 0.00027 -0.00058 -0.00063
K2 -0.00007 0.00009 0.00011
K3 0.00011 -0.00051 0.00055
K4 0.00062 0.00083 -0.00084
K5 0.00002 -0.00034 0.00062
K6 0.00013 -0.00005 -0.00009
Rb1 0.00335 -0.00004 -0.00019
Rb2 0.00227 0.00017 -0.00020
Rb3 -0.00661 -0.00002 0.00071
Rb4 -0.00081 -0.00017 0.00000
Rb5 -0.00003 -0.00007 -0.00107
Rb6 -0.00038 0.00047 -0.00069
Rb7 0.00046 0.00034 0.00111
Cs1 0.00063 0.00029 -0.00049
Cs2 -0.00014 -0.00008 -0.00020
Cs3 0.00001 -0.00019 -0.00022
Cs4 -0.00027 0.00006 0.00004
Cs5 0.00043 0.00052 0.00002
Cs6 -0.00021 -0.00034 -0.00012
Cs7 -0.00008 0.00024 -0.00033
Tl1 -0.00016 -0.00049 -0.00002
Tl2 -0.00001 0.00012 -0.00003
Tl3 0.00023 0.00045 -0.00001
Tl4 -0.00017 0.00000 0.00018
Tl5 -0.00031 -0.00006 0.00009
Tl6 0.00009 0.00008 0.00015
Tl7 0.00004 -0.00027 -0.00001

Rb3 moved by -0.01500 -0.00003 0.00001
N1 0.00245 0.00138 -0.00259
N2 0.00157 0.00127 -0.00091
N3 -0.00997 0.00294 0.01618
N4 -0.00295 -0.00152 0.00256
N5 -0.00025 -0.00116 0.00111
N6 0.00089 0.00017 -0.00058
N7 -0.00074 -0.00030 0.00171
N8 0.00819 -0.00240 -0.01318
N9 0.00155 -0.00093 -0.00279
K1 -0.00006 0.00087 0.00096
K2 -0.00010 0.00009 0.00012
K3 -0.00025 0.00058 -0.00003
K4 -0.00034 -0.00037 0.00148
K5 -0.00038 0.00004 -0.00057
K6 0.00013 -0.00005 -0.00009
Rb1 -0.00341 0.00019 -0.00017
Rb2 -0.00236 -0.00076 -0.00001
Rb3 0.00639 -0.00006 -0.00073
Rb4 0.00039 -0.00012 -0.00011
Rb5 -0.00032 -0.00051 0.00045
Rb6 -0.00019 0.00050 -0.00086
Rb7 -0.00022 -0.00009 -0.00088
Cs1 0.00066 0.00029 -0.00053
Cs2 -0.00013 -0.00007 -0.00018
Cs3 -0.00002 -0.00020 -0.00019
Cs4 -0.00027 0.00006 0.00006
Cs5 0.00042 0.00052 0.00004
Cs6 -0.00018 -0.00036 -0.00010
Cs7 -0.00029 0.00022 -0.00036
Tl1 -0.00016 -0.00049 -0.00001
Tl2 0.00000 0.00011 -0.00003
Tl3 0.00024 0.00047 0.00001
Tl4 -0.00017 -0.00006 0.00015
Tl5 -0.00024 -0.00004 -0.00002
Tl6 0.00009 0.00007 0.00014
Tl7 0.00003 -0.00030 -0.00005

Rb3 moved by -0.00021 0.01500 -0.00004
N1 0.00233 0.00130 -0.00238
N2 0.00140 0.00131 -0.00076
N3 -0.01000 0.00298 0.01625
N4 -0.00274 -0.00144 0.00242
N5 -0.00025 -0.00104 0.00105
N6 0.00091 0.00013 -0.00058
N7 -0.00065 -0.00032 0.00160
N8 0.00811 -0.00247 -0.01315
N9 0.00156 -0.00098 -0.00285
K1 -0.00058 0.00075 0.00153
K2 -0.00008 0.00009 0.00012
K3 -0.00066 0.00042 -0.00042
K4 0.00078 0.00044 -0.00043
K5 -0.00041 -0.00003 -0.00030
K6 0.00013 -0.00003 -0.00001
Rb1 -0.00009 0.00040 0.00031
Rb2 0.00035 0.00023 -0.00024
Rb3 0.00002 -0.00784 0.00001
Rb4 -0.00032 0.00570 0.00004
Rb5 0.00005 -0.00030 -0.00075
Rb6 -0.00028 0.00039 -0.00086
Rb7 0.00035 0.00017 0.00041
Cs1 0.00063 0.00027 -0.00051
Cs2 -0.00014 -0.00009 -0.00024
Cs3 0.00000 -0.00019 -0.00020
Cs4 -0.00027 0.00005 0.00006
Cs5 0.00041 0.00053 0.00004
Cs6 -0.00018 -0.00034 -0.00011
Cs7 -0.00014 0.00024 -0.00023
Tl1 -0.00013 -0.00050 -0.00006
Tl2 -0.00001 0.00011 -0.00003
Tl3 0.00022 0.00042 0.00002
Tl4 -0.00018 -0.00007 0.00017
Tl5 -0.00027 -0.00003 0.00004
Tl6 0.00010 0.00005 0.00010
Tl7 0.00001 -0.00030 -0.00006

Rb3 moved by 0.00021 -0.01500 0.00004
N1 0.00257 0.00149 -0.00276
N2 0.00174 0.00120 -0.00114
N3 -0.00996 0.00292 0.01620
N4 -0.00314 -0.00162 0.00270
N5 -0.00019 -0.00110 0.00091
N6 0.00082 0.00010 -0.00043
N7 -0.00087 -0.00025 0.00188
N8 0.00813 -0.00234 -0.01316
N9 0.00151 -0.00090 -0.00275
K1 0.00079 -0.00046 -0.00119
K2 -0.00009 0.00009 0.00011
K3 0.00052 -0.00035 0.00095
K4 -0.00050 0.00002 0.00106
K5 0.00004 -0.00026 0.00036
K6 0.00013 -0.00006 -0.00017
Rb1 0.00003 -0.00020 -0.00064
Rb2 -0.00044 -0.00085 0.00004
Rb3 -0.00023 0.00777 -0.00002
Rb4 -0.00010 -0.00599 -0.00018
Rb5 -0.00040 -0.00028 0.00014
Rb6 -0.00029 0.00058 -0.00069
Rb7 -0.00012 0.00008 -0.00019
Cs1 0.00066 0.00031 -0.00052
Cs2 -0.00014 -0.00006 -0.00014
Cs3 0.00000 -0.00020 -0.00021
Cs4 -0.00026 0.00007 0.00005
Cs5 0.00044 0.00052 0.00001
Cs6 -0.00021 -0.00036 -0.00011
Cs7 -0.00022 0.00023 -0.00047
Tl1 -0.00020 -0.00047 0.00002
Tl2 0.00000 0.00011 -0.00003
Tl3 0.00025 0.00050 -0.00001
Tl4 -0.00016 0.00000 0.00016
Tl5 -0.00028 -0.00008 0.00003
Tl6 0.00007 0.00010 0.00019
Tl7 0.00006 -0.00026 0.00000

Rb3 moved by -0.00105 -0.00127 0.01491
N1 0.00253 0.00141 -0.00253
N2 0.00144 0.00131 -0.00084
N3 -0.01015 0.00303 0.01641
N4 -0.00290 -0.00153 0.00257
N5 -0.00011 -0.00110 0.00092
N6 0.00074 0.00010 -0.00039
N7 -0.00072 -0.00031 0.00171
N8 0.00809 -0.00245 -0.01282
N9 0.00179 -0.00105 -0.00309
K1 -0.00071 0.00150 0.00146
K2 -0.00010 0.00009 0.00015
K3 0.00029 -0.00065 0.00073
K4 -0.00108 -0.00059 0.00170
K5 0.00036 -0.00041 0.00094
K6 0.00015 0.00003 -0.00032
Rb1 -0.00037 0.00056 -0.00016
Rb2 -0.00031 -0.00049 -0.00022
Rb3 0.00106 0.00061 -0.00647
Rb4 -0.00009 -0.00052 -0.00026
Rb5 -0.00086 -0.00066 0.00132
Rb6 -0.00020 0.00043 -0.00089
Rb7 0.00101 0.00034 0.00115
Cs1 0.00065 0.00030 -0.00056
Cs2 -0.00013 -0.00011 -0.00028
Cs3 0.00000 -0.00020 -0.00020
Cs4 -0.00028 0.00005 0.00003
Cs5 0.00044 0.00053 0.00002
Cs6 -0.00022 -0.00034 -0.00014
Cs7 -0.00020 0.00035 -0.00022
Tl1 -0.00013 -0.00047 0.00005
Tl2 0.00001 0.00004 -0.00002
Tl3 0.00026 0.00047 0.00002
Tl4 -0.00012 -0.00004 0.00020
Tl5 -0.00026 -0.00002 -0.00004
Tl6 0.00003 0.00006 0.00018
Tl7 0.00006 -0.00028 -0.00012

Rb3 moved by 0.00105 0.00127 -0.01491
N1 0.00238 0.00138 -0.00262
N2 0.00170 0.00119 -0.00106
N3 -0.00981 0.00287 0.01604
N4 -0.00298 -0.00153 0.00255
N5 -0.00033 -0.00104 0.00104
N6 0.00099 0.00013 -0.00062
N7 -0.00080 -0.00026 0.00178
N8 0.00815 -0.00236 -0.01349
N9 0.00128 -0.00083 -0.00252
K1 0.00091 -0.00119 -0.00112
K2 -0.00007 0.00009 0.00008
K3 -0.00043 0.00072 -0.00020
K4 0.00134 0.00103 -0.00105
K5 -0.00075 0.00012 -0.00091
K6 0.00011 -0.00013 0.00014
Rb1 0.00031 -0.00037 -0.00017
Rb2 0.00022 -0.00014 0.00002
Rb3 -0.00127 -0.00071 0.00645
Rb4 -0.00033 0.00024 0.00016
Rb5 0.00053 0.00010 -0.00196
Rb6 -0.00038 0.00054 -0.00066
Rb7 -0.00076 -0.00009 -0.00091
Cs1 0.00064 0.00028 -0.00047
Cs2 -0.00015 -0.00005 -0.00010
Cs3 0.00000 -0.00019 -0.00021
Cs4 -0.00026 0.00007 0.00007
Cs5 0.00041 0.00052 0.00004
Cs6 -0.00017 -0.00036 -0.00008
Cs7 -0.00016 0.00010 -0.00048
Tl1 -0.00020 -0.00050 -0.00009
Tl2 -0.00002 0.00018 -0.00004
Tl3 0.00022 0.00045 -0.00001
Tl4 -0.00021 -0.00003 0.00013
Tl5 -0.00028 -0.00008 0.00011
Tl6 0.00015 0.00010 0.00011
Tl7 0.00001 -0.00028 0.00006

Rb4 moved by 0.01500 0.00003 -0.00001
N1 0.00249 0.00135 -0.00253
N2 0.00165 0.00131 -0.00116
N3 -0.00995 0.00295 0.01619
N4 -0.00290 -0.00152 0.00245
N5 -0.00006 -0.00096 0.00065
N6 0.00070 0.00000 -0.00025
N7 -0.00088 -0.00029 0.00192
N8 0.00808 -0.00241 -0.01320
N9 0.00147 -0.00093 -0.00270
K1 0.00019 0.00031 -0.00020
K2 -0.00008 0.00010 0.00012
K3 0.00018 0.00029 0.00118
K4 0.00015 0.00016 0.00029
K5 0.00010 0.00049 0.00054
K6 0.00013 -0.00006 -0.00008
Rb1 0.00249 -0.00006 -0.00013
Rb2 0.00400 -0.00021 -0.00011
Rb3 -0.00071 -0.00015 0.00005
Rb4 -0.00685 -0.00028 -0.00069
Rb5 0.00003 -0.00085 -0.00072
Rb6 -0.00025 0.00053 -0.00106
Rb7 0.00003 0.00013 0.00000
Cs1 0.00064 0.00027 -0.00047
Cs2 -0.00014 -0.00007 -0.00021
Cs3 0.00000 -0.00020 -0.00021
Cs4 -0.00027 0.00006 0.00005
Cs5 0.00044 0.00054 0.00002
Cs6 -0.00018 -0.00035 -0.00013
Cs7 -0.00035 0.00004 0.00016
Tl1 -0.00013 -0.00047 0.00001
Tl2 0.00003 0.00010 0.00002
Tl3 0.00025 0.00044 -0.00001
Tl4 -0.00017 -0.00003 0.00018
Tl5 -0.00026 -0.00008 0.00004
Tl6 0.00009 0.00007 0.00011
Tl7 0.00003 -0.00026 -0.00008

Rb4 moved by -0.01500 -0.00003 0.00001
N1 0.00241 0.00144 -0.00261
N2 0.00149 0.00120 -0.00074
N3 -0.01001 0.00296 0.01626
N4 -0.00297 -0.00154 0.00267
N5 -0.00038 -0.00118 0.00132
N6 0.00103 0.00024 -0.00075
N7 -0.00064 -0.00028 0.00156
N8 0.00816 -0.00240 -0.01310
N9 0.00161 -0.00095 -0.00290
K1 0.00002 -0.00003 0.00053
K2 -0.00010 0.00008 0.00012
K3 -0.00033 -0.00021 -0.00066
K4 0.00013 0.00029 0.00034
K5 -0.00047 -0.00079 -0.00049
K6 0.00013 -0.00004 -0.00010
Rb1 -0.00255 0.00028 -0.00020
Rb2 -0.00409 -0.00046 -0.00008
Rb3 0.00050 0.00007 -0.00008
Rb4 0.00643 0.00000 0.00057
Rb5 -0.00037 0.00027 0.00010
Rb6 -0.00032 0.00044 -0.00050
Rb7 0.00020 0.00012 0.00022
Cs1 0.00065 0.00031 -0.00055
Cs2 -0.00014 -0.00009 -0.00017
Cs3 0.00000 -0.00019 -0.00020
Cs4 -0.00026 0.00006 0.00006
Cs5 0.00041 0.00051 0.00004
Cs6 -0.00021 -0.00035 -0.00009
Cs7 -0.00001 0.00043 -0.00085
Tl1 -0.00020 -0.00051 -0.00004
Tl2 -0.00004 0.00012 -0.00007
Tl3 0.00023 0.00048 0.00002
Tl4 -0.00016 -0.00004 0.00015
Tl5 -0.00029 -0.00003 0.00003
Tl6 0.00009 0.00008 0.00018
Tl7 0.00004 -0.00030 0.00002

Rb4 moved by -0.00021 0.01500 -0.00004
N1 0.00244 0.00147 -0.00265
N2 0.00164 0.00118 -0.00095
N3 -0.01002 0.00294 0.01630
N4 -0.00296 -0.00159 0.00267
N5 -0.00024 -0.00113 0.00102
N6 0.00085 0.00013 -0.00054
N7 -0.00081 -0.00024 0.00176
N8 0.00808 -0.00232 -0.01306
N9 0.00162 -0.00091 -0.00290
K1 0.00024 0.00029 -0.00032
K2 -0.00009 0.00009 0.00011
K3 0.00022 0.00009 0.00061
K4 0.00004 0.00021 0.00037
K5 0.00041 0.00038 0.00092
K6 0.00013 -0.00005 -0.00013
Rb1 -0.00023 0.00061 -0.00024
Rb2 -0.00007 0.00002 -0.00047
Rb3 -0.00013 0.00581 0.00012
Rb4 -0.00024 -0.00831 -0.00036
Rb5 -0.00067 0.00023 0.00047
Rb6 -0.00023 0.00057 -0.00077
Rb7 0.00014 -0.00004 0.00017
Cs1 0.00065 0.00030 -0.00051
Cs2 -0.00013 -0.00007 -0.00016
Cs3 0.00000 -0.00020 -0.00021
Cs4 -0.00026 0.00006 0.00005
Cs5 0.00044 0.00052 0.00002
Cs6 -0.00022 -0.00033 -0.00014
Cs7 -0.00035 0.00038 -0.00150
Tl1 -0.00021 -0.00047 0.00001
Tl2 -0.00001 0.00013 -0.00002
Tl3 0.00024 0.00050 -0.00001
Tl4 -0.00016 -0.00003 0.00014
Tl5 -0.00027 -0.00006 0.00002
Tl6 0.00007 0.00009 0.00019
Tl7 0.00006 -0.00026 0.00001

Rb4 moved by 0.00021 -0.01500 0.00004
N1 0.00246 0.00132 -0.00249
N2 0.00150 0.00133 -0.00095
N3 -0.00993 0.00297 0.01615
N4 -0.00292 -0.00147 0.00245
N5 -0.00020 -0.00101 0.00095
N6 0.00088 0.00011 -0.00047
N7 -0.00070 -0.00033 0.00172
N8 0.00816 -0.00249 -0.01325
N9 0.00145 -0.00097 -0.00270
K1 -0.00004 0.00000 0.00066
K2 -0.00008 0.00009 0.00012
K3 -0.00037 -0.00002 -0.00009
K4 0.00024 0.00025 0.00026
K5 -0.00079 -0.00068 -0.00088
K6 0.00013 -0.00005 -0.00004
Rb1 0.00016 -0.00042 -0.00010
Rb2 -0.00002 -0.00064 0.00027
Rb3 -0.00008 -0.00588 -0.00011
Rb4 -0.00018 0.00803 0.00024
Rb5 0.00033 -0.00082 -0.00109
Rb6 -0.00034 0.00040 -0.00078
Rb7 0.00009 0.00028 0.00005
Cs1 0.00064 0.00029 -0.00051
Cs2 -0.00014 -0.00008 -0.00022
Cs3 -0.00001 -0.00020 -0.00020
Cs4 -0.00027 0.00006 0.00005
Cs5 0.00041 0.00053 0.00003
Cs6 -0.00017 -0.00036 -0.00008
Cs7 -0.00001 0.00008 0.00080
Tl1 -0.00012 -0.00051 -0.00005
Tl2 0.00000 0.00009 -0.00004
Tl3 0.00023 0.00042 0.00002
Tl4 -0.00017 -0.00004 0.00019
Tl5 -0.00028 -0.00004 0.00005
Tl6 0.00010 0.00006 0.00010
Tl7 0.00001 -0.00031 -0.00007

Rb4 moved by -0.00105 -0.00127 0.01491
N1 0.00228 0.00126 -0.00230
N2 0.00131 0.00125 -0.00069
N3 -0.01021 0.00299 0.01653
N4 -0.00287 -0.00149 0.00232
N5 -0.00055 -0.00112 0.00158
N6 0.00112 0.00030 -0.00104
N7 -0.00039 -0.00034 0.00142
N8 0.00807 -0.00219 -0.01282
N9 0.00185 -0.00102 -0.00327
K1 -0.00026 -0.00032 0.00126
K2 -0.00009 0.00008 0.00014
K3 0.00085 0.00041 0.00161
K4 0.00009 0.00027 0.00037
K5 0.00013 0.00054 0.00062
K6 0.00013 -0.00005 -0.00012
Rb1 -0.00015 -0.00002 -0.00031
Rb2 -0.00034 -0.00072 -0.00029
Rb3 -0.00001 -0.00042 -0.00023
Rb4 -0.00036 0.00024 -0.00523
Rb5 -0.00045 0.00040 0.00021
Rb6 -0.00061 0.00049 -0.00076
Rb7 0.00002 0.00021 -0.00007
Cs1 0.00067 0.00030 -0.00054
Cs2 -0.00014 -0.00007 -0.00025
Cs3 0.00002 -0.00020 -0.00023
Cs4 -0.00028 0.00005 0.00004
Cs5 0.00041 0.00051 0.00004
Cs6 -0.00023 -0.00032 -0.00029
Cs7 0.00022 -0.00083 0.00189
Tl1 -0.00015 -0.00046 -0.00003
Tl2 0.00000 0.00015 0.00008
Tl3 0.00024 0.00045 -0.00002
Tl4 -0.00019 -0.00001 0.00012
Tl5 -0.00030 -0.00007 0.00010
Tl6 0.00011 0.00007 0.00014
Tl7 0.00003 -0.00028 0.00001

Rb4 moved by 0.00105 0.00127 -0.01491
N1 0.00262 0.00153 -0.00284
N2 0.00183 0.00126 -0.00120
N3 -0.00975 0.00292 0.01592
N4 -0.00300 -0.00157 0.00280
N5 0.00011 -0.00102 0.00038
N6 0.00060 -0.00006 0.00004
N7 -0.00113 -0.00022 0.00206
N8 0.00817 -0.00262 -0.01349
N9 0.00123 -0.00087 -0.00233
K1 0.00045 0.00060 -0.00089
K2 -0.00008 0.00010 0.00009
K3 -0.00098 -0.00032 -0.00107
K4 0.00019 0.00019 0.00026
K5 -0.00050 -0.00084 -0.00057
K6 0.00013 -0.00004 -0.00007
Rb1 0.00009 0.00021 -0.00003
Rb2 0.00025 0.00010 0.00008
Rb3 -0.00021 0.00033 0.00019
Rb4 -0.00006 -0.00052 0.00513
Rb5 0.00011 -0.00099 -0.00083
Rb6 0.00005 0.00048 -0.00080
Rb7 0.00021 0.00004 0.00029
Cs1 0.00062 0.00028 -0.00048
Cs2 -0.00013 -0.00008 -0.00013
Cs3 -0.00003 -0.00020 -0.00018
Cs4 -0.00025 0.00007 0.00006
Cs5 0.00044 0.00054 0.00002
Cs6 -0.00016 -0.00038 0.00007
Cs7 -0.00059 0.00132 -0.00262
Tl1 -0.00018 -0.00051 -0.00001
Tl2 -0.00001 0.00008 -0.00014
Tl3 0.00024 0.00047 0.00002
Tl4 -0.00015 -0.00006 0.00021
Tl5 -0.00024 -0.00003 -0.00003
Tl6 0.00006 0.00009 0.00015
Tl7 0.00004 -0.00028 -0.00007

Rb5 moved by 0.01500 0.00003 -0.00001
N1 0.00310 0.00157 -0.00311
N2 0.00239 0.00106 -0.00184
N3 -0.00721 0.00228 0.01157
N4 -0.00379 -0.00181 0.00308
N5 0.00128 -0.00111 0.00159
N6 0.00098 0.00117 -0.00287
N7 -0.00131 -0.00030 0.00258
N8 0.01496 -0.00165 -0.01192
N9 -0.00169 0.00093 0.00550
K1 0.00012 0.00017 0.00017
K2 -0.00009 0.00009 0.00010
K3 -0.00011 0.00002 0.00028
K4 0.00015 0.00021 0.00033
K5 0.00782 -0.00033 -0.00012
K6 0.00013 -0.00006 -0.00008
Rb1 0.00027 -0.00067 0.00043
Rb2 0.00017 0.00005 0.00078
Rb3 0.00004 0.00018 -0.00068
Rb4 -0.00001 -0.00064 -0.00036
Rb5 -0.01762 -0.00389 -0.00333
Rb6 -0.00023 0.00186 -0.00143
Rb7 0.00011 0.00013 0.00012
Cs1 0.00060 0.00002 -0.00173
Cs2 -0.00014 -0.00008 -0.00019
Cs3 -0.00019 -0.00034 0.00011
Cs4 -0.00016 0.00039 0.00024
Cs5 0.00041 0.00047 0.00002
Cs6 0.00012 -0.00126 0.00070
Cs7 0.00026 0.00173 0.00004
Tl1 -0.00019 -0.00050 -0.00005
Tl2 -0.00002 0.00009 -0.00005
Tl3 0.00026 0.00048 -0.00002
Tl4 -0.00020 0.00000 0.00013
Tl5 -0.00030 -0.00009 0.00008
Tl6 0.00009 0.00005 0.00008
Tl7 -0.00005 -0.00023 -0.00014

Rb5 moved by -0.01500 -0.00003 0.00001
N1 0.00180 0.00122 -0.00203
N2 0.00074 0.00145 -0.00005
N3 -0.01275 0.00363 0.02090
N4 -0.00209 -0.00125 0.00204
N5 -0.00172 -0.00102 0.00034
N6 0.00073 -0.00095 0.00191
N7 -0.00020 -0.00026 0.00090
N8 0.00101 -0.00328 -0.01470
N9 0.00473 -0.00283 -0.01112
K1 0.00009 0.00011 0.00016
K2 -0.00008 0.00009 0.00013
K3 -0.00004 0.00006 0.00024
K4 0.00013 0.00025 0.00029
K5 -0.00820 0.00004 0.00017
K6 0.00013 -0.00004 -0.00009
Rb1 -0.00033 0.00085 -0.00076
Rb2 -0.00026 -0.00067 -0.00098
Rb3 -0.00025 -0.00027 0.00066
Rb4 -0.00041 0.00035 0.00025
Rb5 0.01763 0.00344 0.00303
Rb6 -0.00035 -0.00088 -0.00012
Rb7 0.00012 0.00012 0.00010
Cs1 0.00069 0.00056 0.00070
Cs2 -0.00014 -0.00007 -0.00019
Cs3 0.00018 -0.00005 -0.00052
Cs4 -0.00038 -0.00027 -0.00013
Cs5 0.00045 0.00058 0.00004
Cs6 -0.00052 0.00057 -0.00093
Cs7 -0.00062 -0.00128 -0.00074
Tl1 -0.00014 -0.00048 0.00002
Tl2 0.00001 0.00013 -0.00001
Tl3 0.00022 0.00044 0.00003
Tl4 -0.00013 -0.00007 0.00020
Tl5 -0.00024 -0.00002 -0.00001
Tl6 0.00008 0.00011 0.00021
Tl7 0.00012 -0.00034 0.00008

Rb5 moved by -0.00021 0.01500 -0.00004
N1 0.00241 0.00148 -0.00276
N2 0.00198 0.00040 -0.00155
N3 -0.01000 0.00272 0.01527
N4 -0.00329 -0.00178 0.00286
N5 -0.00168 -0.00012 0.00473
N6 0.00318 0.00262 -0.00754
N7 -0.00110 -0.00049 0.00251
N8 0.01011 -0.00129 -0.01263
N9 0.00164 -0.00061 -0.00072
K1 0.00011 0.00016 0.00016
K2 -0.00010 0.00009 0.00012
K3 -0.00007 0.00002 0.00026
K4 0.00015 0.00022 0.00033
K5 -0.00034 -0.00097 -0.00017
K6 0.00013 -0.00004 -0.00008
Rb1 -0.00076 0.00054 -0.00088
Rb2 0.00031 -0.00023 0.00039
Rb3 0.00012 -0.00005 -0.00037
Rb4 -0.00077 0.00039 0.00066
Rb5 -0.00358 -0.00928 0.00108
Rb6 0.00102 0.00387 -0.00245
Rb7 0.00010 0.00014 0.00012
Cs1 -0.00018 0.00080 0.00069
Cs2 -0.00014 -0.00008 -0.00018
Cs3 -0.00002 -0.00020 0.00006
Cs4 -0.00019 0.00022 0.00018
Cs5 0.00033 0.00037 0.00024
Cs6 -0.00026 -0.00054 -0.00036
Cs7 0.00100 0.00180 0.00016
Tl1 -0.00015 -0.00050 -0.00007
Tl2 -0.00001 0.00009 -0.00003
Tl3 0.00027 0.00048 -0.00006
Tl4 -0.00019 0.00001 0.00010
Tl5 -0.00026 -0.00003 0.00003
Tl6 0.00012 0.00005 0.00010
Tl7 0.00011 -0.00027 -0.00020

Rb5 moved by 0.00021 -0.01500 0.00004
N1 0.00248 0.00131 -0.00237
N2 0.00114 0.00211 -0.00030
N3 -0.00994 0.00318 0.01716
N4 -0.00258 -0.00128 0.00226
N5 0.00125 -0.00195 -0.00289
N6 -0.00144 -0.00241 0.00652
N7 -0.00039 -0.00008 0.00094
N8 0.00614 -0.00351 -0.01370
N9 0.00142 -0.00125 -0.00485
K1 0.00010 0.00013 0.00017
K2 -0.00008 0.00009 0.00011
K3 -0.00007 0.00006 0.00026
K4 0.00013 0.00024 0.00030
K5 -0.00002 0.00067 0.00022
K6 0.00013 -0.00005 -0.00010
Rb1 0.00071 -0.00036 0.00055
Rb2 -0.00040 -0.00039 -0.00059
Rb3 -0.00033 -0.00003 0.00035
Rb4 0.00034 -0.00066 -0.00075
Rb5 0.00319 0.00861 -0.00155
Rb6 -0.00156 -0.00288 0.00085
Rb7 0.00013 0.00010 0.00010
Cs1 0.00147 -0.00021 -0.00171
Cs2 -0.00014 -0.00007 -0.00020
Cs3 0.00001 -0.00019 -0.00047
Cs4 -0.00035 -0.00010 -0.00007
Cs5 0.00052 0.00068 -0.00018
Cs6 -0.00013 -0.00016 0.00014
Cs7 -0.00138 -0.00134 -0.00088
Tl1 -0.00018 -0.00047 0.00003
Tl2 0.00000 0.00013 -0.00003
Tl3 0.00020 0.00044 0.00007
Tl4 -0.00014 -0.00008 0.00023
Tl5 -0.00029 -0.00007 0.00004
Tl6 0.00006 0.00011 0.00019
Tl7 -0.00004 -0.00030 0.00014

Rb5 moved by -0.00105 -0.00127 0.01491
N1 0.00241 0.00140 -0.00262
N2 0.00217 0.00074 -0.00248
N3 -0.01034 0.00283 0.01516
N4 -0.00286 -0.00172 0.00255
N5 0.00275 0.00066 -0.00514
N6 -0.00386 -0.00604 0.01381
N7 -0.00155 0.00064 0.00282
N8 0.01268 -0.00173 -0.01155
N9 0.00218 0.00049 0.00133
K1 0.00011 0.00015 0.00020
K2 -0.00008 0.00009 0.00011
K3 -0.00008 0.00006 0.00028
K4 0.00015 0.00023 0.00035
K5 -0.00089 -0.00020 -0.00101
K6 0.00012 -0.00006 -0.00011
Rb1 0.00061 -0.00067 0.00045
Rb2 0.00080 0.00013 0.00104
Rb3 -0.00090 -0.00051 0.00163
Rb4 -0.00059 0.00062 0.00047
Rb5 -0.00178 0.00181 -0.01758
Rb6 -0.00062 0.00000 -0.00054
Rb7 0.00013 0.00010 0.00007
Cs1 -0.00041 0.00069 0.00112
Cs2 -0.00014 -0.00007 -0.00021
Cs3 -0.00018 -0.00048 -0.00012
Cs4 -0.00022 0.00025 0.00028
Cs5 0.00077 0.00084 -0.00034
Cs6 0.00000 -0.00110 0.00053
Cs7 -0.00006 0.00071 -0.00057
Tl1 -0.00014 -0.00052 -0.00003
Tl2 -0.00002 0.00011 -0.00002
Tl3 0.00028 0.00048 -0.00001
Tl4 -0.00022 0.00000 0.00024
Tl5 -0.00026 -0.00003 0.00004
Tl6 0.00012 0.00007 0.00010
Tl7 -0.00010 0.00000 -0.00025

Rb5 moved by 0.00105 0.00127 -0.01491
N1 0.00248 0.00139 -0.00252
N2 0.00096 0.00177 0.00060
N3 -0.00955 0.00308 0.01725
N4 -0.00302 -0.00133 0.00257
N5 -0.00312 -0.00254 0.00669
N6 0.00565 0.00637 -0.01499
N7 0.00005 -0.00122 0.00066
N8 0.00342 -0.00314 -0.01487
N9 0.00076 -0.00239 -0.00687
K1 0.00010 0.00014 0.00014
K2 -0.00009 0.00009 0.00012
K3 -0.00007 0.00002 0.00024
K4 0.00014 0.00023 0.00027
K5 0.00053 -0.00009 0.00106
K6 0.00014 -0.00004 -0.00007
Rb1 -0.00066 0.00085 -0.00078
Rb2 -0.00087 -0.00074 -0.00122
Rb3 0.00067 0.00042 -0.00162
Rb4 0.00016 -0.00090 -0.00057
Rb5 0.00148 -0.00265 0.01759
Rb6 0.00004 0.00096 -0.00101
Rb7 0.00010 0.00015 0.00015
Cs1 0.00171 -0.00012 -0.00215
Cs2 -0.00013 -0.00009 -0.00017
Cs3 0.00018 0.00009 -0.00029
Cs4 -0.00031 -0.00013 -0.00017
Cs5 0.00008 0.00020 0.00040
Cs6 -0.00039 0.00041 -0.00076
Cs7 -0.00030 -0.00024 -0.00013
Tl1 -0.00019 -0.00046 0.00000
Tl2 0.00001 0.00012 -0.00004
Tl3 0.00019 0.00044 0.00002
Tl4 -0.00012 -0.00007 0.00009
Tl5 -0.00029 -0.00008 0.00003
Tl6 0.00006 0.00008 0.00020
Tl7 0.00017 -0.00057 0.00019

Rb6 moved by 0.01500 0.00003 -0.00001
N1 0.00548 0.00132 -0.00358
N2 0.01794 -0.00240 -0.00776
N3 -0.00991 0.00274 0.01603
N4 0.00825 0.00313 -0.00918
N5 0.00257 0.00237 -0.00267
N6 -0.00016 -0.00087 0.00564
N7 -0.00950 0.00202 0.01497
N8 0.00844 -0.00240 -0.01331
N9 0.00149 -0.00073 -0.00242
K1 0.00010 0.00013 0.00019
K2 -0.00009 0.00008 0.00010
K3 -0.00010 0.00001 0.00027
K4 0.00018 0.00023 0.00032
K5 0.00035 -0.00131 0.00038
K6 0.00011 -0.00004 -0.00010
Rb1 -0.00010 0.00040 0.00035
Rb2 0.00008 -0.00037 -0.00005
Rb3 -0.00020 -0.00003 0.00007
Rb4 -0.00017 -0.00009 -0.00038
Rb5 -0.00011 0.00101 -0.00052
Rb6 -0.02837 -0.00552 0.00255
Rb7 0.00013 0.00014 0.00012
Cs1 0.00110 0.00018 -0.00073
Cs2 -0.00012 -0.00008 -0.00018
Cs3 -0.00004 -0.00040 -0.00042
Cs4 -0.00094 -0.00005 0.00028
Cs5 0.00150 0.00052 0.00000
Cs6 -0.00041 0.00000 0.00028
Cs7 0.00297 0.00005 -0.00067
Tl1 -0.00016 -0.00047 0.00000
Tl2 -0.00005 0.00009 0.00002
Tl3 0.00020 0.00050 0.00005
Tl4 -0.00009 -0.00006 0.00020
Tl5 -0.00025 -0.00002 0.00003
Tl6 0.00007 0.00011 0.00014
Tl7 -0.00019 -0.00018 -0.00003

Rb6 moved by -0.01500 -0.00003 0.00001
N1 -0.00016 0.00165 -0.00201
N2 -0.01505 0.00501 0.00559
N3 -0.01005 0.00317 0.01642
N4 -0.01402 -0.00614 0.01414
N5 -0.00299 -0.00451 0.00457
N6 0.00188 0.00110 -0.00658
N7 0.00795 -0.00258 -0.01154
N8 0.00780 -0.00242 -0.01299
N9 0.00158 -0.00115 -0.00319
K1 0.00011 0.00015 0.00015
K2 -0.00009 0.00010 0.00014
K3 -0.00004 0.00007 0.00025
K4 0.00010 0.00023 0.00031
K5 -0.00070 0.00100 -0.00032
K6 0.00015 -0.00005 -0.00008
Rb1 0.00004 -0.00021 -0.00069
Rb2 -0.00017 -0.00026 -0.00015
Rb3 -0.00001 -0.00005 -0.00010
Rb4 -0.00025 -0.00020 0.00027
Rb5 -0.00023 -0.00158 -0.00009
Rb6 0.02756 0.00618 -0.00314
Rb7 0.00010 0.00011 0.00010
Cs1 0.00019 0.00039 -0.00029
Cs2 -0.00015 -0.00008 -0.00020
Cs3 0.00004 0.00001 0.00001
Cs4 0.00041 0.00016 -0.00017
Cs5 -0.00065 0.00053 0.00006
Cs6 0.00002 -0.00070 -0.00053
Cs7 -0.00334 0.00045 -0.00006
Tl1 -0.00017 -0.00050 -0.00004
Tl2 0.00004 0.00013 -0.00008
Tl3 0.00027 0.00042 -0.00004
Tl4 -0.00024 -0.00001 0.00013
Tl5 -0.00030 -0.00008 0.00004
Tl6 0.00010 0.00004 0.00015
Tl7 0.00026 -0.00038 -0.00003

Rb6 moved by -0.00021 0.01500 -0.00004
N1 0.00286 0.00282 -0.00277
N2 -0.00460 0.00292 0.00197
N3 -0.00981 0.00283 0.01611
N4 0.00053 -0.00129 -0.00073
N5 0.00819 0.00978 -0.00976
N6 -0.00480 -0.00509 0.01507
N7 0.00377 -0.00040 -0.00280
N8 0.00806 -0.00234 -0.01337
N9 0.00140 -0.00058 -0.00258
K1 0.00010 0.00015 0.00016
K2 -0.00008 0.00010 0.00011
K3 -0.00007 0.00003 0.00025
K4 0.00013 0.00022 0.00031
K5 -0.00131 0.00061 -0.00032
K6 0.00014 -0.00006 -0.00010
Rb1 0.00023 0.00036 0.00084
Rb2 -0.00007 -0.00027 -0.00026
Rb3 -0.00012 -0.00014 -0.00007
Rb4 -0.00016 -0.00006 -0.00004
Rb5 0.00117 0.00309 -0.00039
Rb6 -0.00562 -0.01473 0.00116
Rb7 0.00013 0.00013 0.00010
Cs1 0.00128 0.00130 -0.00239
Cs2 -0.00014 -0.00007 -0.00020
Cs3 -0.00010 -0.00021 -0.00045
Cs4 -0.00036 -0.00008 0.00018
Cs5 0.00038 0.00143 0.00001
Cs6 -0.00039 -0.00007 0.00028
Cs7 -0.00020 -0.00018 -0.00095
Tl1 -0.00017 -0.00046 0.00003
Tl2 -0.00004 0.00015 -0.00004
Tl3 0.00022 0.00046 0.00002
Tl4 -0.00020 -0.00008 0.00025
Tl5 -0.00028 -0.00015 0.00010
Tl6 0.00008 0.00012 0.00016
Tl7 -0.00017 -0.00023 0.00010

Rb6 moved by 0.00021 -0.01500 0.00004
N1 0.00204 -0.00003 -0.00239
N2 0.00781 -0.00042 -0.00391
N3 -0.01014 0.00307 0.01634
N4 -0.00645 -0.00182 0.00589
N5 -0.00879 -0.01221 0.01155
N6 0.00654 0.00530 -0.01620
N7 -0.00535 -0.00018 0.00635
N8 0.00818 -0.00247 -0.01294
N9 0.00167 -0.00130 -0.00302
K1 0.00011 0.00014 0.00017
K2 -0.00010 0.00008 0.00012
K3 -0.00007 0.00005 0.00027
K4 0.00015 0.00024 0.00031
K5 0.00096 -0.00092 0.00039
K6 0.00012 -0.00003 -0.00008
Rb1 -0.00029 -0.00017 -0.00117
Rb2 -0.00002 -0.00035 0.00006
Rb3 -0.00010 0.00006 0.00005
Rb4 -0.00025 -0.00022 -0.00007
Rb5 -0.00156 -0.00368 -0.00021
Rb6 0.00523 0.01611 -0.00248
Rb7 0.00010 0.00012 0.00012
Cs1 0.00002 -0.00070 0.00133
Cs2 -0.00013 -0.00008 -0.00018
Cs3 0.00010 -0.00018 0.00004
Cs4 -0.00018 0.00020 -0.00008
Cs5 0.00046 -0.00038 0.00006
Cs6 0.00001 -0.00063 -0.00051
Cs7 -0.00016 0.00064 0.00026
Tl1 -0.00016 -0.00052 -0.00007
Tl2 0.00003 0.00007 -0.00002
Tl3 0.00026 0.00045 -0.00001
Tl4 -0.00014 0.00002 0.00008
Tl5 -0.00027 0.00005 -0.00003
Tl6 0.00010 0.00003 0.00013
Tl7 0.00023 -0.00033 -0.00016

Rb6 moved by -0.00105 -0.00127 0.01491
N1 0.00129 0.00204 0.00264
N2 0.01456 -0.00118 -0.00551
N3 -0.00974 0.00306 0.01589
N4 -0.01265 -0.00554 0.01065
N5 0.00489 0.00543 -0.00457
N6 -0.00284 -0.00246 0.00864
N7 -0.00879 0.00026 0.01354
N8 0.00820 -0.00243 -0.01345
N9 0.00129 -0.00092 -0.00218
K1 0.00012 0.00015 0.00020
K2 -0.00007 0.00010 0.00009
K3 -0.00010 0.00005 0.00027
K4 0.00016 0.00023 0.00033
K5 0.00011 -0.00047 0.00015
K6 0.00012 -0.00006 -0.00013
Rb1 0.00036 0.00105 0.00145
Rb2 -0.00004 -0.00040 0.00006
Rb3 -0.00001 -0.00011 -0.00013
Rb4 -0.00050 -0.00015 -0.00003
Rb5 -0.00094 -0.00232 -0.00023
Rb6 0.00480 0.00390 -0.02709
Rb7 0.00011 0.00011 0.00012
Cs1 0.00015 -0.00035 0.00038
Cs2 -0.00017 -0.00006 -0.00031
Cs3 -0.00001 -0.00015 -0.00017
Cs4 -0.00015 0.00040 -0.00050
Cs5 0.00011 0.00009 -0.00052
Cs6 -0.00014 -0.00067 0.00012
Cs7 -0.00009 0.00065 -0.00017
Tl1 -0.00015 -0.00047 0.00010
Tl2 0.00003 0.00009 -0.00004
Tl3 0.00024 0.00045 0.00010
Tl4 -0.00014 -0.00001 0.00020
Tl5 -0.00030 -0.00002 -0.00003
Tl6 0.00007 0.00007 0.00021
Tl7 0.00021 -0.00037 -0.00006

Rb6 moved by 0.00105 0.00127 -0.01491
N1 0.00406 0.00087 -0.00845
N2 -0.01155 0.00372 0.00348
N3 -0.01022 0.00284 0.01657
N4 0.00696 0.00256 -0.00552
N5 -0.00532 -0.00760 0.00648
N6 0.00453 0.00257 -0.00972
N7 0.00714 -0.00077 -0.01035
N8 0.00804 -0.00238 -0.01285
N9 0.00180 -0.00096 -0.00343
K1 0.00009 0.00014 0.00013
K2 -0.00011 0.00008 0.00014
K3 -0.00005 0.00003 0.00025
K4 0.00013 0.00023 0.00029
K5 -0.00047 0.00017 -0.00009
K6 0.00014 -0.00004 -0.00005
Rb1 -0.00041 -0.00084 -0.00175
Rb2 -0.00005 -0.00024 -0.00024
Rb3 -0.00020 0.00003 0.00010
Rb4 0.00007 -0.00013 -0.00007
Rb5 0.00059 0.00174 -0.00039
Rb6 -0.00571 -0.00310 0.02670
Rb7 0.00012 0.00014 0.00010
Cs1 0.00115 0.00094 -0.00141
Cs2 -0.00010 -0.00009 -0.00007
Cs3 0.00001 -0.00024 -0.00024
Cs4 -0.00039 -0.00028 0.00062
Cs5 0.00075 0.00097 0.00057
Cs6 -0.00025 -0.00002 -0.00034
Cs7 -0.00027 -0.00019 -0.00053
Tl1 -0.00018 -0.00051 -0.00013
Tl2 -0.00004 0.00013 -0.00002
Tl3 0.00023 0.00047 -0.00009
Tl4 -0.00020 -0.00006 0.00013
Tl5 -0.00025 -0.00009 0.00010
Tl6 0.00010 0.00008 0.00008
Tl7 -0.00014 -0.00019 0.00000

Rb7 moved by 0.01500 0.00003 -0.00001
N1 0.00234 0.00138 -0.00250
N2 0.00148 0.00131 -0.00083
N3 -0.00996 0.00294 0.01621
N4 -0.00282 -0.00151 0.00248
N5 -0.00024 -0.00111 0.00104
N6 0.00085 0.00017 -0.00054
N7 -0.00066 -0.00035 0.00161
N8 0.00813 -0.00238 -0.01321
N9 0.00149 -0.00094 -0.00278
K1 0.00431 0.00050 0.00008
K2 0.00009 0.00059 0.00081
K3 -0.00024 0.00004 0.00043
K4 0.00164 -0.00153 0.00000
K5 -0.00018 -0.00016 0.00005
K6 0.00110 0.00115 -0.00133
Rb1 0.00004 0.00010 -0.00010
Rb2 -0.00006 -0.00011 -0.00066
Rb3 0.00023 0.00020 0.00092
Rb4 -0.00030 -0.00012 -0.00015
Rb5 -0.00018 -0.00031 -0.00030
Rb6 -0.00028 0.00050 -0.00078
Rb7 -0.01136 0.00265 -0.00337
Cs1 0.00069 0.00029 -0.00055
Cs2 0.00026 -0.00067 -0.00111
Cs3 0.00009 -0.00025 -0.00024
Cs4 -0.00030 0.00005 0.00009
Cs5 0.00040 0.00046 0.00010
Cs6 -0.00020 -0.00032 -0.00016
Cs7 -0.00019 0.00022 -0.00037
Tl1 0.00002 -0.00069 -0.00043
Tl2 0.00015 -0.00184 0.00147
Tl3 0.00034 0.00044 -0.00026
Tl4 0.00020 0.00017 0.00032
Tl5 0.00304 -0.00060 0.00381
Tl6 0.00017 -0.00018 0.00031
Tl7 -0.00013 -0.00011 -0.00004

Rb7 moved by -0.01500 -0.00003 0.00001
N1 0.00256 0.00141 -0.00264
N2 0.00166 0.00120 -0.00107
N3 -0.01000 0.00296 0.01624
N4 -0.00306 -0.00155 0.00264
N5 -0.00020 -0.00103 0.00092
N6 0.00088 0.00006 -0.00046
N7 -0.00085 -0.00021 0.00188
N8 0.00811 -0.00243 -0.01310
N9 0.00158 -0.00095 -0.00282
K1 -0.00410 -0.00017 0.00024
K2 -0.00027 -0.00040 -0.00057
K3 0.00010 0.00005 0.00009
K4 -0.00135 0.00196 0.00062
K5 -0.00019 -0.00014 0.00001
K6 -0.00084 -0.00126 0.00116
Rb1 -0.00010 0.00009 -0.00023
Rb2 -0.00003 -0.00051 0.00046
Rb3 -0.00045 -0.00029 -0.00095
Rb4 -0.00012 -0.00017 0.00005
Rb5 -0.00017 -0.00027 -0.00032
Rb6 -0.00030 0.00047 -0.00077
Rb7 0.01141 -0.00238 0.00347
Cs1 0.00060 0.00029 -0.00047
Cs2 -0.00053 0.00053 0.00074
Cs3 -0.00010 -0.00014 -0.00017
Cs4 -0.00024 0.00007 0.00002
Cs5 0.00045 0.00059 -0.00005
Cs6 -0.00019 -0.00038 -0.00006
Cs7 -0.00017 0.00024 -0.00033
Tl1 -0.00034 -0.00029 0.00040
Tl2 -0.00018 0.00208 -0.00154
Tl3 0.00015 0.00048 0.00026
Tl4 -0.00053 -0.00024 0.00002
Tl5 -0.00341 0.00045 -0.00359
Tl6 0.00001 0.00033 -0.00004
Tl7 0.00020 -0.00045 -0.00002

Rb7 moved by -0.00021 0.01500 -0.00004
N1 0.00255 0.00137 -0.00261
N2 0.00162 0.00124 -0.00100
N3 -0.01002 0.00297 0.01627
N4 -0.00301 -0.00146 0.00263
N5 -0.00025 -0.00109 0.00105
N6 0.00094 0.00010 -0.00057
N7 -0.00084 -0.00025 0.00182
N8 0.00809 -0.00243 -0.01307
N9 0.00163 -0.00098 -0.00285
K1 0.00051 0.00045 -0.00010
K2 0.00064 0.00107 0.00121
K3 -0.00013 0.00466 0.00016
K4 -0.00163 0.00114 0.00064
K5 -0.00020 -0.00013 0.00001
K6 0.00117 0.00056 -0.00117
Rb1 -0.00003 0.00008 -0.00018
Rb2 0.00019 -0.00020 -0.00087
Rb3 0.00010 0.00000 0.00021
Rb4 -0.00020 -0.00030 0.00002
Rb5 -0.00017 -0.00027 -0.00033
Rb6 -0.00027 0.00049 -0.00079
Rb7 0.00280 -0.01376 0.00525
Cs1 0.00062 0.00030 -0.00049
Cs2 -0.00083 0.00011 0.00062
Cs3 -0.00003 -0.00016 -0.00021
Cs4 -0.00030 0.00006 0.00001
Cs5 0.00040 0.00055 0.00000
Cs6 -0.00017 -0.00034 -0.00007
Cs7 -0.00019 0.00023 -0.00034
Tl1 -0.00034 -0.00037 0.00021
Tl2 -0.00222 0.00573 -0.00528
Tl3 0.00007 0.00055 0.00023
Tl4 0.00008 0.00037 0.00007
Tl5 -0.00077 -0.00016 -0.00046
Tl6 -0.00014 0.00020 -0.00008
Tl7 0.00032 -0.00034 0.00007

Rb7 moved by 0.00021 -0.01500 0.00004
N1 0.00235 0.00142 -0.00253
N2 0.00152 0.00126 -0.00090
N3 -0.00993 0.00293 0.01618
N4 -0.00286 -0.00160 0.00248
N5 -0.00019 -0.00105 0.00092
N6 0.00079 0.00014 -0.00043
N7 -0.00068 -0.00031 0.00166
N8 0.00816 -0.00238 -0.01324
N9 0.00144 -0.00090 -0.00275
K1 -0.00030 -0.00017 0.00043
K2 -0.00081 -0.00089 -0.00096
K3 -0.00003 -0.00458 0.00033
K4 0.00194 -0.00069 -0.00002
K5 -0.00017 -0.00016 0.00005
K6 -0.00092 -0.00065 0.00100
Rb1 -0.00003 0.00011 -0.00015
Rb2 -0.00028 -0.00043 0.00067
Rb3 -0.00031 -0.00008 -0.00023
Rb4 -0.00022 0.00002 -0.00013
Rb5 -0.00018 -0.00031 -0.00028
Rb6 -0.00030 0.00048 -0.00076
Rb7 -0.00264 0.01426 -0.00520
Cs1 0.00066 0.00028 -0.00053
Cs2 0.00055 -0.00027 -0.00100
Cs3 0.00003 -0.00024 -0.00020
Cs4 -0.00024 0.00005 0.00010
Cs5 0.00045 0.00050 0.00005
Cs6 -0.00022 -0.00036 -0.00015
Cs7 -0.00017 0.00024 -0.00036
Tl1 0.00001 -0.00061 -0.00025
Tl2 0.00231 -0.00573 0.00542
Tl3 0.00041 0.00036 -0.00022
Tl4 -0.00042 -0.00044 0.00027
Tl5 0.00020 0.00006 0.00051
Tl6 0.00032 -0.00004 0.00036
Tl7 -0.00025 -0.00022 -0.00013

Rb7 moved by -0.00105 -0.00127 0.01491
N1 0.00222 0.00134 -0.00240
N2 0.00133 0.00137 -0.00060
N3 -0.00994 0.00295 0.01621
N4 -0.00272 -0.00145 0.00230
N5 -0.00031 -0.00120 0.00125
N6 0.00091 0.00029 -0.00084
N7 -0.00049 -0.00043 0.00133
N8 0.00814 -0.00240 -0.01323
N9 0.00150 -0.00093 -0.00280
K1 -0.00044 -0.00021 -0.00014
K2 0.00062 0.00076 0.00081
K3 0.00009 -0.00032 0.00015
K4 -0.00019 0.00058 0.00015
K5 -0.00020 -0.00015 0.00010
K6 -0.00110 -0.00145 0.00087
Rb1 0.00001 0.00008 -0.00029
Rb2 -0.00065 -0.00104 0.00170
Rb3 0.00083 0.00025 0.00102
Rb4 -0.00031 -0.00007 -0.00024
Rb5 -0.00016 -0.00028 -0.00034
Rb6 -0.00028 0.00048 -0.00076
Rb7 -0.00278 0.00631 -0.01202
Cs1 0.00075 0.00029 -0.00053
Cs2 -0.00101 0.00071 0.00077
Cs3 -0.00002 -0.00015 -0.00019
Cs4 -0.00025 0.00004 0.00021
Cs5 0.00039 0.00056 0.00020
Cs6 -0.00021 -0.00033 -0.00005
Cs7 -0.00019 0.00022 -0.00032
Tl1 -0.00013 -0.00066 -0.00001
Tl2 0.00163 -0.00508 0.00291
Tl3 0.00030 0.00041 0.00013
Tl4 -0.00054 0.00020 0.00010
Tl5 0.00303 -0.00034 0.00197
Tl6 0.00038 -0.00020 0.00249
Tl7 -0.00026 -0.00014 0.00010

Rb7 moved by 0.00105 0.00127 -0.01491
N1 0.00269 0.00145 -0.00275
N2 0.00181 0.00114 -0.00130
N3 -0.01002 0.00296 0.01625
N4 -0.00316 -0.00161 0.00283
N5 -0.00013 -0.00094 0.00071
N6 0.00081 -0.00005 -0.00017
N7 -0.00102 -0.00014 0.00216
N8 0.00810 -0.00241 -0.01308
N9 0.00158 -0.00095 -0.00280
K1 0.00064 0.00049 0.00048
K2 -0.00079 -0.00058 -0.00058
K3 -0.00024 0.00040 0.00038
K4 0.00047 -0.00011 0.00048
K5 -0.00017 -0.00015 -0.00004
K6 0.00134 0.00134 -0.00104
Rb1 -0.00007 0.00010 -0.00005
Rb2 0.00057 0.00043 -0.00194
Rb3 -0.00106 -0.00033 -0.00106
Rb4 -0.00011 -0.00022 0.00013
Rb5 -0.00018 -0.00030 -0.00027
Rb6 -0.00030 0.00049 -0.00079
Rb7 0.00290 -0.00592 0.01205
Cs1 0.00054 0.00029 -0.00049
Cs2 0.00072 -0.00086 -0.00115
Cs3 0.00001 -0.00024 -0.00022
Cs4 -0.00029 0.00008 -0.00011
Cs5 0.00046 0.00049 -0.00015
Cs6 -0.00018 -0.00037 -0.00016
Cs7 -0.00018 0.00025 -0.00038
Tl1 -0.00020 -0.00031 -0.00002
Tl2 -0.00159 0.00519 -0.00294
Tl3 0.00018 0.00051 -0.00011
Tl4 0.00021 -0.00027 0.00025
Tl5 -0.00351 0.00023 -0.00189
Tl6 -0.00017 0.00032 -0.00207
Tl7 0.00032 -0.00042 -0.00015

Cs1 moved by 0.01500 0.00003 -0.00001
N1 -0.00546 -0.00595 0.00777
N2 0.00903 -0.00032 -0.01102
N3 -0.00504 0.00205 0.02140
N4 0.00851 0.00244 -0.00704
N5 0.00270 0.00071 -0.00500
N6 -0.00059 -0.00256 0.00556
N7 -0.00697 0.00366 0.01159
N8 0.00319 -0.00133 -0.00741
N9 0.00915 -0.00301 -0.01322
K1 0.00008 0.00011 0.00020
K2 -0.00008 0.00006 0.00012
K3 -0.00004 0.00005 0.00027
K4 0.00012 0.00027 0.00035
K5 0.00052 0.00016 0.00043
K6 0.00012 0.00001 -0.00003
Rb1 0.00000 0.00009 -0.00015
Rb2 -0.00005 -0.00030 -0.00011
Rb3 -0.00012 -0.00005 -0.00001
Rb4 -0.00022 -0.00014 -0.00003
Rb5 -0.00021 -0.00112 -0.00144
Rb6 0.00017 0.00113 -0.00120
Rb7 0.00016 0.00011 0.00022
Cs1 -0.02008 0.00281 0.00152
Cs2 -0.00018 -0.00008 -0.00019
Cs3 0.00054 -0.00189 0.00186
Cs4 0.00123 0.00005 0.00060
Cs5 0.00064 0.00001 -0.00054
Cs6 -0.00050 -0.00032 0.00008
Cs7 0.00016 0.00019 -0.00018
Tl1 -0.00030 -0.00052 -0.00032
Tl2 -0.00006 0.00001 0.00014
Tl3 0.00059 0.00043 0.00008
Tl4 -0.00016 0.00009 0.00022
Tl5 -0.00003 0.00025 -0.00034
Tl6 0.00013 0.00019 0.00041
Tl7 0.00302 0.00273 -0.00461

Cs1 moved by -0.01500 -0.00003 0.00001
N1 0.01039 0.00864 -0.01290
N2 -0.00595 0.00283 0.00917
N3 -0.01546 0.00399 0.01099
N4 -0.01429 -0.00559 0.01215
N5 -0.00313 -0.00285 0.00692
N6 0.00230 0.00282 -0.00653
N7 0.00545 -0.00432 -0.00817
N8 0.01308 -0.00349 -0.01891
N9 -0.00619 0.00116 0.00763
K1 0.00013 0.00017 0.00013
K2 -0.00009 0.00012 0.00011
K3 -0.00010 0.00003 0.00025
K4 0.00017 0.00019 0.00028
K5 -0.00089 -0.00045 -0.00036
K6 0.00014 -0.00011 -0.00015
Rb1 -0.00007 0.00010 -0.00019
Rb2 -0.00004 -0.00032 -0.00009
Rb3 -0.00010 -0.00003 -0.00002
Rb4 -0.00020 -0.00015 -0.00008
Rb5 -0.00012 0.00055 0.00084
Rb6 -0.00073 -0.00015 -0.00036
Rb7 0.00007 0.00014 0.00000
Cs1 0.02190 -0.00223 -0.00233
Cs2 -0.00010 -0.00007 -0.00019
Cs3 -0.00053 0.00151 -0.00230
Cs4 -0.00177 0.00004 -0.00051
Cs5 0.00021 0.00105 0.00060
Cs6 0.00011 -0.00035 -0.00030
Cs7 -0.00052 0.00026 -0.00051
Tl1 -0.00003 -0.00045 0.00028
Tl2 0.00005 0.00021 -0.00020
Tl3 -0.00011 0.00049 -0.00008
Tl4 -0.00018 -0.00016 0.00011
Tl5 -0.00051 -0.00036 0.00041
Tl6 0.00006 -0.00003 -0.00012
Tl7 -0.00292 -0.00323 0.00444

Cs1 moved by -0.00021 0.01500 -0.00004
N1 0.00930 0.00923 -0.01265
N2 0.00890 -0.00056 -0.00974
N3 -0.01115 0.00364 0.01527
N4 -0.01365 -0.00378 0.01126
N5 -0.00634 -0.00661 0.01692
N6 0.00657 0.00643 -0.01674
N7 -0.00660 0.00416 0.01055
N8 0.00818 -0.00271 -0.01398
N9 0.00078 -0.00061 -0.00173
K1 0.00012 0.00015 0.00015
K2 -0.00006 0.00008 0.00010
K3 -0.00010 0.00001 0.00023
K4 0.00019 0.00023 0.00027
K5 0.00009 0.00002 0.00083
K6 0.00011 -0.00004 -0.00017
Rb1 -0.00002 0.00011 -0.00017
Rb2 -0.00004 -0.00033 -0.00011
Rb3 -0.00011 -0.00006 -0.00001
Rb4 -0.00023 -0.00014 -0.00004
Rb5 -0.00044 0.00022 0.00012
Rb6 -0.00040 0.00147 -0.00134
Rb7 0.00012 0.00013 0.00011
Cs1 0.00345 -0.01722 0.00567
Cs2 -0.00012 -0.00003 -0.00025
Cs3 -0.00157 0.00080 -0.00221
Cs4 0.00015 0.00025 -0.00035
Cs5 -0.00015 0.00229 0.00125
Cs6 0.00043 -0.00019 -0.00015
Cs7 -0.00042 0.00034 0.00017
Tl1 -0.00011 -0.00065 -0.00010
Tl2 0.00003 0.00014 0.00012
Tl3 0.00005 0.00076 0.00019
Tl4 -0.00002 0.00016 0.00037
Tl5 -0.00005 -0.00003 -0.00006
Tl6 0.00025 0.00016 0.00033
Tl7 0.00289 0.00218 -0.00413

Cs1 moved by 0.00021 -0.01500 0.00004
N1 -0.00422 -0.00673 0.00760
N2 -0.00578 0.00304 0.00786
N3 -0.00885 0.00226 0.01721
N4 0.00786 0.00065 -0.00615
N5 0.00581 0.00452 -0.01480
N6 -0.00482 -0.00603 0.01558
N7 0.00496 -0.00495 -0.00711
N8 0.00804 -0.00209 -0.01227
N9 0.00233 -0.00128 -0.00395
K1 0.00009 0.00014 0.00018
K2 -0.00011 0.00010 0.00013
K3 -0.00004 0.00007 0.00029
K4 0.00010 0.00023 0.00036
K5 -0.00045 -0.00032 -0.00078
K6 0.00015 -0.00005 -0.00001
Rb1 -0.00004 0.00007 -0.00016
Rb2 -0.00005 -0.00029 -0.00009
Rb3 -0.00010 -0.00002 -0.00002
Rb4 -0.00019 -0.00015 -0.00007
Rb5 0.00009 -0.00081 -0.00076
Rb6 -0.00017 -0.00052 -0.00020
Rb7 0.00011 0.00012 0.00011
Cs1 -0.00225 0.01822 -0.00662
Cs2 -0.00015 -0.00013 -0.00014
Cs3 0.00156 -0.00120 0.00179
Cs4 -0.00069 -0.00012 0.00046
Cs5 0.00100 -0.00127 -0.00123
Cs6 -0.00081 -0.00051 -0.00007
Cs7 0.00006 0.00014 -0.00088
Tl1 -0.00021 -0.00033 0.00005
Tl2 -0.00004 0.00009 -0.00018
Tl3 0.00043 0.00016 -0.00018
Tl4 -0.00032 -0.00022 -0.00004
Tl5 -0.00049 -0.00007 0.00012
Tl6 -0.00007 0.00000 -0.00004
Tl7 -0.00278 -0.00273 0.00399

Cs1 moved by -0.00105 -0.00127 0.01491
N1 0.00193 0.00018 -0.00087
N2 -0.00056 0.00269 0.00297
N3 -0.00924 0.00256 0.01579
N4 -0.00217 -0.00194 0.00223
N5 -0.00088 -0.00092 0.00307
N6 0.00121 0.00003 -0.00112
N7 0.00203 -0.00121 -0.00097
N8 0.00769 -0.00235 -0.01251
N9 0.00119 -0.00094 -0.00249
K1 0.00010 0.00014 0.00020
K2 -0.00016 0.00010 0.00016
K3 -0.00007 0.00006 0.00027
K4 0.00016 0.00020 0.00029
K5 0.00043 0.00037 0.00088
K6 0.00016 -0.00004 -0.00004
Rb1 -0.00007 0.00017 -0.00034
Rb2 -0.00006 -0.00035 -0.00018
Rb3 -0.00008 -0.00003 -0.00006
Rb4 -0.00017 -0.00015 -0.00009
Rb5 -0.00137 0.00092 0.00140
Rb6 -0.00053 -0.00151 0.00003
Rb7 0.00007 0.00014 0.00008
Cs1 0.00368 0.00757 -0.01717
Cs2 -0.00006 -0.00020 -0.00012
Cs3 0.00266 -0.00220 0.00200
Cs4 -0.00035 0.00049 0.00009
Cs5 0.00024 0.00221 0.00064
Cs6 -0.00006 -0.00019 -0.00024
Cs7 0.00009 -0.00020 -0.00014
Tl1 -0.00012 -0.00012 0.00007
Tl2 0.00027 0.00039 -0.00054
Tl3 0.00016 0.00010 -0.00005
Tl4 -0.00036 -0.00018 -0.00018
Tl5 -0.00063 -0.00030 0.00054
Tl6 -0.00009 -0.00021 -0.00023
Tl7 -0.00503 -0.00527 0.00665

Cs1 moved by 0.00105 0.00127 -0.01491
N1 0.00301 0.00264 -0.00434
N2 0.00373 -0.00020 -0.00491
N3 -0.01068 0.00335 0.01668
N4 -0.00374 -0.00115 0.00294
N5 0.00047 -0.00120 -0.00117
N6 0.00049 0.00020 0.00019
N7 -0.00356 0.00069 0.00451
N8 0.00853 -0.00246 -0.01375
N9 0.00191 -0.00095 -0.00317
K1 0.00011 0.00015 0.00013
K2 -0.00002 0.00009 0.00007
K3 -0.00008 0.00002 0.00025
K4 0.00013 0.00026 0.00034
K5 -0.00079 -0.00065 -0.00081
K6 0.00011 -0.00005 -0.00014
Rb1 0.00001 0.00002 0.00001
Rb2 -0.00003 -0.00028 -0.00002
Rb3 -0.00013 -0.00005 0.00003
Rb4 -0.00025 -0.00014 -0.00003
Rb5 0.00100 -0.00148 -0.00199
Rb6 -0.00005 0.00245 -0.00157
Rb7 0.00016 0.00011 0.00014
Cs1 -0.00261 -0.00725 0.01637
Cs2 -0.00021 0.00005 -0.00026
Cs3 -0.00271 0.00185 -0.00245
Cs4 -0.00018 -0.00037 0.00002
Cs5 0.00062 -0.00117 -0.00058
Cs6 -0.00032 -0.00052 0.00002
Cs7 -0.00045 0.00067 -0.00056
Tl1 -0.00021 -0.00085 -0.00011
Tl2 -0.00028 -0.00017 0.00049
Tl3 0.00034 0.00083 0.00002
Tl4 0.00003 0.00011 0.00051
Tl5 0.00008 0.00020 -0.00047
Tl6 0.00027 0.00036 0.00053
Tl7 0.00528 0.00488 -0.00691

Cs2 moved by 0.01500 0.00003 -0.00001
N1 0.00213 0.00127 -0.00250
N2 0.00167 0.00126 -0.00092
N3 -0.00998 0.00299 0.01632
N4 -0.00279 -0.00159 0.00241
N5 -0.00028 -0.00113 0.00119
N6 0.00097 0.00026 -0.00077
N7 -0.00067 -0.00038 0.00167
N8 0.00812 -0.00241 -0.01311
N9 0.00154 -0.00093 -0.00290
K1 0.00039 0.00035 0.00140
K2 0.00653 0.00022 0.00016
K3 0.00000 0.00025 -0.00018
K4 0.00011 0.00023 0.00031
K5 -0.00019 -0.00016 0.00003
K6 -0.00050 0.00006 0.00011
Rb1 -0.00002 0.00009 -0.00016
Rb2 -0.00005 -0.00031 -0.00007
Rb3 -0.00011 -0.00004 0.00000
Rb4 -0.00021 -0.00014 -0.00006
Rb5 -0.00017 -0.00029 -0.00031
Rb6 -0.00027 0.00048 -0.00081
Rb7 0.00051 -0.00057 -0.00079
Cs1 0.00061 0.00030 -0.00043
Cs2 -0.01424 -0.00183 -0.00007
Cs3 -0.00036 -0.00002 -0.00037
Cs4 -0.00004 -0.00026 -0.00106
Cs5 0.00068 0.00056 0.00176
Cs6 -0.00015 -0.00033 -0.00009
Cs7 -0.00020 0.00024 -0.00037
Tl1 0.00373 0.00216 -0.00187
Tl2 -0.00053 -0.00068 0.00054
Tl3 0.00217 0.00230 0.00046
Tl4 -0.00095 0.00044 0.00029
Tl5 0.00082 0.00048 -0.00005
Tl6 0.00190 -0.00209 0.00049
Tl7 -0.00017 -0.00079 -0.00022

Cs2 moved by -0.01500 -0.00003 0.00001
N1 0.00277 0.00152 -0.00265
N2 0.00147 0.00125 -0.00098
N3 -0.00998 0.00291 0.01613
N4 -0.00308 -0.00147 0.00270
N5 -0.00016 -0.00101 0.00077
N6 0.00075 -0.00002 -0.00023
N7 -0.00085 -0.00019 0.00182
N8 0.00812 -0.00240 -0.01320
N9 0.00153 -0.00095 -0.00270
K1 -0.00017 -0.00006 -0.00107
K2 -0.00670 -0.00001 0.00006
K3 -0.00014 -0.00017 0.00070
K4 0.00018 0.00023 0.00032
K5 -0.00018 -0.00014 0.00003
K6 0.00076 -0.00017 -0.00028
Rb1 -0.00004 0.00009 -0.00017
Rb2 -0.00004 -0.00031 -0.00013
Rb3 -0.00010 -0.00004 -0.00002
Rb4 -0.00021 -0.00015 -0.00005
Rb5 -0.00018 -0.00029 -0.00030
Rb6 -0.00030 0.00049 -0.00074
Rb7 -0.00028 0.00081 0.00101
Cs1 0.00068 0.00028 -0.00059
Cs2 0.01400 0.00186 -0.00041
Cs3 0.00036 -0.00037 -0.00004
Cs4 -0.00049 0.00038 0.00117
Cs5 0.00017 0.00049 -0.00169
Cs6 -0.00024 -0.00037 -0.00013
Cs7 -0.00017 0.00023 -0.00033
Tl1 -0.00417 -0.00322 0.00192
Tl2 0.00053 0.00091 -0.00060
Tl3 -0.00167 -0.00135 -0.00042
Tl4 0.00063 -0.00052 0.00004
Tl5 -0.00142 -0.00062 0.00011
Tl6 -0.00165 0.00214 -0.00018
Tl7 0.00024 0.00023 0.00016

Cs2 moved by -0.00021 0.01500 -0.00004
N1 0.00256 0.00141 -0.00269
N2 0.00155 0.00122 -0.00107
N3 -0.01003 0.00290 0.01633
N4 -0.00294 -0.00151 0.00262
N5 -0.00012 -0.00095 0.00066
N6 0.00081 -0.00001 -0.00012
N7 -0.00073 -0.00021 0.00181
N8 0.00805 -0.00237 -0.01306
N9 0.00162 -0.00100 -0.00288
K1 0.00032 -0.00004 0.00053
K2 0.00011 -0.00056 0.00004
K3 0.00008 0.00018 -0.00019
K4 0.00010 0.00014 0.00030
K5 -0.00018 -0.00016 0.00002
K6 0.00012 0.00551 -0.00019
Rb1 -0.00004 0.00011 -0.00019
Rb2 -0.00005 -0.00032 -0.00011
Rb3 -0.00011 -0.00005 -0.00004
Rb4 -0.00020 -0.00014 -0.00005
Rb5 -0.00018 -0.00029 -0.00030
Rb6 -0.00028 0.00049 -0.00076
Rb7 -0.00049 0.00032 0.00088
Cs1 0.00064 0.00034 -0.00064
Cs2 -0.00181 -0.01103 0.00029
Cs3 0.00005 0.00094 -0.00130
Cs4 -0.00076 0.00025 0.00078
Cs5 0.00036 0.00011 -0.00016
Cs6 -0.00020 -0.00041 -0.00014
Cs7 -0.00017 0.00026 -0.00035
Tl1 0.00215 0.00130 -0.00102
Tl2 -0.00084 -0.00065 0.00009
Tl3 0.00204 0.00312 0.00085
Tl4 0.00032 -0.00062 0.00041
Tl5 0.00042 0.00071 -0.00018
Tl6 -0.00207 0.00173 -0.00018
Tl7 -0.00010 -0.00071 -0.00001

Cs2 moved by 0.00021 -0.01500 0.00004
N1 0.00234 0.00138 -0.00246
N2 0.00159 0.00129 -0.00083
N3 -0.00993 0.00301 0.01611
N4 -0.00293 -0.00155 0.00249
N5 -0.00032 -0.00119 0.00131
N6 0.00092 0.00024 -0.00089
N7 -0.00079 -0.00036 0.00168
N8 0.00819 -0.00245 -0.01325
N9 0.00146 -0.00088 -0.00272
K1 -0.00011 0.00033 -0.00019
K2 -0.00028 0.00073 0.00020
K3 -0.00022 -0.00010 0.00071
K4 0.00019 0.00032 0.00033
K5 -0.00019 -0.00013 0.00004
K6 0.00013 -0.00559 -0.00001
Rb1 -0.00002 0.00008 -0.00015
Rb2 -0.00004 -0.00030 -0.00009
Rb3 -0.00010 -0.00003 0.00002
Rb4 -0.00022 -0.00015 -0.00006
Rb5 -0.00017 -0.00028 -0.00032
Rb6 -0.00029 0.00048 -0.00079
Rb7 0.00072 -0.00007 -0.00067
Cs1 0.00065 0.00024 -0.00038
Cs2 0.00143 0.01093 -0.00074
Cs3 -0.00006 -0.00133 0.00091
Cs4 0.00022 -0.00013 -0.00068
Cs5 0.00049 0.00095 0.00020
Cs6 -0.00019 -0.00029 -0.00008
Cs7 -0.00019 0.00021 -0.00035
Tl1 -0.00251 -0.00227 0.00100
Tl2 0.00083 0.00087 -0.00014
Tl3 -0.00149 -0.00214 -0.00080
Tl4 -0.00063 0.00053 -0.00007
Tl5 -0.00100 -0.00085 0.00025
Tl6 0.00235 -0.00166 0.00049
Tl7 0.00017 0.00015 -0.00006

Cs2 moved by -0.00105 -0.00127 0.01491
N1 0.00185 0.00126 -0.00218
N2 0.00098 0.00144 -0.00046
N3 -0.00996 0.00289 0.01605
N4 -0.00248 -0.00142 0.00166
N5 -0.00035 -0.00117 0.00112
N6 0.00099 0.00042 -0.00079
N7 0.00000 -0.00057 0.00061
N8 0.00820 -0.00243 -0.01325
N9 0.00146 -0.00093 -0.00266
K1 0.00121 0.00045 0.00206
K2 -0.00064 0.00004 -0.00074
K3 -0.00031 -0.00035 0.00100
K4 0.00008 0.00025 0.00026
K5 -0.00018 -0.00014 0.00002
K6 0.00026 -0.00070 -0.00058
Rb1 -0.00003 0.00008 -0.00012
Rb2 -0.00001 -0.00031 -0.00013
Rb3 -0.00012 -0.00009 -0.00010
Rb4 -0.00023 -0.00012 -0.00011
Rb5 -0.00017 -0.00028 -0.00033
Rb6 -0.00028 0.00047 -0.00090
Rb7 -0.00077 0.00095 0.00107
Cs1 0.00064 0.00023 -0.00044
Cs2 0.00120 0.00149 -0.00907
Cs3 -0.00006 -0.00129 0.00081
Cs4 -0.00128 0.00062 0.00148
Cs5 0.00180 0.00052 0.00236
Cs6 -0.00013 -0.00028 -0.00020
Cs7 -0.00019 0.00022 -0.00040
Tl1 -0.00317 -0.00236 0.00149
Tl2 0.00022 0.00066 -0.00015
Tl3 0.00086 0.00118 0.00072
Tl4 -0.00004 -0.00009 0.00076
Tl5 -0.00012 0.00012 0.00012
Tl6 0.00080 -0.00063 0.00104
Tl7 -0.00006 -0.00016 -0.00005

Cs2 moved by 0.00105 0.00127 -0.01491
N1 0.00305 0.00152 -0.00297
N2 0.00215 0.00107 -0.00143
N3 -0.00999 0.00301 0.01640
N4 -0.00339 -0.00164 0.00345
N5 -0.00009 -0.00097 0.00085
N6 0.00074 -0.00018 -0.00022
N7 -0.00150 0.00000 0.00285
N8 0.00805 -0.00238 -0.01306
N9 0.00161 -0.00096 -0.00294
K1 -0.00103 -0.00017 -0.00175
K2 0.00046 0.00013 0.00098
K3 0.00018 0.00044 -0.00050
K4 0.00020 0.00022 0.00036
K5 -0.00019 -0.00016 0.00004
K6 0.00000 0.00061 0.00041
Rb1 -0.00003 0.00010 -0.00022
Rb2 -0.00008 -0.00031 -0.00007
Rb3 -0.00009 0.00001 0.00008
Rb4 -0.00019 -0.00017 0.00000
Rb5 -0.00017 -0.00030 -0.00029
Rb6 -0.00030 0.00050 -0.00066
Rb7 0.00102 -0.00071 -0.00085
Cs1 0.00064 0.00035 -0.00058
Cs2 -0.00140 -0.00161 0.00872
Cs3 0.00005 0.00089 -0.00122
Cs4 0.00074 -0.00050 -0.00137
Cs5 -0.00094 0.00053 -0.00228
Cs6 -0.00026 -0.00042 -0.00002
Cs7 -0.00017 0.00024 -0.00030
Tl1 0.00278 0.00135 -0.00152
Tl2 -0.00024 -0.00043 0.00010
Tl3 -0.00039 -0.00027 -0.00072
Tl4 -0.00029 0.00002 -0.00043
Tl5 -0.00042 -0.00022 -0.00005
Tl6 -0.00063 0.00079 -0.00076
Tl7 0.00013 -0.00041 -0.00002

Cs3 moved by 0.01500 0.00003 -0.00001
N1 0.00206 0.00158 -0.00273
N2 0.00226 0.00085 -0.00155
N3 -0.00893 0.00400 0.01515
N4 -0.00299 -0.00162 0.00265
N5 -0.00099 -0.00159 0.00372
N6 0.00248 0.00109 -0.00229
N7 -0.00082 0.00022 0.00223
N8 0.00642 -0.00185 -0.01037
N9 0.00412 -0.00132 -0.00729
K1 0.00006 0.00008 0.00023
K2 0.00002 -0.00044 0.00008
K3 -0.00014 -0.00007 0.00011
K4 0.00023 0.00025 0.00021
K5 -0.00001 -0.00024 -0.00018
K6 -0.00032 0.00001 -0.00020
Rb1 -0.00004 0.00009 -0.00017
Rb2 -0.00005 -0.00031 -0.00009
Rb3 -0.00009 -0.00004 -0.00001
Rb4 -0.00021 -0.00014 -0.00003
Rb5 -0.00036 -0.00031 -0.00050
Rb6 -0.00033 0.00039 -0.00080
Rb7 0.00021 0.00010 0.00010
Cs1 0.00117 -0.00126 0.00210
Cs2 -0.00050 -0.00003 -0.00027
Cs3 -0.02505 0.00398 0.00187
Cs4 0.00059 0.00218 -0.00030
Cs5 0.00142 0.00351 0.00098
Cs6 0.00124 -0.00236 -0.00272
Cs7 -0.00014 0.00040 -0.00046
Tl1 0.00759 -0.00576 0.00430
Tl2 0.00027 -0.00022 -0.00018
Tl3 0.00430 -0.00372 -0.00285
Tl4 0.00115 0.00151 0.00176
Tl5 -0.00072 -0.00025 0.00020
Tl6 0.00167 0.00083 -0.00184
Tl7 0.00441 0.00043 -0.00087

Cs3 moved by -0.01500 -0.00003 0.00001
N1 0.00283 0.00120 -0.00241
N2 0.00088 0.00165 -0.00036
N3 -0.01103 0.00187 0.01736
N4 -0.00287 -0.00144 0.00246
N5 0.00057 -0.00052 -0.00182
N6 -0.00076 -0.00088 0.00137
N7 -0.00069 -0.00078 0.00126
N8 0.00980 -0.00295 -0.01591
N9 -0.00102 -0.00057 0.00167
K1 0.00015 0.00020 0.00011
K2 -0.00019 0.00062 0.00015
K3 0.00000 0.00015 0.00041
K4 0.00006 0.00021 0.00042
K5 -0.00036 -0.00006 0.00023
K6 0.00058 -0.00010 0.00004
Rb1 -0.00002 0.00010 -0.00017
Rb2 -0.00004 -0.00031 -0.00011
Rb3 -0.00012 -0.00004 -0.00001
Rb4 -0.00021 -0.00015 -0.00008
Rb5 0.00001 -0.00027 -0.00011
Rb6 -0.00025 0.00058 -0.00075
Rb7 0.00002 0.00015 0.00012
Cs1 0.00010 0.00183 -0.00310
Cs2 0.00022 -0.00014 -0.00011
Cs3 0.02504 -0.00441 -0.00210
Cs4 -0.00111 -0.00208 0.00042
Cs5 -0.00057 -0.00242 -0.00091
Cs6 -0.00163 0.00169 0.00254
Cs7 -0.00023 0.00007 -0.00024
Tl1 -0.00813 0.00497 -0.00448
Tl2 -0.00028 0.00044 0.00012
Tl3 -0.00375 0.00453 0.00278
Tl4 -0.00154 -0.00159 -0.00150
Tl5 0.00017 0.00015 -0.00014
Tl6 -0.00145 -0.00067 0.00206
Tl7 -0.00418 -0.00103 0.00080

Cs3 moved by -0.00021 0.01500 -0.00004
N1 0.00238 0.00144 -0.00292
N2 0.00112 0.00148 0.00016
N3 -0.00908 0.00504 0.01376
N4 -0.00310 -0.00205 0.00290
N5 -0.00151 -0.00179 0.00521
N6 0.00263 0.00163 -0.00325
N7 -0.00028 -0.00136 0.00027
N8 0.00656 -0.00212 -0.01032
N9 0.00361 -0.00066 -0.00706
K1 0.00014 0.00016 0.00016
K2 -0.00019 0.00020 0.00027
K3 -0.00005 0.00001 0.00028
K4 0.00017 0.00023 0.00034
K5 0.00000 -0.00023 -0.00017
K6 0.00020 -0.00045 0.00111
Rb1 -0.00003 0.00009 -0.00014
Rb2 -0.00005 -0.00031 -0.00011
Rb3 -0.00010 -0.00004 -0.00002
Rb4 -0.00021 -0.00014 -0.00006
Rb5 -0.00032 -0.00029 -0.00060
Rb6 -0.00049 0.00047 -0.00075
Rb7 0.00006 0.00016 0.00015
Cs1 -0.00106 0.00129 -0.00262
Cs2 0.00004 0.00105 -0.00119
Cs3 0.00458 -0.01716 0.00251
Cs4 0.00169 0.00321 -0.00054
Cs5 0.00251 0.00361 0.00141
Cs6 -0.00082 -0.00005 0.00150
Cs7 -0.00003 0.00039 -0.00052
Tl1 -0.00518 0.00222 -0.00247
Tl2 -0.00002 0.00021 0.00024
Tl3 -0.00374 0.00302 0.00214
Tl4 0.00040 0.00055 0.00105
Tl5 0.00001 0.00003 -0.00001
Tl6 0.00032 0.00034 -0.00061
Tl7 -0.00017 -0.00020 -0.00012

Cs3 moved by 0.00021 -0.01500 0.00004
N1 0.00252 0.00135 -0.00223
N2 0.00198 0.00103 -0.00202
N3 -0.01091 0.00085 0.01877
N4 -0.00276 -0.00101 0.00221
N5 0.00109 -0.00033 -0.00327
N6 -0.00091 -0.00142 0.00231
N7 -0.00120 0.00079 0.00315
N8 0.00968 -0.00268 -0.01598
N9 -0.00053 -0.00123 0.00146
K1 0.00007 0.00013 0.00017
K2 0.00002 -0.00003 -0.00003
K3 -0.00010 0.00007 0.00024
K4 0.00012 0.00023 0.00028
K5 -0.00037 -0.00006 0.00023
K6 0.00006 0.00037 -0.00127
Rb1 -0.00003 0.00010 -0.00020
Rb2 -0.00004 -0.00031 -0.00010
Rb3 -0.00011 -0.00004 -0.00001
Rb4 -0.00021 -0.00014 -0.00006
Rb5 -0.00003 -0.00028 -0.00002
Rb6 -0.00008 0.00050 -0.00080
Rb7 0.00017 0.00009 0.00007
Cs1 0.00237 -0.00070 0.00162
Cs2 -0.00032 -0.00121 0.00079
Cs3 -0.00458 0.01678 -0.00301
Cs4 -0.00227 -0.00313 0.00068
Cs5 -0.00159 -0.00250 -0.00133
Cs6 0.00043 -0.00066 -0.00171
Cs7 -0.00033 0.00008 -0.00018
Tl1 0.00476 -0.00317 0.00239
Tl2 0.00001 0.00001 -0.00030
Tl3 0.00432 -0.00216 -0.00219
Tl4 -0.00073 -0.00061 -0.00073
Tl5 -0.00055 -0.00012 0.00009
Tl6 -0.00017 -0.00020 0.00090
Tl7 0.00022 -0.00036 0.00006

Cs3 moved by -0.00105 -0.00127 0.01491
N1 0.00179 0.00128 -0.00212
N2 0.00026 0.00145 0.00108
N3 -0.01147 -0.00033 0.02090
N4 -0.00196 -0.00133 0.00212
N5 -0.00416 -0.00426 0.01083
N6 0.00542 0.00454 -0.00708
N7 0.00022 -0.00050 -0.00030
N8 0.01124 -0.00343 -0.01925
N9 -0.00370 -0.00101 0.00754
K1 0.00009 0.00018 0.00009
K2 -0.00021 0.00021 0.00030
K3 -0.00004 0.00003 0.00021
K4 0.00014 0.00025 0.00031
K5 -0.00056 0.00005 0.00038
K6 0.00026 0.00126 0.00415
Rb1 -0.00003 0.00009 -0.00019
Rb2 -0.00003 -0.00031 -0.00009
Rb3 -0.00012 -0.00004 -0.00001
Rb4 -0.00021 -0.00015 -0.00009
Rb5 0.00017 -0.00001 -0.00013
Rb6 -0.00048 0.00024 -0.00078
Rb7 0.00008 0.00012 0.00012
Cs1 0.00285 -0.00165 0.00170
Cs2 -0.00029 -0.00127 0.00081
Cs3 0.00341 0.00377 -0.02586
Cs4 -0.00090 -0.00114 -0.00072
Cs5 0.00026 0.00031 -0.00077
Cs6 -0.00176 0.00203 0.00148
Cs7 -0.00013 -0.00025 -0.00026
Tl1 0.00330 -0.00256 0.00107
Tl2 -0.00001 0.00011 0.00028
Tl3 -0.00245 0.00264 0.00152
Tl4 0.00150 0.00041 0.00118
Tl5 -0.00045 -0.00003 0.00048
Tl6 -0.00190 -0.00023 0.00181
Tl7 -0.00011 -0.00046 -0.00072

Cs3 moved by 0.00105 0.00127 -0.01491
N1 0.00310 0.00151 -0.00302
N2 0.00288 0.00106 -0.00297
N3 -0.00865 0.00598 0.01194
N4 -0.00391 -0.00173 0.00299
N5 0.00367 0.00207 -0.00877
N6 -0.00357 -0.00415 0.00616
N7 -0.00173 -0.00007 0.00378
N8 0.00503 -0.00137 -0.00712
N9 0.00667 -0.00092 -0.01295
K1 0.00011 0.00010 0.00025
K2 0.00003 -0.00003 -0.00007
K3 -0.00010 0.00005 0.00031
K4 0.00015 0.00021 0.00032
K5 0.00019 -0.00034 -0.00032
K6 0.00000 -0.00138 -0.00439
Rb1 -0.00004 0.00010 -0.00014
Rb2 -0.00005 -0.00031 -0.00011
Rb3 -0.00009 -0.00004 -0.00002
Rb4 -0.00021 -0.00014 -0.00002
Rb5 -0.00051 -0.00056 -0.00048
Rb6 -0.00009 0.00072 -0.00077
Rb7 0.00015 0.00013 0.00010
Cs1 -0.00151 0.00220 -0.00269
Cs2 0.00001 0.00113 -0.00119
Cs3 -0.00328 -0.00391 0.02484
Cs4 0.00037 0.00127 0.00081
Cs5 0.00058 0.00072 0.00081
Cs6 0.00133 -0.00269 -0.00168
Cs7 -0.00023 0.00071 -0.00044
Tl1 -0.00366 0.00160 -0.00109
Tl2 -0.00001 0.00011 -0.00033
Tl3 0.00296 -0.00176 -0.00150
Tl4 -0.00186 -0.00048 -0.00087
Tl5 -0.00007 -0.00007 -0.00042
Tl6 0.00216 0.00040 -0.00158
Tl7 0.00016 -0.00011 0.00067

Cs4 moved by 0.01500 0.00003 -0.00001
N1 0.01157 0.00544 -0.01214
N2 -0.00605 0.00225 0.00964
N3 -0.00874 0.00478 0.01739
N4 -0.00279 -0.00222 0.00375
N5 -0.00062 -0.00119 0.00172
N6 0.00087 0.00067 -0.00139
N7 0.01076 -0.00329 -0.00581
N8 0.00918 -0.00284 -0.01565
N9 0.00042 -0.00015 0.00058
K1 0.00013 0.00015 0.00019
K2 0.00012 0.00027 0.00092
K3 -0.00007 0.00004 0.00031
K4 0.00014 0.00023 0.00037
K5 -0.00032 -0.00011 0.00019
K6 0.00012 0.00000 -0.00026
Rb1 -0.00003 0.00010 -0.00018
Rb2 -0.00004 -0.00031 -0.00011
Rb3 -0.00011 -0.00004 -0.00002
Rb4 -0.00021 -0.00014 -0.00007
Rb5 -0.00006 -0.00021 -0.00025
Rb6 -0.00096 0.00039 -0.00071
Rb7 0.00008 0.00009 0.00013
Cs1 0.00214 0.00074 -0.00044
Cs2 0.00009 -0.00057 -0.00124
Cs3 0.00084 0.00181 -0.00062
Cs4 -0.01969 -0.00443 0.00128
Cs5 0.00263 0.00067 -0.00069
Cs6 -0.00031 -0.00020 -0.00018
Cs7 0.00042 0.00005 -0.00016
Tl1 0.00022 0.00029 0.00035
Tl2 -0.00016 0.00002 -0.00015
Tl3 -0.00050 0.00070 0.00072
Tl4 0.00025 -0.00181 0.00208
Tl5 0.00006 0.00008 -0.00011
Tl6 0.00014 0.00042 0.00013
Tl7 0.00050 -0.00168 0.00040

Cs4 moved by -0.01500 -0.00003 0.00001
N1 -0.00675 -0.00268 0.00708
N2 0.00918 0.00026 -0.01146
N3 -0.01124 0.00114 0.01509
N4 -0.00330 -0.00098 0.00166
N5 0.00018 -0.00095 0.00027
N6 0.00086 -0.00043 0.00034
N7 -0.01211 0.00263 0.00936
N8 0.00705 -0.00197 -0.01065
N9 0.00267 -0.00173 -0.00620
K1 0.00008 0.00014 0.00014
K2 -0.00029 -0.00009 -0.00069
K3 -0.00007 0.00004 0.00021
K4 0.00015 0.00023 0.00026
K5 -0.00004 -0.00019 -0.00014
K6 0.00014 -0.00009 0.00008
Rb1 -0.00003 0.00009 -0.00015
Rb2 -0.00005 -0.00031 -0.00009
Rb3 -0.00011 -0.00004 0.00000
Rb4 -0.00021 -0.00015 -0.00004
Rb5 -0.00029 -0.00037 -0.00037
Rb6 0.00039 0.00058 -0.00085
Rb7 0.00015 0.00015 0.00009
Cs1 -0.00086 -0.00014 -0.00055
Cs2 -0.00037 0.00041 0.00085
Cs3 -0.00086 -0.00219 0.00020
Cs4 0.01936 0.00471 -0.00172
Cs5 -0.00178 0.00035 0.00078
Cs6 -0.00007 -0.00049 -0.00005
Cs7 -0.00078 0.00042 -0.00054
Tl1 -0.00054 -0.00126 -0.00038
Tl2 0.00015 0.00020 0.00011
Tl3 0.00098 0.00022 -0.00074
Tl4 -0.00058 0.00175 -0.00176
Tl5 -0.00062 -0.00019 0.00018
Tl6 0.00003 -0.00027 0.00016
Tl7 -0.00045 0.00116 -0.00048

Cs4 moved by -0.00021 0.01500 -0.00004
N1 0.00514 0.00206 -0.00590
N2 0.00549 0.00090 -0.00546
N3 -0.00677 0.00743 0.01763
N4 -0.00339 -0.00058 0.00334
N5 -0.00081 -0.00178 0.00267
N6 0.00153 0.00080 -0.00213
N7 -0.00535 0.00116 0.00537
N8 0.01058 -0.00370 -0.01757
N9 -0.00179 0.00123 0.00509
K1 0.00012 0.00017 0.00016
K2 0.00018 -0.00003 0.00054
K3 -0.00011 0.00004 0.00024
K4 0.00016 0.00020 0.00026
K5 -0.00050 0.00000 0.00040
K6 0.00015 -0.00007 -0.00031
Rb1 -0.00003 0.00010 -0.00021
Rb2 -0.00004 -0.00032 -0.00009
Rb3 -0.00011 -0.00005 -0.00002
Rb4 -0.00021 -0.00014 -0.00007
Rb5 0.00015 -0.00013 -0.00008
Rb6 -0.00038 0.00035 -0.00045
Rb7 0.00011 0.00013 0.00009
Cs1 0.00062 0.00047 -0.00007
Cs2 -0.00046 0.00012 0.00038
Cs3 0.00213 0.00299 -0.00100
Cs4 -0.00457 -0.02028 0.00109
Cs5 0.00103 0.00084 -0.00044
Cs6 -0.00020 0.00243 -0.00217
Cs7 -0.00026 0.00011 0.00022
Tl1 0.00017 0.00194 0.00182
Tl2 -0.00005 0.00044 0.00004
Tl3 -0.00007 0.00076 0.00009
Tl4 -0.00140 0.00190 -0.00335
Tl5 -0.00035 0.00010 -0.00017
Tl6 0.00019 -0.00019 0.00034
Tl7 -0.00093 0.00058 -0.00027

Cs4 moved by 0.00021 -0.01500 0.00004
N1 -0.00019 0.00077 0.00071
N2 -0.00231 0.00162 0.00355
N3 -0.01308 -0.00132 0.01505
N4 -0.00252 -0.00252 0.00183
N5 0.00037 -0.00037 -0.00069
N6 0.00020 -0.00057 0.00110
N7 0.00381 -0.00174 -0.00184
N8 0.00565 -0.00112 -0.00874
N9 0.00489 -0.00307 -0.01066
K1 0.00008 0.00012 0.00017
K2 -0.00035 0.00021 -0.00031
K3 -0.00004 0.00003 0.00028
K4 0.00012 0.00026 0.00036
K5 0.00013 -0.00030 -0.00034
K6 0.00011 -0.00002 0.00013
Rb1 -0.00003 0.00008 -0.00012
Rb2 -0.00005 -0.00031 -0.00011
Rb3 -0.00011 -0.00003 0.00000
Rb4 -0.00021 -0.00015 -0.00004
Rb5 -0.00050 -0.00045 -0.00054
Rb6 -0.00019 0.00062 -0.00109
Rb7 0.00012 0.00012 0.00013
Cs1 0.00066 0.00011 -0.00096
Cs2 0.00018 -0.00027 -0.00076
Cs3 -0.00209 -0.00335 0.00057
Cs4 0.00395 0.02020 -0.00112
Cs5 -0.00019 0.00022 0.00049
Cs6 -0.00019 -0.00317 0.00201
Cs7 -0.00010 0.00035 -0.00092
Tl1 -0.00051 -0.00304 -0.00193
Tl2 0.00004 -0.00021 -0.00011
Tl3 0.00055 0.00016 -0.00008
Tl4 0.00103 -0.00193 0.00359
Tl5 -0.00020 -0.00021 0.00024
Tl6 -0.00001 0.00035 -0.00006
Tl7 0.00096 -0.00109 0.00020

Cs4 moved by -0.00105 -0.00127 0.01491
N1 -0.00608 -0.00203 0.00620
N2 -0.00516 0.00127 0.00826
N3 -0.00698 0.00684 0.01797
N4 -0.00228 -0.00102 0.00440
N5 -0.00016 -0.00074 -0.00008
N6 0.00031 -0.00034 0.00054
N7 0.00734 -0.00174 -0.00391
N8 0.00891 -0.00294 -0.01505
N9 -0.00016 0.00061 0.00212
K1 0.00006 0.00010 0.00015
K2 0.00072 0.00044 0.00173
K3 -0.00001 0.00010 0.00026
K4 0.00005 0.00030 0.00042
K5 -0.00038 -0.00002 0.00020
K6 0.00016 -0.00014 0.00014
Rb1 -0.00003 0.00009 -0.00016
Rb2 -0.00004 -0.00031 -0.00010
Rb3 -0.00012 -0.00004 -0.00003
Rb4 -0.00022 -0.00014 -0.00006
Rb5 -0.00002 -0.00018 -0.00008
Rb6 -0.00001 0.00063 -0.00134
Rb7 0.00015 0.00008 0.00027
Cs1 0.00110 -0.00015 -0.00052
Cs2 -0.00122 0.00065 0.00124
Cs3 -0.00061 -0.00123 -0.00095
Cs4 0.00312 0.00316 -0.02626
Cs5 0.00063 0.00096 -0.00029
Cs6 -0.00056 -0.00074 0.00042
Cs7 -0.00051 -0.00073 0.00002
Tl1 0.00041 0.00050 0.00038
Tl2 0.00006 0.00004 0.00032
Tl3 0.00091 0.00059 -0.00030
Tl4 0.00083 -0.00314 0.00401
Tl5 -0.00003 -0.00032 0.00044
Tl6 -0.00060 0.00054 0.00012
Tl7 0.00041 -0.00093 -0.00047

Cs4 moved by 0.00105 0.00127 -0.01491
N1 0.01083 0.00479 -0.01130
N2 0.00839 0.00117 -0.00999
N3 -0.01290 -0.00077 0.01457
N4 -0.00388 -0.00222 0.00115
N5 -0.00027 -0.00140 0.00203
N6 0.00142 0.00057 -0.00153
N7 -0.00884 0.00116 0.00743
N8 0.00730 -0.00188 -0.01121
N9 0.00327 -0.00246 -0.00776
K1 0.00014 0.00019 0.00019
K2 -0.00092 -0.00027 -0.00151
K3 -0.00013 -0.00002 0.00026
K4 0.00023 0.00016 0.00021
K5 0.00001 -0.00027 -0.00015
K6 0.00011 0.00006 -0.00032
Rb1 -0.00003 0.00010 -0.00018
Rb2 -0.00005 -0.00031 -0.00010
Rb3 -0.00010 -0.00005 0.00001
Rb4 -0.00020 -0.00014 -0.00005
Rb5 -0.00032 -0.00040 -0.00053
Rb6 -0.00056 0.00034 -0.00022
Rb7 0.00008 0.00017 -0.00005
Cs1 0.00020 0.00073 -0.00051
Cs2 0.00097 -0.00081 -0.00163
Cs3 0.00059 0.00082 0.00055
Cs4 -0.00332 -0.00301 0.02578
Cs5 0.00023 0.00010 0.00034
Cs6 0.00016 0.00003 -0.00064
Cs7 0.00015 0.00119 -0.00071
Tl1 -0.00074 -0.00149 -0.00042
Tl2 -0.00007 0.00018 -0.00038
Tl3 -0.00043 0.00032 0.00030
Tl4 -0.00123 0.00320 -0.00381
Tl5 -0.00052 0.00023 -0.00038
Tl6 0.00077 -0.00038 0.00015
Tl7 -0.00034 0.00036 0.00040

Cs5 moved by 0.01500 0.00003 -0.00001
N1 -0.00604 -0.00114 0.00896
N2 0.01002 -0.00103 -0.01185
N3 -0.00972 0.00278 0.01590
N4 0.01244 0.00428 -0.00099
N5 0.00129 0.00073 -0.00490
N6 0.00168 -0.00030 0.00323
N7 -0.00040 0.00039 0.00396
N8 0.00838 -0.00235 -0.01349
N9 0.00098 -0.00087 -0.00222
K1 0.00015 0.00017 0.00011
K2 0.00019 0.00022 -0.00084
K3 -0.00010 0.00007 0.00025
K4 0.00017 0.00020 0.00025
K5 -0.00022 -0.00014 0.00007
K6 0.00017 -0.00002 -0.00015
Rb1 -0.00004 0.00011 -0.00018
Rb2 -0.00005 -0.00032 -0.00010
Rb3 -0.00010 -0.00006 0.00000
Rb4 -0.00020 -0.00013 -0.00007
Rb5 -0.00019 -0.00038 0.00003
Rb6 0.00079 0.00046 -0.00103
Rb7 0.00009 0.00010 0.00007
Cs1 0.00087 -0.00028 -0.00074
Cs2 0.00012 -0.00013 0.00120
Cs3 0.00099 0.00186 -0.00012
Cs4 0.00194 0.00072 0.00047
Cs5 -0.02371 -0.00040 0.00288
Cs6 0.00063 -0.00099 0.00104
Cs7 -0.00128 0.00045 -0.00032
Tl1 0.00030 -0.00149 -0.00195
Tl2 0.00019 0.00041 0.00028
Tl3 0.00057 0.00040 0.00006
Tl4 -0.00009 0.00034 0.00033
Tl5 -0.00020 -0.00016 0.00034
Tl6 -0.00018 -0.00069 -0.00016
Tl7 0.00054 -0.00283 -0.00031

Cs5 moved by -0.01500 -0.00003 0.00001
N1 0.01097 0.00393 -0.01410
N2 -0.00698 0.00358 0.01012
N3 -0.01024 0.00312 0.01655
N4 -0.01819 -0.00721 0.00634
N5 -0.00169 -0.00287 0.00688
N6 -0.00003 0.00051 -0.00418
N7 -0.00140 -0.00087 -0.00024
N8 0.00787 -0.00246 -0.01282
N9 0.00209 -0.00101 -0.00338
K1 0.00005 0.00011 0.00023
K2 -0.00037 -0.00004 0.00107
K3 -0.00005 0.00001 0.00027
K4 0.00011 0.00026 0.00038
K5 -0.00015 -0.00015 -0.00002
K6 0.00009 -0.00008 -0.00003
Rb1 -0.00002 0.00008 -0.00016
Rb2 -0.00003 -0.00030 -0.00010
Rb3 -0.00012 -0.00002 -0.00003
Rb4 -0.00022 -0.00016 -0.00004
Rb5 -0.00015 -0.00020 -0.00064
Rb6 -0.00136 0.00051 -0.00053
Rb7 0.00014 0.00015 0.00015
Cs1 0.00043 0.00085 -0.00029
Cs2 -0.00039 -0.00002 -0.00158
Cs3 -0.00100 -0.00227 -0.00029
Cs4 -0.00247 -0.00057 -0.00036
Cs5 0.02473 0.00132 -0.00352
Cs6 -0.00101 0.00028 -0.00123
Cs7 0.00093 0.00001 -0.00038
Tl1 -0.00057 0.00047 0.00188
Tl2 -0.00020 -0.00018 -0.00034
Tl3 -0.00010 0.00050 -0.00004
Tl4 -0.00023 -0.00042 -0.00001
Tl5 -0.00033 0.00006 -0.00027
Tl6 0.00035 0.00085 0.00047
Tl7 -0.00046 0.00223 0.00025

Cs5 moved by -0.00021 0.01500 -0.00004
N1 -0.00180 0.00070 0.00288
N2 -0.00241 0.00147 0.00281
N3 -0.00977 0.00292 0.01611
N4 0.00388 0.00108 0.00092
N5 0.00410 0.00265 -0.00763
N6 -0.00091 -0.00056 0.00335
N7 0.00089 0.00143 0.00109
N8 0.00813 -0.00234 -0.01319
N9 0.00154 -0.00103 -0.00260
K1 0.00008 0.00012 0.00021
K2 0.00007 -0.00002 -0.00025
K3 -0.00009 0.00003 0.00022
K4 0.00015 0.00027 0.00036
K5 -0.00016 -0.00019 0.00007
K6 0.00005 -0.00007 0.00001
Rb1 -0.00003 0.00011 -0.00017
Rb2 -0.00005 -0.00032 -0.00011
Rb3 -0.00011 -0.00003 0.00000
Rb4 -0.00019 -0.00015 -0.00007
Rb5 -0.00022 -0.00044 0.00000
Rb6 -0.00031 0.00139 -0.00114
Rb7 0.00005 0.00015 0.00014
Cs1 0.00012 0.00209 0.00133
Cs2 -0.00011 -0.00049 -0.00025
Cs3 0.00290 0.00285 0.00005
Cs4 -0.00014 0.00036 0.00052
Cs5 -0.00005 -0.01917 -0.00404
Cs6 -0.00121 -0.00038 -0.00072
Cs7 -0.00028 0.00004 -0.00080
Tl1 -0.00145 -0.00039 0.00063
Tl2 -0.00010 0.00018 -0.00012
Tl3 -0.00014 0.00335 -0.00232
Tl4 0.00012 -0.00008 0.00033
Tl5 -0.00034 0.00006 -0.00040
Tl6 -0.00037 0.00074 0.00153
Tl7 -0.00183 0.00369 0.00127

Cs5 moved by 0.00021 -0.01500 0.00004
N1 0.00676 0.00207 -0.00807
N2 0.00558 0.00101 -0.00475
N3 -0.01018 0.00299 0.01633
N4 -0.00979 -0.00414 0.00426
N5 -0.00455 -0.00476 0.00965
N6 0.00255 0.00062 -0.00423
N7 -0.00243 -0.00198 0.00244
N8 0.00811 -0.00248 -0.01313
N9 0.00153 -0.00085 -0.00299
K1 0.00013 0.00017 0.00012
K2 -0.00025 0.00020 0.00049
K3 -0.00006 0.00005 0.00030
K4 0.00014 0.00019 0.00026
K5 -0.00020 -0.00010 -0.00002
K6 0.00022 -0.00002 -0.00019
Rb1 -0.00003 0.00008 -0.00016
Rb2 -0.00004 -0.00031 -0.00009
Rb3 -0.00011 -0.00005 -0.00002
Rb4 -0.00023 -0.00014 -0.00004
Rb5 -0.00012 -0.00014 -0.00061
Rb6 -0.00027 -0.00042 -0.00042
Rb7 0.00018 0.00010 0.00008
Cs1 0.00117 -0.00148 -0.00231
Cs2 -0.00016 0.00034 -0.00012
Cs3 -0.00298 -0.00328 -0.00048
Cs4 -0.00040 -0.00025 -0.00041
Cs5 0.00094 0.02050 0.00401
Cs6 0.00081 -0.00032 0.00051
Cs7 -0.00007 0.00043 0.00011
Tl1 0.00112 -0.00058 -0.00066
Tl2 0.00009 0.00005 0.00006
Tl3 0.00060 -0.00230 0.00224
Tl4 -0.00045 0.00000 0.00000
Tl5 -0.00021 -0.00018 0.00048
Tl6 0.00057 -0.00060 -0.00128
Tl7 0.00201 -0.00445 -0.00134

Cs5 moved by -0.00105 -0.00127 0.01491
N1 -0.00439 0.00172 0.01447
N2 -0.00492 0.00299 0.00476
N3 -0.01029 0.00312 0.01665
N4 0.00852 0.00118 -0.00161
N5 -0.00552 -0.00591 0.00952
N6 0.00303 0.00229 -0.00120
N7 -0.00037 -0.00137 0.00607
N8 0.00800 -0.00233 -0.01290
N9 0.00189 -0.00109 -0.00335
K1 0.00000 0.00008 0.00025
K2 -0.00107 -0.00031 0.00198
K3 -0.00001 0.00006 0.00025
K4 0.00006 0.00034 0.00043
K5 -0.00008 -0.00024 -0.00005
K6 0.00010 -0.00008 -0.00003
Rb1 -0.00002 0.00008 -0.00013
Rb2 -0.00003 -0.00031 -0.00010
Rb3 -0.00012 -0.00003 -0.00002
Rb4 -0.00022 -0.00015 -0.00004
Rb5 -0.00018 -0.00007 -0.00071
Rb6 -0.00040 0.00039 -0.00126
Rb7 0.00020 0.00010 0.00029
Cs1 0.00011 0.00141 0.00002
Cs2 0.00155 -0.00018 0.00213
Cs3 0.00063 0.00079 -0.00083
Cs4 -0.00117 -0.00049 -0.00042
Cs5 0.00549 -0.00185 -0.03536
Cs6 0.00099 -0.00019 -0.00027
Cs7 -0.00057 0.00034 -0.00121
Tl1 -0.00104 -0.00015 0.00053
Tl2 -0.00037 -0.00022 0.00013
Tl3 -0.00009 -0.00159 0.00116
Tl4 0.00026 -0.00044 -0.00033
Tl5 -0.00024 0.00009 0.00027
Tl6 0.00017 0.00165 0.00179
Tl7 0.00007 0.00035 -0.00090

Cs5 moved by 0.00105 0.00127 -0.01491
N1 0.00951 0.00124 -0.01911
N2 0.00790 -0.00046 -0.00663
N3 -0.00966 0.00279 0.01579
N4 -0.01435 -0.00420 0.00680
N5 0.00502 0.00369 -0.00746
N6 -0.00147 -0.00224 0.00047
N7 -0.00135 0.00089 -0.00226
N8 0.00824 -0.00248 -0.01341
N9 0.00118 -0.00079 -0.00226
K1 0.00020 0.00021 0.00009
K2 0.00091 0.00050 -0.00178
K3 -0.00013 0.00001 0.00028
K4 0.00022 0.00012 0.00020
K5 -0.00029 -0.00005 0.00010
K6 0.00016 -0.00001 -0.00015
Rb1 -0.00004 0.00011 -0.00021
Rb2 -0.00006 -0.00032 -0.00010
Rb3 -0.00010 -0.00006 0.00000
Rb4 -0.00020 -0.00014 -0.00007
Rb5 -0.00017 -0.00051 0.00009
Rb6 -0.00019 0.00059 -0.00026
Rb7 0.00003 0.00015 -0.00007
Cs1 0.00118 -0.00082 -0.00106
Cs2 -0.00185 0.00003 -0.00254
Cs3 -0.00060 -0.00115 0.00044
Cs4 0.00063 0.00060 0.00053
Cs5 -0.00435 0.00278 0.03423
Cs6 -0.00139 -0.00050 0.00005
Cs7 0.00021 0.00011 0.00050
Tl1 0.00072 -0.00083 -0.00057
Tl2 0.00036 0.00044 -0.00020
Tl3 0.00055 0.00258 -0.00118
Tl4 -0.00059 0.00036 0.00065
Tl5 -0.00030 -0.00019 -0.00021
Tl6 0.00003 -0.00155 -0.00157
Tl7 -0.00001 -0.00091 0.00084

Cs6 moved by 0.01500 0.00003 -0.00001
N1 0.01365 0.00441 -0.01206
N2 -0.00270 0.00767 0.01044
N3 -0.00892 0.00269 0.01498
N4 -0.01055 -0.00821 0.01173
N5 -0.00176 -0.00649 0.01579
N6 0.00748 0.00492 -0.01424
N7 0.00776 -0.00225 -0.00786
N8 0.00979 -0.00223 -0.01507
N9 0.00019 -0.00472 0.00104
K1 0.00009 0.00014 0.00014
K2 -0.00010 0.00012 0.00014
K3 -0.00005 0.00005 0.00026
K4 0.00011 0.00023 0.00034
K5 -0.00041 0.00021 -0.00072
K6 0.00018 -0.00006 -0.00009
Rb1 -0.00003 0.00010 -0.00016
Rb2 -0.00004 -0.00031 -0.00009
Rb3 -0.00012 -0.00002 -0.00003
Rb4 -0.00019 -0.00016 -0.00009
Rb5 0.00014 -0.00035 -0.00010
Rb6 -0.00050 0.00028 -0.00076
Rb7 0.00011 0.00015 0.00010
Cs1 0.00034 0.00090 -0.00035
Cs2 -0.00009 -0.00008 -0.00012
Cs3 0.00143 -0.00081 -0.00172
Cs4 -0.00039 0.00005 -0.00031
Cs5 0.00124 -0.00047 0.00119
Cs6 -0.01920 0.00234 -0.00491
Cs7 0.00002 -0.00009 -0.00051
Tl1 0.00002 -0.00058 0.00017
Tl2 0.00000 0.00024 -0.00007
Tl3 0.00016 0.00039 -0.00025
Tl4 -0.00019 -0.00008 -0.00017
Tl5 -0.00029 -0.00026 -0.00024
Tl6 0.00026 0.00017 0.00011
Tl7 0.00254 0.00209 0.00350

Cs6 moved by -0.01500 -0.00003 0.00001
N1 -0.00881 -0.00157 0.00692
N2 0.00590 -0.00500 -0.01228
N3 -0.01103 0.00317 0.01749
N4 0.00461 0.00527 -0.00660
N5 0.00148 0.00421 -0.01351
N6 -0.00547 -0.00459 0.01301
N7 -0.00917 0.00172 0.01133
N8 0.00646 -0.00258 -0.01124
N9 0.00285 0.00284 -0.00666
K1 0.00012 0.00014 0.00019
K2 -0.00008 0.00006 0.00010
K3 -0.00010 0.00003 0.00027
K4 0.00017 0.00022 0.00029
K5 0.00005 -0.00051 0.00077
K6 0.00009 -0.00003 -0.00008
Rb1 -0.00003 0.00009 -0.00018
Rb2 -0.00005 -0.00031 -0.00011
Rb3 -0.00009 -0.00006 0.00001
Rb4 -0.00023 -0.00012 -0.00002
Rb5 -0.00049 -0.00023 -0.00052
Rb6 -0.00007 0.00069 -0.00080
Rb7 0.00012 0.00010 0.00012
Cs1 0.00095 -0.00033 -0.00067
Cs2 -0.00018 -0.00007 -0.00026
Cs3 -0.00144 0.00041 0.00129
Cs4 -0.00015 0.00005 0.00043
Cs5 -0.00040 0.00153 -0.00114
Cs6 0.01839 -0.00322 0.00466
Cs7 -0.00038 0.00055 -0.00020
Tl1 -0.00035 -0.00040 -0.00019
Tl2 -0.00001 -0.00002 0.00001
Tl3 0.00031 0.00052 0.00024
Tl4 -0.00015 0.00001 0.00050
Tl5 -0.00026 0.00016 0.00031
Tl6 -0.00008 -0.00002 0.00018
Tl7 -0.00250 -0.00272 -0.00365

Cs6 moved by -0.00021 0.01500 -0.00004
N1 -0.00566 -0.00078 0.00560
N2 -0.00074 0.00765 0.00825
N3 -0.00966 0.00180 0.01787
N4 0.00225 0.00702 -0.00569
N5 0.00042 0.00096 -0.00342
N6 -0.00135 -0.00127 0.00345
N7 0.00569 -0.00070 -0.00580
N8 0.00768 -0.00193 -0.01141
N9 -0.00137 0.01136 -0.00930
K1 0.00007 0.00012 0.00019
K2 -0.00008 0.00007 0.00014
K3 -0.00003 0.00005 0.00027
K4 0.00011 0.00024 0.00038
K5 0.00062 -0.00014 -0.00172
K6 0.00012 0.00001 -0.00002
Rb1 -0.00003 0.00004 -0.00014
Rb2 -0.00006 -0.00029 -0.00010
Rb3 -0.00010 -0.00003 0.00000
Rb4 -0.00021 -0.00013 -0.00003
Rb5 -0.00109 -0.00049 -0.00115
Rb6 0.00007 0.00077 -0.00106
Rb7 0.00014 0.00013 0.00014
Cs1 0.00066 0.00044 -0.00033
Cs2 -0.00012 -0.00014 -0.00013
Cs3 -0.00204 0.00010 0.00206
Cs4 -0.00013 0.00289 -0.00010
Cs5 -0.00022 0.00050 0.00013
Cs6 0.00282 -0.03309 -0.00076
Cs7 -0.00001 0.00237 0.00051
Tl1 -0.00027 -0.00030 -0.00018
Tl2 0.00014 0.00016 -0.00008
Tl3 0.00029 0.00045 -0.00003
Tl4 -0.00020 0.00007 -0.00001
Tl5 -0.00035 -0.00009 -0.00028
Tl6 0.00028 0.00009 -0.00028
Tl7 0.00234 0.00208 0.00304

Cs6 moved by 0.00021 -0.01500 0.00004
N1 0.01052 0.00362 -0.01073
N2 0.00410 -0.00493 -0.01007
N3 -0.01027 0.00400 0.01460
N4 -0.00834 -0.00977 0.01078
N5 -0.00083 -0.00304 0.00525
N6 0.00305 0.00146 -0.00434
N7 -0.00716 0.00020 0.00929
N8 0.00862 -0.00302 -0.01491
N9 0.00462 -0.01383 0.00397
K1 0.00014 0.00017 0.00015
K2 -0.00009 0.00011 0.00009
K3 -0.00012 0.00003 0.00025
K4 0.00018 0.00022 0.00025
K5 -0.00099 -0.00014 0.00178
K6 0.00014 -0.00010 -0.00016
Rb1 -0.00003 0.00015 -0.00019
Rb2 -0.00003 -0.00033 -0.00010
Rb3 -0.00011 -0.00005 -0.00002
Rb4 -0.00021 -0.00016 -0.00008
Rb5 0.00075 -0.00009 0.00054
Rb6 -0.00063 0.00020 -0.00050
Rb7 0.00009 0.00011 0.00009
Cs1 0.00063 0.00014 -0.00069
Cs2 -0.00015 -0.00002 -0.00025
Cs3 0.00203 -0.00047 -0.00248
Cs4 -0.00041 -0.00272 0.00017
Cs5 0.00108 0.00055 -0.00006
Cs6 -0.00344 0.03248 0.00026
Cs7 -0.00036 -0.00188 -0.00117
Tl1 -0.00006 -0.00068 0.00015
Tl2 -0.00015 0.00006 0.00002
Tl3 0.00018 0.00046 0.00004
Tl4 -0.00013 -0.00014 0.00034
Tl5 -0.00019 -0.00001 0.00035
Tl6 -0.00011 0.00006 0.00057
Tl7 -0.00232 -0.00266 -0.00316

Cs6 moved by -0.00105 -0.00127 0.01491
N1 0.00225 0.00103 -0.00140
N2 0.00161 0.00137 -0.00009
N3 -0.01248 0.00448 0.02045
N4 -0.00274 -0.00143 0.00280
N5 -0.00015 -0.00217 0.00430
N6 0.00130 0.00085 -0.00286
N7 -0.00114 -0.00032 0.00199
N8 0.00625 -0.00222 -0.00890
N9 0.00674 -0.00692 -0.00888
K1 0.00014 0.00019 0.00015
K2 -0.00005 0.00003 0.00019
K3 -0.00009 0.00006 0.00031
K4 0.00018 0.00017 0.00032
K5 -0.00113 -0.00098 0.00210
K6 0.00014 -0.00006 -0.00008
Rb1 -0.00002 0.00007 -0.00024
Rb2 -0.00003 -0.00030 -0.00015
Rb3 -0.00011 -0.00004 -0.00004
Rb4 -0.00023 -0.00018 -0.00024
Rb5 0.00070 -0.00051 0.00044
Rb6 0.00010 0.00088 -0.00046
Rb7 0.00006 0.00016 0.00016
Cs1 0.00085 0.00020 -0.00066
Cs2 -0.00012 -0.00010 -0.00029
Cs3 -0.00252 0.00137 0.00123
Cs4 -0.00033 -0.00223 0.00043
Cs5 0.00155 0.00001 -0.00019
Cs6 -0.00387 0.00172 -0.01717
Cs7 -0.00010 0.00175 0.00082
Tl1 0.00036 0.00029 0.00287
Tl2 -0.00012 0.00020 0.00046
Tl3 0.00022 0.00013 -0.00024
Tl4 -0.00022 0.00013 -0.00015
Tl5 -0.00016 -0.00034 -0.00018
Tl6 -0.00008 0.00004 0.00000
Tl7 0.00322 0.00267 0.00322

Cs6 moved by 0.00105 0.00127 -0.01491
N1 0.00268 0.00180 -0.00382
N2 0.00155 0.00109 -0.00188
N3 -0.00752 0.00147 0.01204
N4 -0.00317 -0.00172 0.00241
N5 -0.00026 0.00005 -0.00239
N6 0.00041 -0.00064 0.00190
N7 -0.00039 -0.00023 0.00156
N8 0.01002 -0.00273 -0.01734
N9 -0.00365 0.00500 0.00325
K1 0.00007 0.00010 0.00019
K2 -0.00013 0.00015 0.00004
K3 -0.00006 0.00002 0.00021
K4 0.00010 0.00029 0.00030
K5 0.00075 0.00065 -0.00201
K6 0.00013 -0.00004 -0.00009
Rb1 -0.00004 0.00012 -0.00010
Rb2 -0.00006 -0.00033 -0.00006
Rb3 -0.00010 -0.00004 0.00002
Rb4 -0.00019 -0.00011 0.00013
Rb5 -0.00103 -0.00008 -0.00104
Rb6 -0.00067 0.00010 -0.00109
Rb7 0.00017 0.00009 0.00006
Cs1 0.00043 0.00039 -0.00037
Cs2 -0.00015 -0.00005 -0.00009
Cs3 0.00256 -0.00179 -0.00166
Cs4 -0.00020 0.00239 -0.00033
Cs5 -0.00071 0.00105 0.00025
Cs6 0.00352 -0.00218 0.01704
Cs7 -0.00026 -0.00124 -0.00151
Tl1 -0.00072 -0.00128 -0.00305
Tl2 0.00011 0.00002 -0.00052
Tl3 0.00025 0.00079 0.00025
Tl4 -0.00011 -0.00020 0.00048
Tl5 -0.00039 0.00024 0.00026
Tl6 0.00026 0.00011 0.00029
Tl7 -0.00322 -0.00330 -0.00332

Cs7 moved by 0.01500 0.00003 -0.00001
N1 0.02119 0.00671 -0.00891
N2 0.00185 -0.00052 0.00365
N3 -0.01005 0.00265 0.01595
N4 -0.01340 -0.00440 0.01606
N5 -0.00098 -0.00127 0.00271
N6 0.00112 0.00070 -0.00223
N7 0.00942 -0.00241 -0.01163
N8 0.00813 -0.00123 -0.01275
N9 0.00176 -0.00023 -0.00357
K1 0.00011 0.00014 0.00015
K2 -0.00008 0.00010 0.00012
K3 -0.00005 0.00007 0.00024
K4 0.00012 0.00024 0.00033
K5 -0.00025 -0.00106 -0.00027
K6 0.00014 -0.00005 -0.00009
Rb1 0.00032 -0.00006 -0.00078
Rb2 -0.00019 -0.00030 -0.00005
Rb3 0.00000 0.00000 -0.00002
Rb4 -0.00038 -0.00031 0.00032
Rb5 0.00027 0.00091 -0.00005
Rb6 0.00287 0.00050 -0.00049
Rb7 0.00011 0.00012 0.00010
Cs1 0.00099 0.00006 -0.00025
Cs2 -0.00015 -0.00007 -0.00020
Cs3 0.00004 -0.00005 -0.00014
Cs4 0.00034 -0.00001 -0.00024
Cs5 -0.00068 0.00040 -0.00045
Cs6 0.00001 -0.00016 0.00001
Cs7 -0.02239 -0.00024 0.00212
Tl1 -0.00022 -0.00046 -0.00007
Tl2 0.00005 0.00017 -0.00005
Tl3 0.00025 0.00042 -0.00002
Tl4 -0.00015 -0.00005 0.00018
Tl5 -0.00030 -0.00005 0.00004
Tl6 0.00008 0.00005 0.00016
Tl7 0.00011 -0.00032 0.00009

Cs7 moved by -0.01500 -0.00003 0.00001
N1 -0.01655 -0.00403 0.00359
N2 0.00158 0.00289 -0.00584
N3 -0.00989 0.00325 0.01647
N4 0.00755 0.00135 -0.01106
N5 0.00053 -0.00087 -0.00075
N6 0.00062 -0.00045 0.00123
N7 -0.01085 0.00183 0.01498
N8 0.00812 -0.00361 -0.01357
N9 0.00128 -0.00166 -0.00196
K1 0.00009 0.00015 0.00018
K2 -0.00010 0.00008 0.00011
K3 -0.00009 0.00001 0.00028
K4 0.00016 0.00022 0.00030
K5 -0.00011 0.00075 0.00032
K6 0.00012 -0.00005 -0.00009
Rb1 -0.00039 0.00025 0.00045
Rb2 0.00010 -0.00033 -0.00015
Rb3 -0.00021 -0.00008 0.00000
Rb4 -0.00004 0.00003 -0.00044
Rb5 -0.00062 -0.00149 -0.00056
Rb6 -0.00344 0.00044 -0.00112
Rb7 0.00012 0.00013 0.00012
Cs1 0.00030 0.00053 -0.00079
Cs2 -0.00012 -0.00009 -0.00018
Cs3 -0.00005 -0.00035 -0.00027
Cs4 -0.00087 0.00013 0.00036
Cs5 0.00153 0.00065 0.00051
Cs6 -0.00040 -0.00052 -0.00022
Cs7 0.02193 0.00098 -0.00211
Tl1 -0.00011 -0.00051 0.00004
Tl2 -0.00006 0.00006 0.00000
Tl3 0.00023 0.00050 0.00003
Tl4 -0.00018 -0.00001 0.00015
Tl5 -0.00024 -0.00006 0.00004
Tl6 0.00010 0.00010 0.00013
Tl7 -0.00004 -0.00024 -0.00016

Cs7 moved by -0.00021 0.01500 -0.00004
N1 0.00495 0.00265 -0.00414
N2 0.00200 0.00242 -0.00128
N3 -0.01246 0.00263 0.02034
N4 -0.00482 -0.00168 0.00539
N5 -0.00084 -0.00191 0.00211
N6 0.00177 0.00091 -0.00147
N7 -0.00304 -0.00029 0.00448
N8 0.00726 0.00573 -0.01250
N9 0.00633 0.00099 -0.01083
K1 0.00011 0.00016 0.00017
K2 -0.00008 0.00010 0.00009
K3 -0.00008 0.00004 0.00027
K4 0.00015 0.00022 0.00031
K5 -0.00132 0.00375 0.00107
K6 0.00012 -0.00007 -0.00011
Rb1 -0.00010 0.00017 -0.00022
Rb2 -0.00003 -0.00044 -0.00001
Rb3 -0.00010 -0.00004 0.00011
Rb4 -0.00040 0.00001 -0.00114
Rb5 0.00134 0.00129 0.00042
Rb6 -0.00053 0.00008 -0.00041
Rb7 0.00011 0.00012 0.00009
Cs1 0.00061 0.00039 -0.00095
Cs2 -0.00013 -0.00005 -0.00020
Cs3 0.00016 -0.00004 -0.00067
Cs4 -0.00046 -0.00007 -0.00093
Cs5 0.00066 0.00033 0.00014
Cs6 -0.00051 0.00176 0.00153
Cs7 -0.00050 -0.01865 -0.00244
Tl1 -0.00015 -0.00049 0.00004
Tl2 0.00002 0.00009 -0.00004
Tl3 0.00015 0.00044 0.00008
Tl4 -0.00005 -0.00013 0.00021
Tl5 -0.00026 -0.00003 0.00009
Tl6 0.00000 0.00010 0.00023
Tl7 0.00011 -0.00051 0.00016

Cs7 moved by 0.00021 -0.01500 0.00004
N1 0.00007 0.00016 -0.00105
N2 0.00114 0.00007 -0.00064
N3 -0.00753 0.00325 0.01214
N4 -0.00112 -0.00137 -0.00019
N5 0.00038 -0.00024 -0.00012
N6 -0.00003 -0.00067 0.00044
N7 0.00148 -0.00024 -0.00096
N8 0.00906 -0.01000 -0.01400
N9 -0.00319 -0.00273 0.00513
K1 0.00009 0.00013 0.00017
K2 -0.00010 0.00008 0.00014
K3 -0.00006 0.00004 0.00025
K4 0.00014 0.00024 0.00031
K5 0.00091 -0.00403 -0.00098
K6 0.00014 -0.00002 -0.00007
Rb1 0.00004 0.00002 -0.00012
Rb2 -0.00007 -0.00018 -0.00019
Rb3 -0.00012 -0.00004 -0.00014
Rb4 -0.00001 -0.00029 0.00104
Rb5 -0.00165 -0.00186 -0.00102
Rb6 -0.00004 0.00090 -0.00114
Rb7 0.00012 0.00013 0.00013
Cs1 0.00069 0.00019 -0.00007
Cs2 -0.00014 -0.00010 -0.00018
Cs3 -0.00017 -0.00035 0.00025
Cs4 -0.00007 0.00018 0.00105
Cs5 0.00019 0.00071 -0.00010
Cs6 0.00013 -0.00248 -0.00179
Cs7 0.00003 0.01842 0.00194
Tl1 -0.00017 -0.00048 -0.00008
Tl2 -0.00003 0.00014 -0.00002
Tl3 0.00033 0.00047 -0.00007
Tl4 -0.00028 0.00006 0.00012
Tl5 -0.00028 -0.00008 -0.00002
Tl6 0.00018 0.00005 0.00006
Tl7 -0.00004 -0.00005 -0.00022

Cs7 moved by -0.00105 -0.00127 0.01491
N1 0.01482 0.00504 -0.00775
N2 0.00131 0.00243 0.00145
N3 -0.00989 0.00432 0.01637
N4 -0.00902 -0.00316 0.01810
N5 0.00016 -0.00108 0.00046
N6 0.00086 0.00008 0.00003
N7 -0.00935 0.00185 0.01015
N8 0.00810 -0.00633 -0.01230
N9 0.00082 -0.00391 -0.00218
K1 0.00013 0.00016 0.00022
K2 -0.00010 0.00009 0.00009
K3 -0.00011 0.00002 0.00029
K4 0.00018 0.00021 0.00031
K5 -0.00042 0.00046 -0.00032
K6 0.00013 -0.00004 -0.00011
Rb1 -0.00080 0.00020 0.00040
Rb2 0.00001 -0.00023 -0.00037
Rb3 -0.00010 0.00008 0.00012
Rb4 0.00033 -0.00129 0.00223
Rb5 0.00005 0.00001 -0.00054
Rb6 -0.00080 -0.00008 -0.00073
Rb7 0.00010 0.00013 0.00014
Cs1 0.00079 0.00082 -0.00023
Cs2 -0.00015 -0.00008 -0.00024
Cs3 -0.00013 -0.00039 -0.00010
Cs4 -0.00010 0.00064 0.00057
Cs5 0.00051 0.00009 -0.00084
Cs6 -0.00033 0.00028 0.00096
Cs7 0.00344 -0.00025 -0.02634
Tl1 -0.00017 -0.00053 -0.00003
Tl2 0.00001 0.00007 0.00001
Tl3 0.00027 0.00040 0.00005
Tl4 -0.00016 0.00003 0.00020
Tl5 -0.00026 -0.00001 0.00006
Tl6 0.00003 0.00008 0.00010
Tl7 -0.00015 -0.00014 -0.00024

Cs7 moved by 0.00105 0.00127 -0.01491
N1 -0.01000 -0.00232 0.00254
N2 0.00216 -0.00011 -0.00371
N3 -0.01006 0.00152 0.01604
N4 0.00288 0.00005 -0.01339
N5 -0.00061 -0.00108 0.00152
N6 0.00088 0.00018 -0.00104
N7 0.00798 -0.00244 -0.00673
N8 0.00818 0.00157 -0.01406
N9 0.00221 0.00215 -0.00330
K1 0.00008 0.00012 0.00012
K2 -0.00008 0.00009 0.00014
K3 -0.00004 0.00006 0.00023
K4 0.00011 0.00025 0.00032
K5 0.00006 -0.00077 0.00037
K6 0.00013 -0.00006 -0.00007
Rb1 0.00072 -0.00001 -0.00072
Rb2 -0.00010 -0.00040 0.00017
Rb3 -0.00011 -0.00015 -0.00014
Rb4 -0.00074 0.00098 -0.00230
Rb5 -0.00041 -0.00060 -0.00008
Rb6 0.00022 0.00106 -0.00083
Rb7 0.00013 0.00012 0.00008
Cs1 0.00051 -0.00024 -0.00079
Cs2 -0.00012 -0.00008 -0.00014
Cs3 0.00012 0.00000 -0.00031
Cs4 -0.00043 -0.00052 -0.00050
Cs5 0.00034 0.00096 0.00090
Cs6 -0.00005 -0.00101 -0.00118
Cs7 -0.00393 0.00097 0.02649
Tl1 -0.00016 -0.00045 -0.00001
Tl2 -0.00002 0.00015 -0.00007
Tl3 0.00021 0.00052 -0.00005
Tl4 -0.00017 -0.00009 0.00013
Tl5 -0.00029 -0.00009 0.00001
Tl6 0.00014 0.00007 0.00019
Tl7 0.00022 -0.00042 0.00018

Tl1 moved by 0.01500 0.00003 -0.00001
N1 0.00216 0.00152 -0.00240
N2 0.00205 0.00126 -0.00157
N3 -0.01004 0.00276 0.01622
N4 -0.00251 -0.00162 0.00226
N5 0.00011 -0.00064 0.00024
N6 0.00071 -0.00033 0.00041
N7 -0.00097 -0.00006 0.00246
N8 0.00822 -0.00246 -0.01314
N9 0.00145 -0.00101 -0.00269
K1 0.00015 0.00022 0.00019
K2 0.00022 -0.00180 0.00148
K3 0.00001 0.00010 0.00028
K4 0.00025 0.00021 0.00046
K5 -0.00017 -0.00015 -0.00004
K6 -0.00057 0.00027 -0.00010
Rb1 -0.00005 0.00011 -0.00017
Rb2 -0.00008 -0.00032 -0.00013
Rb3 -0.00011 -0.00001 0.00003
Rb4 -0.00017 -0.00018 -0.00004
Rb5 -0.00019 -0.00028 -0.00028
Rb6 -0.00028 0.00048 -0.00076
Rb7 0.00029 -0.00005 0.00015
Cs1 0.00051 0.00034 -0.00047
Cs2 0.00387 0.00235 -0.00275
Cs3 0.00796 -0.00513 0.00350
Cs4 0.00011 0.00041 0.00069
Cs5 0.00083 -0.00074 -0.00091
Cs6 -0.00001 -0.00045 0.00044
Cs7 -0.00024 0.00024 -0.00036
Tl1 -0.03755 -0.01411 -0.00589
Tl2 0.00067 0.00054 0.00032
Tl3 0.00104 0.00086 -0.00002
Tl4 0.00005 0.00227 0.00188
Tl5 0.00046 0.00055 0.00155
Tl6 0.01359 0.00574 0.00691
Tl7 0.00821 0.00912 -0.00771

Tl1 moved by -0.01500 -0.00003 0.00001
N1 0.00274 0.00127 -0.00275
N2 0.00109 0.00124 -0.00033
N3 -0.00992 0.00315 0.01623
N4 -0.00337 -0.00144 0.00286
N5 -0.00055 -0.00151 0.00174
N6 0.00102 0.00056 -0.00143
N7 -0.00055 -0.00051 0.00102
N8 0.00802 -0.00235 -0.01317
N9 0.00162 -0.00087 -0.00291
K1 0.00006 0.00007 0.00015
K2 -0.00039 0.00200 -0.00127
K3 -0.00015 -0.00003 0.00025
K4 0.00004 0.00024 0.00016
K5 -0.00020 -0.00015 0.00010
K6 0.00083 -0.00036 -0.00008
Rb1 -0.00001 0.00008 -0.00016
Rb2 -0.00001 -0.00030 -0.00007
Rb3 -0.00011 -0.00007 -0.00005
Rb4 -0.00025 -0.00010 -0.00007
Rb5 -0.00015 -0.00030 -0.00033
Rb6 -0.00029 0.00049 -0.00079
Rb7 -0.00007 0.00030 0.00007
Cs1 0.00078 0.00024 -0.00055
Cs2 -0.00403 -0.00241 0.00228
Cs3 -0.00776 0.00456 -0.00378
Cs4 -0.00065 -0.00029 -0.00058
Cs5 -0.00004 0.00183 0.00101
Cs6 -0.00038 -0.00025 -0.00066
Cs7 -0.00012 0.00022 -0.00034
Tl1 0.03763 0.01365 0.00585
Tl2 -0.00070 -0.00031 -0.00038
Tl3 -0.00058 0.00006 0.00003
Tl4 -0.00033 -0.00227 -0.00152
Tl5 -0.00097 -0.00063 -0.00141
Tl6 -0.01404 -0.00587 -0.00700
Tl7 -0.00823 -0.00998 0.00788

Tl1 moved by -0.00021 0.01500 -0.00004
N1 0.00372 0.00165 -0.00339
N2 0.00246 0.00116 -0.00179
N3 -0.00996 0.00320 0.01651
N4 -0.00443 -0.00169 0.00354
N5 -0.00016 -0.00116 0.00086
N6 0.00087 -0.00010 -0.00047
N7 -0.00180 0.00005 0.00288
N8 0.00799 -0.00246 -0.01297
N9 0.00194 -0.00090 -0.00292
K1 0.00018 0.00038 0.00012
K2 -0.00238 0.00423 -0.00435
K3 -0.00011 0.00010 0.00019
K4 0.00005 0.00030 0.00047
K5 -0.00019 -0.00015 -0.00005
K6 0.00006 0.00002 -0.00026
Rb1 -0.00004 0.00008 -0.00018
Rb2 -0.00005 -0.00029 -0.00006
Rb3 -0.00010 -0.00006 0.00000
Rb4 -0.00019 -0.00012 -0.00003
Rb5 -0.00019 -0.00030 -0.00034
Rb6 -0.00027 0.00051 -0.00075
Rb7 -0.00009 0.00024 -0.00007
Cs1 0.00061 0.00013 -0.00016
Cs2 0.00252 0.00171 -0.00169
Cs3 -0.00544 0.00247 -0.00249
Cs4 0.00051 0.00260 0.00134
Cs5 -0.00056 0.00062 0.00032
Cs6 -0.00029 -0.00016 0.00068
Cs7 -0.00015 0.00023 -0.00039
Tl1 -0.01319 -0.04462 -0.00061
Tl2 0.00009 0.00034 0.00044
Tl3 0.00064 0.00069 -0.00022
Tl4 0.00178 0.01558 0.00571
Tl5 0.00010 0.00139 0.00663
Tl6 0.00654 0.00332 0.00395
Tl7 0.00952 0.01097 -0.01045

Tl1 moved by 0.00021 -0.01500 0.00004
N1 0.00120 0.00114 -0.00176
N2 0.00068 0.00134 -0.00011
N3 -0.01000 0.00271 0.01594
N4 -0.00146 -0.00138 0.00159
N5 -0.00028 -0.00098 0.00111
N6 0.00086 0.00033 -0.00053
N7 0.00027 -0.00061 0.00060
N8 0.00825 -0.00235 -0.01333
N9 0.00114 -0.00098 -0.00269
K1 0.00003 -0.00008 0.00021
K2 0.00211 -0.00395 0.00444
K3 -0.00003 -0.00002 0.00033
K4 0.00024 0.00016 0.00015
K5 -0.00018 -0.00015 0.00010
K6 0.00020 -0.00011 0.00008
Rb1 -0.00002 0.00011 -0.00015
Rb2 -0.00004 -0.00034 -0.00014
Rb3 -0.00011 -0.00003 -0.00002
Rb4 -0.00023 -0.00017 -0.00008
Rb5 -0.00016 -0.00028 -0.00028
Rb6 -0.00030 0.00046 -0.00080
Rb7 0.00032 0.00001 0.00029
Cs1 0.00068 0.00045 -0.00086
Cs2 -0.00275 -0.00186 0.00129
Cs3 0.00555 -0.00291 0.00213
Cs4 -0.00102 -0.00238 -0.00117
Cs5 0.00139 0.00042 -0.00027
Cs6 -0.00010 -0.00054 -0.00089
Cs7 -0.00020 0.00024 -0.00031
Tl1 0.01329 0.04444 0.00063
Tl2 -0.00011 -0.00014 -0.00051
Tl3 -0.00016 0.00020 0.00024
Tl4 -0.00217 -0.01645 -0.00569
Tl5 -0.00065 -0.00143 -0.00657
Tl6 -0.00642 -0.00310 -0.00370
Tl7 -0.00982 -0.01177 0.01074

Tl1 moved by -0.00105 -0.00127 0.01491
N1 0.00356 0.00167 -0.00360
N2 0.00273 0.00079 -0.00240
N3 -0.01006 0.00300 0.01670
N4 -0.00391 -0.00206 0.00360
N5 0.00031 -0.00066 -0.00010
N6 0.00041 -0.00028 0.00069
N7 -0.00184 0.00028 0.00345
N8 0.00812 -0.00256 -0.01277
N9 0.00160 -0.00091 -0.00325
K1 0.00032 0.00036 0.00001
K2 0.00205 -0.00434 0.00328
K3 -0.00007 0.00009 0.00024
K4 0.00061 -0.00012 -0.00029
K5 -0.00015 -0.00015 -0.00006
K6 -0.00006 0.00007 0.00040
Rb1 -0.00004 0.00009 -0.00014
Rb2 -0.00006 -0.00031 -0.00008
Rb3 -0.00011 -0.00008 0.00005
Rb4 -0.00019 -0.00011 -0.00007
Rb5 -0.00021 -0.00034 -0.00033
Rb6 -0.00027 0.00053 -0.00066
Rb7 -0.00029 0.00035 0.00012
Cs1 0.00036 0.00022 -0.00048
Cs2 -0.00250 -0.00141 0.00139
Cs3 0.00429 -0.00243 0.00091
Cs4 0.00000 0.00171 0.00049
Cs5 -0.00145 0.00123 0.00054
Cs6 0.00000 -0.00051 0.00282
Cs7 -0.00023 0.00029 -0.00035
Tl1 -0.00206 0.00369 -0.03660
Tl2 -0.00003 0.00038 0.00054
Tl3 0.00082 0.00072 -0.00047
Tl4 0.00130 0.00429 -0.00083
Tl5 -0.00109 0.00239 0.01837
Tl6 0.00629 0.00317 0.00064
Tl7 -0.00815 -0.00906 0.00822

Tl1 moved by 0.00105 0.00127 -0.01491
N1 0.00134 0.00112 -0.00155
N2 0.00042 0.00172 0.00049
N3 -0.00990 0.00290 0.01575
N4 -0.00196 -0.00100 0.00151
N5 -0.00075 -0.00148 0.00207
N6 0.00132 0.00051 -0.00170
N7 0.00031 -0.00085 0.00005
N8 0.00812 -0.00225 -0.01354
N9 0.00147 -0.00097 -0.00235
K1 -0.00011 -0.00007 0.00032
K2 -0.00229 0.00463 -0.00309
K3 -0.00007 -0.00001 0.00028
K4 -0.00032 0.00058 0.00092
K5 -0.00021 -0.00014 0.00011
K6 0.00031 -0.00017 -0.00059
Rb1 -0.00002 0.00009 -0.00020
Rb2 -0.00003 -0.00031 -0.00012
Rb3 -0.00010 0.00000 -0.00007
Rb4 -0.00023 -0.00018 -0.00005
Rb5 -0.00014 -0.00024 -0.00029
Rb6 -0.00031 0.00044 -0.00090
Rb7 0.00052 -0.00010 0.00010
Cs1 0.00093 0.00036 -0.00053
Cs2 0.00227 0.00129 -0.00178
Cs3 -0.00425 0.00202 -0.00134
Cs4 -0.00053 -0.00156 -0.00038
Cs5 0.00225 -0.00016 -0.00048
Cs6 -0.00036 -0.00019 -0.00289
Cs7 -0.00013 0.00017 -0.00035
Tl1 0.00207 -0.00421 0.03717
Tl2 0.00002 -0.00018 -0.00061
Tl3 -0.00034 0.00019 0.00048
Tl4 -0.00163 -0.00436 0.00122
Tl5 0.00052 -0.00276 -0.01921
Tl6 -0.00618 -0.00303 -0.00030
Tl7 0.00797 0.00817 -0.00817

Tl2 moved by 0.01500 0.00003 -0.00001
N1 0.00287 0.00159 -0.00294
N2 0.00173 0.00111 -0.00110
N3 -0.00997 0.00299 0.01610
N4 -0.00353 -0.00172 0.00306
N5 -0.00023 -0.00102 0.00094
N6 0.00096 0.00010 -0.00043
N7 -0.00083 -0.00011 0.00205
N8 0.00820 -0.00248 -0.01326
N9 0.00141 -0.00093 -0.00258
K1 0.00008 0.00022 0.00054
K2 0.00034 -0.00322 0.00112
K3 0.00172 0.00133 0.00328
K4 0.00451 0.00011 -0.00503
K5 -0.00017 -0.00015 0.00001
K6 0.00767 -0.00082 -0.00110
Rb1 -0.00007 0.00014 -0.00016
Rb2 -0.00007 -0.00036 -0.00017
Rb3 -0.00011 -0.00005 0.00000
Rb4 -0.00018 -0.00015 -0.00005
Rb5 -0.00018 -0.00030 -0.00032
Rb6 -0.00033 0.00045 -0.00075
Rb7 0.00029 -0.00212 0.00154
Cs1 0.00059 0.00032 -0.00023
Cs2 -0.00067 -0.00092 -0.00007
Cs3 0.00028 -0.00021 -0.00019
Cs4 -0.00042 0.00001 0.00010
Cs5 0.00062 0.00043 -0.00033
Cs6 -0.00019 -0.00021 -0.00021
Cs7 -0.00012 0.00026 -0.00033
Tl1 0.00051 -0.00038 0.00001
Tl2 -0.02961 -0.00132 -0.00859
Tl3 0.00222 0.00172 -0.00293
Tl4 0.00755 0.00114 0.01288
Tl5 0.00561 0.00683 -0.00076
Tl6 -0.00082 -0.00178 -0.00053
Tl7 0.00035 -0.00056 0.00042

Tl2 moved by -0.01500 -0.00003 0.00001
N1 0.00203 0.00120 -0.00220
N2 0.00141 0.00140 -0.00080
N3 -0.00999 0.00291 0.01636
N4 -0.00235 -0.00134 0.00206
N5 -0.00021 -0.00113 0.00103
N6 0.00077 0.00014 -0.00059
N7 -0.00069 -0.00046 0.00143
N8 0.00804 -0.00233 -0.01304
N9 0.00167 -0.00095 -0.00302
K1 0.00013 0.00008 -0.00021
K2 -0.00054 0.00339 -0.00087
K3 -0.00186 -0.00128 -0.00280
K4 -0.00410 0.00035 0.00547
K5 -0.00020 -0.00014 0.00004
K6 -0.00776 0.00080 0.00100
Rb1 0.00001 0.00005 -0.00017
Rb2 -0.00001 -0.00026 -0.00003
Rb3 -0.00010 -0.00003 -0.00003
Rb4 -0.00024 -0.00014 -0.00006
Rb5 -0.00016 -0.00028 -0.00029
Rb6 -0.00024 0.00052 -0.00081
Rb7 -0.00005 0.00237 -0.00132
Cs1 0.00070 0.00026 -0.00079
Cs2 0.00039 0.00076 -0.00031
Cs3 -0.00027 -0.00019 -0.00022
Cs4 -0.00011 0.00010 0.00000
Cs5 0.00023 0.00062 0.00039
Cs6 -0.00020 -0.00049 -0.00001
Cs7 -0.00024 0.00021 -0.00037
Tl1 -0.00086 -0.00060 -0.00005
Tl2 0.02946 0.00128 0.00826
Tl3 -0.00173 -0.00079 0.00295
Tl4 -0.00767 -0.00119 -0.01213
Tl5 -0.00601 -0.00668 0.00083
Tl6 0.00102 0.00188 0.00077
Tl7 -0.00026 -0.00002 -0.00047

Tl2 moved by -0.00021 0.01500 -0.00004
N1 0.00257 0.00139 -0.00262
N2 0.00175 0.00109 -0.00124
N3 -0.01006 0.00295 0.01628
N4 -0.00309 -0.00132 0.00269
N5 -0.00021 -0.00088 0.00075
N6 0.00092 -0.00002 -0.00014
N7 -0.00085 -0.00013 0.00199
N8 0.00805 -0.00243 -0.01302
N9 0.00159 -0.00094 -0.00290
K1 0.00016 -0.00011 0.00031
K2 -0.00334 0.00916 -0.00307
K3 0.00128 0.00194 0.00344
K4 -0.00034 -0.00007 0.00037
K5 -0.00017 -0.00017 0.00000
K6 -0.00053 -0.00045 -0.00014
Rb1 0.00000 0.00008 -0.00016
Rb2 -0.00004 -0.00031 -0.00002
Rb3 -0.00010 -0.00004 -0.00008
Rb4 -0.00022 -0.00012 -0.00002
Rb5 -0.00019 -0.00031 -0.00032
Rb6 -0.00031 0.00052 -0.00080
Rb7 -0.00191 0.00598 -0.00483
Cs1 0.00055 0.00032 -0.00024
Cs2 -0.00093 -0.00084 0.00024
Cs3 -0.00033 -0.00010 -0.00022
Cs4 -0.00035 0.00039 -0.00001
Cs5 0.00071 0.00060 -0.00027
Cs6 -0.00006 -0.00030 0.00000
Cs7 -0.00013 0.00021 -0.00038
Tl1 0.00024 -0.00025 0.00031
Tl2 -0.00089 -0.03531 -0.00896
Tl3 0.00134 0.00153 -0.00141
Tl4 0.00114 -0.00082 0.00321
Tl5 0.00599 0.00816 -0.00078
Tl6 -0.00192 0.01083 0.01154
Tl7 -0.00035 -0.00022 0.00049

Tl2 moved by 0.00021 -0.01500 0.00004
N1 0.00233 0.00140 -0.00253
N2 0.00139 0.00142 -0.00066
N3 -0.00989 0.00296 0.01617
N4 -0.00278 -0.00173 0.00242
N5 -0.00022 -0.00126 0.00121
N6 0.00080 0.00025 -0.00086
N7 -0.00067 -0.00044 0.00149
N8 0.00819 -0.00238 -0.01329
N9 0.00148 -0.00095 -0.00270
K1 0.00005 0.00041 0.00003
K2 0.00332 -0.00932 0.00345
K3 -0.00145 -0.00186 -0.00297
K4 0.00060 0.00053 0.00029
K5 -0.00020 -0.00012 0.00006
K6 0.00080 0.00035 -0.00004
Rb1 -0.00006 0.00011 -0.00018
Rb2 -0.00005 -0.00032 -0.00018
Rb3 -0.00011 -0.00004 0.00006
Rb4 -0.00020 -0.00017 -0.00009
Rb5 -0.00015 -0.00027 -0.00030
Rb6 -0.00026 0.00045 -0.00076
Rb7 0.00205 -0.00550 0.00487
Cs1 0.00074 0.00027 -0.00079
Cs2 0.00065 0.00068 -0.00061
Cs3 0.00034 -0.00029 -0.00019
Cs4 -0.00018 -0.00027 0.00010
Cs5 0.00013 0.00046 0.00033
Cs6 -0.00033 -0.00040 -0.00022
Cs7 -0.00024 0.00026 -0.00031
Tl1 -0.00058 -0.00074 -0.00035
Tl2 0.00071 0.03505 0.00852
Tl3 -0.00084 -0.00062 0.00140
Tl4 -0.00152 0.00070 -0.00293
Tl5 -0.00623 -0.00800 0.00087
Tl6 0.00196 -0.01030 -0.01078
Tl7 0.00041 -0.00032 -0.00055

Tl2 moved by -0.00105 -0.00127 0.01491
N1 0.00292 0.00151 -0.00298
N2 0.00165 0.00101 -0.00142
N3 -0.00988 0.00290 0.01593
N4 -0.00343 -0.00148 0.00296
N5 -0.00020 -0.00073 0.00025
N6 0.00101 -0.00036 0.00026
N7 -0.00086 0.00026 0.00210
N8 0.00827 -0.00251 -0.01334
N9 0.00146 -0.00094 -0.00232
K1 0.00026 0.00002 0.00006
K2 0.00106 -0.00372 0.00041
K3 0.00218 0.00246 0.00525
K4 -0.00532 0.00015 0.00579
K5 -0.00020 -0.00015 -0.00007
K6 -0.00157 0.00019 -0.00063
Rb1 -0.00005 0.00011 -0.00016
Rb2 -0.00007 -0.00030 -0.00005
Rb3 -0.00011 -0.00004 0.00001
Rb4 -0.00017 -0.00013 0.00006
Rb5 -0.00019 -0.00029 -0.00030
Rb6 -0.00023 0.00047 -0.00078
Rb7 0.00175 -0.00542 0.00298
Cs1 0.00082 0.00044 -0.00104
Cs2 0.00054 0.00018 -0.00031
Cs3 -0.00014 0.00006 0.00012
Cs4 -0.00038 0.00011 0.00041
Cs5 0.00069 0.00044 0.00026
Cs6 -0.00024 -0.00041 0.00037
Cs7 -0.00021 0.00022 -0.00031
Tl1 0.00009 -0.00003 0.00061
Tl2 -0.00635 -0.00588 -0.05162
Tl3 -0.00514 -0.00420 0.01540
Tl4 0.01248 0.00338 0.01280
Tl5 0.00069 0.00110 0.00051
Tl6 -0.00053 0.01164 0.00867
Tl7 -0.00062 -0.00008 0.00014

Tl2 moved by 0.00105 0.00127 -0.01491
N1 0.00197 0.00128 -0.00216
N2 0.00148 0.00150 -0.00048
N3 -0.01008 0.00300 0.01652
N4 -0.00244 -0.00157 0.00215
N5 -0.00025 -0.00142 0.00173
N6 0.00075 0.00061 -0.00130
N7 -0.00065 -0.00083 0.00138
N8 0.00797 -0.00230 -0.01297
N9 0.00161 -0.00095 -0.00328
K1 -0.00006 0.00028 0.00027
K2 -0.00122 0.00386 -0.00021
K3 -0.00243 -0.00249 -0.00488
K4 0.00582 0.00030 -0.00531
K5 -0.00016 -0.00015 0.00013
K6 0.00183 -0.00028 0.00043
Rb1 -0.00001 0.00008 -0.00017
Rb2 -0.00001 -0.00032 -0.00014
Rb3 -0.00011 -0.00004 -0.00003
Rb4 -0.00025 -0.00016 -0.00017
Rb5 -0.00015 -0.00029 -0.00032
Rb6 -0.00034 0.00049 -0.00077
Rb7 -0.00157 0.00581 -0.00279
Cs1 0.00047 0.00015 0.00002
Cs2 -0.00080 -0.00032 -0.00007
Cs3 0.00014 -0.00045 -0.00052
Cs4 -0.00015 0.00001 -0.00030
Cs5 0.00015 0.00062 -0.00019
Cs6 -0.00015 -0.00029 -0.00059
Cs7 -0.00015 0.00025 -0.00039
Tl1 -0.00043 -0.00093 -0.00061
Tl2 0.00610 0.00589 0.05065
Tl3 0.00533 0.00489 -0.01462
Tl4 -0.01226 -0.00336 -0.01210
Tl5 -0.00127 -0.00126 -0.00046
Tl6 0.00065 -0.01110 -0.00823
Tl7 0.00068 -0.00049 -0.00024

Tl3 moved by 0.01500 0.00003 -0.00001
N1 0.00235 0.00139 -0.00228
N2 0.00089 0.00132 -0.00030
N3 -0.00969 0.00293 0.01585
N4 -0.00258 -0.00140 0.00229
N5 -0.00019 -0.00094 0.00115
N6 0.00062 0.00000 -0.00066
N7 -0.00032 -0.00017 0.00100
N8 0.00828 -0.00244 -0.01355
N9 0.00129 -0.00093 -0.00239
K1 0.00017 0.00007 0.00026
K2 0.00093 -0.00209 -0.00137
K3 0.00008 0.00016 0.00021
K4 0.00027 0.00019 0.00018
K5 -0.00022 -0.00013 0.00008
K6 0.00281 -0.00119 0.00240
Rb1 -0.00004 0.00010 -0.00017
Rb2 -0.00006 -0.00033 -0.00010
Rb3 -0.00011 -0.00006 0.00001
Rb4 -0.00020 -0.00014 -0.00006
Rb5 -0.00016 -0.00025 -0.00026
Rb6 -0.00032 0.00046 -0.00078
Rb7 0.00021 -0.00005 0.00016
Cs1 0.00100 0.00010 -0.00059
Cs2 0.00177 0.00169 0.00072
Cs3 0.00398 -0.00411 -0.00294
Cs4 -0.00100 -0.00027 0.00065
Cs5 0.00076 0.00016 -0.00030
Cs6 -0.00027 -0.00030 -0.00013
Cs7 -0.00017 0.00014 -0.00033
Tl1 0.00065 -0.00008 0.00066
Tl2 0.00194 0.00122 -0.00510
Tl3 -0.03678 -0.01324 0.00394
Tl4 0.01626 0.00659 -0.00452
Tl5 0.00046 0.00006 -0.00094
Tl6 0.00156 0.00306 -0.00124
Tl7 0.00580 0.00844 0.00841

Tl3 moved by -0.01500 -0.00003 0.00001
N1 0.00255 0.00140 -0.00287
N2 0.00224 0.00119 -0.00160
N3 -0.01027 0.00297 0.01659
N4 -0.00329 -0.00166 0.00283
N5 -0.00025 -0.00120 0.00082
N6 0.00110 0.00024 -0.00036
N7 -0.00119 -0.00040 0.00247
N8 0.00796 -0.00237 -0.01276
N9 0.00178 -0.00095 -0.00321
K1 0.00003 0.00022 0.00007
K2 -0.00108 0.00222 0.00155
K3 -0.00023 -0.00008 0.00031
K4 0.00002 0.00027 0.00045
K5 -0.00015 -0.00016 -0.00002
K6 -0.00262 0.00115 -0.00269
Rb1 -0.00002 0.00009 -0.00017
Rb2 -0.00002 -0.00030 -0.00010
Rb3 -0.00010 -0.00002 -0.00003
Rb4 -0.00022 -0.00015 -0.00005
Rb5 -0.00019 -0.00033 -0.00036
Rb6 -0.00025 0.00051 -0.00078
Rb7 0.00002 0.00030 0.00006
Cs1 0.00029 0.00048 -0.00043
Cs2 -0.00207 -0.00190 -0.00112
Cs3 -0.00406 0.00385 0.00262
Cs4 0.00047 0.00037 -0.00053
Cs5 0.00009 0.00088 0.00036
Cs6 -0.00012 -0.00040 -0.00009
Cs7 -0.00019 0.00032 -0.00037
Tl1 -0.00096 -0.00090 -0.00069
Tl2 -0.00200 -0.00099 0.00500
Tl3 0.03667 0.01359 -0.00378
Tl4 -0.01576 -0.00632 0.00461
Tl5 -0.00100 -0.00017 0.00100
Tl6 -0.00144 -0.00293 0.00155
Tl7 -0.00574 -0.00881 -0.00827

Tl3 moved by -0.00021 0.01500 -0.00004
N1 0.00120 0.00090 -0.00161
N2 0.00137 0.00142 -0.00047
N3 -0.00993 0.00284 0.01644
N4 -0.00190 -0.00094 0.00130
N5 -0.00023 -0.00147 0.00124
N6 0.00103 0.00090 -0.00094
N7 -0.00044 -0.00052 0.00124
N8 0.00815 -0.00241 -0.01315
N9 0.00149 -0.00088 -0.00304
K1 0.00015 0.00016 0.00004
K2 -0.00264 0.00256 0.00289
K3 -0.00007 0.00020 0.00024
K4 0.00001 0.00022 0.00024
K5 -0.00020 -0.00014 0.00005
K6 -0.00092 0.00006 -0.00055
Rb1 -0.00001 0.00007 -0.00018
Rb2 -0.00002 -0.00029 -0.00009
Rb3 -0.00012 -0.00008 -0.00001
Rb4 -0.00023 -0.00010 -0.00007
Rb5 -0.00016 -0.00027 -0.00029
Rb6 -0.00024 0.00049 -0.00079
Rb7 0.00009 0.00023 0.00006
Cs1 0.00060 0.00059 -0.00086
Cs2 0.00162 0.00252 0.00086
Cs3 -0.00424 0.00243 0.00201
Cs4 -0.00002 0.00037 0.00022
Cs5 0.00036 0.00330 -0.00179
Cs6 -0.00026 -0.00035 -0.00045
Cs7 -0.00022 0.00022 -0.00041
Tl1 0.00022 -0.00023 0.00029
Tl2 0.00123 0.00116 -0.00439
Tl3 -0.01278 -0.03978 -0.00210
Tl4 0.00677 0.00287 -0.00251
Tl5 -0.00034 0.00004 -0.00023
Tl6 0.00273 0.01387 -0.00417
Tl7 0.00793 0.01003 0.01094

Tl3 moved by 0.00021 -0.01500 0.00004
N1 0.00372 0.00189 -0.00355
N2 0.00178 0.00107 -0.00145
N3 -0.01003 0.00307 0.01602
N4 -0.00399 -0.00213 0.00383
N5 -0.00021 -0.00066 0.00071
N6 0.00070 -0.00069 -0.00005
N7 -0.00108 -0.00003 0.00225
N8 0.00809 -0.00240 -0.01316
N9 0.00159 -0.00101 -0.00257
K1 0.00005 0.00013 0.00029
K2 0.00256 -0.00244 -0.00274
K3 -0.00008 -0.00012 0.00028
K4 0.00028 0.00024 0.00038
K5 -0.00017 -0.00016 0.00001
K6 0.00116 -0.00015 0.00036
Rb1 -0.00005 0.00012 -0.00016
Rb2 -0.00007 -0.00033 -0.00011
Rb3 -0.00010 0.00000 -0.00002
Rb4 -0.00019 -0.00018 -0.00005
Rb5 -0.00019 -0.00031 -0.00033
Rb6 -0.00033 0.00048 -0.00077
Rb7 0.00013 0.00003 0.00016
Cs1 0.00068 -0.00001 -0.00016
Cs2 -0.00196 -0.00273 -0.00128
Cs3 0.00412 -0.00275 -0.00234
Cs4 -0.00052 -0.00025 -0.00013
Cs5 0.00048 -0.00236 0.00193
Cs6 -0.00013 -0.00034 0.00023
Cs7 -0.00014 0.00025 -0.00028
Tl1 -0.00055 -0.00072 -0.00032
Tl2 -0.00123 -0.00098 0.00433
Tl3 0.01288 0.04004 0.00201
Tl4 -0.00703 -0.00302 0.00282
Tl5 -0.00020 -0.00011 0.00029
Tl6 -0.00245 -0.01306 0.00419
Tl7 -0.00757 -0.01038 -0.01064

Tl3 moved by -0.00105 -0.00127 0.01491
N1 0.00385 0.00172 -0.00354
N2 0.00277 0.00090 -0.00241
N3 -0.01020 0.00302 0.01678
N4 -0.00431 -0.00179 0.00381
N5 0.00020 -0.00065 -0.00005
N6 0.00052 -0.00052 0.00080
N7 -0.00211 0.00011 0.00333
N8 0.00781 -0.00234 -0.01258
N9 0.00206 -0.00099 -0.00359
K1 0.00004 0.00011 0.00024
K2 -0.00196 0.00282 0.00188
K3 -0.00024 -0.00020 0.00007
K4 0.00049 -0.00016 -0.00004
K5 -0.00016 -0.00018 -0.00004
K6 0.00253 -0.00114 0.00212
Rb1 -0.00002 0.00011 -0.00014
Rb2 -0.00003 -0.00033 -0.00009
Rb3 -0.00011 -0.00002 0.00000
Rb4 -0.00022 -0.00016 -0.00008
Rb5 -0.00020 -0.00036 -0.00033
Rb6 -0.00024 0.00050 -0.00068
Rb7 -0.00015 0.00035 0.00023
Cs1 0.00070 0.00046 -0.00046
Cs2 0.00001 0.00040 0.00048
Cs3 -0.00276 0.00200 0.00129
Cs4 0.00050 0.00015 -0.00024
Cs5 0.00046 -0.00198 0.00121
Cs6 -0.00043 -0.00039 -0.00034
Cs7 -0.00021 0.00031 -0.00029
Tl1 -0.00028 -0.00077 -0.00060
Tl2 -0.00304 -0.00137 0.01501
Tl3 0.00756 0.00249 -0.02873
Tl4 -0.00592 -0.00333 -0.00098
Tl5 -0.00009 0.00020 0.00078
Tl6 -0.00179 -0.00581 -0.00025
Tl7 0.00495 0.00682 0.00742

Tl3 moved by 0.00105 0.00127 -0.01491
N1 0.00105 0.00107 -0.00160
N2 0.00037 0.00161 0.00051
N3 -0.00976 0.00289 0.01567
N4 -0.00157 -0.00127 0.00130
N5 -0.00064 -0.00149 0.00202
N6 0.00122 0.00075 -0.00182
N7 0.00059 -0.00068 0.00015
N8 0.00843 -0.00247 -0.01373
N9 0.00102 -0.00089 -0.00202
K1 0.00017 0.00017 0.00010
K2 0.00182 -0.00269 -0.00165
K3 0.00009 0.00028 0.00045
K4 -0.00020 0.00062 0.00066
K5 -0.00021 -0.00012 0.00010
K6 -0.00235 0.00108 -0.00233
Rb1 -0.00004 0.00008 -0.00020
Rb2 -0.00006 -0.00029 -0.00011
Rb3 -0.00010 -0.00006 -0.00003
Rb4 -0.00020 -0.00012 -0.00003
Rb5 -0.00014 -0.00022 -0.00028
Rb6 -0.00033 0.00047 -0.00088
Rb7 0.00038 -0.00010 -0.00001
Cs1 0.00058 0.00011 -0.00051
Cs2 -0.00029 -0.00056 -0.00085
Cs3 0.00271 -0.00236 -0.00172
Cs4 -0.00102 -0.00004 0.00035
Cs5 0.00039 0.00296 -0.00112
Cs6 0.00004 -0.00031 0.00014
Cs7 -0.00016 0.00015 -0.00041
Tl1 -0.00005 -0.00021 0.00055
Tl2 0.00327 0.00177 -0.01581
Tl3 -0.00748 -0.00203 0.02928
Tl4 0.00565 0.00327 0.00139
Tl5 -0.00043 -0.00028 -0.00071
Tl6 0.00197 0.00608 0.00058
Tl7 -0.00473 -0.00720 -0.00742

Tl4 moved by 0.01500 0.00003 -0.00001
N1 0.00316 0.00152 -0.00337
N2 0.00256 0.00110 -0.00207
N3 -0.01008 0.00313 0.01646
N4 -0.00404 -0.00131 0.00349
N5 0.00000 -0.00101 0.00033
N6 0.00090 -0.00006 0.00016
N7 -0.00160 -0.00025 0.00289
N8 0.00797 -0.00242 -0.01273
N9 0.00186 -0.00095 -0.00321
K1 -0.00003 0.00030 0.00025
K2 0.00073 0.00186 0.00067
K3 -0.00013 -0.00013 -0.00007
K4 0.00021 0.00029 0.00061
K5 -0.00016 -0.00016 -0.00006
K6 0.00730 0.00007 -0.00461
Rb1 -0.00002 0.00008 -0.00015
Rb2 -0.00004 -0.00029 -0.00012
Rb3 -0.00011 -0.00005 0.00003
Rb4 -0.00021 -0.00014 -0.00007
Rb5 -0.00021 -0.00031 -0.00036
Rb6 -0.00021 0.00046 -0.00074
Rb7 0.00048 0.00038 -0.00021
Cs1 0.00066 0.00044 -0.00070
Cs2 -0.00094 0.00039 -0.00008
Cs3 0.00139 0.00042 0.00165
Cs4 0.00014 -0.00115 0.00100
Cs5 0.00050 0.00081 0.00047
Cs6 -0.00022 -0.00039 -0.00017
Cs7 -0.00017 0.00035 -0.00034
Tl1 0.00002 0.00148 0.00164
Tl2 0.00751 0.00156 0.01282
Tl3 0.01582 0.00739 -0.00395
Tl4 -0.04990 0.00292 0.00008
Tl5 -0.00097 0.00119 -0.00225
Tl6 0.01509 -0.01275 0.00196
Tl7 0.00277 -0.00478 -0.00925

Tl4 moved by -0.01500 -0.00003 0.00001
N1 0.00176 0.00127 -0.00179
N2 0.00059 0.00141 0.00017
N3 -0.00988 0.00277 0.01600
N4 -0.00185 -0.00175 0.00165
N5 -0.00044 -0.00113 0.00162
N6 0.00083 0.00029 -0.00116
N7 0.00008 -0.00031 0.00060
N8 0.00826 -0.00239 -0.01356
N9 0.00122 -0.00093 -0.00241
K1 0.00023 -0.00002 0.00009
K2 -0.00090 -0.00170 -0.00044
K3 -0.00002 0.00021 0.00059
K4 0.00007 0.00017 0.00002
K5 -0.00020 -0.00014 0.00012
K6 -0.00676 -0.00012 0.00425
Rb1 -0.00004 0.00010 -0.00018
Rb2 -0.00005 -0.00033 -0.00008
Rb3 -0.00011 -0.00003 -0.00005
Rb4 -0.00020 -0.00015 -0.00004
Rb5 -0.00014 -0.00026 -0.00025
Rb6 -0.00036 0.00051 -0.00081
Rb7 -0.00025 -0.00013 0.00044
Cs1 0.00063 0.00014 -0.00033
Cs2 0.00065 -0.00054 -0.00029
Cs3 -0.00131 -0.00077 -0.00201
Cs4 -0.00068 0.00125 -0.00089
Cs5 0.00035 0.00023 -0.00043
Cs6 -0.00018 -0.00032 -0.00005
Cs7 -0.00020 0.00012 -0.00036
Tl1 -0.00035 -0.00253 -0.00169
Tl2 -0.00771 -0.00139 -0.01338
Tl3 -0.01620 -0.00687 0.00423
Tl4 0.05061 -0.00293 0.00038
Tl5 0.00045 -0.00136 0.00238
Tl6 -0.01528 0.01331 -0.00173
Tl7 -0.00267 0.00431 0.00941

Tl4 moved by -0.00021 0.01500 -0.00004
N1 0.00218 0.00153 -0.00230
N2 0.00073 0.00157 0.00001
N3 -0.00984 0.00289 0.01584
N4 -0.00244 -0.00168 0.00246
N5 -0.00029 -0.00111 0.00131
N6 0.00073 0.00012 -0.00079
N7 -0.00015 -0.00058 0.00065
N8 0.00834 -0.00243 -0.01361
N9 0.00123 -0.00087 -0.00229
K1 -0.00003 0.00004 0.00053
K2 0.00107 0.00440 0.00225
K3 -0.00005 -0.00003 0.00031
K4 0.00027 0.00029 0.00000
K5 -0.00022 -0.00013 0.00008
K6 0.00105 0.00001 -0.00062
Rb1 -0.00004 0.00011 -0.00015
Rb2 -0.00007 -0.00032 -0.00014
Rb3 -0.00008 -0.00007 -0.00002
Rb4 -0.00021 -0.00014 -0.00003
Rb5 -0.00014 -0.00025 -0.00027
Rb6 -0.00031 0.00043 -0.00075
Rb7 0.00032 0.00053 0.00041
Cs1 0.00077 0.00048 -0.00064
Cs2 0.00036 -0.00064 -0.00026
Cs3 0.00154 0.00039 0.00038
Cs4 -0.00205 0.00194 -0.00308
Cs5 0.00081 0.00049 -0.00037
Cs6 -0.00024 -0.00025 0.00006
Cs7 -0.00020 0.00013 -0.00030
Tl1 0.00212 0.01595 0.00601
Tl2 0.00105 -0.00065 0.00319
Tl3 0.00646 0.00341 -0.00254
Tl4 0.00368 -0.04506 0.00303
Tl5 0.00112 0.01036 -0.01320
Tl6 -0.01330 0.00938 -0.00129
Tl7 -0.00419 -0.00025 0.00613

Tl4 moved by 0.00021 -0.01500 0.00004
N1 0.00273 0.00127 -0.00286
N2 0.00242 0.00095 -0.00192
N3 -0.01012 0.00302 0.01661
N4 -0.00345 -0.00138 0.00268
N5 -0.00015 -0.00103 0.00066
N6 0.00100 0.00011 -0.00022
N7 -0.00137 0.00001 0.00284
N8 0.00790 -0.00238 -0.01269
N9 0.00186 -0.00101 -0.00332
K1 0.00024 0.00025 -0.00019
K2 -0.00131 -0.00444 -0.00211
K3 -0.00010 0.00011 0.00021
K4 0.00001 0.00017 0.00063
K5 -0.00015 -0.00017 -0.00003
K6 -0.00081 -0.00012 0.00047
Rb1 -0.00002 0.00008 -0.00019
Rb2 -0.00002 -0.00030 -0.00006
Rb3 -0.00014 -0.00001 -0.00001
Rb4 -0.00021 -0.00015 -0.00008
Rb5 -0.00021 -0.00033 -0.00035
Rb6 -0.00026 0.00053 -0.00080
Rb7 -0.00009 -0.00028 -0.00018
Cs1 0.00052 0.00010 -0.00040
Cs2 -0.00063 0.00051 -0.00011
Cs3 -0.00152 -0.00079 -0.00078
Cs4 0.00155 -0.00187 0.00327
Cs5 0.00005 0.00056 0.00040
Cs6 -0.00015 -0.00045 -0.00028
Cs7 -0.00016 0.00033 -0.00040
Tl1 -0.00235 -0.01609 -0.00571
Tl2 -0.00100 0.00087 -0.00318
Tl3 -0.00600 -0.00246 0.00256
Tl4 -0.00378 0.04398 -0.00259
Tl5 -0.00164 -0.01012 0.01270
Tl6 0.01314 -0.00907 0.00154
Tl7 0.00422 -0.00041 -0.00613

Tl4 moved by -0.00105 -0.00127 0.01491
N1 0.00333 0.00156 -0.00303
N2 0.00233 0.00125 -0.00193
N3 -0.01006 0.00299 0.01671
N4 -0.00387 -0.00158 0.00332
N5 0.00074 -0.00032 -0.00094
N6 -0.00023 -0.00047 0.00182
N7 -0.00160 -0.00031 0.00316
N8 0.00793 -0.00243 -0.01271
N9 0.00162 -0.00101 -0.00341
K1 0.00026 0.00016 -0.00002
K2 0.00051 0.00167 0.00062
K3 0.00002 -0.00019 0.00004
K4 0.00031 0.00019 0.00000
K5 -0.00016 -0.00014 -0.00001
K6 -0.00499 -0.00061 0.00255
Rb1 -0.00006 0.00013 -0.00015
Rb2 -0.00006 -0.00035 -0.00011
Rb3 -0.00009 -0.00003 0.00002
Rb4 -0.00019 -0.00017 -0.00010
Rb5 -0.00021 -0.00036 -0.00024
Rb6 -0.00026 0.00058 -0.00074
Rb7 0.00022 -0.00002 0.00004
Cs1 0.00069 0.00047 -0.00081
Cs2 0.00000 0.00019 0.00043
Cs3 0.00141 0.00063 0.00084
Cs4 0.00181 -0.00349 0.00407
Cs5 0.00055 0.00067 -0.00043
Cs6 -0.00052 -0.00053 -0.00047
Cs7 -0.00017 0.00028 -0.00031
Tl1 0.00133 0.00369 -0.00109
Tl2 0.01155 0.00328 0.01220
Tl3 -0.00598 -0.00304 -0.00126
Tl4 0.00323 0.00587 -0.04547
Tl5 -0.00288 -0.01324 0.01096
Tl6 0.00199 -0.00112 -0.00126
Tl7 -0.00850 0.00581 0.01772

Tl4 moved by 0.00105 0.00127 -0.01491
N1 0.00156 0.00123 -0.00211
N2 0.00081 0.00126 0.00002
N3 -0.00990 0.00292 0.01573
N4 -0.00200 -0.00148 0.00179
N5 -0.00117 -0.00182 0.00289
N6 0.00196 0.00071 -0.00282
N7 0.00008 -0.00026 0.00033
N8 0.00832 -0.00238 -0.01360
N9 0.00145 -0.00088 -0.00219
K1 -0.00005 0.00013 0.00035
K2 -0.00068 -0.00150 -0.00038
K3 -0.00017 0.00027 0.00047
K4 -0.00002 0.00027 0.00060
K5 -0.00021 -0.00016 0.00006
K6 0.00536 0.00052 -0.00274
Rb1 -0.00001 0.00006 -0.00018
Rb2 -0.00003 -0.00027 -0.00009
Rb3 -0.00012 -0.00005 -0.00005
Rb4 -0.00023 -0.00012 -0.00001
Rb5 -0.00014 -0.00022 -0.00037
Rb6 -0.00032 0.00039 -0.00082
Rb7 0.00001 0.00027 0.00018
Cs1 0.00061 0.00011 -0.00021
Cs2 -0.00028 -0.00033 -0.00081
Cs3 -0.00137 -0.00100 -0.00124
Cs4 -0.00227 0.00347 -0.00384
Cs5 0.00029 0.00037 0.00050
Cs6 0.00013 -0.00017 0.00026
Cs7 -0.00019 0.00019 -0.00038
Tl1 -0.00163 -0.00468 0.00099
Tl2 -0.01206 -0.00318 -0.01260
Tl3 0.00642 0.00392 0.00119
Tl4 -0.00291 -0.00656 0.04587
Tl5 0.00239 0.01374 -0.01123
Tl6 -0.00180 0.00125 0.00157
Tl7 0.00813 -0.00604 -0.01716

Tl5 moved by 0.01500 0.00003 -0.00001
N1 0.00198 0.00124 -0.00218
N2 0.00158 0.00118 -0.00094
N3 -0.00991 0.00298 0.01642
N4 -0.00270 -0.00124 0.00204
N5 -0.00029 -0.00115 0.00117
N6 0.00102 0.00010 -0.00079
N7 -0.00051 -0.00011 0.00155
N8 0.00793 -0.00237 -0.01302
N9 0.00189 -0.00099 -0.00307
K1 0.00133 0.00150 -0.00193
K2 0.00024 -0.00193 -0.00020
K3 0.00001 -0.00010 0.00001
K4 0.00030 -0.00045 0.00001
K5 -0.00017 -0.00016 0.00004
K6 0.00507 -0.00327 0.00015
Rb1 -0.00005 0.00012 -0.00020
Rb2 -0.00006 -0.00030 -0.00011
Rb3 -0.00014 -0.00003 0.00000
Rb4 -0.00019 -0.00014 -0.00008
Rb5 -0.00020 -0.00028 -0.00029
Rb6 -0.00026 0.00048 -0.00080
Rb7 0.00326 -0.00029 0.00352
Cs1 0.00089 0.00051 -0.00084
Cs2 0.00101 0.00068 0.00012
Cs3 -0.00045 0.00008 -0.00040
Cs4 0.00007 -0.00001 0.00031
Cs5 0.00049 0.00046 0.00006
Cs6 -0.00021 -0.00043 0.00000
Cs7 -0.00021 0.00024 -0.00034
Tl1 0.00056 -0.00012 -0.00079
Tl2 0.00574 0.00619 0.00188
Tl3 0.00097 0.00040 0.00022
Tl4 -0.00086 0.00139 -0.00248
Tl5 -0.02845 -0.00466 0.01033
Tl6 0.01070 0.00115 -0.00849
Tl7 -0.00038 -0.00067 -0.00089

Tl5 moved by -0.01500 -0.00003 0.00001
N1 0.00292 0.00155 -0.00297
N2 0.00155 0.00133 -0.00096
N3 -0.01005 0.00292 0.01603
N4 -0.00317 -0.00182 0.00308
N5 -0.00014 -0.00099 0.00079
N6 0.00071 0.00013 -0.00022
N7 -0.00100 -0.00046 0.00193
N8 0.00832 -0.00244 -0.01329
N9 0.00118 -0.00089 -0.00253
K1 -0.00114 -0.00120 0.00225
K2 -0.00041 0.00213 0.00044
K3 -0.00016 0.00018 0.00051
K4 -0.00002 0.00092 0.00063
K5 -0.00020 -0.00013 0.00002
K6 -0.00464 0.00302 -0.00030
Rb1 -0.00001 0.00007 -0.00014
Rb2 -0.00003 -0.00033 -0.00009
Rb3 -0.00007 -0.00005 -0.00002
Rb4 -0.00023 -0.00015 -0.00003
Rb5 -0.00015 -0.00030 -0.00032
Rb6 -0.00031 0.00049 -0.00075
Rb7 -0.00319 0.00057 -0.00344
Cs1 0.00040 0.00007 -0.00019
Cs2 -0.00123 -0.00078 -0.00047
Cs3 0.00044 -0.00046 -0.00001
Cs4 -0.00061 0.00013 -0.00021
Cs5 0.00036 0.00059 0.00000
Cs6 -0.00018 -0.00027 -0.00022
Cs7 -0.00015 0.00023 -0.00036
Tl1 -0.00086 -0.00088 0.00069
Tl2 -0.00589 -0.00624 -0.00198
Tl3 -0.00049 0.00052 -0.00021
Tl4 0.00057 -0.00139 0.00275
Tl5 0.02841 0.00483 -0.01044
Tl6 -0.01097 -0.00102 0.00920
Tl7 0.00042 0.00011 0.00083

Tl5 moved by -0.00021 0.01500 -0.00004
N1 0.00263 0.00157 -0.00291
N2 0.00148 0.00125 -0.00067
N3 -0.00980 0.00298 0.01613
N4 -0.00317 -0.00154 0.00287
N5 -0.00009 -0.00105 0.00087
N6 0.00075 0.00009 -0.00039
N7 -0.00073 -0.00004 0.00144
N8 0.00818 -0.00249 -0.01333
N9 0.00144 -0.00094 -0.00254
K1 0.00112 0.00278 -0.00331
K2 -0.00233 0.00668 0.00166
K3 -0.00012 0.00004 -0.00004
K4 -0.00029 0.00232 0.00302
K5 -0.00017 -0.00012 0.00002
K6 -0.00334 0.00156 -0.00031
Rb1 0.00001 0.00006 -0.00018
Rb2 -0.00001 -0.00029 -0.00009
Rb3 -0.00012 -0.00002 0.00002
Rb4 -0.00024 -0.00015 -0.00008
Rb5 -0.00021 -0.00027 -0.00028
Rb6 -0.00026 0.00038 -0.00075
Rb7 -0.00047 0.00001 -0.00027
Cs1 0.00095 0.00031 -0.00074
Cs2 0.00042 0.00072 0.00009
Cs3 -0.00020 -0.00013 -0.00019
Cs4 -0.00014 0.00022 -0.00021
Cs5 0.00031 0.00064 0.00017
Cs6 -0.00041 -0.00039 -0.00042
Cs7 -0.00018 0.00026 -0.00031
Tl1 0.00040 0.00091 0.00268
Tl2 0.00650 0.00808 0.00228
Tl3 0.00035 0.00054 0.00025
Tl4 0.00110 0.01003 -0.01218
Tl5 -0.00446 -0.03310 0.01001
Tl6 0.00103 -0.00062 -0.00208
Tl7 0.00004 -0.00028 -0.00023

Tl5 moved by 0.00021 -0.01500 0.00004
N1 0.00226 0.00122 -0.00224
N2 0.00167 0.00126 -0.00123
N3 -0.01015 0.00292 0.01632
N4 -0.00270 -0.00153 0.00224
N5 -0.00035 -0.00109 0.00110
N6 0.00098 0.00015 -0.00062
N7 -0.00079 -0.00052 0.00205
N8 0.00806 -0.00232 -0.01298
N9 0.00164 -0.00094 -0.00307
K1 -0.00088 -0.00246 0.00356
K2 0.00203 -0.00624 -0.00135
K3 -0.00003 0.00004 0.00056
K4 0.00059 -0.00193 -0.00250
K5 -0.00019 -0.00017 0.00003
K6 0.00369 -0.00168 0.00014
Rb1 -0.00007 0.00013 -0.00015
Rb2 -0.00008 -0.00033 -0.00011
Rb3 -0.00010 -0.00006 -0.00004
Rb4 -0.00018 -0.00013 -0.00003
Rb5 -0.00014 -0.00031 -0.00033
Rb6 -0.00032 0.00059 -0.00080
Rb7 0.00070 0.00024 0.00050
Cs1 0.00034 0.00027 -0.00029
Cs2 -0.00065 -0.00084 -0.00046
Cs3 0.00019 -0.00026 -0.00022
Cs4 -0.00039 -0.00010 0.00031
Cs5 0.00054 0.00041 -0.00012
Cs6 0.00002 -0.00031 0.00021
Cs7 -0.00018 0.00021 -0.00039
Tl1 -0.00075 -0.00190 -0.00274
Tl2 -0.00682 -0.00812 -0.00239
Tl3 0.00013 0.00038 -0.00025
Tl4 -0.00142 -0.01045 0.01303
Tl5 0.00413 0.03339 -0.01029
Tl6 -0.00081 0.00081 0.00233
Tl7 0.00003 -0.00030 0.00018

Tl5 moved by -0.00105 -0.00127 0.01491
N1 0.00294 0.00134 -0.00288
N2 0.00173 0.00096 -0.00130
N3 -0.01006 0.00290 0.01624
N4 -0.00331 -0.00179 0.00270
N5 -0.00018 -0.00086 0.00060
N6 0.00065 -0.00004 -0.00014
N7 -0.00102 -0.00003 0.00210
N8 0.00831 -0.00244 -0.01321
N9 0.00137 -0.00084 -0.00273
K1 -0.00164 -0.00328 0.00543
K2 -0.00023 0.00134 -0.00019
K3 -0.00017 0.00007 0.00047
K4 -0.00011 0.00304 0.00364
K5 -0.00022 -0.00016 -0.00001
K6 0.00072 -0.00024 -0.00081
Rb1 -0.00004 0.00014 -0.00009
Rb2 -0.00007 -0.00030 -0.00015
Rb3 -0.00005 -0.00004 -0.00008
Rb4 -0.00020 -0.00015 0.00001
Rb5 -0.00013 -0.00030 -0.00030
Rb6 -0.00029 0.00056 -0.00084
Rb7 0.00357 -0.00025 0.00204
Cs1 0.00023 0.00018 0.00000
Cs2 -0.00034 -0.00041 -0.00017
Cs3 0.00022 -0.00027 0.00027
Cs4 -0.00044 -0.00016 0.00044
Cs5 0.00073 0.00009 0.00024
Cs6 -0.00045 -0.00066 -0.00036
Cs7 -0.00018 0.00028 -0.00032
Tl1 0.00124 0.00617 0.01973
Tl2 -0.00175 -0.00182 -0.00001
Tl3 -0.00079 0.00018 0.00064
Tl4 -0.00250 -0.01418 0.01143
Tl5 0.01253 0.01332 -0.04858
Tl6 -0.01058 -0.00268 0.00649
Tl7 0.00050 0.00034 -0.00030

Tl5 moved by 0.00105 0.00127 -0.01491
N1 0.00196 0.00145 -0.00227
N2 0.00141 0.00155 -0.00061
N3 -0.00990 0.00301 0.01621
N4 -0.00257 -0.00127 0.00242
N5 -0.00026 -0.00128 0.00137
N6 0.00109 0.00028 -0.00087
N7 -0.00050 -0.00053 0.00139
N8 0.00793 -0.00237 -0.01309
N9 0.00171 -0.00104 -0.00288
K1 0.00194 0.00373 -0.00527
K2 0.00006 -0.00118 0.00040
K3 0.00002 0.00001 0.00005
K4 0.00041 -0.00269 -0.00309
K5 -0.00015 -0.00013 0.00006
K6 -0.00048 0.00017 0.00062
Rb1 -0.00002 0.00005 -0.00024
Rb2 -0.00002 -0.00033 -0.00004
Rb3 -0.00017 -0.00004 0.00006
Rb4 -0.00021 -0.00013 -0.00012
Rb5 -0.00022 -0.00028 -0.00031
Rb6 -0.00028 0.00041 -0.00071
Rb7 -0.00343 0.00051 -0.00184
Cs1 0.00106 0.00040 -0.00102
Cs2 0.00007 0.00026 -0.00021
Cs3 -0.00023 -0.00013 -0.00067
Cs4 -0.00009 0.00027 -0.00033
Cs5 0.00012 0.00096 -0.00018
Cs6 0.00006 -0.00004 0.00014
Cs7 -0.00018 0.00019 -0.00037
Tl1 -0.00152 -0.00682 -0.01882
Tl2 0.00178 0.00209 -0.00006
Tl3 0.00126 0.00072 -0.00059
Tl4 0.00214 0.01349 -0.01074
Tl5 -0.01276 -0.01319 0.04748
Tl6 0.01039 0.00280 -0.00608
Tl7 -0.00044 -0.00092 0.00022

Tl6 moved by 0.01500 0.00003 -0.00001
N1 0.00148 0.00125 -0.00220
N2 0.00127 0.00136 -0.00031
N3 -0.00990 0.00306 0.01618
N4 -0.00210 -0.00159 0.00210
N5 -0.00034 -0.00111 0.00121
N6 0.00110 0.00029 -0.00083
N7 -0.00026 -0.00022 0.00107
N8 0.00811 -0.00241 -0.01327
N9 0.00157 -0.00099 -0.00280
K1 0.00009 -0.00007 0.00036
K2 0.00103 0.00166 -0.00007
K3 -0.00014 0.00015 0.00029
K4 0.00036 0.00044 0.00051
K5 -0.00019 -0.00014 0.00006
K6 0.00277 0.00194 0.00188
Rb1 -0.00002 0.00008 -0.00014
Rb2 -0.00005 -0.00030 -0.00008
Rb3 -0.00010 -0.00003 -0.00007
Rb4 -0.00021 -0.00016 -0.00003
Rb5 -0.00017 -0.00026 -0.00027
Rb6 -0.00030 0.00048 -0.00079
Rb7 0.00019 -0.00010 0.00037
Cs1 0.00068 0.00045 -0.00068
Cs2 0.00160 -0.00220 0.00046
Cs3 0.00152 0.00005 -0.00208
Cs4 -0.00021 0.00016 -0.00064
Cs5 0.00016 0.00005 0.00004
Cs6 -0.00002 -0.00015 -0.00025
Cs7 -0.00019 0.00014 -0.00041
Tl1 0.01398 0.00638 0.00802
Tl2 -0.00097 -0.00182 -0.00082
Tl3 0.00175 0.00311 -0.00158
Tl4 0.01521 -0.01322 0.00207
Tl5 0.01079 0.00102 -0.00991
Tl6 -0.04950 0.00509 -0.00140
Tl7 0.00100 -0.00239 0.00403

Tl6 moved by -0.01500 -0.00003 0.00001
N1 0.00344 0.00155 -0.00296
N2 0.00188 0.00115 -0.00160
N3 -0.01006 0.00284 0.01628
N4 -0.00380 -0.00147 0.00303
N5 -0.00009 -0.00102 0.00073
N6 0.00062 -0.00006 -0.00014
N7 -0.00127 -0.00034 0.00243
N8 0.00813 -0.00240 -0.01303
N9 0.00151 -0.00090 -0.00281
K1 0.00012 0.00035 -0.00002
K2 -0.00120 -0.00144 0.00030
K3 0.00000 -0.00007 0.00024
K4 -0.00007 0.00001 0.00012
K5 -0.00017 -0.00015 -0.00001
K6 -0.00264 -0.00214 -0.00213
Rb1 -0.00004 0.00010 -0.00020
Rb2 -0.00004 -0.00033 -0.00012
Rb3 -0.00011 -0.00006 0.00005
Rb4 -0.00021 -0.00013 -0.00008
Rb5 -0.00018 -0.00032 -0.00034
Rb6 -0.00027 0.00049 -0.00076
Rb7 0.00004 0.00035 -0.00015
Cs1 0.00061 0.00014 -0.00035
Cs2 -0.00195 0.00216 -0.00086
Cs3 -0.00160 -0.00047 0.00174
Cs4 -0.00032 -0.00004 0.00072
Cs5 0.00069 0.00100 0.00001
Cs6 -0.00036 -0.00055 0.00003
Cs7 -0.00017 0.00033 -0.00028
Tl1 -0.01364 -0.00702 -0.00763
Tl2 0.00087 0.00207 0.00080
Tl3 -0.00126 -0.00216 0.00156
Tl4 -0.01517 0.01274 -0.00167
Tl5 -0.01087 -0.00107 0.00950
Tl6 0.04861 -0.00497 0.00163
Tl7 -0.00100 0.00180 -0.00404

Tl6 moved by -0.00021 0.01500 -0.00004
N1 0.00276 0.00135 -0.00267
N2 0.00188 0.00118 -0.00169
N3 -0.01007 0.00284 0.01628
N4 -0.00308 -0.00115 0.00270
N5 0.00002 -0.00097 0.00040
N6 0.00087 0.00000 0.00018
N7 -0.00116 -0.00005 0.00258
N8 0.00796 -0.00232 -0.01291
N9 0.00180 -0.00112 -0.00287
K1 0.00020 -0.00004 0.00034
K2 0.00095 0.00224 -0.00113
K3 -0.00026 -0.00004 0.00000
K4 0.00046 0.00062 0.00012
K5 -0.00018 -0.00015 -0.00003
K6 0.00252 0.00183 0.00049
Rb1 -0.00004 0.00010 -0.00017
Rb2 -0.00004 -0.00031 -0.00008
Rb3 -0.00010 -0.00006 -0.00003
Rb4 -0.00022 -0.00013 -0.00006
Rb5 -0.00020 -0.00032 -0.00032
Rb6 -0.00025 0.00053 -0.00077
Rb7 -0.00014 0.00025 -0.00017
Cs1 0.00075 0.00037 -0.00078
Cs2 -0.00234 0.00166 -0.00093
Cs3 0.00073 0.00009 -0.00042
Cs4 0.00008 -0.00021 0.00052
Cs5 -0.00035 0.00120 0.00166
Cs6 -0.00011 -0.00034 -0.00014
Cs7 -0.00021 0.00026 -0.00034
Tl1 0.00543 0.00269 0.00368
Tl2 -0.00177 0.01049 0.01191
Tl3 0.00312 0.01357 -0.00445
Tl4 -0.01326 0.00911 -0.00118
Tl5 0.00065 -0.00076 -0.00256
Tl6 0.00581 -0.04254 -0.00319
Tl7 -0.00225 0.00010 -0.00394

Tl6 moved by 0.00021 -0.01500 0.00004
N1 0.00215 0.00144 -0.00249
N2 0.00127 0.00132 -0.00022
N3 -0.00989 0.00307 0.01617
N4 -0.00280 -0.00191 0.00243
N5 -0.00045 -0.00117 0.00156
N6 0.00085 0.00023 -0.00117
N7 -0.00037 -0.00051 0.00092
N8 0.00828 -0.00249 -0.01340
N9 0.00127 -0.00076 -0.00274
K1 0.00000 0.00033 0.00000
K2 -0.00105 -0.00192 0.00132
K3 0.00012 0.00011 0.00053
K4 -0.00018 -0.00017 0.00051
K5 -0.00019 -0.00014 0.00008
K6 -0.00233 -0.00193 -0.00069
Rb1 -0.00002 0.00009 -0.00016
Rb2 -0.00005 -0.00032 -0.00012
Rb3 -0.00011 -0.00002 0.00001
Rb4 -0.00020 -0.00015 -0.00005
Rb5 -0.00014 -0.00026 -0.00029
Rb6 -0.00033 0.00044 -0.00078
Rb7 0.00037 0.00001 0.00039
Cs1 0.00054 0.00021 -0.00024
Cs2 0.00196 -0.00174 0.00053
Cs3 -0.00074 -0.00048 0.00001
Cs4 -0.00061 0.00032 -0.00043
Cs5 0.00118 -0.00013 -0.00155
Cs6 -0.00029 -0.00036 -0.00009
Cs7 -0.00015 0.00021 -0.00036
Tl1 -0.00573 -0.00370 -0.00370
Tl2 0.00188 -0.01064 -0.01249
Tl3 -0.00278 -0.01336 0.00475
Tl4 0.01328 -0.00934 0.00155
Tl5 -0.00126 0.00067 0.00267
Tl6 -0.00581 0.04365 0.00359
Tl7 0.00234 -0.00061 0.00393

Tl6 moved by -0.00105 -0.00127 0.01491
N1 0.00341 0.00202 -0.00370
N2 0.00236 0.00120 -0.00157
N3 -0.01012 0.00294 0.01718
N4 -0.00396 -0.00231 0.00398
N5 0.00005 -0.00093 0.00058
N6 0.00066 -0.00003 0.00014
N7 -0.00151 -0.00028 0.00272
N8 0.00775 -0.00227 -0.01263
N9 0.00222 -0.00120 -0.00382
K1 0.00001 0.00031 -0.00011
K2 -0.00068 -0.00104 0.00079
K3 -0.00028 0.00013 0.00013
K4 -0.00002 0.00032 0.00008
K5 -0.00012 -0.00018 -0.00007
K6 0.00145 0.00060 0.00060
Rb1 -0.00001 0.00008 -0.00016
Rb2 0.00000 -0.00029 -0.00007
Rb3 -0.00010 -0.00008 0.00002
Rb4 -0.00024 -0.00010 -0.00006
Rb5 -0.00024 -0.00034 -0.00037
Rb6 -0.00029 0.00049 -0.00071
Rb7 0.00030 -0.00007 0.00232
Cs1 0.00090 0.00046 -0.00082
Cs2 0.00024 -0.00039 0.00072
Cs3 -0.00216 -0.00102 0.00147
Cs4 -0.00031 0.00028 0.00007
Cs5 0.00018 0.00193 0.00170
Cs6 -0.00025 -0.00079 -0.00027
Cs7 -0.00016 0.00032 -0.00038
Tl1 0.00530 0.00268 0.00037
Tl2 -0.00043 0.01028 0.00828
Tl3 -0.00152 -0.00508 -0.00039
Tl4 0.00169 -0.00125 -0.00127
Tl5 -0.00973 -0.00234 0.00637
Tl6 0.00134 0.00010 -0.03537
Tl7 0.00427 -0.00416 0.01427

Tl6 moved by 0.00105 0.00127 -0.01491
N1 0.00150 0.00078 -0.00146
N2 0.00078 0.00131 -0.00033
N3 -0.00984 0.00296 0.01527
N4 -0.00193 -0.00075 0.00114
N5 -0.00049 -0.00121 0.00139
N6 0.00108 0.00026 -0.00116
N7 0.00000 -0.00029 0.00076
N8 0.00849 -0.00254 -0.01367
N9 0.00086 -0.00069 -0.00178
K1 0.00020 -0.00002 0.00044
K2 0.00051 0.00124 -0.00055
K3 0.00014 -0.00006 0.00039
K4 0.00031 0.00014 0.00055
K5 -0.00024 -0.00011 0.00012
K6 -0.00120 -0.00069 -0.00077
Rb1 -0.00005 0.00011 -0.00017
Rb2 -0.00009 -0.00033 -0.00013
Rb3 -0.00011 0.00000 -0.00005
Rb4 -0.00018 -0.00019 -0.00005
Rb5 -0.00011 -0.00024 -0.00025
Rb6 -0.00028 0.00048 -0.00084
Rb7 -0.00009 0.00034 -0.00224
Cs1 0.00040 0.00012 -0.00020
Cs2 -0.00053 0.00024 -0.00110
Cs3 0.00206 0.00061 -0.00183
Cs4 -0.00022 -0.00015 0.00005
Cs5 0.00065 -0.00082 -0.00158
Cs6 -0.00014 0.00009 0.00006
Cs7 -0.00020 0.00015 -0.00031
Tl1 -0.00558 -0.00362 -0.00048
Tl2 0.00045 -0.01042 -0.00847
Tl3 0.00196 0.00591 0.00034
Tl4 -0.00206 0.00122 0.00157
Tl5 0.00953 0.00229 -0.00640
Tl6 -0.00162 0.00051 0.03549
Tl7 -0.00395 0.00337 -0.01374

Tl7 moved by 0.01500 0.00003 -0.00001
N1 0.00276 0.00184 -0.00320
N2 0.00159 0.00115 -0.00034
N3 -0.00974 0.00300 0.01664
N4 -0.00343 -0.00249 0.00312
N5 -0.00153 -0.00139 0.00334
N6 0.00267 0.00061 -0.00267
N7 -0.00030 -0.00035 0.00105
N8 0.00790 -0.00235 -0.01322
N9 0.00223 -0.00100 -0.00289
K1 0.00014 0.00014 0.00011
K2 0.00051 -0.00046 0.00010
K3 -0.00005 0.00003 0.00035
K4 0.00014 0.00041 0.00038
K5 -0.00011 -0.00021 -0.00009
K6 0.00030 0.00008 -0.00025
Rb1 -0.00004 0.00007 -0.00019
Rb2 -0.00004 -0.00029 -0.00011
Rb3 -0.00010 -0.00006 0.00001
Rb4 -0.00021 -0.00012 -0.00006
Rb5 -0.00026 -0.00022 -0.00044
Rb6 -0.00051 0.00028 -0.00063
Rb7 -0.00005 0.00041 -0.00017
Cs1 0.00361 0.00313 -0.00521
Cs2 -0.00034 -0.00022 -0.00031
Cs3 0.00421 -0.00031 -0.00005
Cs4 0.00021 -0.00089 0.00039
Cs5 0.00092 -0.00136 -0.00005
Cs6 0.00234 0.00206 0.00355
Cs7 -0.00011 0.00031 -0.00053
Tl1 0.00810 0.00944 -0.00685
Tl2 0.00030 -0.00026 -0.00069
Tl3 0.00600 0.00823 0.00587
Tl4 0.00255 -0.00428 -0.00846
Tl5 -0.00068 -0.00005 0.00048
Tl6 0.00110 -0.00218 0.00413
Tl7 -0.03010 -0.01271 0.00690

Tl7 moved by -0.01500 -0.00003 0.00001
N1 0.00214 0.00095 -0.00194
N2 0.00155 0.00136 -0.00155
N3 -0.01021 0.00291 0.01581
N4 -0.00244 -0.00058 0.00200
N5 0.00109 -0.00075 -0.00138
N6 -0.00095 -0.00036 0.00167
N7 -0.00121 -0.00022 0.00243
N8 0.00833 -0.00246 -0.01309
N9 0.00086 -0.00088 -0.00270
K1 0.00007 0.00015 0.00022
K2 -0.00068 0.00064 0.00013
K3 -0.00009 0.00005 0.00017
K4 0.00015 0.00004 0.00024
K5 -0.00026 -0.00008 0.00015
K6 -0.00004 -0.00018 0.00006
Rb1 -0.00002 0.00012 -0.00014
Rb2 -0.00005 -0.00033 -0.00009
Rb3 -0.00012 -0.00002 -0.00003
Rb4 -0.00021 -0.00017 -0.00005
Rb5 -0.00009 -0.00036 -0.00017
Rb6 -0.00006 0.00069 -0.00092
Rb7 0.00028 -0.00015 0.00038
Cs1 -0.00234 -0.00261 0.00428
Cs2 0.00007 0.00007 -0.00007
Cs3 -0.00438 -0.00006 -0.00036
Cs4 -0.00073 0.00098 -0.00027
Cs5 -0.00008 0.00245 0.00011
Cs6 -0.00270 -0.00270 -0.00369
Cs7 -0.00026 0.00016 -0.00017
Tl1 -0.00834 -0.01015 0.00659
Tl2 -0.00030 0.00048 0.00064
Tl3 -0.00554 -0.00748 -0.00603
Tl4 -0.00289 0.00412 0.00861
Tl5 0.00012 -0.00005 -0.00041
Tl6 -0.00089 0.00236 -0.00385
Tl7 0.03022 0.01208 -0.00656

Tl7 moved by -0.00021 0.01500 -0.00004
N1 0.00203 0.00110 -0.00228
N2 0.00130 0.00144 -0.00089
N3 -0.00967 0.00277 0.01541
N4 -0.00225 -0.00160 0.00243
N5 0.00084 -0.00043 -0.00137
N6 -0.00063 -0.00017 0.00174
N7 -0.00045 -0.00013 0.00183
N8 0.00868 -0.00262 -0.01380
N9 0.00011 -0.00050 -0.00160
K1 0.00017 0.00024 0.00004
K2 0.00016 0.00005 0.00018
K3 -0.00012 0.00003 0.00029
K4 0.00045 0.00032 0.00011
K5 -0.00031 -0.00007 0.00019
K6 -0.00007 0.00018 -0.00026
Rb1 -0.00006 0.00010 -0.00015
Rb2 -0.00006 -0.00031 -0.00009
Rb3 -0.00009 -0.00006 -0.00001
Rb4 -0.00019 -0.00012 -0.00005
Rb5 -0.00012 -0.00027 -0.00001
Rb6 -0.00019 0.00054 -0.00086
Rb7 0.00028 0.00007 0.00025
Cs1 0.00356 0.00274 -0.00511
Cs2 -0.00064 -0.00051 -0.00014
Cs3 0.00067 -0.00010 -0.00032
Cs4 -0.00167 0.00086 -0.00063
Cs5 -0.00218 0.00469 0.00084
Cs6 0.00219 0.00202 0.00324
Cs7 -0.00022 0.00000 -0.00023
Tl1 0.00943 0.01102 -0.00711
Tl2 -0.00028 0.00016 0.00017
Tl3 0.00862 0.01056 0.00827
Tl4 -0.00469 0.00006 0.00586
Tl5 -0.00065 -0.00005 0.00063
Tl6 -0.00206 0.00042 -0.00387
Tl7 -0.01191 -0.03244 -0.00270

Tl7 moved by 0.00021 -0.01500 0.00004
N1 0.00289 0.00169 -0.00288
N2 0.00184 0.00107 -0.00101
N3 -0.01028 0.00314 0.01704
N4 -0.00363 -0.00146 0.00269
N5 -0.00128 -0.00170 0.00332
N6 0.00235 0.00040 -0.00274
N7 -0.00107 -0.00044 0.00166
N8 0.00755 -0.00219 -0.01251
N9 0.00298 -0.00139 -0.00401
K1 0.00004 0.00005 0.00029
K2 -0.00034 0.00013 0.00006
K3 -0.00003 0.00005 0.00023
K4 -0.00016 0.00013 0.00051
K5 -0.00006 -0.00023 -0.00013
K6 0.00033 -0.00028 0.00009
Rb1 0.00000 0.00009 -0.00019
Rb2 -0.00003 -0.00031 -0.00011
Rb3 -0.00012 -0.00002 -0.00001
Rb4 -0.00023 -0.00017 -0.00006
Rb5 -0.00023 -0.00031 -0.00061
Rb6 -0.00039 0.00043 -0.00070
Rb7 -0.00006 0.00019 -0.00004
Cs1 -0.00232 -0.00217 0.00415
Cs2 0.00037 0.00036 -0.00024
Cs3 -0.00067 -0.00029 -0.00009
Cs4 0.00119 -0.00080 0.00074
Cs5 0.00291 -0.00344 -0.00076
Cs6 -0.00253 -0.00271 -0.00339
Cs7 -0.00014 0.00047 -0.00047
Tl1 -0.00942 -0.01174 0.00676
Tl2 0.00027 0.00007 -0.00023
Tl3 -0.00840 -0.00986 -0.00860
Tl4 0.00441 -0.00009 -0.00557
Tl5 0.00011 -0.00006 -0.00057
Tl6 0.00220 -0.00030 0.00414
Tl7 0.01195 0.03168 0.00323

Tl7 moved by -0.00105 -0.00127 0.01491
N1 0.00425 0.00213 -0.00447
N2 0.00397 0.00087 -0.00368
N3 -0.01075 0.00309 0.01690
N4 -0.00524 -0.00179 0.00495
N5 0.00071 -0.00112 -0.00022
N6 0.00055 -0.00014 0.00069
N7 -0.00307 -0.00019 0.00469
N8 0.00792 -0.00232 -0.01249
N9 0.00242 -0.00110 -0.00349
K1 -0.00010 0.00004 0.00055
K2 -0.00005 0.00012 0.00019
K3 0.00010 0.00012 0.00050
K4 -0.00003 0.00030 0.00054
K5 -0.00008 -0.00021 -0.00036
K6 0.00019 -0.00004 0.00035
Rb1 0.00000 0.00007 -0.00012
Rb2 -0.00003 -0.00032 -0.00010
Rb3 -0.00009 -0.00006 -0.00010
Rb4 -0.00026 -0.00011 -0.00002
Rb5 -0.00028 -0.00047 -0.00057
Rb6 -0.00028 0.00062 -0.00080
Rb7 0.00010 0.00021 0.00024
Cs1 -0.00439 -0.00429 0.00643
Cs2 -0.00027 -0.00001 -0.00021
Cs3 -0.00119 -0.00030 -0.00097
Cs4 0.00026 -0.00018 -0.00033
Cs5 0.00031 0.00159 -0.00081
Cs6 0.00302 0.00246 0.00317
Cs7 -0.00006 0.00044 -0.00053
Tl1 -0.00912 -0.01258 0.00776
Tl2 0.00043 0.00065 0.00027
Tl3 0.00729 0.00977 0.00779
Tl4 -0.00900 0.00609 0.01726
Tl5 -0.00105 -0.00026 -0.00039
Tl6 0.00410 -0.00348 0.01387
Tl7 0.00971 0.00033 -0.05649

Tl7 moved by 0.00105 0.00127 -0.01491
N1 0.00062 0.00064 -0.00066
N2 -0.00082 0.00161 0.00177
N3 -0.00922 0.00281 0.01553
N4 -0.00061 -0.00123 0.00014
N5 -0.00119 -0.00106 0.00225
N6 0.00124 0.00039 -0.00180
N7 0.00155 -0.00036 -0.00121
N8 0.00833 -0.00250 -0.01383
N9 0.00066 -0.00078 -0.00208
K1 0.00031 0.00026 -0.00021
K2 -0.00012 0.00006 0.00002
K3 -0.00025 -0.00005 0.00001
K4 0.00032 0.00015 0.00008
K5 -0.00029 -0.00008 0.00041
K6 0.00007 -0.00006 -0.00054
Rb1 -0.00006 0.00011 -0.00022
Rb2 -0.00006 -0.00031 -0.00010
Rb3 -0.00013 -0.00002 0.00008
Rb4 -0.00016 -0.00018 -0.00009
Rb5 -0.00007 -0.00011 -0.00005
Rb6 -0.00029 0.00035 -0.00076
Rb7 0.00013 0.00005 -0.00004
Cs1 0.00550 0.00471 -0.00726
Cs2 0.00000 -0.00014 -0.00017
Cs3 0.00119 -0.00009 0.00057
Cs4 -0.00079 0.00029 0.00044
Cs5 0.00052 -0.00057 0.00088
Cs6 -0.00332 -0.00308 -0.00332
Cs7 -0.00031 0.00003 -0.00017
Tl1 0.00909 0.01199 -0.00787
Tl2 -0.00046 -0.00045 -0.00032
Tl3 -0.00701 -0.00911 -0.00779
Tl4 0.00916 -0.00652 -0.01757
Tl5 0.00053 0.00018 0.00045
Tl6 -0.00419 0.00389 -0.01417
Tl7 -0.00990 -0.00085 0.05758
```

### The stretched cell

Its vectors, as rows in Å, are:

```
 8.7065   0.0164   0.0072
-0.1287   9.0120  -0.0070
-1.5024  -1.8171  21.8509
```

It returned this stress in GPa, positive in tension:

```
 0.0708  -0.0001  -0.0015
-0.0001   0.0688   0.0006
-0.0015   0.0006   0.0719
```

So its pressure is -0.0704 GPa from the relaxed cell's -0.0001, at a volume +1.20% from it. The largest force left on an atom is 18.8 meV/Å. Its displaced cells returned these forces in eV/Å, with the shifts in Å:

```
at rest
N1 0.00229 0.00175 -0.00222
N2 0.00178 0.00119 -0.00117
N3 -0.00838 0.00291 0.01663
N4 -0.00288 -0.00183 0.00235
N5 -0.00014 -0.00167 0.00045
N6 0.00077 0.00077 0.00023
N7 -0.00092 -0.00025 0.00183
N8 0.00674 -0.00222 -0.01370
N9 0.00128 -0.00103 -0.00257
K1 0.00011 0.00017 0.00010
K2 -0.00005 0.00004 0.00011
K3 -0.00008 0.00009 0.00018
K4 0.00003 0.00027 0.00035
K5 -0.00019 -0.00008 -0.00001
K6 0.00010 0.00003 -0.00009
Rb1 -0.00005 0.00007 -0.00015
Rb2 -0.00004 -0.00029 -0.00004
Rb3 -0.00010 -0.00004 0.00003
Rb4 -0.00017 -0.00013 -0.00002
Rb5 -0.00016 -0.00024 -0.00030
Rb6 -0.00008 0.00042 -0.00109
Rb7 0.00018 0.00006 0.00008
Cs1 0.00052 0.00006 -0.00037
Cs2 -0.00006 -0.00009 -0.00016
Cs3 0.00001 -0.00020 -0.00027
Cs4 -0.00033 -0.00002 0.00020
Cs5 0.00053 0.00060 0.00029
Cs6 -0.00005 -0.00015 -0.00005
Cs7 -0.00028 0.00016 -0.00059
Tl1 -0.00027 -0.00042 0.00007
Tl2 -0.00002 -0.00008 0.00013
Tl3 0.00026 0.00039 -0.00005
Tl4 -0.00012 0.00007 -0.00016
Tl5 -0.00026 -0.00037 0.00024
Tl6 -0.00013 0.00030 -0.00005
Tl7 0.00017 -0.00021 -0.00022

N1 moved by 0.01500 0.00003 0.00001
N1 -0.66990 -0.21131 0.56920
N2 -0.02676 0.00633 0.02533
N3 -0.00665 0.00230 0.01311
N4 0.64621 0.20899 -0.56821
N5 -0.00534 -0.00781 0.01423
N6 0.00633 0.00849 -0.01456
N7 0.02565 -0.00478 -0.02481
N8 0.00641 -0.00356 -0.01512
N9 0.00102 -0.00005 0.00116
K1 0.00025 0.00034 0.00003
K2 0.00005 0.00006 -0.00009
K3 -0.00026 -0.00002 0.00020
K4 0.00019 0.00010 0.00008
K5 -0.00086 0.00031 0.00039
K6 0.00008 -0.00008 -0.00012
Rb1 -0.00014 0.00002 -0.00056
Rb2 -0.00004 -0.00017 -0.00015
Rb3 -0.00010 -0.00015 0.00011
Rb4 -0.00012 -0.00012 -0.00022
Rb5 0.00049 -0.00033 -0.00037
Rb6 0.00215 0.00068 -0.00167
Rb7 0.00006 0.00018 -0.00015
Cs1 -0.00746 0.00686 -0.00105
Cs2 -0.00039 0.00003 -0.00077
Cs3 -0.00038 -0.00029 -0.00094
Cs4 0.00902 0.00302 -0.00756
Cs5 -0.00811 -0.00393 -0.00782
Cs6 0.01099 -0.00821 -0.00007
Cs7 0.01852 0.00343 0.01328
Tl1 -0.00056 0.00094 0.00126
Tl2 0.00037 0.00000 0.00070
Tl3 0.00012 -0.00096 0.00126
Tl4 0.00063 -0.00019 0.00076
Tl5 -0.00071 -0.00014 0.00073
Tl6 -0.00115 0.00060 0.00082
Tl7 0.00042 -0.00058 0.00160

N1 moved by -0.01500 -0.00003 -0.00001
N1 0.63770 0.19600 -0.52213
N2 0.03012 -0.00393 -0.02763
N3 -0.01014 0.00350 0.02014
N4 -0.61513 -0.19371 0.52081
N5 0.00514 0.00446 -0.01352
N6 -0.00487 -0.00697 0.01526
N7 -0.02739 0.00428 0.02834
N8 0.00707 -0.00090 -0.01224
N9 0.00158 -0.00200 -0.00632
K1 -0.00003 -0.00001 0.00017
K2 -0.00016 0.00002 0.00031
K3 0.00010 0.00019 0.00016
K4 -0.00012 0.00045 0.00062
K5 0.00048 -0.00049 -0.00042
K6 0.00012 0.00014 -0.00005
Rb1 0.00005 0.00012 0.00025
Rb2 -0.00003 -0.00042 0.00007
Rb3 -0.00010 0.00008 -0.00005
Rb4 -0.00021 -0.00014 0.00018
Rb5 -0.00080 -0.00015 -0.00024
Rb6 -0.00275 -0.00004 -0.00007
Rb7 0.00030 -0.00006 0.00031
Cs1 0.00849 -0.00674 0.00031
Cs2 0.00027 -0.00020 0.00045
Cs3 0.00041 -0.00012 0.00040
Cs4 -0.00961 -0.00302 0.00787
Cs5 0.00913 0.00510 0.00837
Cs6 -0.01099 0.00779 -0.00007
Cs7 -0.01875 -0.00294 -0.01412
Tl1 0.00002 -0.00177 -0.00113
Tl2 -0.00041 -0.00017 -0.00042
Tl3 0.00039 0.00173 -0.00135
Tl4 -0.00084 0.00032 -0.00108
Tl5 0.00019 -0.00058 -0.00027
Tl6 0.00087 0.00001 -0.00092
Tl7 -0.00009 0.00017 -0.00202

N1 moved by -0.00021 0.01500 -0.00001
N1 -0.18996 -0.07073 0.16320
N2 -0.00583 0.00203 0.00710
N3 -0.00796 0.00302 0.01527
N4 0.18720 0.06146 -0.16403
N5 -0.00275 -0.00323 0.00504
N6 0.00274 0.00326 -0.00472
N7 0.00635 -0.00042 -0.00701
N8 0.00660 -0.00245 -0.01404
N9 0.00117 -0.00114 -0.00130
K1 0.00015 0.00022 0.00003
K2 -0.00002 0.00004 0.00006
K3 -0.00015 0.00012 0.00021
K4 0.00015 0.00023 0.00021
K5 -0.00021 -0.00049 0.00052
K6 0.00007 -0.00002 -0.00019
Rb1 -0.00006 -0.00003 -0.00022
Rb2 -0.00003 -0.00023 -0.00012
Rb3 -0.00009 -0.00012 0.00004
Rb4 -0.00020 -0.00006 -0.00016
Rb5 -0.00002 -0.00017 -0.00028
Rb6 -0.00016 0.00194 -0.00037
Rb7 0.00017 0.00004 0.00004
Cs1 -0.00628 0.00727 -0.00127
Cs2 -0.00018 -0.00007 -0.00028
Cs3 0.00020 -0.00015 -0.00034
Cs4 0.00339 0.00066 -0.00261
Cs5 -0.00170 0.00004 0.00070
Cs6 0.00267 -0.00208 -0.00055
Cs7 0.00455 0.00157 0.00320
Tl1 -0.00013 -0.00019 0.00033
Tl2 0.00015 -0.00011 0.00027
Tl3 0.00026 -0.00011 0.00019
Tl4 -0.00001 0.00022 -0.00001
Tl5 -0.00037 -0.00020 0.00017
Tl6 -0.00026 0.00026 0.00052
Tl7 0.00057 -0.00042 0.00043

N1 moved by 0.00021 -0.01500 0.00001
N1 0.19877 0.08238 -0.17174
N2 0.00975 0.00026 -0.00976
N3 -0.00881 0.00280 0.01801
N4 -0.19700 -0.07352 0.17286
N5 0.00260 -0.00001 -0.00439
N6 -0.00134 -0.00185 0.00539
N7 -0.00856 0.00000 0.01100
N8 0.00689 -0.00198 -0.01335
N9 0.00138 -0.00093 -0.00384
K1 0.00007 0.00012 0.00017
K2 -0.00008 0.00004 0.00016
K3 -0.00001 0.00005 0.00016
K4 -0.00009 0.00032 0.00049
K5 -0.00016 0.00033 -0.00056
K6 0.00013 0.00007 0.00002
Rb1 -0.00004 0.00016 -0.00008
Rb2 -0.00005 -0.00036 0.00005
Rb3 -0.00011 0.00004 0.00002
Rb4 -0.00014 -0.00020 0.00012
Rb5 -0.00031 -0.00031 -0.00031
Rb6 0.00015 -0.00107 -0.00186
Rb7 0.00019 0.00008 0.00012
Cs1 0.00724 -0.00706 0.00053
Cs2 0.00007 -0.00010 -0.00004
Cs3 -0.00017 -0.00025 -0.00018
Cs4 -0.00418 -0.00073 0.00311
Cs5 0.00290 0.00122 0.00008
Cs6 -0.00291 0.00190 0.00042
Cs7 -0.00524 -0.00128 -0.00454
Tl1 -0.00040 -0.00068 -0.00021
Tl2 -0.00020 -0.00006 -0.00001
Tl3 0.00026 0.00089 -0.00030
Tl4 -0.00023 -0.00008 -0.00032
Tl5 -0.00015 -0.00054 0.00030
Tl6 0.00000 0.00033 -0.00062
Tl7 -0.00022 0.00003 -0.00092

N1 moved by -0.00103 -0.00124 0.01491
N1 0.57972 0.18842 -0.56292
N2 0.02458 -0.00334 -0.02590
N3 -0.00941 0.00331 0.01986
N4 -0.57191 -0.18597 0.53701
N5 0.00464 0.00342 -0.01217
N6 -0.00394 -0.00597 0.01367
N7 -0.02410 0.00494 0.02765
N8 0.00734 -0.00067 -0.01284
N9 0.00089 -0.00180 -0.00558
K1 -0.00004 0.00004 0.00017
K2 -0.00007 0.00002 0.00024
K3 0.00010 0.00016 0.00018
K4 -0.00017 0.00042 0.00061
K5 0.00033 -0.00017 -0.00091
K6 0.00013 0.00014 -0.00002
Rb1 -0.00011 0.00012 0.00024
Rb2 -0.00008 -0.00045 0.00008
Rb3 -0.00008 0.00015 0.00006
Rb4 -0.00012 -0.00023 0.00031
Rb5 -0.00073 -0.00037 -0.00033
Rb6 -0.00107 0.00006 0.00453
Rb7 0.00026 0.00000 0.00027
Cs1 0.01166 -0.01064 0.00139
Cs2 0.00005 -0.00020 0.00026
Cs3 -0.00012 -0.00053 0.00018
Cs4 -0.01075 -0.00379 0.00858
Cs5 0.01258 0.00664 0.01888
Cs6 -0.01023 0.00846 0.00115
Cs7 -0.00847 -0.00208 -0.00784
Tl1 -0.00011 -0.00140 -0.00111
Tl2 -0.00040 -0.00012 -0.00039
Tl3 0.00056 0.00152 -0.00101
Tl4 -0.00097 0.00035 -0.00072
Tl5 0.00016 -0.00074 -0.00010
Tl6 0.00033 0.00020 -0.00119
Tl7 -0.00042 0.00010 -0.00232

N1 moved by 0.00103 0.00124 -0.01491
N1 -0.62848 -0.20077 0.58692
N2 -0.02106 0.00570 0.02354
N3 -0.00735 0.00249 0.01335
N4 0.62018 0.19851 -0.56084
N5 -0.00487 -0.00677 0.01304
N6 0.00543 0.00747 -0.01323
N7 0.02220 -0.00542 -0.02412
N8 0.00617 -0.00375 -0.01459
N9 0.00166 -0.00024 0.00053
K1 0.00026 0.00029 0.00003
K2 -0.00003 0.00006 -0.00002
K3 -0.00025 0.00002 0.00018
K4 0.00024 0.00013 0.00008
K5 -0.00072 0.00001 0.00085
K6 0.00007 -0.00009 -0.00015
Rb1 0.00002 0.00001 -0.00056
Rb2 0.00000 -0.00014 -0.00014
Rb3 -0.00013 -0.00022 0.00000
Rb4 -0.00021 -0.00003 -0.00035
Rb5 0.00041 -0.00011 -0.00029
Rb6 0.00037 0.00059 -0.00608
Rb7 0.00009 0.00013 -0.00011
Cs1 -0.01066 0.01076 -0.00204
Cs2 -0.00017 0.00004 -0.00060
Cs3 0.00014 0.00012 -0.00071
Cs4 0.01021 0.00382 -0.00823
Cs5 -0.01177 -0.00567 -0.01889
Cs6 0.01014 -0.00877 -0.00116
Cs7 0.00800 0.00240 0.00676
Tl1 -0.00043 0.00056 0.00125
Tl2 0.00036 -0.00004 0.00066
Tl3 -0.00004 -0.00078 0.00093
Tl4 0.00076 -0.00021 0.00041
Tl5 -0.00068 0.00002 0.00057
Tl6 -0.00062 0.00042 0.00111
Tl7 0.00077 -0.00051 0.00189

N2 moved by 0.01500 0.00003 0.00001
N1 -0.02608 -0.00642 0.01801
N2 -0.55607 0.11237 0.61267
N3 -0.00441 -0.00316 0.01070
N4 0.02544 0.00459 -0.01916
N5 -0.01158 -0.00687 0.02884
N6 0.01338 0.00727 -0.03190
N7 0.53421 -0.10585 -0.61066
N8 0.00872 -0.00304 -0.01917
N9 -0.00422 0.00117 0.00899
K1 0.00020 0.00025 0.00007
K2 0.00000 0.00003 -0.00007
K3 -0.00017 0.00006 0.00017
K4 0.00012 0.00017 0.00017
K5 -0.00092 0.00052 0.00059
K6 -0.00002 -0.00009 -0.00011
Rb1 -0.00007 0.00005 -0.00056
Rb2 -0.00006 -0.00024 -0.00001
Rb3 -0.00011 -0.00020 -0.00009
Rb4 -0.00009 -0.00005 -0.00033
Rb5 0.00060 0.00011 0.00033
Rb6 0.01639 -0.00531 0.01254
Rb7 0.00009 0.00012 -0.00017
Cs1 0.00802 0.00744 -0.00133
Cs2 0.00003 -0.00010 -0.00075
Cs3 0.00070 -0.00066 -0.00158
Cs4 -0.00810 0.00389 -0.00675
Cs5 0.00920 -0.00330 -0.00593
Cs6 -0.00460 -0.00309 -0.00068
Cs7 -0.00090 0.00068 -0.00042
Tl1 0.00026 0.00049 0.00135
Tl2 0.00013 0.00009 0.00026
Tl3 -0.00043 0.00013 0.00110
Tl4 0.00090 -0.00079 0.00060
Tl5 -0.00024 -0.00045 0.00037
Tl6 -0.00046 0.00064 0.00072
Tl7 0.00015 -0.00047 0.00218

N2 moved by -0.01500 -0.00003 -0.00001
N1 0.03074 0.00992 -0.02257
N2 0.53897 -0.10178 -0.56739
N3 -0.01233 0.00898 0.02258
N4 -0.03127 -0.00826 0.02392
N5 0.01139 0.00341 -0.02791
N6 -0.01196 -0.00567 0.03240
N7 -0.51541 0.09733 0.56625
N8 0.00476 -0.00140 -0.00821
N9 0.00681 -0.00323 -0.01415
K1 0.00002 0.00008 0.00013
K2 -0.00010 0.00005 0.00029
K3 0.00001 0.00011 0.00019
K4 -0.00006 0.00037 0.00053
K5 0.00054 -0.00070 -0.00063
K6 0.00021 0.00015 -0.00006
Rb1 -0.00002 0.00008 0.00025
Rb2 -0.00002 -0.00035 -0.00006
Rb3 -0.00010 0.00012 0.00015
Rb4 -0.00024 -0.00022 0.00029
Rb5 -0.00093 -0.00059 -0.00094
Rb6 -0.01639 0.00597 -0.01433
Rb7 0.00027 0.00000 0.00033
Cs1 -0.00697 -0.00723 0.00055
Cs2 -0.00015 -0.00007 0.00042
Cs3 -0.00069 0.00024 0.00105
Cs4 0.00748 -0.00395 0.00719
Cs5 -0.00809 0.00443 0.00643
Cs6 0.00447 0.00273 0.00054
Cs7 0.00016 -0.00025 -0.00058
Tl1 -0.00079 -0.00134 -0.00122
Tl2 -0.00019 -0.00026 0.00001
Tl3 0.00096 0.00063 -0.00119
Tl4 -0.00112 0.00092 -0.00091
Tl5 -0.00028 -0.00028 0.00010
Tl6 0.00017 -0.00003 -0.00082
Tl7 0.00017 0.00006 -0.00262

N2 moved by -0.00021 0.01500 -0.00001
N1 0.00801 0.00285 -0.00674
N2 0.12021 -0.05149 -0.13166
N3 -0.01050 0.00646 0.01888
N4 -0.00832 -0.00262 0.00682
N5 0.00572 -0.00826 -0.00094
N6 -0.01050 0.00731 0.01023
N7 -0.11092 0.04271 0.12432
N8 0.00654 -0.00206 -0.01219
N9 0.00332 -0.00176 -0.00779
K1 0.00004 0.00010 0.00011
K2 -0.00008 0.00002 0.00019
K3 0.00001 0.00012 0.00020
K4 -0.00002 0.00034 0.00038
K5 0.00024 -0.00026 -0.00034
K6 0.00013 0.00007 -0.00001
Rb1 -0.00001 0.00012 0.00008
Rb2 -0.00006 -0.00033 -0.00002
Rb3 -0.00012 0.00001 0.00010
Rb4 -0.00012 -0.00021 -0.00002
Rb5 -0.00040 -0.00099 -0.00090
Rb6 -0.00408 0.00208 -0.00379
Rb7 0.00024 0.00005 0.00020
Cs1 -0.00132 -0.00191 0.00083
Cs2 -0.00006 -0.00012 0.00004
Cs3 -0.00039 0.00004 -0.00002
Cs4 0.00087 -0.00039 0.00043
Cs5 -0.00193 0.00088 0.00196
Cs6 0.00605 0.00584 0.00087
Cs7 -0.00184 0.00139 0.00072
Tl1 -0.00030 -0.00054 -0.00042
Tl2 -0.00017 -0.00027 -0.00014
Tl3 0.00034 0.00058 -0.00041
Tl4 -0.00029 0.00040 -0.00016
Tl5 -0.00033 -0.00037 -0.00007
Tl6 -0.00003 0.00022 -0.00010
Tl7 0.00009 -0.00004 -0.00063

N2 moved by 0.00021 -0.01500 0.00001
N1 -0.00303 0.00072 0.00203
N2 -0.10872 0.04827 0.11982
N3 -0.00637 -0.00052 0.01451
N4 0.00212 -0.00111 -0.00182
N5 -0.00574 0.00519 0.00099
N6 0.01203 -0.00629 -0.00902
N7 0.10114 -0.03739 -0.11098
N8 0.00691 -0.00240 -0.01507
N9 -0.00062 -0.00027 0.00235
K1 0.00019 0.00024 0.00008
K2 -0.00002 0.00006 0.00003
K3 -0.00017 0.00005 0.00016
K4 0.00009 0.00021 0.00032
K5 -0.00062 0.00007 0.00032
K6 0.00007 -0.00002 -0.00017
Rb1 -0.00008 0.00002 -0.00039
Rb2 -0.00001 -0.00026 -0.00005
Rb3 -0.00009 -0.00008 -0.00004
Rb4 -0.00022 -0.00006 -0.00001
Rb5 0.00008 0.00047 0.00030
Rb6 0.00382 -0.00118 0.00147
Rb7 0.00012 0.00007 -0.00005
Cs1 0.00225 0.00188 -0.00155
Cs2 -0.00005 -0.00005 -0.00037
Cs3 0.00041 -0.00047 -0.00053
Cs4 -0.00139 0.00031 0.00008
Cs5 0.00292 0.00036 -0.00134
Cs6 -0.00623 -0.00621 -0.00097
Cs7 0.00134 -0.00101 -0.00193
Tl1 -0.00023 -0.00031 0.00055
Tl2 0.00012 0.00009 0.00042
Tl3 0.00018 0.00020 0.00030
Tl4 0.00004 -0.00025 -0.00017
Tl5 -0.00019 -0.00036 0.00056
Tl6 -0.00024 0.00038 0.00000
Tl7 0.00024 -0.00036 0.00014

N2 moved by -0.00103 -0.00124 0.01491
N1 0.03007 0.01092 -0.02544
N2 0.58676 -0.11239 -0.72011
N3 -0.01331 0.00925 0.02284
N4 -0.03166 -0.01090 0.02637
N5 0.01450 0.01129 -0.02985
N6 -0.01408 -0.01207 0.02938
N7 -0.58076 0.10693 0.71045
N8 0.00426 -0.00078 -0.00789
N9 0.00744 -0.00419 -0.01462
K1 0.00001 0.00001 0.00016
K2 -0.00015 0.00002 0.00037
K3 0.00007 0.00017 0.00021
K4 -0.00012 0.00044 0.00064
K5 0.00089 -0.00077 -0.00074
K6 0.00025 0.00013 0.00000
Rb1 0.00019 0.00006 0.00029
Rb2 0.00000 -0.00038 0.00003
Rb3 -0.00013 0.00014 0.00013
Rb4 -0.00039 -0.00016 0.00032
Rb5 -0.00106 -0.00070 -0.00183
Rb6 -0.00776 0.00348 -0.00676
Rb7 0.00030 -0.00001 0.00042
Cs1 -0.00968 -0.00900 0.00198
Cs2 -0.00003 -0.00019 0.00035
Cs3 -0.00059 0.00090 0.00185
Cs4 0.01037 -0.00457 0.00987
Cs5 -0.01063 0.00430 0.00559
Cs6 0.01085 0.00863 0.00234
Cs7 0.00485 -0.00019 0.00182
Tl1 -0.00095 -0.00131 -0.00152
Tl2 -0.00017 -0.00037 -0.00036
Tl3 0.00095 0.00092 -0.00143
Tl4 -0.00127 0.00103 -0.00115
Tl5 -0.00026 -0.00010 -0.00006
Tl6 0.00052 -0.00044 -0.00069
Tl7 0.00076 -0.00013 -0.00294

N2 moved by 0.00103 0.00124 -0.01491
N1 -0.02564 -0.00752 0.02102
N2 -0.64624 0.12933 0.76877
N3 -0.00339 -0.00356 0.01032
N4 0.02596 0.00725 -0.02174
N5 -0.01470 -0.01484 0.03072
N6 0.01552 0.01376 -0.02874
N7 0.64212 -0.12193 -0.75807
N8 0.00925 -0.00364 -0.01958
N9 -0.00497 0.00218 0.00969
K1 0.00021 0.00032 0.00003
K2 0.00005 0.00006 -0.00015
K3 -0.00023 0.00000 0.00015
K4 0.00018 0.00010 0.00006
K5 -0.00126 0.00060 0.00072
K6 -0.00006 -0.00008 -0.00017
Rb1 -0.00028 0.00007 -0.00061
Rb2 -0.00007 -0.00021 -0.00010
Rb3 -0.00008 -0.00022 -0.00007
Rb4 0.00005 -0.00010 -0.00037
Rb5 0.00074 0.00022 0.00121
Rb6 0.00777 -0.00271 0.00475
Rb7 0.00005 0.00013 -0.00027
Cs1 0.01075 0.00914 -0.00269
Cs2 -0.00009 0.00002 -0.00068
Cs3 0.00062 -0.00134 -0.00242
Cs4 -0.01119 0.00468 -0.00975
Cs5 0.01188 -0.00318 -0.00507
Cs6 -0.01095 -0.00895 -0.00237
Cs7 -0.00565 0.00065 -0.00278
Tl1 0.00044 0.00048 0.00167
Tl2 0.00011 0.00020 0.00063
Tl3 -0.00045 -0.00016 0.00135
Tl4 0.00106 -0.00092 0.00086
Tl5 -0.00026 -0.00063 0.00053
Tl6 -0.00080 0.00106 0.00061
Tl7 -0.00044 -0.00028 0.00252

N3 moved by 0.01500 0.00003 0.00001
N1 0.00407 0.00221 -0.00313
N2 0.00578 -0.00084 -0.00610
N3 -0.31624 0.08283 0.49656
N4 -0.00364 -0.00304 0.00348
N5 0.00557 0.00472 -0.00875
N6 -0.00295 -0.00243 0.01134
N7 -0.00587 0.00070 0.00714
N8 -0.00134 -0.01627 -0.09081
N9 0.30626 -0.07134 -0.41011
K1 0.00011 0.00016 0.00009
K2 -0.00005 0.00003 0.00013
K3 -0.00008 0.00014 0.00017
K4 0.00002 0.00032 0.00036
K5 -0.00333 0.00148 0.00319
K6 0.00011 0.00008 0.00001
Rb1 -0.00006 0.00016 -0.00022
Rb2 -0.00005 -0.00035 -0.00009
Rb3 -0.00011 -0.00006 -0.00014
Rb4 -0.00014 -0.00017 -0.00025
Rb5 0.00252 -0.00019 -0.00023
Rb6 -0.00003 0.00059 -0.00084
Rb7 0.00020 0.00001 0.00011
Cs1 0.00589 -0.00110 0.00056
Cs2 -0.00006 -0.00014 -0.00016
Cs3 0.00106 0.00067 -0.00144
Cs4 0.00095 0.00286 0.00325
Cs5 0.00078 0.00079 0.00005
Cs6 0.00088 0.00026 -0.00235
Cs7 -0.00042 -0.00224 -0.00067
Tl1 -0.00033 -0.00039 -0.00001
Tl2 -0.00002 -0.00016 0.00021
Tl3 0.00056 0.00045 -0.00024
Tl4 -0.00022 0.00020 -0.00024
Tl5 -0.00018 -0.00020 0.00018
Tl6 -0.00005 0.00021 -0.00015
Tl7 0.00045 0.00005 -0.00092

N3 moved by -0.01500 -0.00003 -0.00001
N1 0.00058 0.00131 -0.00138
N2 -0.00213 0.00317 0.00364
N3 0.29704 -0.08035 -0.48336
N4 -0.00220 -0.00067 0.00129
N5 -0.00573 -0.00792 0.00946
N6 0.00442 0.00391 -0.01065
N7 0.00393 -0.00115 -0.00336
N8 0.01600 0.01215 0.06513
N9 -0.30293 0.07230 0.42331
K1 0.00011 0.00018 0.00011
K2 -0.00005 0.00005 0.00010
K3 -0.00008 0.00004 0.00019
K4 0.00004 0.00023 0.00034
K5 0.00294 -0.00164 -0.00319
K6 0.00009 -0.00003 -0.00018
Rb1 -0.00004 -0.00002 -0.00009
Rb2 -0.00003 -0.00024 0.00001
Rb3 -0.00009 -0.00002 0.00020
Rb4 -0.00019 -0.00010 0.00021
Rb5 -0.00281 -0.00030 -0.00041
Rb6 -0.00014 0.00025 -0.00133
Rb7 0.00016 0.00010 0.00004
Cs1 -0.00440 0.00111 -0.00124
Cs2 -0.00006 -0.00004 -0.00017
Cs3 -0.00108 -0.00106 0.00088
Cs4 -0.00158 -0.00289 -0.00285
Cs5 0.00030 0.00041 0.00053
Cs6 -0.00098 -0.00057 0.00223
Cs7 -0.00013 0.00258 -0.00052
Tl1 -0.00020 -0.00046 0.00013
Tl2 -0.00003 0.00000 0.00006
Tl3 -0.00003 0.00032 0.00015
Tl4 -0.00002 -0.00006 -0.00008
Tl5 -0.00034 -0.00053 0.00029
Tl6 -0.00023 0.00039 0.00005
Tl7 -0.00012 -0.00046 0.00047

N3 moved by -0.00021 0.01500 -0.00001
N1 0.00171 0.00187 -0.00188
N2 -0.00426 0.00458 0.00510
N3 0.07546 -0.08481 -0.15622
N4 -0.00195 -0.00073 0.00136
N5 0.00319 0.00169 -0.00329
N6 -0.00065 -0.00027 0.00508
N7 0.00448 -0.00047 -0.00513
N8 -0.00723 -0.04356 0.01519
N9 -0.07097 0.11785 0.13857
K1 0.00011 0.00016 0.00011
K2 -0.00005 0.00005 0.00006
K3 -0.00007 0.00008 0.00020
K4 0.00003 0.00027 0.00036
K5 0.00058 -0.00100 -0.00097
K6 0.00008 0.00003 -0.00001
Rb1 -0.00006 0.00005 -0.00011
Rb2 -0.00004 -0.00029 -0.00003
Rb3 -0.00010 -0.00001 0.00012
Rb4 -0.00017 -0.00015 0.00003
Rb5 -0.00090 -0.00049 -0.00048
Rb6 -0.00027 0.00028 -0.00101
Rb7 0.00017 0.00008 0.00008
Cs1 -0.00052 0.00079 -0.00081
Cs2 -0.00002 -0.00014 -0.00022
Cs3 0.00098 0.00183 -0.00304
Cs4 0.00124 0.00380 0.00387
Cs5 0.00036 0.00055 0.00045
Cs6 -0.00018 -0.00126 0.00136
Cs7 -0.00070 -0.00020 0.00101
Tl1 -0.00046 -0.00018 0.00012
Tl2 0.00001 -0.00009 0.00009
Tl3 0.00023 0.00027 0.00003
Tl4 0.00007 -0.00001 -0.00012
Tl5 -0.00023 -0.00034 0.00019
Tl6 -0.00004 0.00019 -0.00004
Tl7 0.00021 -0.00042 -0.00006

N3 moved by 0.00021 -0.01500 0.00001
N1 0.00296 0.00167 -0.00265
N2 0.00802 -0.00229 -0.00765
N3 -0.09623 0.09614 0.19771
N4 -0.00393 -0.00298 0.00343
N5 -0.00336 -0.00493 0.00402
N6 0.00216 0.00178 -0.00440
N7 -0.00647 0.00000 0.00899
N8 0.02060 0.03849 -0.04241
N9 0.07775 -0.12484 -0.15199
K1 0.00011 0.00017 0.00008
K2 -0.00005 0.00003 0.00016
K3 -0.00009 0.00010 0.00016
K4 0.00004 0.00028 0.00033
K5 -0.00101 0.00086 0.00102
K6 0.00012 0.00003 -0.00016
Rb1 -0.00003 0.00009 -0.00020
Rb2 -0.00004 -0.00030 -0.00004
Rb3 -0.00011 -0.00007 -0.00006
Rb4 -0.00016 -0.00012 -0.00007
Rb5 0.00063 0.00001 -0.00013
Rb6 0.00010 0.00056 -0.00116
Rb7 0.00019 0.00004 0.00008
Cs1 0.00149 -0.00064 0.00009
Cs2 -0.00010 -0.00004 -0.00011
Cs3 -0.00095 -0.00223 0.00246
Cs4 -0.00197 -0.00395 -0.00363
Cs5 0.00072 0.00064 0.00013
Cs6 0.00004 0.00104 -0.00146
Cs7 0.00017 0.00052 -0.00224
Tl1 -0.00008 -0.00067 0.00000
Tl2 -0.00006 -0.00008 0.00019
Tl3 0.00030 0.00050 -0.00013
Tl4 -0.00031 0.00015 -0.00020
Tl5 -0.00029 -0.00039 0.00028
Tl6 -0.00023 0.00041 -0.00006
Tl7 0.00012 0.00002 -0.00040

N3 moved by -0.00103 -0.00124 0.01491
N1 -0.00122 0.00032 0.00065
N2 -0.00388 0.00314 0.00466
N3 0.52441 -0.17672 -1.08213
N4 0.00085 0.00032 -0.00142
N5 -0.00552 -0.00608 0.00969
N6 0.00496 0.00436 -0.01069
N7 0.00512 -0.00143 -0.00553
N8 -0.06460 0.02844 0.09334
N9 -0.46340 0.14940 0.98900
K1 0.00010 0.00018 0.00009
K2 -0.00005 0.00004 0.00004
K3 -0.00006 0.00003 0.00014
K4 0.00004 0.00020 0.00028
K5 0.00560 -0.00329 -0.00684
K6 0.00010 -0.00010 -0.00035
Rb1 -0.00006 -0.00012 0.00000
Rb2 -0.00005 -0.00019 -0.00001
Rb3 -0.00006 -0.00001 0.00025
Rb4 -0.00021 -0.00006 0.00033
Rb5 -0.00513 -0.00123 -0.00195
Rb6 -0.00026 0.00031 -0.00147
Rb7 0.00016 0.00011 0.00005
Cs1 0.00516 -0.00096 -0.00064
Cs2 0.00002 0.00004 -0.00031
Cs3 -0.00097 -0.00262 0.00368
Cs4 0.00038 0.00024 0.00118
Cs5 0.00021 0.00050 0.00067
Cs6 -0.00127 0.00164 0.00437
Cs7 -0.00027 0.00464 -0.00007
Tl1 -0.00022 -0.00018 0.00055
Tl2 -0.00015 -0.00005 -0.00016
Tl3 -0.00014 0.00056 0.00052
Tl4 0.00013 -0.00032 0.00032
Tl5 -0.00007 -0.00047 0.00026
Tl6 -0.00022 0.00039 0.00090
Tl7 0.00059 -0.00104 0.00057

N3 moved by 0.00103 0.00124 -0.01491
N1 0.00591 0.00322 -0.00520
N2 0.00749 -0.00077 -0.00703
N3 -0.48262 0.16028 1.01884
N4 -0.00674 -0.00403 0.00621
N5 0.00526 0.00274 -0.00883
N6 -0.00344 -0.00287 0.01121
N7 -0.00700 0.00098 0.00924
N8 0.07473 -0.03121 -0.11774
N9 0.41062 -0.13093 -0.90003
K1 0.00012 0.00015 0.00010
K2 -0.00005 0.00004 0.00019
K3 -0.00010 0.00015 0.00022
K4 0.00003 0.00034 0.00042
K5 -0.00586 0.00305 0.00666
K6 0.00009 0.00016 0.00018
Rb1 -0.00004 0.00025 -0.00030
Rb2 -0.00003 -0.00040 -0.00006
Rb3 -0.00014 -0.00006 -0.00019
Rb4 -0.00013 -0.00020 -0.00036
Rb5 0.00469 0.00073 0.00127
Rb6 0.00008 0.00053 -0.00071
Rb7 0.00020 0.00001 0.00010
Cs1 -0.00409 0.00111 -0.00007
Cs2 -0.00014 -0.00021 -0.00002
Cs3 0.00118 0.00240 -0.00456
Cs4 -0.00111 -0.00045 -0.00087
Cs5 0.00085 0.00071 -0.00009
Cs6 0.00115 -0.00200 -0.00442
Cs7 -0.00025 -0.00417 -0.00110
Tl1 -0.00032 -0.00067 -0.00043
Tl2 0.00010 -0.00012 0.00043
Tl3 0.00067 0.00020 -0.00061
Tl4 -0.00036 0.00046 -0.00064
Tl5 -0.00044 -0.00026 0.00020
Tl6 -0.00006 0.00022 -0.00100
Tl7 -0.00024 0.00062 -0.00100

N4 moved by 0.01500 0.00003 0.00001
N1 0.61452 0.19330 -0.51562
N2 0.03011 -0.00363 -0.02858
N3 -0.00910 0.00389 0.02048
N4 -0.63506 -0.19550 0.51983
N5 0.00526 0.00448 -0.01203
N6 -0.00479 -0.00773 0.01323
N7 -0.02796 0.00485 0.02922
N8 0.00721 -0.00073 -0.01260
N9 0.00123 -0.00205 -0.00597
K1 -0.00005 0.00003 0.00015
K2 -0.00021 0.00006 0.00034
K3 0.00010 0.00015 0.00017
K4 -0.00015 0.00040 0.00058
K5 0.00046 -0.00047 -0.00086
K6 0.00016 0.00016 -0.00007
Rb1 -0.00002 0.00008 0.00026
Rb2 -0.00008 -0.00038 0.00000
Rb3 -0.00009 0.00015 0.00007
Rb4 -0.00013 -0.00018 0.00011
Rb5 -0.00097 -0.00054 -0.00025
Rb6 0.01110 0.00397 -0.00978
Rb7 0.00031 -0.00004 0.00030
Cs1 0.01160 -0.01012 0.00047
Cs2 0.00010 -0.00009 0.00027
Cs3 -0.00004 -0.00041 0.00066
Cs4 -0.00036 -0.00048 0.00122
Cs5 0.01595 0.00758 0.01335
Cs6 -0.00770 0.00551 0.00007
Cs7 -0.01078 -0.00216 -0.00745
Tl1 0.00017 -0.00199 -0.00098
Tl2 -0.00060 -0.00021 -0.00046
Tl3 0.00065 0.00151 -0.00132
Tl4 -0.00126 0.00057 -0.00114
Tl5 -0.00005 -0.00063 -0.00016
Tl6 0.00072 0.00017 -0.00097
Tl7 -0.00027 0.00046 -0.00254

N4 moved by -0.01500 -0.00003 -0.00001
N1 -0.64681 -0.20878 0.56314
N2 -0.02665 0.00603 0.02627
N3 -0.00764 0.00192 0.01278
N4 0.66623 0.21077 -0.56675
N5 -0.00553 -0.00786 0.01295
N6 0.00635 0.00931 -0.01277
N7 0.02617 -0.00532 -0.02562
N8 0.00629 -0.00371 -0.01480
N9 0.00134 -0.00001 0.00086
K1 0.00027 0.00030 0.00005
K2 0.00010 0.00002 -0.00012
K3 -0.00026 0.00002 0.00019
K4 0.00022 0.00015 0.00011
K5 -0.00084 0.00030 0.00080
K6 0.00004 -0.00010 -0.00010
Rb1 -0.00008 0.00005 -0.00057
Rb2 0.00000 -0.00021 -0.00008
Rb3 -0.00012 -0.00022 -0.00001
Rb4 -0.00020 -0.00008 -0.00015
Rb5 0.00065 0.00004 -0.00037
Rb6 -0.01135 -0.00321 0.00779
Rb7 0.00005 0.00016 -0.00014
Cs1 -0.01071 0.01044 -0.00118
Cs2 -0.00022 -0.00007 -0.00060
Cs3 0.00005 -0.00003 -0.00119
Cs4 -0.00010 0.00056 -0.00100
Cs5 -0.01504 -0.00663 -0.01315
Cs6 0.00764 -0.00585 -0.00014
Cs7 0.01031 0.00250 0.00629
Tl1 -0.00071 0.00114 0.00111
Tl2 0.00055 0.00004 0.00075
Tl3 -0.00013 -0.00077 0.00123
Tl4 0.00103 -0.00042 0.00082
Tl5 -0.00048 -0.00009 0.00063
Tl6 -0.00102 0.00045 0.00088
Tl7 0.00059 -0.00085 0.00209

N4 moved by -0.00021 0.01500 -0.00001
N1 0.19669 0.07347 -0.17036
N2 0.00803 0.00052 -0.00970
N3 -0.00958 0.00401 0.01878
N4 -0.19879 -0.08339 0.17295
N5 0.00136 -0.00040 -0.00298
N6 -0.00077 -0.00137 0.00433
N7 -0.00826 0.00030 0.00966
N8 0.00650 -0.00144 -0.01236
N9 0.00176 -0.00167 -0.00548
K1 0.00002 0.00008 0.00020
K2 -0.00007 0.00003 0.00023
K3 0.00002 0.00009 0.00017
K4 -0.00007 0.00038 0.00052
K5 0.00002 0.00007 -0.00045
K6 0.00008 0.00015 0.00005
Rb1 -0.00004 0.00009 0.00002
Rb2 -0.00005 -0.00032 -0.00003
Rb3 -0.00011 0.00004 0.00003
Rb4 -0.00016 -0.00019 0.00003
Rb5 -0.00042 -0.00045 -0.00051
Rb6 0.00430 0.00064 -0.00464
Rb7 0.00020 0.00012 0.00015
Cs1 0.00440 -0.00199 -0.00069
Cs2 -0.00011 -0.00007 -0.00007
Cs3 -0.00007 -0.00072 -0.00013
Cs4 -0.00079 0.00101 0.00065
Cs5 0.00598 0.00322 0.00335
Cs6 -0.00613 0.00729 0.00042
Cs7 -0.00286 -0.00001 -0.00220
Tl1 -0.00039 -0.00057 -0.00044
Tl2 -0.00019 0.00013 0.00018
Tl3 0.00036 0.00101 -0.00022
Tl4 0.00010 -0.00007 -0.00017
Tl5 0.00000 -0.00036 0.00001
Tl6 -0.00020 0.00067 -0.00077
Tl7 -0.00071 -0.00031 -0.00057

N4 moved by 0.00021 -0.01500 0.00001
N1 -0.18813 -0.06152 0.16178
N2 -0.00406 0.00173 0.00703
N3 -0.00722 0.00181 0.01449
N4 0.18899 0.07136 -0.16400
N5 -0.00151 -0.00283 0.00368
N6 0.00222 0.00278 -0.00369
N7 0.00604 -0.00069 -0.00566
N8 0.00701 -0.00298 -0.01503
N9 0.00080 -0.00040 0.00033
K1 0.00020 0.00025 0.00000
K2 -0.00003 0.00005 -0.00001
K3 -0.00018 0.00009 0.00020
K4 0.00014 0.00017 0.00018
K5 -0.00039 -0.00026 0.00042
K6 0.00012 -0.00009 -0.00023
Rb1 -0.00005 0.00005 -0.00032
Rb2 -0.00003 -0.00027 -0.00005
Rb3 -0.00010 -0.00012 0.00003
Rb4 -0.00017 -0.00007 -0.00007
Rb5 0.00009 -0.00003 -0.00009
Rb6 -0.00433 0.00027 0.00238
Rb7 0.00016 0.00000 0.00001
Cs1 -0.00326 0.00199 0.00004
Cs2 0.00000 -0.00010 -0.00026
Cs3 0.00011 0.00032 -0.00040
Cs4 -0.00001 -0.00101 -0.00018
Cs5 -0.00486 -0.00197 -0.00263
Cs6 0.00606 -0.00770 -0.00057
Cs7 0.00212 0.00034 0.00081
Tl1 -0.00014 -0.00031 0.00055
Tl2 0.00013 -0.00030 0.00008
Tl3 0.00017 -0.00023 0.00011
Tl4 -0.00033 0.00021 -0.00016
Tl5 -0.00051 -0.00038 0.00045
Tl6 -0.00006 -0.00006 0.00066
Tl7 0.00105 -0.00009 0.00010

N4 moved by -0.00103 -0.00124 0.01491
N1 -0.62593 -0.20105 0.56041
N2 -0.02216 0.00556 0.02437
N3 -0.00715 0.00173 0.01236
N4 0.62545 0.20185 -0.58338
N5 -0.00543 -0.00731 0.01401
N6 0.00645 0.00813 -0.01441
N7 0.02355 -0.00501 -0.02407
N8 0.00684 -0.00343 -0.01594
N9 0.00071 0.00004 0.00240
K1 0.00028 0.00031 0.00000
K2 0.00002 0.00005 -0.00026
K3 -0.00031 0.00000 0.00017
K4 0.00030 0.00012 0.00002
K5 -0.00074 -0.00006 0.00084
K6 0.00002 -0.00012 -0.00018
Rb1 0.00010 0.00005 -0.00058
Rb2 -0.00001 -0.00023 -0.00002
Rb3 -0.00011 -0.00018 0.00004
Rb4 -0.00028 -0.00001 -0.00028
Rb5 0.00041 0.00004 -0.00031
Rb6 -0.01277 -0.00327 0.00670
Rb7 0.00008 0.00016 -0.00020
Cs1 -0.00988 0.00922 -0.00075
Cs2 -0.00023 -0.00001 -0.00105
Cs3 0.00009 0.00016 -0.00074
Cs4 0.00118 0.00081 0.00147
Cs5 -0.00466 -0.00202 -0.00583
Cs6 0.00989 -0.00908 0.00006
Cs7 0.01422 0.00388 0.01708
Tl1 -0.00055 0.00073 0.00127
Tl2 0.00049 0.00002 0.00065
Tl3 -0.00005 -0.00107 0.00118
Tl4 0.00091 -0.00006 0.00072
Tl5 -0.00078 -0.00001 0.00040
Tl6 -0.00070 0.00043 0.00139
Tl7 0.00074 -0.00036 0.00245

N4 moved by 0.00103 0.00124 -0.01491
N1 0.57640 0.18825 -0.53633
N2 0.02567 -0.00322 -0.02665
N3 -0.00963 0.00408 0.02089
N4 -0.57753 -0.18936 0.55960
N5 0.00519 0.00394 -0.01315
N6 -0.00493 -0.00654 0.01494
N7 -0.02532 0.00451 0.02766
N8 0.00662 -0.00103 -0.01141
N9 0.00188 -0.00209 -0.00755
K1 -0.00007 0.00002 0.00019
K2 -0.00012 0.00004 0.00049
K3 0.00015 0.00018 0.00019
K4 -0.00023 0.00043 0.00068
K5 0.00035 -0.00010 -0.00088
K6 0.00017 0.00018 0.00002
Rb1 -0.00019 0.00008 0.00027
Rb2 -0.00007 -0.00036 -0.00005
Rb3 -0.00009 0.00011 0.00002
Rb4 -0.00006 -0.00025 0.00024
Rb5 -0.00073 -0.00053 -0.00031
Rb6 0.01246 0.00405 -0.00879
Rb7 0.00027 -0.00004 0.00036
Cs1 0.01094 -0.00916 -0.00004
Cs2 0.00011 -0.00016 0.00075
Cs3 -0.00007 -0.00058 0.00019
Cs4 -0.00156 -0.00069 -0.00141
Cs5 0.00564 0.00315 0.00623
Cs6 -0.01001 0.00880 -0.00021
Cs7 -0.01443 -0.00340 -0.01779
Tl1 0.00003 -0.00157 -0.00114
Tl2 -0.00054 -0.00019 -0.00037
Tl3 0.00056 0.00182 -0.00127
Tl4 -0.00111 0.00019 -0.00104
Tl5 0.00026 -0.00071 0.00006
Tl6 0.00041 0.00019 -0.00150
Tl7 -0.00040 -0.00005 -0.00289

N5 moved by 0.01500 0.00003 0.00001
N1 -0.00287 -0.00097 0.00191
N2 -0.00956 0.00673 0.01290
N3 -0.00277 0.00622 0.01192
N4 0.00243 -0.00035 -0.00242
N5 -0.18206 -0.16201 0.41521
N6 0.17775 0.15175 -0.41937
N7 0.00772 -0.00570 -0.00933
N8 0.00819 -0.00178 -0.01508
N9 -0.00114 0.00027 0.00431
K1 0.00018 0.00022 0.00005
K2 -0.00005 0.00008 0.00000
K3 -0.00011 0.00008 0.00022
K4 0.00010 0.00021 0.00016
K5 -0.00109 0.00026 0.00035
K6 0.00007 -0.00003 -0.00025
Rb1 -0.00014 0.00013 -0.00023
Rb2 -0.00013 -0.00032 -0.00007
Rb3 -0.00008 -0.00007 0.00013
Rb4 -0.00002 -0.00015 -0.00034
Rb5 0.00138 -0.00174 0.00296
Rb6 0.00265 0.00879 0.00471
Rb7 0.00016 0.00004 -0.00001
Cs1 0.00328 -0.00549 -0.00125
Cs2 -0.00012 0.00002 -0.00029
Cs3 -0.00076 -0.00151 -0.00435
Cs4 -0.00071 -0.00061 0.00013
Cs5 0.00209 0.00490 -0.00448
Cs6 -0.00205 0.00049 -0.00031
Cs7 -0.00101 -0.00048 -0.00034
Tl1 0.00005 -0.00035 0.00060
Tl2 -0.00004 -0.00008 0.00014
Tl3 0.00027 0.00037 0.00036
Tl4 0.00009 0.00000 0.00079
Tl5 -0.00032 -0.00024 0.00027
Tl6 -0.00025 0.00053 0.00024
Tl7 -0.00111 0.00081 0.00074

N5 moved by -0.01500 -0.00003 -0.00001
N1 0.00761 0.00452 -0.00648
N2 0.01344 -0.00440 -0.01581
N3 -0.01407 -0.00050 0.02142
N4 -0.00836 -0.00337 0.00726
N5 0.19137 0.15609 -0.40680
N6 -0.18555 -0.14755 0.41245
N7 -0.00988 0.00537 0.01356
N8 0.00526 -0.00270 -0.01229
N9 0.00368 -0.00241 -0.00956
K1 0.00004 0.00011 0.00014
K2 -0.00005 0.00000 0.00022
K3 -0.00004 0.00010 0.00014
K4 -0.00004 0.00034 0.00054
K5 0.00073 -0.00042 -0.00040
K6 0.00013 0.00009 0.00009
Rb1 0.00005 0.00001 -0.00009
Rb2 0.00006 -0.00027 -0.00001
Rb3 -0.00013 -0.00001 -0.00008
Rb4 -0.00032 -0.00012 0.00030
Rb5 -0.00167 0.00132 -0.00371
Rb6 -0.00287 -0.00803 -0.00696
Rb7 0.00020 0.00008 0.00017
Cs1 -0.00230 0.00570 0.00053
Cs2 0.00000 -0.00019 -0.00004
Cs3 0.00079 0.00113 0.00391
Cs4 0.00006 0.00059 0.00027
Cs5 -0.00104 -0.00378 0.00511
Cs6 0.00193 -0.00082 0.00020
Cs7 0.00046 0.00081 -0.00084
Tl1 -0.00060 -0.00050 -0.00048
Tl2 -0.00001 -0.00009 0.00012
Tl3 0.00026 0.00041 -0.00045
Tl4 -0.00033 0.00015 -0.00111
Tl5 -0.00021 -0.00050 0.00020
Tl6 -0.00002 0.00006 -0.00033
Tl7 0.00147 -0.00123 -0.00120

N5 moved by -0.00021 0.01500 -0.00001
N1 -0.00370 0.00014 0.00225
N2 -0.00301 -0.00567 0.01063
N3 -0.00223 0.00622 0.01304
N4 0.00317 -0.00058 -0.00267
N5 -0.15766 -0.17886 0.38870
N6 0.14852 0.16009 -0.38287
N7 0.00857 0.00914 -0.01884
N8 0.00752 -0.00186 -0.01502
N9 -0.00089 0.00135 0.00394
K1 0.00020 0.00023 0.00007
K2 -0.00006 0.00010 0.00013
K3 -0.00018 0.00009 0.00020
K4 0.00013 0.00022 0.00020
K5 -0.00100 0.00003 0.00062
K6 0.00005 -0.00006 -0.00029
Rb1 -0.00015 0.00010 -0.00026
Rb2 -0.00015 -0.00033 -0.00014
Rb3 -0.00002 -0.00001 -0.00001
Rb4 -0.00006 -0.00019 -0.00006
Rb5 -0.00020 0.00038 0.00186
Rb6 0.00334 0.01121 0.00639
Rb7 0.00014 0.00005 -0.00005
Cs1 0.00234 -0.00551 -0.00076
Cs2 -0.00013 0.00003 -0.00025
Cs3 -0.00051 -0.00091 -0.00345
Cs4 -0.00045 -0.00072 0.00043
Cs5 0.00234 0.00422 -0.00395
Cs6 -0.00522 0.00171 -0.00136
Cs7 -0.00053 -0.00067 -0.00067
Tl1 0.00016 -0.00048 0.00049
Tl2 0.00001 0.00010 0.00050
Tl3 0.00037 -0.00002 0.00034
Tl4 -0.00004 0.00001 0.00053
Tl5 -0.00033 -0.00033 0.00043
Tl6 -0.00019 0.00040 0.00008
Tl7 -0.00013 0.00039 -0.00022

N5 moved by 0.00021 -0.01500 0.00001
N1 0.00844 0.00345 -0.00677
N2 0.00697 0.00807 -0.01345
N3 -0.01471 -0.00049 0.02035
N4 -0.00903 -0.00314 0.00745
N5 0.15565 0.18520 -0.38351
N6 -0.14521 -0.16849 0.37894
N7 -0.01087 -0.00929 0.02277
N8 0.00592 -0.00258 -0.01230
N9 0.00346 -0.00354 -0.00933
K1 0.00002 0.00010 0.00013
K2 -0.00004 -0.00001 0.00009
K3 0.00003 0.00008 0.00016
K4 -0.00007 0.00032 0.00050
K5 0.00061 -0.00020 -0.00067
K6 0.00015 0.00012 0.00013
Rb1 0.00006 0.00004 -0.00005
Rb2 0.00008 -0.00026 0.00007
Rb3 -0.00018 -0.00007 0.00007
Rb4 -0.00028 -0.00008 0.00004
Rb5 -0.00011 -0.00091 -0.00245
Rb6 -0.00346 -0.01030 -0.00842
Rb7 0.00022 0.00007 0.00021
Cs1 -0.00135 0.00574 0.00002
Cs2 0.00001 -0.00020 -0.00007
Cs3 0.00058 0.00056 0.00306
Cs4 -0.00021 0.00069 -0.00004
Cs5 -0.00129 -0.00310 0.00459
Cs6 0.00526 -0.00208 0.00126
Cs7 -0.00003 0.00103 -0.00050
Tl1 -0.00071 -0.00036 -0.00037
Tl2 -0.00006 -0.00027 -0.00023
Tl3 0.00015 0.00078 -0.00044
Tl4 -0.00020 0.00013 -0.00087
Tl5 -0.00019 -0.00040 0.00004
Tl6 -0.00008 0.00019 -0.00018
Tl7 0.00050 -0.00082 -0.00026

N5 moved by -0.00103 -0.00124 0.01491
N1 0.01695 0.00698 -0.01414
N2 0.03109 0.00096 -0.03164
N3 -0.01822 -0.00131 0.02549
N4 -0.01616 -0.00552 0.01551
N5 0.40857 0.38922 -1.04024
N6 -0.40851 -0.38252 1.03250
N7 -0.03137 -0.00109 0.03466
N8 0.00164 -0.00284 -0.00783
N9 0.00955 -0.00262 -0.01712
K1 -0.00011 -0.00005 0.00020
K2 -0.00017 -0.00003 0.00029
K3 0.00021 0.00017 0.00014
K4 -0.00028 0.00048 0.00079
K5 0.00094 -0.00049 -0.00141
K6 0.00030 0.00028 0.00050
Rb1 0.00028 -0.00011 0.00005
Rb2 0.00019 -0.00024 0.00028
Rb3 -0.00023 0.00002 -0.00002
Rb4 -0.00052 -0.00009 0.00058
Rb5 0.00018 0.00380 -0.00686
Rb6 -0.00424 -0.01187 -0.00884
Rb7 0.00026 0.00010 0.00036
Cs1 -0.00553 0.01579 0.00271
Cs2 0.00017 -0.00041 -0.00002
Cs3 0.00280 0.00413 0.01053
Cs4 0.00038 0.00175 -0.00056
Cs5 -0.00556 -0.00853 0.00812
Cs6 0.01477 -0.00421 0.00403
Cs7 0.00145 0.00141 -0.00092
Tl1 -0.00107 -0.00059 -0.00113
Tl2 -0.00004 -0.00032 -0.00064
Tl3 0.00047 0.00071 -0.00107
Tl4 -0.00076 0.00040 -0.00213
Tl5 -0.00011 -0.00050 -0.00015
Tl6 0.00012 -0.00030 -0.00050
Tl7 0.00258 -0.00255 -0.00153

N5 moved by 0.00103 0.00124 -0.01491
N1 -0.01237 -0.00342 0.00969
N2 -0.02779 0.00177 0.02912
N3 0.00170 0.00721 0.00758
N4 0.01043 0.00185 -0.01087
N5 -0.46311 -0.44308 1.14823
N6 0.46455 0.43441 -1.13958
N7 0.02959 0.00050 -0.03076
N8 0.01187 -0.00168 -0.01972
N9 -0.00720 0.00060 0.01236
K1 0.00034 0.00039 0.00000
K2 0.00007 0.00011 -0.00007
K3 -0.00038 0.00000 0.00023
K4 0.00035 0.00006 -0.00010
K5 -0.00139 0.00036 0.00131
K6 -0.00011 -0.00023 -0.00068
Rb1 -0.00037 0.00025 -0.00035
Rb2 -0.00027 -0.00035 -0.00035
Rb3 0.00002 -0.00010 0.00008
Rb4 0.00018 -0.00017 -0.00062
Rb5 -0.00055 -0.00448 0.00666
Rb6 0.00416 0.01280 0.00678
Rb7 0.00010 0.00002 -0.00020
Cs1 0.00662 -0.01584 -0.00337
Cs2 -0.00029 0.00024 -0.00031
Cs3 -0.00283 -0.00461 -0.01119
Cs4 -0.00106 -0.00181 0.00095
Cs5 0.00682 0.00988 -0.00770
Cs6 -0.01504 0.00386 -0.00409
Cs7 -0.00205 -0.00109 -0.00023
Tl1 0.00055 -0.00025 0.00127
Tl2 -0.00002 0.00014 0.00091
Tl3 0.00005 0.00006 0.00099
Tl4 0.00054 -0.00027 0.00185
Tl5 -0.00042 -0.00021 0.00063
Tl6 -0.00040 0.00091 0.00042
Tl7 -0.00228 0.00218 0.00109

N6 moved by 0.01500 0.00003 0.00001
N1 0.00799 0.00388 -0.00643
N2 0.01468 -0.00989 -0.01639
N3 -0.01210 0.00142 0.02051
N4 -0.00853 -0.00341 0.00762
N5 0.18622 0.14610 -0.40865
N6 -0.19902 -0.14146 0.41718
N7 -0.00633 0.00739 0.01055
N8 0.00509 -0.00227 -0.01207
N9 0.00380 -0.00183 -0.00816
K1 0.00004 0.00011 0.00012
K2 -0.00005 -0.00006 0.00025
K3 -0.00003 0.00010 0.00010
K4 -0.00004 0.00036 0.00053
K5 0.00030 -0.00043 0.00001
K6 0.00012 0.00008 0.00002
Rb1 0.00005 0.00003 -0.00014
Rb2 0.00005 -0.00028 0.00001
Rb3 -0.00012 0.00000 -0.00008
Rb4 -0.00033 -0.00015 0.00023
Rb5 -0.00015 0.00199 -0.00488
Rb6 -0.00115 -0.00537 -0.00534
Rb7 0.00017 0.00012 0.00013
Cs1 -0.00097 0.00566 0.00039
Cs2 0.00006 -0.00014 -0.00003
Cs3 0.00158 0.00155 0.00445
Cs4 -0.00034 0.00065 -0.00025
Cs5 0.00130 -0.00125 0.00253
Cs6 0.00626 -0.00217 0.00082
Cs7 -0.00007 0.00105 -0.00049
Tl1 -0.00042 -0.00044 -0.00040
Tl2 0.00009 -0.00002 0.00029
Tl3 0.00006 0.00054 -0.00040
Tl4 -0.00010 -0.00004 -0.00124
Tl5 -0.00013 -0.00049 0.00003
Tl6 0.00010 0.00031 -0.00024
Tl7 0.00195 -0.00163 -0.00061

N6 moved by -0.01500 -0.00003 -0.00001
N1 -0.00322 -0.00035 0.00188
N2 -0.01070 0.01225 0.01348
N3 -0.00474 0.00433 0.01282
N4 0.00263 -0.00026 -0.00280
N5 -0.17707 -0.15221 0.41708
N6 0.19125 0.14545 -0.42400
N7 0.00403 -0.00750 -0.00636
N8 0.00838 -0.00214 -0.01526
N9 -0.00120 -0.00028 0.00286
K1 0.00018 0.00022 0.00007
K2 -0.00005 0.00014 -0.00003
K3 -0.00013 0.00008 0.00026
K4 0.00011 0.00019 0.00017
K5 -0.00069 0.00027 -0.00006
K6 0.00008 -0.00002 -0.00019
Rb1 -0.00014 0.00011 -0.00017
Rb2 -0.00012 -0.00031 -0.00008
Rb3 -0.00008 -0.00008 0.00014
Rb4 -0.00001 -0.00011 -0.00027
Rb5 -0.00012 -0.00243 0.00417
Rb6 0.00101 0.00605 0.00302
Rb7 0.00019 0.00000 0.00003
Cs1 0.00199 -0.00537 -0.00110
Cs2 -0.00017 -0.00003 -0.00031
Cs3 -0.00156 -0.00196 -0.00496
Cs4 -0.00034 -0.00066 0.00063
Cs5 -0.00015 0.00240 -0.00195
Cs6 -0.00653 0.00182 -0.00089
Cs7 -0.00050 -0.00071 -0.00067
Tl1 -0.00012 -0.00041 0.00052
Tl2 -0.00014 -0.00014 -0.00003
Tl3 0.00046 0.00023 0.00031
Tl4 -0.00014 0.00017 0.00091
Tl5 -0.00039 -0.00024 0.00044
Tl6 -0.00037 0.00029 0.00015
Tl7 -0.00159 0.00119 0.00016

N6 moved by -0.00021 0.01500 -0.00001
N1 0.01008 0.00446 -0.00828
N2 0.00813 0.00836 -0.01317
N3 -0.01156 0.00183 0.01996
N4 -0.01145 -0.00406 0.00899
N5 0.14633 0.16756 -0.37775
N6 -0.13922 -0.17635 0.37479
N7 -0.01484 -0.00065 0.02032
N8 0.00588 -0.00293 -0.01273
N9 0.00300 -0.00221 -0.00703
K1 0.00003 0.00009 0.00013
K2 -0.00005 -0.00002 0.00009
K3 0.00004 0.00011 0.00018
K4 -0.00008 0.00032 0.00049
K5 0.00029 -0.00022 -0.00050
K6 0.00014 0.00009 0.00003
Rb1 0.00003 0.00007 -0.00011
Rb2 0.00006 -0.00030 0.00008
Rb3 -0.00015 -0.00002 0.00002
Rb4 -0.00029 -0.00013 0.00015
Rb5 0.00069 0.00226 -0.00618
Rb6 -0.00117 -0.00491 -0.00417
Rb7 0.00024 0.00003 0.00024
Cs1 -0.00200 0.00573 0.00001
Cs2 0.00009 -0.00021 0.00014
Cs3 0.00096 0.00133 0.00418
Cs4 0.00021 0.00067 -0.00010
Cs5 0.00007 -0.00009 0.00251
Cs6 0.00475 -0.00144 0.00095
Cs7 0.00029 0.00098 -0.00054
Tl1 -0.00071 -0.00067 -0.00040
Tl2 -0.00003 -0.00021 -0.00038
Tl3 0.00017 0.00116 -0.00063
Tl4 -0.00033 0.00011 -0.00073
Tl5 -0.00030 -0.00042 0.00008
Tl6 0.00006 0.00016 -0.00017
Tl7 0.00068 -0.00049 -0.00050

N6 moved by 0.00021 -0.01500 0.00001
N1 -0.00523 -0.00082 0.00363
N2 -0.00448 -0.00570 0.01040
N3 -0.00530 0.00392 0.01340
N4 0.00545 0.00029 -0.00410
N5 -0.14839 -0.16103 0.38323
N6 0.14269 0.16771 -0.37892
N7 0.01254 0.00030 -0.01608
N8 0.00756 -0.00149 -0.01458
N9 -0.00037 0.00007 0.00169
K1 0.00019 0.00024 0.00006
K2 -0.00005 0.00010 0.00013
K3 -0.00019 0.00007 0.00018
K4 0.00014 0.00023 0.00021
K5 -0.00068 0.00005 0.00045
K6 0.00006 -0.00004 -0.00020
Rb1 -0.00012 0.00007 -0.00020
Rb2 -0.00013 -0.00029 -0.00016
Rb3 -0.00005 -0.00005 0.00004
Rb4 -0.00005 -0.00014 -0.00018
Rb5 -0.00100 -0.00268 0.00549
Rb6 0.00093 0.00557 0.00192
Rb7 0.00012 0.00009 -0.00008
Cs1 0.00300 -0.00561 -0.00071
Cs2 -0.00020 0.00004 -0.00046
Cs3 -0.00090 -0.00167 -0.00460
Cs4 -0.00085 -0.00070 0.00048
Cs5 0.00107 0.00133 -0.00194
Cs6 -0.00466 0.00111 -0.00105
Cs7 -0.00084 -0.00064 -0.00063
Tl1 0.00017 -0.00019 0.00051
Tl2 -0.00001 0.00004 0.00063
Tl3 0.00036 -0.00040 0.00052
Tl4 0.00007 0.00005 0.00042
Tl5 -0.00023 -0.00032 0.00040
Tl6 -0.00032 0.00043 0.00008
Tl7 -0.00028 0.00005 0.00000

N6 moved by -0.00103 -0.00124 0.01491
N1 -0.01350 -0.00378 0.01052
N2 -0.03163 0.01045 0.02834
N3 0.00316 0.00799 0.00624
N4 0.01110 0.00259 -0.01196
N5 -0.46695 -0.43600 1.14000
N6 0.47260 0.43105 -1.16288
N7 0.02928 -0.01032 -0.02235
N8 0.01159 -0.00242 -0.02098
N9 -0.00787 0.00172 0.01513
K1 0.00032 0.00036 -0.00003
K2 0.00009 0.00015 -0.00009
K3 -0.00036 0.00000 0.00019
K4 0.00037 0.00006 -0.00017
K5 -0.00107 0.00036 0.00145
K6 -0.00013 -0.00025 -0.00073
Rb1 -0.00029 0.00025 -0.00030
Rb2 -0.00020 -0.00036 -0.00027
Rb3 -0.00002 -0.00011 0.00014
Rb4 0.00011 -0.00017 -0.00058
Rb5 -0.00208 -0.00744 0.01405
Rb6 0.00618 0.01704 0.01040
Rb7 0.00012 0.00002 -0.00025
Cs1 0.00673 -0.01619 -0.00215
Cs2 -0.00036 0.00030 -0.00046
Cs3 -0.00211 -0.00340 -0.00831
Cs4 -0.00120 -0.00176 0.00096
Cs5 0.00447 0.00486 -0.00055
Cs6 -0.01441 0.00355 -0.00328
Cs7 -0.00206 -0.00094 -0.00023
Tl1 0.00070 -0.00029 0.00139
Tl2 0.00000 0.00025 0.00096
Tl3 0.00006 -0.00019 0.00125
Tl4 0.00056 -0.00022 0.00222
Tl5 -0.00051 -0.00021 0.00062
Tl6 -0.00052 0.00099 0.00064
Tl7 -0.00213 0.00207 0.00112

N6 moved by 0.00103 0.00124 -0.01491
N1 0.01820 0.00740 -0.01503
N2 0.03517 -0.00820 -0.03091
N3 -0.01972 -0.00212 0.02690
N4 -0.01692 -0.00631 0.01672
N5 0.41225 0.38180 -1.03158
N6 -0.41677 -0.37927 1.05616
N7 -0.03111 0.01022 0.02597
N8 0.00194 -0.00201 -0.00642
N9 0.01028 -0.00380 -0.02007
K1 -0.00010 -0.00003 0.00023
K2 -0.00019 -0.00007 0.00032
K3 0.00020 0.00018 0.00017
K4 -0.00030 0.00048 0.00087
K5 0.00064 -0.00050 -0.00151
K6 0.00032 0.00031 0.00057
Rb1 0.00019 -0.00011 -0.00001
Rb2 0.00012 -0.00023 0.00019
Rb3 -0.00018 0.00003 -0.00008
Rb4 -0.00044 -0.00010 0.00054
Rb5 0.00175 0.00681 -0.01446
Rb6 -0.00623 -0.01590 -0.01234
Rb7 0.00024 0.00010 0.00042
Cs1 -0.00564 0.01619 0.00135
Cs2 0.00024 -0.00047 0.00015
Cs3 0.00211 0.00297 0.00768
Cs4 0.00053 0.00170 -0.00058
Cs5 -0.00325 -0.00346 0.00082
Cs6 0.01420 -0.00387 0.00311
Cs7 0.00145 0.00126 -0.00091
Tl1 -0.00124 -0.00053 -0.00126
Tl2 -0.00006 -0.00043 -0.00069
Tl3 0.00045 0.00094 -0.00135
Tl4 -0.00076 0.00034 -0.00254
Tl5 -0.00001 -0.00050 -0.00014
Tl6 0.00024 -0.00039 -0.00073
Tl7 0.00245 -0.00245 -0.00154

N7 moved by 0.01500 0.00003 0.00001
N1 0.02878 0.00955 -0.02302
N2 0.51627 -0.09370 -0.56305
N3 -0.01330 0.00830 0.02281
N4 -0.02991 -0.00937 0.02445
N5 0.00866 0.00820 -0.02883
N6 -0.00436 -0.01300 0.02911
N7 -0.53285 0.09421 0.57236
N8 0.00464 -0.00170 -0.00779
N9 0.00713 -0.00253 -0.01514
K1 0.00003 0.00006 0.00012
K2 -0.00012 0.00003 0.00034
K3 0.00003 0.00016 0.00020
K4 -0.00006 0.00041 0.00057
K5 0.00053 -0.00056 -0.00031
K6 0.00023 0.00013 -0.00004
Rb1 0.00005 0.00009 0.00021
Rb2 0.00000 -0.00037 -0.00001
Rb3 -0.00012 0.00006 0.00006
Rb4 -0.00029 -0.00020 0.00038
Rb5 -0.00070 -0.00052 -0.00112
Rb6 -0.00904 0.00475 -0.00945
Rb7 0.00028 -0.00003 0.00034
Cs1 -0.00584 -0.00594 0.00141
Cs2 0.00004 -0.00005 0.00059
Cs3 -0.00006 0.00028 0.00076
Cs4 0.01094 -0.00436 0.00834
Cs5 0.00070 0.00238 0.00126
Cs6 0.00828 0.00645 0.00082
Cs7 0.00994 -0.00217 -0.00866
Tl1 -0.00051 -0.00148 -0.00113
Tl2 -0.00009 -0.00016 0.00002
Tl3 0.00072 0.00075 -0.00136
Tl4 -0.00099 0.00069 -0.00101
Tl5 -0.00003 -0.00034 0.00001
Tl6 0.00039 -0.00011 -0.00076
Tl7 0.00066 0.00009 -0.00250

N7 moved by -0.01500 -0.00003 -0.00001
N1 -0.02421 -0.00607 0.01854
N2 -0.53334 0.10426 0.60868
N3 -0.00348 -0.00251 0.01043
N4 0.02416 0.00566 -0.01968
N5 -0.00892 -0.01146 0.02960
N6 0.00595 0.01446 -0.02857
N7 0.55152 -0.10277 -0.61634
N8 0.00884 -0.00275 -0.01960
N9 -0.00457 0.00050 0.01000
K1 0.00019 0.00028 0.00007
K2 0.00002 0.00006 -0.00012
K3 -0.00020 0.00001 0.00016
K4 0.00012 0.00013 0.00013
K5 -0.00091 0.00040 0.00029
K6 -0.00003 -0.00008 -0.00013
Rb1 -0.00014 0.00004 -0.00052
Rb2 -0.00008 -0.00022 -0.00006
Rb3 -0.00009 -0.00014 0.00000
Rb4 -0.00005 -0.00007 -0.00041
Rb5 0.00039 0.00004 0.00050
Rb6 0.00887 -0.00391 0.00725
Rb7 0.00008 0.00015 -0.00018
Cs1 0.00685 0.00606 -0.00214
Cs2 -0.00015 -0.00012 -0.00094
Cs3 0.00010 -0.00070 -0.00131
Cs4 -0.01170 0.00447 -0.00815
Cs5 0.00064 -0.00129 -0.00085
Cs6 -0.00850 -0.00689 -0.00088
Cs7 -0.01051 0.00254 0.00753
Tl1 -0.00001 0.00064 0.00128
Tl2 0.00004 -0.00001 0.00025
Tl3 -0.00021 0.00002 0.00127
Tl4 0.00077 -0.00056 0.00070
Tl5 -0.00049 -0.00039 0.00047
Tl6 -0.00067 0.00072 0.00067
Tl7 -0.00031 -0.00051 0.00206

N7 moved by -0.00021 0.01500 -0.00001
N1 -0.00240 0.00140 0.00281
N2 -0.10293 0.03823 0.11288
N3 -0.00742 0.00266 0.01542
N4 0.00235 -0.00119 -0.00221
N5 -0.00561 0.00725 0.00018
N6 0.00814 0.00037 -0.00957
N7 0.10083 -0.05215 -0.10466
N8 0.00640 -0.00185 -0.01379
N9 0.00070 -0.00141 -0.00072
K1 0.00020 0.00025 0.00005
K2 -0.00003 0.00006 0.00007
K3 -0.00020 0.00005 0.00015
K4 0.00013 0.00023 0.00028
K5 -0.00050 -0.00004 0.00017
K6 0.00006 -0.00003 -0.00015
Rb1 -0.00009 0.00006 -0.00029
Rb2 -0.00004 -0.00028 -0.00007
Rb3 -0.00009 -0.00007 0.00000
Rb4 -0.00017 -0.00009 -0.00008
Rb5 -0.00012 -0.00047 0.00062
Rb6 0.00238 0.00033 -0.00037
Rb7 0.00011 0.00009 -0.00007
Cs1 0.00443 0.00448 -0.00076
Cs2 -0.00015 -0.00001 -0.00047
Cs3 0.00049 -0.00132 -0.00061
Cs4 -0.00327 0.00139 -0.00133
Cs5 0.00124 0.00226 -0.00075
Cs6 -0.00222 -0.00074 -0.00017
Cs7 -0.00255 0.00023 0.00149
Tl1 -0.00001 -0.00007 0.00069
Tl2 0.00017 0.00008 0.00071
Tl3 0.00037 0.00015 0.00035
Tl4 -0.00008 -0.00024 -0.00020
Tl5 -0.00009 -0.00012 0.00054
Tl6 -0.00010 0.00056 -0.00003
Tl7 0.00007 -0.00003 -0.00011

N7 moved by 0.00021 -0.01500 0.00001
N1 0.00738 0.00215 -0.00750
N2 0.11435 -0.04180 -0.12471
N3 -0.00940 0.00325 0.01792
N4 -0.00856 -0.00252 0.00717
N5 0.00572 -0.01078 0.00023
N6 -0.00690 0.00075 0.01093
N7 -0.11076 0.05810 0.11760
N8 0.00704 -0.00259 -0.01348
N9 0.00196 -0.00069 -0.00461
K1 0.00002 0.00008 0.00014
K2 -0.00007 0.00002 0.00015
K3 0.00004 0.00013 0.00021
K4 -0.00007 0.00032 0.00042
K5 0.00012 -0.00013 -0.00020
K6 0.00013 0.00009 -0.00002
Rb1 0.00000 0.00008 -0.00002
Rb2 -0.00004 -0.00031 0.00000
Rb3 -0.00012 -0.00001 0.00006
Rb4 -0.00017 -0.00018 0.00005
Rb5 -0.00020 -0.00002 -0.00122
Rb6 -0.00265 0.00052 -0.00197
Rb7 0.00025 0.00002 0.00023
Cs1 -0.00338 -0.00433 0.00003
Cs2 0.00003 -0.00016 0.00014
Cs3 -0.00048 0.00090 0.00007
Cs4 0.00271 -0.00148 0.00183
Cs5 -0.00015 -0.00108 0.00126
Cs6 0.00220 0.00051 0.00011
Cs7 0.00212 0.00009 -0.00276
Tl1 -0.00053 -0.00077 -0.00057
Tl2 -0.00022 -0.00026 -0.00044
Tl3 0.00016 0.00063 -0.00046
Tl4 -0.00017 0.00039 -0.00011
Tl5 -0.00044 -0.00061 -0.00006
Tl6 -0.00017 0.00004 -0.00007
Tl7 0.00026 -0.00038 -0.00037

N7 moved by -0.00103 -0.00124 0.01491
N1 -0.02557 -0.00813 0.02213
N2 -0.64377 0.12172 0.75844
N3 -0.00286 -0.00442 0.00870
N4 0.02587 0.00666 -0.02215
N5 -0.01162 -0.02386 0.03252
N6 0.00896 0.01973 -0.02289
N7 0.65167 -0.11270 -0.78834
N8 0.00976 -0.00312 -0.02090
N9 -0.00609 0.00170 0.01244
K1 0.00023 0.00033 0.00003
K2 0.00008 0.00009 -0.00027
K3 -0.00026 0.00000 0.00016
K4 0.00022 0.00008 0.00001
K5 -0.00110 0.00048 0.00061
K6 -0.00006 -0.00013 -0.00015
Rb1 -0.00023 0.00012 -0.00047
Rb2 -0.00006 -0.00027 -0.00001
Rb3 -0.00008 -0.00017 0.00000
Rb4 0.00001 -0.00009 -0.00040
Rb5 0.00068 0.00047 0.00080
Rb6 0.01355 -0.00415 0.01214
Rb7 0.00004 0.00016 -0.00033
Cs1 0.01028 0.00884 -0.00174
Cs2 -0.00014 -0.00003 -0.00131
Cs3 0.00046 -0.00159 -0.00244
Cs4 -0.00865 0.00380 -0.00628
Cs5 0.00305 -0.00037 0.00423
Cs6 -0.00993 -0.00821 -0.00126
Cs7 -0.01383 0.00304 0.00728
Tl1 0.00050 0.00078 0.00193
Tl2 0.00025 0.00015 0.00050
Tl3 -0.00054 -0.00019 0.00149
Tl4 0.00110 -0.00103 0.00127
Tl5 -0.00045 -0.00066 0.00052
Tl6 -0.00088 0.00115 0.00094
Tl7 -0.00054 -0.00018 0.00279

N7 moved by 0.00103 0.00124 -0.01491
N1 0.03015 0.01154 -0.02650
N2 0.58382 -0.10444 -0.70952
N3 -0.01385 0.01018 0.02455
N4 -0.03153 -0.01026 0.02679
N5 0.01139 0.02064 -0.03196
N6 -0.00730 -0.01860 0.02358
N7 -0.59055 0.09782 0.74076
N8 0.00372 -0.00134 -0.00648
N9 0.00862 -0.00371 -0.01754
K1 -0.00002 0.00000 0.00017
K2 -0.00018 -0.00001 0.00050
K3 0.00010 0.00018 0.00020
K4 -0.00016 0.00047 0.00068
K5 0.00072 -0.00064 -0.00063
K6 0.00026 0.00019 -0.00002
Rb1 0.00013 0.00002 0.00015
Rb2 -0.00002 -0.00032 -0.00006
Rb3 -0.00013 0.00010 0.00006
Rb4 -0.00035 -0.00018 0.00036
Rb5 -0.00100 -0.00098 -0.00138
Rb6 -0.01347 0.00487 -0.01389
Rb7 0.00032 -0.00004 0.00049
Cs1 -0.00922 -0.00875 0.00092
Cs2 0.00002 -0.00013 0.00101
Cs3 -0.00044 0.00119 0.00189
Cs4 0.00798 -0.00384 0.00662
Cs5 -0.00170 0.00144 -0.00393
Cs6 0.00978 0.00790 0.00108
Cs7 0.01312 -0.00263 -0.00840
Tl1 -0.00103 -0.00160 -0.00180
Tl2 -0.00032 -0.00033 -0.00023
Tl3 0.00105 0.00095 -0.00158
Tl4 -0.00131 0.00115 -0.00157
Tl5 -0.00006 -0.00006 -0.00005
Tl6 0.00059 -0.00054 -0.00104
Tl7 0.00086 -0.00023 -0.00323

N8 moved by 0.01500 0.00003 0.00001
N1 0.00200 0.00161 -0.00171
N2 0.00377 0.00102 -0.00356
N3 -0.01777 -0.01135 -0.05590
N4 -0.00248 -0.00210 0.00252
N5 0.00132 -0.00086 -0.00450
N6 -0.00087 -0.00010 0.00488
N7 -0.00302 -0.00058 0.00469
N8 -0.28754 0.08717 0.45705
N9 0.29749 -0.07664 -0.40509
K1 0.00013 0.00017 0.00010
K2 -0.00010 0.00004 0.00013
K3 -0.00009 0.00010 0.00022
K4 0.00004 0.00030 0.00036
K5 0.00351 -0.00120 -0.00237
K6 0.00011 0.00007 -0.00001
Rb1 0.00004 0.00013 -0.00025
Rb2 0.00000 -0.00032 -0.00003
Rb3 -0.00016 -0.00005 0.00000
Rb4 -0.00021 -0.00017 -0.00008
Rb5 0.00677 0.00184 0.00508
Rb6 0.00022 0.00035 -0.00099
Rb7 0.00018 0.00003 0.00009
Cs1 -0.00387 0.00020 -0.00094
Cs2 -0.00005 -0.00015 -0.00011
Cs3 -0.00156 -0.00169 0.00242
Cs4 0.00068 0.00236 0.00129
Cs5 0.00076 0.00061 0.00020
Cs6 0.00147 -0.00056 -0.00182
Cs7 -0.00012 -0.00043 -0.00092
Tl1 -0.00018 -0.00054 0.00007
Tl2 0.00005 -0.00013 0.00028
Tl3 0.00042 0.00043 -0.00033
Tl4 -0.00025 0.00027 -0.00035
Tl5 -0.00045 -0.00031 0.00041
Tl6 -0.00014 0.00015 -0.00043
Tl7 -0.00007 0.00035 -0.00042

N8 moved by -0.01500 -0.00003 -0.00001
N1 0.00267 0.00191 -0.00283
N2 -0.00018 0.00134 0.00120
N3 -0.00042 0.01696 0.08747
N4 -0.00341 -0.00161 0.00228
N5 -0.00161 -0.00249 0.00543
N6 0.00242 0.00162 -0.00444
N7 0.00117 0.00011 -0.00102
N8 0.30213 -0.08791 -0.46539
N9 -0.29464 0.07083 0.38205
K1 0.00009 0.00017 0.00010
K2 0.00000 0.00005 0.00009
K3 -0.00007 0.00007 0.00014
K4 0.00003 0.00025 0.00033
K5 -0.00405 0.00116 0.00261
K6 0.00008 -0.00001 -0.00016
Rb1 -0.00013 0.00001 -0.00005
Rb2 -0.00008 -0.00027 -0.00004
Rb3 -0.00004 -0.00002 0.00007
Rb4 -0.00013 -0.00010 0.00005
Rb5 -0.00690 -0.00222 -0.00545
Rb6 -0.00039 0.00049 -0.00119
Rb7 0.00017 0.00009 0.00006
Cs1 0.00493 -0.00005 0.00023
Cs2 -0.00007 -0.00002 -0.00022
Cs3 0.00158 0.00128 -0.00297
Cs4 -0.00134 -0.00240 -0.00090
Cs5 0.00031 0.00058 0.00038
Cs6 -0.00158 0.00023 0.00173
Cs7 -0.00041 0.00081 -0.00028
Tl1 -0.00035 -0.00030 0.00006
Tl2 -0.00011 -0.00003 0.00000
Tl3 0.00010 0.00034 0.00024
Tl4 0.00003 -0.00013 0.00003
Tl5 -0.00007 -0.00042 0.00006
Tl6 -0.00013 0.00046 0.00033
Tl7 0.00041 -0.00078 -0.00001

N8 moved by -0.00021 0.01500 -0.00001
N1 0.00098 0.00151 -0.00081
N2 0.00093 0.00136 0.00026
N3 -0.02236 -0.03769 0.04311
N4 -0.00142 -0.00104 0.00133
N5 0.00033 -0.00130 -0.00001
N6 0.00072 0.00005 -0.00009
N7 -0.00035 0.00014 0.00094
N8 0.10006 -0.10455 -0.20021
N9 -0.08050 0.13187 0.15922
K1 0.00010 0.00016 0.00010
K2 -0.00004 0.00004 0.00011
K3 -0.00007 0.00009 0.00017
K4 0.00000 0.00027 0.00034
K5 -0.00142 0.00186 0.00136
K6 0.00009 0.00001 -0.00014
Rb1 -0.00004 0.00000 -0.00022
Rb2 -0.00003 -0.00024 -0.00003
Rb3 -0.00011 -0.00010 -0.00002
Rb4 -0.00017 -0.00004 0.00018
Rb5 0.00047 0.00080 0.00031
Rb6 -0.00009 0.00049 -0.00109
Rb7 0.00020 0.00004 0.00008
Cs1 0.00177 -0.00029 -0.00024
Cs2 -0.00006 -0.00004 -0.00019
Cs3 0.00064 0.00017 -0.00142
Cs4 -0.00080 -0.00138 -0.00053
Cs5 0.00058 0.00068 0.00036
Cs6 0.00006 0.00040 0.00045
Cs7 0.00097 0.00741 -0.00331
Tl1 -0.00032 -0.00047 -0.00009
Tl2 -0.00010 -0.00011 0.00003
Tl3 0.00021 0.00038 0.00003
Tl4 -0.00012 0.00003 -0.00017
Tl5 -0.00022 -0.00046 0.00019
Tl6 -0.00014 0.00040 0.00012
Tl7 0.00023 -0.00044 -0.00011

N8 moved by 0.00021 -0.01500 0.00001
N1 0.00363 0.00201 -0.00368
N2 0.00261 0.00104 -0.00259
N3 0.00558 0.04437 -0.00996
N4 -0.00439 -0.00263 0.00340
N5 -0.00054 -0.00201 0.00090
N6 0.00080 0.00147 0.00057
N7 -0.00145 -0.00062 0.00267
N8 -0.08328 0.09478 0.16661
N9 0.07990 -0.12912 -0.15806
K1 0.00012 0.00017 0.00009
K2 -0.00006 0.00004 0.00011
K3 -0.00010 0.00008 0.00019
K4 0.00006 0.00028 0.00035
K5 0.00098 -0.00204 -0.00133
K6 0.00010 0.00004 -0.00003
Rb1 -0.00006 0.00014 -0.00008
Rb2 -0.00005 -0.00035 -0.00005
Rb3 -0.00010 0.00002 0.00008
Rb4 -0.00016 -0.00023 -0.00022
Rb5 -0.00082 -0.00131 -0.00096
Rb6 -0.00008 0.00035 -0.00108
Rb7 0.00016 0.00008 0.00008
Cs1 -0.00068 0.00041 -0.00048
Cs2 -0.00006 -0.00013 -0.00014
Cs3 -0.00059 -0.00054 0.00082
Cs4 0.00013 0.00130 0.00091
Cs5 0.00049 0.00051 0.00022
Cs6 -0.00018 -0.00058 -0.00064
Cs7 -0.00161 -0.00753 0.00229
Tl1 -0.00022 -0.00038 0.00022
Tl2 0.00005 -0.00006 0.00024
Tl3 0.00031 0.00039 -0.00012
Tl4 -0.00011 0.00011 -0.00014
Tl5 -0.00030 -0.00028 0.00028
Tl6 -0.00014 0.00021 -0.00020
Tl7 0.00010 0.00002 -0.00033

N8 moved by -0.00103 -0.00124 0.01491
N1 0.00102 0.00142 -0.00166
N2 -0.00364 0.00250 0.00434
N3 -0.08274 0.03414 0.12057
N4 -0.00198 -0.00056 0.00038
N5 -0.00164 -0.00308 0.00648
N6 0.00245 0.00179 -0.00705
N7 0.00496 -0.00031 -0.00499
N8 0.45291 -0.16543 -0.95517
N9 -0.37206 0.12852 0.83202
K1 0.00012 0.00021 0.00009
K2 -0.00002 0.00005 0.00006
K3 -0.00009 0.00001 0.00015
K4 0.00007 0.00018 0.00028
K5 -0.00379 0.00151 0.00436
K6 0.00007 -0.00006 -0.00024
Rb1 -0.00002 -0.00009 0.00013
Rb2 -0.00004 -0.00020 0.00008
Rb3 -0.00008 -0.00002 0.00039
Rb4 -0.00021 -0.00006 0.00033
Rb5 0.00082 0.00004 0.00090
Rb6 -0.00026 0.00021 -0.00142
Rb7 0.00012 0.00015 0.00001
Cs1 0.00628 -0.00073 0.00066
Cs2 -0.00002 0.00002 -0.00024
Cs3 0.00277 0.00272 -0.00600
Cs4 -0.00282 -0.00455 -0.00236
Cs5 0.00019 0.00058 0.00049
Cs6 -0.00196 0.00154 0.00430
Cs7 -0.00001 0.00061 0.00073
Tl1 -0.00023 -0.00023 0.00047
Tl2 -0.00013 0.00004 -0.00004
Tl3 -0.00015 0.00035 0.00052
Tl4 0.00032 -0.00040 0.00030
Tl5 -0.00010 -0.00052 0.00015
Tl6 -0.00025 0.00055 0.00050
Tl7 0.00018 -0.00091 0.00046

N8 moved by 0.00103 0.00124 -0.01491
N1 0.00362 0.00209 -0.00284
N2 0.00740 -0.00021 -0.00691
N3 0.06910 -0.02984 -0.09003
N4 -0.00386 -0.00315 0.00438
N5 0.00142 -0.00017 -0.00575
N6 -0.00096 -0.00032 0.00773
N7 -0.00699 -0.00014 0.00889
N8 -0.49412 0.18448 1.01591
N9 0.42638 -0.15276 -0.92323
K1 0.00010 0.00012 0.00011
K2 -0.00008 0.00003 0.00017
K3 -0.00007 0.00016 0.00021
K4 -0.00001 0.00037 0.00042
K5 0.00300 -0.00145 -0.00406
K6 0.00012 0.00012 0.00008
Rb1 -0.00007 0.00023 -0.00044
Rb2 -0.00003 -0.00039 -0.00016
Rb3 -0.00013 -0.00005 -0.00034
Rb4 -0.00013 -0.00021 -0.00037
Rb5 -0.00085 -0.00044 -0.00138
Rb6 0.00009 0.00064 -0.00075
Rb7 0.00024 -0.00003 0.00015
Cs1 -0.00538 0.00088 -0.00140
Cs2 -0.00010 -0.00019 -0.00008
Cs3 -0.00279 -0.00321 0.00560
Cs4 0.00223 0.00462 0.00284
Cs5 0.00089 0.00061 0.00008
Cs6 0.00188 -0.00184 -0.00448
Cs7 -0.00055 -0.00042 -0.00191
Tl1 -0.00031 -0.00062 -0.00034
Tl2 0.00008 -0.00020 0.00031
Tl3 0.00068 0.00042 -0.00062
Tl4 -0.00055 0.00054 -0.00062
Tl5 -0.00042 -0.00021 0.00032
Tl6 -0.00002 0.00005 -0.00061
Tl7 0.00018 0.00050 -0.00090

N9 moved by 0.01500 0.00003 0.00001
N1 0.00210 0.00167 -0.00274
N2 -0.00361 0.00304 0.00471
N3 0.29563 -0.06902 -0.41721
N4 -0.00306 -0.00138 0.00190
N5 -0.00248 -0.00379 0.00848
N6 0.00324 0.00242 -0.00850
N7 0.00483 -0.00076 -0.00508
N8 0.30246 -0.07594 -0.38815
N9 -0.60813 0.14726 0.81315
K1 0.00012 0.00017 0.00010
K2 0.00000 0.00003 0.00006
K3 -0.00009 0.00001 0.00018
K4 0.00006 0.00024 0.00033
K5 0.00435 -0.00232 -0.00539
K6 0.00007 -0.00004 -0.00021
Rb1 0.00001 -0.00005 0.00003
Rb2 -0.00001 -0.00022 0.00004
Rb3 -0.00011 -0.00001 0.00029
Rb4 -0.00023 -0.00007 0.00030
Rb5 -0.00324 -0.00025 -0.00026
Rb6 -0.00010 0.00028 -0.00137
Rb7 0.00013 0.00016 0.00004
Cs1 0.00758 -0.00070 -0.00030
Cs2 -0.00007 -0.00001 -0.00022
Cs3 0.00234 0.00171 -0.00481
Cs4 -0.00136 -0.00312 -0.00176
Cs5 0.00004 0.00061 0.00056
Cs6 -0.00103 -0.00329 0.00479
Cs7 0.00004 0.00484 -0.00078
Tl1 -0.00032 -0.00006 0.00013
Tl2 -0.00014 -0.00004 0.00010
Tl3 0.00003 0.00029 0.00042
Tl4 0.00020 -0.00021 -0.00008
Tl5 0.00009 -0.00045 0.00008
Tl6 -0.00011 0.00057 0.00059
Tl7 0.00081 -0.00157 0.00058

N9 moved by -0.01500 -0.00003 -0.00001
N1 0.00264 0.00188 -0.00189
N2 0.00740 -0.00074 -0.00730
N3 -0.31345 0.07106 0.42760
N4 -0.00293 -0.00234 0.00299
N5 0.00232 0.00059 -0.00765
N6 -0.00176 -0.00099 0.00908
N7 -0.00685 0.00034 0.00897
N8 -0.28955 0.07596 0.38308
N9 0.61217 -0.15005 -0.81786
K1 0.00010 0.00016 0.00009
K2 -0.00010 0.00005 0.00016
K3 -0.00007 0.00017 0.00018
K4 0.00000 0.00031 0.00037
K5 -0.00467 0.00216 0.00540
K6 0.00012 0.00010 0.00004
Rb1 -0.00010 0.00018 -0.00033
Rb2 -0.00007 -0.00037 -0.00011
Rb3 -0.00009 -0.00006 -0.00022
Rb4 -0.00011 -0.00020 -0.00033
Rb5 0.00291 -0.00023 -0.00036
Rb6 -0.00007 0.00055 -0.00082
Rb7 0.00022 -0.00004 0.00011
Cs1 -0.00654 0.00082 -0.00040
Cs2 -0.00005 -0.00016 -0.00011
Cs3 -0.00240 -0.00213 0.00429
Cs4 0.00072 0.00313 0.00218
Cs5 0.00104 0.00058 0.00002
Cs6 0.00098 0.00292 -0.00486
Cs7 -0.00053 -0.00444 -0.00044
Tl1 -0.00021 -0.00080 -0.00001
Tl2 0.00009 -0.00012 0.00018
Tl3 0.00050 0.00046 -0.00052
Tl4 -0.00043 0.00035 -0.00025
Tl5 -0.00061 -0.00029 0.00038
Tl6 -0.00016 0.00005 -0.00070
Tl7 -0.00046 0.00114 -0.00099

N9 moved by -0.00021 0.01500 -0.00001
N1 0.00334 0.00168 -0.00301
N2 0.00409 0.00043 -0.00442
N3 -0.08560 0.12678 0.16950
N4 -0.00399 -0.00251 0.00336
N5 0.00129 0.00089 -0.00108
N6 -0.00006 -0.00042 0.00310
N7 -0.00256 -0.00058 0.00456
N8 -0.07071 0.12596 0.13679
N9 0.15934 -0.27208 -0.30364
K1 0.00010 0.00015 0.00011
K2 -0.00005 0.00002 0.00013
K3 -0.00008 0.00012 0.00017
K4 0.00001 0.00030 0.00038
K5 -0.00176 0.00160 0.00213
K6 0.00011 0.00008 0.00000
Rb1 -0.00003 0.00009 -0.00025
Rb2 -0.00004 -0.00031 -0.00004
Rb3 -0.00011 -0.00008 -0.00010
Rb4 -0.00016 -0.00010 -0.00011
Rb5 0.00174 0.00008 0.00123
Rb6 0.00010 0.00079 -0.00103
Rb7 0.00019 0.00001 0.00008
Cs1 -0.00183 0.00048 -0.00042
Cs2 -0.00005 -0.00015 -0.00015
Cs3 -0.00050 -0.00008 -0.00001
Cs4 0.00052 0.00231 0.00211
Cs5 0.00063 0.00050 0.00013
Cs6 -0.00394 0.01175 -0.00532
Cs7 0.00064 0.00210 -0.00358
Tl1 -0.00035 -0.00041 0.00008
Tl2 -0.00001 -0.00007 0.00014
Tl3 0.00030 0.00045 -0.00013
Tl4 -0.00015 0.00016 -0.00023
Tl5 -0.00032 -0.00036 0.00033
Tl6 -0.00018 0.00011 -0.00037
Tl7 0.00007 0.00030 -0.00042

N9 moved by 0.00021 -0.01500 0.00001
N1 0.00139 0.00186 -0.00158
N2 -0.00045 0.00190 0.00196
N3 0.06670 -0.11578 -0.13217
N4 -0.00196 -0.00121 0.00147
N5 -0.00144 -0.00409 0.00177
N6 0.00155 0.00193 -0.00238
N7 0.00061 0.00018 -0.00079
N8 0.08523 -0.13501 -0.16610
N9 -0.15543 0.26896 0.29641
K1 0.00012 0.00018 0.00009
K2 -0.00005 0.00006 0.00010
K3 -0.00008 0.00005 0.00019
K4 0.00005 0.00025 0.00031
K5 0.00139 -0.00181 -0.00217
K6 0.00009 -0.00003 -0.00017
Rb1 -0.00006 0.00005 -0.00005
Rb2 -0.00004 -0.00028 -0.00003
Rb3 -0.00010 0.00000 0.00016
Rb4 -0.00018 -0.00017 0.00007
Rb5 -0.00211 -0.00061 -0.00194
Rb6 -0.00028 0.00003 -0.00115
Rb7 0.00017 0.00011 0.00007
Cs1 0.00281 -0.00031 -0.00027
Cs2 -0.00007 -0.00002 -0.00017
Cs3 0.00051 -0.00034 -0.00048
Cs4 -0.00116 -0.00229 -0.00163
Cs5 0.00045 0.00068 0.00045
Cs6 0.00371 -0.01170 0.00507
Cs7 -0.00120 -0.00179 0.00249
Tl1 -0.00020 -0.00044 0.00004
Tl2 -0.00004 -0.00009 0.00013
Tl3 0.00022 0.00031 0.00003
Tl4 -0.00008 -0.00002 -0.00009
Tl5 -0.00020 -0.00037 0.00013
Tl6 -0.00010 0.00050 0.00026
Tl7 0.00025 -0.00070 -0.00004

N9 moved by -0.00103 -0.00124 0.01491
N1 0.00602 0.00310 -0.00490
N2 0.01358 -0.00377 -0.01321
N3 -0.41086 0.12666 0.91401
N4 -0.00627 -0.00478 0.00688
N5 0.00686 0.00497 -0.01377
N6 -0.00484 -0.00365 0.01754
N7 -0.01378 0.00159 0.01647
N8 -0.42752 0.15737 0.90708
N9 0.84354 -0.27912 -1.84819
K1 0.00013 0.00017 0.00010
K2 -0.00007 0.00004 0.00020
K3 -0.00010 0.00016 0.00025
K4 0.00002 0.00035 0.00041
K5 -0.00728 0.00388 0.00987
K6 0.00010 0.00014 0.00010
Rb1 -0.00012 0.00028 -0.00048
Rb2 -0.00005 -0.00043 -0.00011
Rb3 -0.00011 -0.00009 -0.00030
Rb4 -0.00007 -0.00022 -0.00056
Rb5 0.00836 0.00195 0.00490
Rb6 0.00028 0.00064 -0.00041
Rb7 0.00021 0.00000 0.00008
Cs1 -0.00971 0.00128 -0.00061
Cs2 -0.00014 -0.00018 -0.00005
Cs3 -0.00444 -0.00460 0.00969
Cs4 0.00306 0.00789 0.00610
Cs5 0.00113 0.00077 -0.00018
Cs6 0.00401 -0.00736 -0.00654
Cs7 -0.00134 -0.00836 -0.00108
Tl1 -0.00019 -0.00055 -0.00038
Tl2 0.00019 -0.00016 0.00061
Tl3 0.00071 0.00020 -0.00088
Tl4 -0.00055 0.00060 -0.00077
Tl5 -0.00055 -0.00011 0.00031
Tl6 -0.00011 0.00021 -0.00112
Tl7 -0.00007 0.00115 -0.00108

N9 moved by 0.00103 0.00124 -0.01491
N1 -0.00129 0.00044 0.00030
N2 -0.00985 0.00614 0.01063
N3 0.45144 -0.14254 -0.97467
N4 0.00034 0.00105 -0.00204
N5 -0.00704 -0.00830 0.01453
N6 0.00635 0.00519 -0.01695
N7 0.01180 -0.00208 -0.01262
N8 0.38704 -0.13828 -0.84800
N9 -0.84456 0.27516 1.85053
K1 0.00009 0.00017 0.00010
K2 -0.00003 0.00004 0.00002
K3 -0.00006 0.00001 0.00011
K4 0.00004 0.00020 0.00029
K5 0.00677 -0.00396 -0.00986
K6 0.00009 -0.00008 -0.00028
Rb1 0.00002 -0.00014 0.00017
Rb2 -0.00002 -0.00016 0.00003
Rb3 -0.00009 0.00001 0.00035
Rb4 -0.00027 -0.00004 0.00051
Rb5 -0.00849 -0.00237 -0.00548
Rb6 -0.00047 0.00021 -0.00176
Rb7 0.00015 0.00012 0.00007
Cs1 0.01087 -0.00117 -0.00007
Cs2 0.00003 0.00001 -0.00028
Cs3 0.00453 0.00421 -0.01024
Cs4 -0.00374 -0.00803 -0.00572
Cs5 -0.00005 0.00043 0.00076
Cs6 -0.00418 0.00724 0.00641
Cs7 0.00078 0.00853 -0.00014
Tl1 -0.00033 -0.00030 0.00052
Tl2 -0.00024 -0.00001 -0.00035
Tl3 -0.00020 0.00057 0.00079
Tl4 0.00033 -0.00047 0.00047
Tl5 0.00003 -0.00062 0.00015
Tl6 -0.00017 0.00040 0.00103
Tl7 0.00043 -0.00156 0.00066

K1 moved by 0.01500 0.00003 0.00001
N1 0.00243 0.00179 -0.00236
N2 0.00188 0.00111 -0.00127
N3 -0.00838 0.00290 0.01662
N4 -0.00304 -0.00193 0.00251
N5 -0.00007 -0.00158 0.00024
N6 0.00070 0.00069 0.00043
N7 -0.00100 -0.00015 0.00195
N8 0.00676 -0.00223 -0.01369
N9 0.00129 -0.00104 -0.00255
K1 -0.00754 -0.00144 0.00112
K2 0.00026 -0.00023 -0.00080
K3 0.00085 0.00104 0.00020
K4 0.00001 0.00022 0.00043
K5 -0.00022 -0.00009 -0.00003
K6 0.00014 -0.00018 -0.00015
Rb1 -0.00009 0.00006 -0.00032
Rb2 0.00059 -0.00032 0.00148
Rb3 0.00006 -0.00067 -0.00075
Rb4 -0.00008 -0.00002 -0.00029
Rb5 -0.00014 -0.00024 -0.00030
Rb6 -0.00009 0.00042 -0.00108
Rb7 0.00419 0.00050 -0.00012
Cs1 0.00049 0.00007 -0.00037
Cs2 0.00021 0.00013 0.00095
Cs3 -0.00003 -0.00016 -0.00028
Cs4 -0.00031 0.00000 0.00017
Cs5 0.00059 0.00057 0.00020
Cs6 -0.00007 -0.00019 -0.00002
Cs7 -0.00027 0.00017 -0.00057
Tl1 -0.00021 -0.00035 0.00029
Tl2 -0.00002 -0.00004 0.00030
Tl3 0.00033 0.00043 -0.00010
Tl4 -0.00026 -0.00006 -0.00003
Tl5 0.00099 0.00055 -0.00127
Tl6 -0.00014 0.00039 -0.00014
Tl7 0.00021 -0.00015 -0.00041

K1 moved by -0.01500 -0.00003 -0.00001
N1 0.00215 0.00171 -0.00208
N2 0.00169 0.00126 -0.00107
N3 -0.00838 0.00291 0.01664
N4 -0.00272 -0.00174 0.00219
N5 -0.00022 -0.00176 0.00067
N6 0.00085 0.00085 0.00003
N7 -0.00083 -0.00034 0.00170
N8 0.00672 -0.00221 -0.01371
N9 0.00127 -0.00102 -0.00258
K1 0.00775 0.00179 -0.00095
K2 -0.00036 0.00032 0.00102
K3 -0.00099 -0.00084 0.00015
K4 0.00006 0.00032 0.00027
K5 -0.00017 -0.00008 0.00001
K6 0.00005 0.00023 -0.00002
Rb1 -0.00001 0.00008 0.00001
Rb2 -0.00067 -0.00027 -0.00157
Rb3 -0.00027 0.00059 0.00081
Rb4 -0.00026 -0.00024 0.00025
Rb5 -0.00017 -0.00024 -0.00031
Rb6 -0.00008 0.00042 -0.00109
Rb7 -0.00384 -0.00043 0.00030
Cs1 0.00054 0.00005 -0.00037
Cs2 -0.00033 -0.00030 -0.00127
Cs3 0.00005 -0.00024 -0.00026
Cs4 -0.00035 -0.00004 0.00023
Cs5 0.00048 0.00062 0.00039
Cs6 -0.00003 -0.00012 -0.00008
Cs7 -0.00028 0.00015 -0.00061
Tl1 -0.00032 -0.00050 -0.00016
Tl2 -0.00003 -0.00012 -0.00003
Tl3 0.00019 0.00034 0.00001
Tl4 0.00003 0.00020 -0.00029
Tl5 -0.00149 -0.00129 0.00175
Tl6 -0.00013 0.00022 0.00004
Tl7 0.00013 -0.00027 -0.00003

K1 moved by -0.00021 0.01500 -0.00001
N1 0.00246 0.00180 -0.00233
N2 0.00187 0.00112 -0.00133
N3 -0.00839 0.00290 0.01664
N4 -0.00302 -0.00192 0.00247
N5 -0.00009 -0.00161 0.00024
N6 0.00072 0.00069 0.00042
N7 -0.00103 -0.00017 0.00199
N8 0.00674 -0.00223 -0.01366
N9 0.00129 -0.00105 -0.00257
K1 -0.00137 -0.00754 0.00164
K2 -0.00040 0.00011 0.00062
K3 0.00080 0.00051 0.00017
K4 0.00003 0.00484 0.00034
K5 -0.00023 -0.00009 -0.00002
K6 0.00003 -0.00008 -0.00026
Rb1 -0.00005 -0.00012 -0.00020
Rb2 -0.00008 -0.00042 -0.00006
Rb3 -0.00076 0.00054 0.00127
Rb4 -0.00003 0.00000 -0.00037
Rb5 -0.00012 -0.00022 -0.00030
Rb6 -0.00009 0.00042 -0.00108
Rb7 0.00047 0.00037 -0.00019
Cs1 0.00049 0.00006 -0.00037
Cs2 0.00012 -0.00025 0.00011
Cs3 -0.00004 -0.00019 -0.00024
Cs4 -0.00032 0.00000 0.00016
Cs5 0.00057 0.00057 0.00023
Cs6 -0.00005 -0.00019 -0.00002
Cs7 -0.00029 0.00018 -0.00058
Tl1 -0.00021 -0.00020 0.00030
Tl2 0.00002 -0.00030 0.00001
Tl3 0.00018 0.00040 -0.00008
Tl4 0.00003 -0.00001 -0.00015
Tl5 0.00095 0.00205 -0.00261
Tl6 -0.00033 0.00013 0.00010
Tl7 0.00016 -0.00011 -0.00032

K1 moved by 0.00021 -0.01500 0.00001
N1 0.00211 0.00170 -0.00211
N2 0.00170 0.00126 -0.00102
N3 -0.00837 0.00291 0.01661
N4 -0.00275 -0.00175 0.00222
N5 -0.00020 -0.00173 0.00066
N6 0.00083 0.00085 0.00005
N7 -0.00081 -0.00033 0.00166
N8 0.00674 -0.00222 -0.01374
N9 0.00127 -0.00101 -0.00256
K1 0.00162 0.00790 -0.00153
K2 0.00030 -0.00003 -0.00040
K3 -0.00095 -0.00032 0.00018
K4 0.00001 -0.00429 0.00036
K5 -0.00015 -0.00008 0.00000
K6 0.00017 0.00013 0.00009
Rb1 -0.00004 0.00026 -0.00011
Rb2 0.00001 -0.00017 -0.00001
Rb3 0.00056 -0.00061 -0.00122
Rb4 -0.00030 -0.00027 0.00033
Rb5 -0.00019 -0.00025 -0.00031
Rb6 -0.00007 0.00041 -0.00109
Rb7 -0.00011 -0.00025 0.00035
Cs1 0.00055 0.00006 -0.00036
Cs2 -0.00024 0.00008 -0.00044
Cs3 0.00007 -0.00021 -0.00030
Cs4 -0.00033 -0.00004 0.00024
Cs5 0.00050 0.00062 0.00036
Cs6 -0.00005 -0.00012 -0.00008
Cs7 -0.00027 0.00015 -0.00061
Tl1 -0.00032 -0.00065 -0.00017
Tl2 -0.00007 0.00013 0.00025
Tl3 0.00034 0.00037 -0.00001
Tl4 -0.00026 0.00015 -0.00016
Tl5 -0.00151 -0.00281 0.00315
Tl6 0.00006 0.00047 -0.00019
Tl7 0.00017 -0.00030 -0.00011

K1 moved by -0.00103 -0.00124 0.01491
N1 0.00219 0.00167 -0.00214
N2 0.00174 0.00121 -0.00109
N3 -0.00838 0.00292 0.01662
N4 -0.00281 -0.00172 0.00224
N5 -0.00020 -0.00171 0.00058
N6 0.00081 0.00082 0.00008
N7 -0.00088 -0.00030 0.00173
N8 0.00674 -0.00222 -0.01371
N9 0.00129 -0.00102 -0.00257
K1 0.00185 0.00258 -0.01076
K2 -0.00097 0.00050 0.00135
K3 -0.00044 -0.00013 0.00028
K4 0.00012 -0.00010 0.00012
K5 -0.00020 -0.00010 -0.00005
K6 -0.00005 -0.00019 -0.00009
Rb1 -0.00019 0.00007 -0.00035
Rb2 0.00139 -0.00026 0.00144
Rb3 -0.00077 0.00119 0.00124
Rb4 -0.00047 -0.00054 0.00085
Rb5 -0.00016 -0.00024 -0.00027
Rb6 -0.00006 0.00042 -0.00105
Rb7 -0.00020 -0.00024 -0.00018
Cs1 0.00055 0.00005 -0.00033
Cs2 0.00109 0.00028 0.00172
Cs3 0.00008 -0.00020 -0.00035
Cs4 -0.00030 -0.00003 0.00017
Cs5 0.00047 0.00065 0.00037
Cs6 -0.00007 -0.00014 -0.00008
Cs7 -0.00029 0.00016 -0.00055
Tl1 -0.00025 -0.00048 -0.00012
Tl2 0.00032 0.00008 0.00008
Tl3 0.00037 0.00028 0.00001
Tl4 -0.00003 0.00045 -0.00031
Tl5 -0.00244 -0.00385 0.00525
Tl6 0.00006 0.00049 -0.00028
Tl7 0.00011 -0.00034 0.00014

K1 moved by 0.00103 0.00124 -0.01491
N1 0.00238 0.00183 -0.00230
N2 0.00183 0.00116 -0.00126
N3 -0.00837 0.00289 0.01664
N4 -0.00296 -0.00194 0.00245
N5 -0.00009 -0.00163 0.00033
N6 0.00074 0.00072 0.00038
N7 -0.00096 -0.00019 0.00192
N8 0.00674 -0.00223 -0.01369
N9 0.00128 -0.00104 -0.00256
K1 -0.00154 -0.00209 0.01078
K2 0.00085 -0.00040 -0.00111
K3 0.00028 0.00030 0.00008
K4 -0.00005 0.00064 0.00057
K5 -0.00018 -0.00006 0.00003
K6 0.00024 0.00025 -0.00008
Rb1 0.00009 0.00006 0.00005
Rb2 -0.00149 -0.00033 -0.00154
Rb3 0.00057 -0.00129 -0.00119
Rb4 0.00014 0.00028 -0.00091
Rb5 -0.00016 -0.00024 -0.00034
Rb6 -0.00010 0.00042 -0.00112
Rb7 0.00056 0.00036 0.00033
Cs1 0.00048 0.00007 -0.00040
Cs2 -0.00119 -0.00045 -0.00202
Cs3 -0.00005 -0.00020 -0.00019
Cs4 -0.00035 -0.00002 0.00022
Cs5 0.00060 0.00055 0.00022
Cs6 -0.00003 -0.00017 -0.00002
Cs7 -0.00026 0.00016 -0.00064
Tl1 -0.00028 -0.00037 0.00025
Tl2 -0.00037 -0.00024 0.00019
Tl3 0.00015 0.00049 -0.00010
Tl4 -0.00021 -0.00031 0.00000
Tl5 0.00184 0.00296 -0.00460
Tl6 -0.00033 0.00011 0.00019
Tl7 0.00023 -0.00008 -0.00058

K2 moved by 0.01500 0.00003 0.00001
N1 0.00239 0.00178 -0.00224
N2 0.00183 0.00116 -0.00127
N3 -0.00838 0.00291 0.01663
N4 -0.00304 -0.00185 0.00241
N5 -0.00014 -0.00168 0.00033
N6 0.00077 0.00077 0.00038
N7 -0.00099 -0.00022 0.00196
N8 0.00669 -0.00222 -0.01368
N9 0.00134 -0.00103 -0.00258
K1 0.00043 -0.00018 -0.00083
K2 -0.01200 0.00633 -0.00073
K3 0.00001 -0.00013 0.00065
K4 0.00012 0.00040 0.00016
K5 -0.00019 -0.00009 -0.00001
K6 0.00009 0.00015 -0.00008
Rb1 -0.00006 0.00008 -0.00016
Rb2 -0.00004 -0.00030 -0.00007
Rb3 -0.00009 -0.00003 0.00002
Rb4 -0.00016 -0.00014 -0.00002
Rb5 -0.00016 -0.00025 -0.00030
Rb6 -0.00009 0.00043 -0.00107
Rb7 0.00036 0.00074 0.00082
Cs1 0.00052 0.00009 -0.00043
Cs2 0.00631 0.00015 -0.00021
Cs3 0.00011 -0.00030 -0.00039
Cs4 -0.00013 0.00024 0.00105
Cs5 0.00082 0.00075 -0.00066
Cs6 -0.00006 -0.00015 -0.00001
Cs7 -0.00026 0.00017 -0.00060
Tl1 0.00003 -0.00249 0.00192
Tl2 0.00041 -0.00316 0.00096
Tl3 0.00121 -0.00198 -0.00194
Tl4 0.00068 0.00112 0.00053
Tl5 0.00003 -0.00227 -0.00002
Tl6 0.00094 0.00114 -0.00041
Tl7 0.00072 0.00006 -0.00012

K2 moved by -0.01500 -0.00003 -0.00001
N1 0.00218 0.00171 -0.00221
N2 0.00173 0.00122 -0.00107
N3 -0.00838 0.00291 0.01663
N4 -0.00273 -0.00181 0.00229
N5 -0.00015 -0.00166 0.00057
N6 0.00077 0.00077 0.00009
N7 -0.00084 -0.00027 0.00170
N8 0.00680 -0.00223 -0.01372
N9 0.00123 -0.00103 -0.00255
K1 -0.00020 0.00051 0.00101
K2 0.01192 -0.00625 0.00088
K3 -0.00018 0.00030 -0.00029
K4 -0.00005 0.00014 0.00054
K5 -0.00019 -0.00008 -0.00001
K6 0.00010 -0.00009 -0.00009
Rb1 -0.00003 0.00006 -0.00015
Rb2 -0.00003 -0.00029 -0.00001
Rb3 -0.00012 -0.00004 0.00004
Rb4 -0.00018 -0.00013 -0.00001
Rb5 -0.00015 -0.00023 -0.00031
Rb6 -0.00008 0.00041 -0.00110
Rb7 0.00000 -0.00063 -0.00067
Cs1 0.00051 0.00004 -0.00030
Cs2 -0.00643 -0.00035 -0.00011
Cs3 -0.00008 -0.00010 -0.00016
Cs4 -0.00053 -0.00028 -0.00065
Cs5 0.00025 0.00044 0.00125
Cs6 -0.00004 -0.00016 -0.00009
Cs7 -0.00029 0.00015 -0.00058
Tl1 -0.00057 0.00162 -0.00177
Tl2 -0.00043 0.00300 -0.00069
Tl3 -0.00071 0.00282 0.00189
Tl4 -0.00093 -0.00099 -0.00085
Tl5 -0.00056 0.00153 0.00049
Tl6 -0.00120 -0.00054 0.00033
Tl7 -0.00039 -0.00047 -0.00032

K2 moved by -0.00021 0.01500 -0.00001
N1 0.00231 0.00175 -0.00224
N2 0.00177 0.00117 -0.00119
N3 -0.00839 0.00292 0.01663
N4 -0.00286 -0.00184 0.00236
N5 -0.00011 -0.00161 0.00039
N6 0.00067 0.00071 0.00033
N7 -0.00093 -0.00023 0.00188
N8 0.00674 -0.00222 -0.01369
N9 0.00127 -0.00105 -0.00257
K1 -0.00017 0.00023 0.00055
K2 0.00648 -0.02701 0.00103
K3 -0.00018 0.00016 0.00012
K4 0.00016 0.00057 0.00006
K5 -0.00019 -0.00009 -0.00001
K6 -0.00004 0.00001 -0.00007
Rb1 -0.00006 0.00007 -0.00016
Rb2 -0.00005 -0.00030 -0.00005
Rb3 -0.00010 -0.00004 0.00003
Rb4 -0.00016 -0.00013 -0.00003
Rb5 -0.00015 -0.00024 -0.00030
Rb6 -0.00010 0.00043 -0.00108
Rb7 0.00064 0.00100 0.00082
Cs1 0.00049 0.00005 -0.00037
Cs2 -0.00002 -0.00066 -0.00026
Cs3 -0.00049 -0.00010 -0.00018
Cs4 -0.00015 -0.00014 0.00054
Cs5 0.00068 0.00049 -0.00013
Cs6 -0.00002 -0.00017 -0.00010
Cs7 -0.00027 0.00017 -0.00059
Tl1 -0.00201 0.00344 -0.00401
Tl2 -0.00320 0.00872 -0.00294
Tl3 -0.00184 0.00279 0.00271
Tl4 0.00149 0.00411 0.00181
Tl5 -0.00204 0.00539 0.00174
Tl6 0.00125 0.00199 -0.00078
Tl7 -0.00039 -0.00032 -0.00025

K2 moved by 0.00021 -0.01500 0.00001
N1 0.00227 0.00175 -0.00221
N2 0.00179 0.00121 -0.00116
N3 -0.00837 0.00290 0.01663
N4 -0.00291 -0.00183 0.00235
N5 -0.00018 -0.00173 0.00051
N6 0.00087 0.00083 0.00014
N7 -0.00090 -0.00027 0.00178
N8 0.00675 -0.00222 -0.01371
N9 0.00129 -0.00101 -0.00256
K1 0.00039 0.00010 -0.00035
K2 -0.00655 0.02695 -0.00089
K3 0.00002 0.00002 0.00025
K4 -0.00010 -0.00003 0.00063
K5 -0.00019 -0.00008 -0.00001
K6 0.00024 0.00004 -0.00010
Rb1 -0.00004 0.00006 -0.00015
Rb2 -0.00003 -0.00029 -0.00002
Rb3 -0.00010 -0.00004 0.00003
Rb4 -0.00018 -0.00013 -0.00001
Rb5 -0.00016 -0.00024 -0.00030
Rb6 -0.00007 0.00041 -0.00109
Rb7 -0.00029 -0.00089 -0.00068
Cs1 0.00054 0.00007 -0.00036
Cs2 -0.00009 0.00050 -0.00007
Cs3 0.00052 -0.00030 -0.00036
Cs4 -0.00050 0.00010 -0.00016
Cs5 0.00040 0.00071 0.00070
Cs6 -0.00008 -0.00013 0.00000
Cs7 -0.00029 0.00016 -0.00059
Tl1 0.00156 -0.00439 0.00426
Tl2 0.00301 -0.00857 0.00309
Tl3 0.00228 -0.00195 -0.00275
Tl4 -0.00168 -0.00379 -0.00205
Tl5 0.00162 -0.00635 -0.00132
Tl6 -0.00155 -0.00148 0.00073
Tl7 0.00073 -0.00010 -0.00020

K2 moved by -0.00103 -0.00124 0.01491
N1 0.00207 0.00169 -0.00210
N2 0.00160 0.00127 -0.00091
N3 -0.00836 0.00286 0.01655
N4 -0.00264 -0.00171 0.00199
N5 -0.00025 -0.00165 0.00064
N6 0.00093 0.00076 0.00002
N7 -0.00068 -0.00029 0.00144
N8 0.00677 -0.00222 -0.01376
N9 0.00123 -0.00102 -0.00248
K1 -0.00079 0.00067 0.00132
K2 -0.00055 0.00278 -0.01088
K3 0.00023 -0.00011 0.00056
K4 -0.00010 -0.00006 0.00076
K5 -0.00018 -0.00007 0.00000
K6 0.00010 0.00011 -0.00012
Rb1 -0.00004 0.00007 -0.00013
Rb2 -0.00004 -0.00032 -0.00016
Rb3 -0.00011 -0.00003 0.00007
Rb4 -0.00017 -0.00014 0.00001
Rb5 -0.00017 -0.00023 -0.00031
Rb6 -0.00010 0.00041 -0.00111
Rb7 0.00076 0.00096 0.00076
Cs1 0.00052 0.00004 -0.00033
Cs2 -0.00045 -0.00014 -0.00096
Cs3 0.00002 -0.00007 -0.00008
Cs4 0.00044 0.00041 0.00181
Cs5 -0.00044 0.00022 0.00214
Cs6 -0.00003 -0.00013 0.00002
Cs7 -0.00027 0.00014 -0.00061
Tl1 0.00112 -0.00471 0.00304
Tl2 0.00110 -0.00352 0.00040
Tl3 -0.00099 0.00297 0.00169
Tl4 0.00020 0.00163 0.00033
Tl5 -0.00040 0.00060 -0.00004
Tl6 -0.00047 -0.00098 0.00057
Tl7 0.00016 -0.00016 -0.00014

K2 moved by 0.00103 0.00124 -0.01491
N1 0.00250 0.00180 -0.00234
N2 0.00196 0.00111 -0.00143
N3 -0.00839 0.00295 0.01670
N4 -0.00312 -0.00196 0.00270
N5 -0.00004 -0.00169 0.00027
N6 0.00063 0.00078 0.00045
N7 -0.00115 -0.00021 0.00221
N8 0.00672 -0.00222 -0.01364
N9 0.00134 -0.00105 -0.00265
K1 0.00103 -0.00035 -0.00115
K2 0.00044 -0.00266 0.01103
K3 -0.00040 0.00029 -0.00020
K4 0.00017 0.00062 -0.00007
K5 -0.00021 -0.00009 -0.00002
K6 0.00009 -0.00006 -0.00006
Rb1 -0.00005 0.00007 -0.00018
Rb2 -0.00003 -0.00027 0.00008
Rb3 -0.00009 -0.00004 -0.00001
Rb4 -0.00017 -0.00012 -0.00005
Rb5 -0.00014 -0.00025 -0.00030
Rb6 -0.00007 0.00043 -0.00106
Rb7 -0.00041 -0.00086 -0.00060
Cs1 0.00051 0.00008 -0.00040
Cs2 0.00033 -0.00003 0.00062
Cs3 0.00001 -0.00034 -0.00046
Cs4 -0.00107 -0.00044 -0.00140
Cs5 0.00149 0.00097 -0.00152
Cs6 -0.00007 -0.00018 -0.00012
Cs7 -0.00028 0.00019 -0.00057
Tl1 -0.00158 0.00375 -0.00286
Tl2 -0.00116 0.00338 -0.00010
Tl3 0.00147 -0.00215 -0.00178
Tl4 -0.00043 -0.00150 -0.00066
Tl5 -0.00014 -0.00130 0.00053
Tl6 0.00020 0.00158 -0.00066
Tl7 0.00018 -0.00025 -0.00031

K3 moved by 0.01500 0.00003 0.00001
N1 0.00210 0.00168 -0.00206
N2 0.00169 0.00128 -0.00102
N3 -0.00838 0.00292 0.01665
N4 -0.00271 -0.00173 0.00214
N5 -0.00018 -0.00178 0.00074
N6 0.00082 0.00089 -0.00003
N7 -0.00080 -0.00037 0.00164
N8 0.00673 -0.00221 -0.01371
N9 0.00127 -0.00103 -0.00258
K1 0.00102 0.00104 -0.00013
K2 0.00004 -0.00006 0.00043
K3 -0.00781 -0.00180 -0.00194
K4 0.00389 0.00125 0.00060
K5 -0.00015 -0.00008 0.00000
K6 0.00039 -0.00031 -0.00070
Rb1 0.00010 0.00020 -0.00052
Rb2 0.00018 -0.00078 -0.00041
Rb3 0.00007 -0.00058 0.00033
Rb4 0.00005 0.00013 0.00079
Rb5 -0.00019 -0.00024 -0.00031
Rb6 -0.00011 0.00042 -0.00111
Rb7 0.00005 0.00004 0.00022
Cs1 0.00054 0.00003 -0.00037
Cs2 0.00002 0.00005 -0.00037
Cs3 -0.00005 -0.00018 -0.00024
Cs4 -0.00032 -0.00006 0.00025
Cs5 0.00051 0.00058 0.00035
Cs6 -0.00002 -0.00011 -0.00007
Cs7 -0.00026 0.00016 -0.00062
Tl1 -0.00019 -0.00046 0.00007
Tl2 0.00166 0.00117 0.00244
Tl3 0.00040 0.00039 -0.00019
Tl4 -0.00015 0.00008 -0.00006
Tl5 -0.00015 -0.00041 0.00013
Tl6 -0.00021 0.00012 -0.00028
Tl7 0.00019 -0.00026 -0.00006

K3 moved by -0.01500 -0.00003 -0.00001
N1 0.00247 0.00182 -0.00238
N2 0.00188 0.00110 -0.00133
N3 -0.00838 0.00290 0.01661
N4 -0.00306 -0.00194 0.00256
N5 -0.00011 -0.00156 0.00016
N6 0.00073 0.00065 0.00050
N7 -0.00103 -0.00013 0.00201
N8 0.00675 -0.00224 -0.01369
N9 0.00129 -0.00104 -0.00255
K1 -0.00082 -0.00074 0.00032
K2 -0.00014 0.00014 -0.00021
K3 0.00764 0.00193 0.00224
K4 -0.00380 -0.00066 0.00011
K5 -0.00023 -0.00008 -0.00002
K6 -0.00019 0.00036 0.00053
Rb1 -0.00019 -0.00006 0.00020
Rb2 -0.00026 0.00018 0.00033
Rb3 -0.00028 0.00051 -0.00027
Rb4 -0.00039 -0.00040 -0.00084
Rb5 -0.00012 -0.00024 -0.00030
Rb6 -0.00005 0.00042 -0.00107
Rb7 0.00031 0.00008 -0.00006
Cs1 0.00049 0.00009 -0.00037
Cs2 -0.00013 -0.00022 0.00004
Cs3 0.00008 -0.00022 -0.00030
Cs4 -0.00033 0.00002 0.00015
Cs5 0.00056 0.00061 0.00024
Cs6 -0.00008 -0.00020 -0.00004
Cs7 -0.00030 0.00017 -0.00056
Tl1 -0.00034 -0.00038 0.00006
Tl2 -0.00171 -0.00132 -0.00213
Tl3 0.00012 0.00039 0.00010
Tl4 -0.00008 0.00007 -0.00025
Tl5 -0.00037 -0.00033 0.00034
Tl6 -0.00006 0.00047 0.00019
Tl7 0.00015 -0.00016 -0.00038

K3 moved by -0.00021 0.01500 -0.00001
N1 0.00219 0.00178 -0.00216
N2 0.00176 0.00122 -0.00109
N3 -0.00833 0.00290 0.01657
N4 -0.00282 -0.00183 0.00226
N5 -0.00016 -0.00166 0.00053
N6 0.00078 0.00079 0.00015
N7 -0.00084 -0.00029 0.00174
N8 0.00676 -0.00222 -0.01378
N9 0.00120 -0.00100 -0.00249
K1 0.00103 0.00057 -0.00001
K2 -0.00027 0.00011 -0.00011
K3 -0.00183 -0.00829 -0.00253
K4 0.00091 0.00062 0.00047
K5 -0.00016 -0.00008 -0.00001
K6 -0.00029 0.00030 0.00063
Rb1 0.00008 0.00017 -0.00035
Rb2 -0.00054 0.00005 0.00069
Rb3 -0.00061 0.00031 -0.00062
Rb4 0.00004 -0.00006 0.00030
Rb5 -0.00018 -0.00026 -0.00029
Rb6 -0.00012 0.00040 -0.00107
Rb7 0.00019 0.00441 0.00015
Cs1 0.00052 0.00003 -0.00035
Cs2 0.00013 0.00005 -0.00050
Cs3 -0.00009 -0.00023 -0.00029
Cs4 -0.00032 -0.00002 0.00026
Cs5 0.00056 0.00058 0.00032
Cs6 -0.00004 -0.00015 -0.00003
Cs7 -0.00024 0.00017 -0.00060
Tl1 -0.00021 -0.00036 0.00012
Tl2 0.00111 0.00173 0.00258
Tl3 0.00037 0.00055 -0.00026
Tl4 -0.00027 -0.00001 -0.00041
Tl5 -0.00041 -0.00035 0.00024
Tl6 -0.00004 0.00025 0.00006
Tl7 0.00016 -0.00021 -0.00014

K3 moved by 0.00021 -0.01500 0.00001
N1 0.00239 0.00171 -0.00228
N2 0.00181 0.00116 -0.00125
N3 -0.00843 0.00292 0.01669
N4 -0.00295 -0.00183 0.00244
N5 -0.00013 -0.00168 0.00037
N6 0.00077 0.00075 0.00032
N7 -0.00099 -0.00021 0.00191
N8 0.00673 -0.00222 -0.01363
N9 0.00136 -0.00106 -0.00264
K1 -0.00082 -0.00025 0.00021
K2 0.00017 -0.00003 0.00033
K3 0.00164 0.00847 0.00283
K4 -0.00085 -0.00008 0.00023
K5 -0.00022 -0.00008 -0.00001
K6 0.00048 -0.00025 -0.00079
Rb1 -0.00018 -0.00003 0.00004
Rb2 0.00047 -0.00065 -0.00078
Rb3 0.00040 -0.00037 0.00067
Rb4 -0.00037 -0.00021 -0.00034
Rb5 -0.00013 -0.00022 -0.00032
Rb6 -0.00005 0.00043 -0.00110
Rb7 0.00019 -0.00429 0.00004
Cs1 0.00051 0.00009 -0.00038
Cs2 -0.00025 -0.00022 0.00018
Cs3 0.00011 -0.00017 -0.00025
Cs4 -0.00033 -0.00002 0.00014
Cs5 0.00051 0.00061 0.00026
Cs6 -0.00006 -0.00016 -0.00007
Cs7 -0.00031 0.00016 -0.00058
Tl1 -0.00033 -0.00049 0.00001
Tl2 -0.00114 -0.00190 -0.00227
Tl3 0.00015 0.00023 0.00017
Tl4 0.00003 0.00015 0.00009
Tl5 -0.00011 -0.00038 0.00023
Tl6 -0.00023 0.00036 -0.00015
Tl7 0.00018 -0.00020 -0.00030

K3 moved by -0.00103 -0.00124 0.01491
N1 0.00233 0.00177 -0.00223
N2 0.00178 0.00120 -0.00116
N3 -0.00839 0.00293 0.01660
N4 -0.00291 -0.00186 0.00236
N5 -0.00010 -0.00164 0.00038
N6 0.00070 0.00076 0.00026
N7 -0.00091 -0.00027 0.00183
N8 0.00678 -0.00224 -0.01373
N9 0.00129 -0.00105 -0.00250
K1 0.00000 0.00007 0.00022
K2 0.00044 -0.00002 0.00052
K3 -0.00151 -0.00185 -0.00936
K4 -0.00012 0.00026 0.00018
K5 -0.00022 -0.00010 0.00004
K6 -0.00061 0.00070 0.00101
Rb1 -0.00040 -0.00012 0.00049
Rb2 -0.00045 0.00038 0.00054
Rb3 0.00018 -0.00064 0.00046
Rb4 0.00054 0.00014 0.00112
Rb5 -0.00013 -0.00023 -0.00028
Rb6 -0.00007 0.00041 -0.00108
Rb7 0.00034 -0.00035 -0.00001
Cs1 0.00052 0.00004 -0.00036
Cs2 -0.00048 -0.00053 0.00051
Cs3 -0.00011 -0.00019 -0.00033
Cs4 -0.00027 -0.00004 0.00018
Cs5 0.00052 0.00056 0.00027
Cs6 -0.00006 -0.00015 0.00000
Cs7 -0.00030 0.00017 -0.00055
Tl1 -0.00028 -0.00050 0.00001
Tl2 0.00255 0.00272 0.00496
Tl3 0.00018 0.00034 -0.00021
Tl4 -0.00043 0.00010 -0.00038
Tl5 -0.00050 -0.00066 0.00041
Tl6 -0.00012 0.00005 -0.00018
Tl7 0.00025 -0.00018 0.00000

K3 moved by 0.00103 0.00124 -0.01491
N1 0.00224 0.00172 -0.00221
N2 0.00179 0.00118 -0.00118
N3 -0.00837 0.00289 0.01666
N4 -0.00286 -0.00181 0.00234
N5 -0.00019 -0.00170 0.00052
N6 0.00085 0.00078 0.00020
N7 -0.00092 -0.00023 0.00183
N8 0.00670 -0.00221 -0.01368
N9 0.00127 -0.00101 -0.00263
K1 0.00023 0.00027 -0.00003
K2 -0.00052 0.00009 -0.00029
K3 0.00126 0.00192 0.00959
K4 0.00017 0.00028 0.00052
K5 -0.00017 -0.00006 -0.00006
K6 0.00079 -0.00063 -0.00116
Rb1 0.00032 0.00027 -0.00082
Rb2 0.00039 -0.00098 -0.00062
Rb3 -0.00039 0.00058 -0.00041
Rb4 -0.00089 -0.00041 -0.00118
Rb5 -0.00018 -0.00024 -0.00033
Rb6 -0.00010 0.00043 -0.00109
Rb7 0.00002 0.00047 0.00016
Cs1 0.00051 0.00008 -0.00037
Cs2 0.00036 0.00035 -0.00083
Cs3 0.00014 -0.00021 -0.00021
Cs4 -0.00038 0.00000 0.00021
Cs5 0.00055 0.00063 0.00032
Cs6 -0.00004 -0.00016 -0.00010
Cs7 -0.00025 0.00015 -0.00063
Tl1 -0.00025 -0.00034 0.00013
Tl2 -0.00250 -0.00279 -0.00455
Tl3 0.00034 0.00043 0.00011
Tl4 0.00019 0.00005 0.00006
Tl5 -0.00003 -0.00008 0.00007
Tl6 -0.00014 0.00055 0.00009
Tl7 0.00009 -0.00024 -0.00044

K4 moved by 0.01500 0.00003 0.00001
N1 0.00244 0.00187 -0.00241
N2 0.00187 0.00113 -0.00132
N3 -0.00839 0.00290 0.01663
N4 -0.00307 -0.00194 0.00259
N5 -0.00008 -0.00157 0.00015
N6 0.00070 0.00066 0.00056
N7 -0.00101 -0.00015 0.00202
N8 0.00675 -0.00225 -0.01366
N9 0.00131 -0.00105 -0.00257
K1 0.00008 0.00019 0.00018
K2 0.00003 0.00017 -0.00001
K3 0.00376 0.00100 0.00037
K4 -0.01212 0.00043 0.00422
K5 -0.00021 -0.00006 -0.00003
K6 0.00142 0.00032 0.00176
Rb1 0.00007 0.00007 0.00012
Rb2 0.00006 -0.00029 -0.00017
Rb3 0.00034 0.00055 -0.00101
Rb4 -0.00017 -0.00020 -0.00004
Rb5 -0.00014 -0.00023 -0.00030
Rb6 -0.00004 0.00041 -0.00107
Rb7 0.00162 -0.00170 -0.00029
Cs1 0.00049 0.00011 -0.00035
Cs2 -0.00010 -0.00012 -0.00024
Cs3 0.00010 -0.00018 -0.00027
Cs4 -0.00033 0.00000 0.00011
Cs5 0.00057 0.00060 0.00022
Cs6 -0.00008 -0.00019 -0.00001
Cs7 -0.00030 0.00016 -0.00057
Tl1 -0.00017 -0.00051 0.00053
Tl2 0.00412 -0.00050 -0.00493
Tl3 0.00039 0.00026 0.00030
Tl4 -0.00006 0.00021 0.00001
Tl5 -0.00008 -0.00080 -0.00001
Tl6 0.00008 0.00061 -0.00015
Tl7 0.00017 0.00010 -0.00035

K4 moved by -0.01500 -0.00003 -0.00001
N1 0.00213 0.00163 -0.00204
N2 0.00169 0.00124 -0.00103
N3 -0.00837 0.00291 0.01662
N4 -0.00269 -0.00173 0.00210
N5 -0.00021 -0.00177 0.00075
N6 0.00085 0.00088 -0.00009
N7 -0.00083 -0.00034 0.00164
N8 0.00674 -0.00219 -0.01374
N9 0.00125 -0.00101 -0.00256
K1 0.00013 0.00014 0.00001
K2 -0.00013 -0.00009 0.00023
K3 -0.00394 -0.00087 -0.00002
K4 0.01235 0.00013 -0.00369
K5 -0.00017 -0.00010 0.00001
K6 -0.00122 -0.00026 -0.00191
Rb1 -0.00016 0.00007 -0.00043
Rb2 -0.00013 -0.00030 0.00010
Rb3 -0.00055 -0.00062 0.00106
Rb4 -0.00016 -0.00006 0.00000
Rb5 -0.00017 -0.00025 -0.00031
Rb6 -0.00012 0.00043 -0.00110
Rb7 -0.00128 0.00185 0.00045
Cs1 0.00054 0.00002 -0.00038
Cs2 -0.00002 -0.00005 -0.00009
Cs3 -0.00007 -0.00023 -0.00027
Cs4 -0.00032 -0.00004 0.00028
Cs5 0.00050 0.00059 0.00037
Cs6 -0.00002 -0.00012 -0.00009
Cs7 -0.00026 0.00016 -0.00062
Tl1 -0.00037 -0.00033 -0.00039
Tl2 -0.00430 0.00034 0.00537
Tl3 0.00012 0.00052 -0.00039
Tl4 -0.00018 -0.00007 -0.00033
Tl5 -0.00043 0.00005 0.00047
Tl6 -0.00035 -0.00001 0.00007
Tl7 0.00017 -0.00052 -0.00008

K4 moved by -0.00021 0.01500 -0.00001
N1 0.00211 0.00170 -0.00209
N2 0.00168 0.00125 -0.00100
N3 -0.00833 0.00290 0.01656
N4 -0.00276 -0.00173 0.00221
N5 -0.00021 -0.00172 0.00066
N6 0.00086 0.00082 0.00002
N7 -0.00078 -0.00029 0.00164
N8 0.00676 -0.00223 -0.01379
N9 0.00125 -0.00100 -0.00249
K1 0.00006 0.00473 0.00010
K2 0.00007 0.00034 -0.00019
K3 0.00082 0.00044 0.00027
K4 0.00037 -0.00809 -0.00166
K5 -0.00016 -0.00009 0.00000
K6 0.00037 -0.00018 0.00020
Rb1 -0.00004 0.00015 -0.00011
Rb2 0.00000 -0.00046 -0.00006
Rb3 0.00042 0.00016 -0.00062
Rb4 -0.00021 -0.00016 -0.00003
Rb5 -0.00018 -0.00025 -0.00030
Rb6 -0.00009 0.00041 -0.00109
Rb7 -0.00161 0.00098 0.00037
Cs1 0.00056 0.00006 -0.00039
Cs2 -0.00005 -0.00018 -0.00014
Cs3 0.00003 -0.00020 -0.00024
Cs4 -0.00032 -0.00005 0.00026
Cs5 0.00050 0.00063 0.00041
Cs6 -0.00004 -0.00014 -0.00011
Cs7 -0.00027 0.00015 -0.00061
Tl1 -0.00028 -0.00035 -0.00028
Tl2 -0.00019 -0.00035 0.00009
Tl3 0.00022 0.00038 -0.00044
Tl4 -0.00005 0.00013 -0.00019
Tl5 -0.00093 0.00169 0.00309
Tl6 0.00007 0.00068 0.00009
Tl7 0.00035 -0.00012 -0.00013

K4 moved by 0.00021 -0.01500 0.00001
N1 0.00246 0.00179 -0.00236
N2 0.00188 0.00113 -0.00134
N3 -0.00842 0.00291 0.01669
N4 -0.00301 -0.00194 0.00250
N5 -0.00008 -0.00162 0.00025
N6 0.00069 0.00072 0.00044
N7 -0.00106 -0.00020 0.00202
N8 0.00672 -0.00222 -0.01361
N9 0.00132 -0.00106 -0.00264
K1 0.00018 -0.00440 0.00010
K2 -0.00018 -0.00026 0.00042
K3 -0.00098 -0.00026 0.00009
K4 -0.00031 0.00857 0.00228
K5 -0.00023 -0.00007 -0.00002
K6 -0.00018 0.00023 -0.00038
Rb1 -0.00006 -0.00001 -0.00020
Rb2 -0.00008 -0.00013 -0.00002
Rb3 -0.00063 -0.00024 0.00068
Rb4 -0.00013 -0.00011 -0.00001
Rb5 -0.00013 -0.00023 -0.00031
Rb6 -0.00008 0.00043 -0.00108
Rb7 0.00195 -0.00085 -0.00021
Cs1 0.00047 0.00007 -0.00034
Cs2 -0.00007 0.00001 -0.00019
Cs3 0.00000 -0.00020 -0.00030
Cs4 -0.00033 0.00001 0.00013
Cs5 0.00057 0.00056 0.00018
Cs6 -0.00006 -0.00017 0.00001
Cs7 -0.00029 0.00018 -0.00058
Tl1 -0.00026 -0.00050 0.00042
Tl2 0.00018 0.00019 0.00015
Tl3 0.00030 0.00040 0.00035
Tl4 -0.00018 0.00002 -0.00013
Tl5 0.00039 -0.00236 -0.00252
Tl6 -0.00033 -0.00008 -0.00018
Tl7 -0.00001 -0.00030 -0.00031

K4 moved by -0.00103 -0.00124 0.01491
N1 0.00202 0.00160 -0.00198
N2 0.00160 0.00121 -0.00090
N3 -0.00837 0.00292 0.01657
N4 -0.00265 -0.00166 0.00205
N5 -0.00033 -0.00182 0.00088
N6 0.00095 0.00091 -0.00027
N7 -0.00071 -0.00032 0.00150
N8 0.00675 -0.00222 -0.01377
N9 0.00126 -0.00100 -0.00251
K1 0.00019 -0.00022 -0.00013
K2 -0.00026 -0.00028 0.00053
K3 -0.00018 0.00012 0.00002
K4 0.00488 -0.00102 -0.01045
K5 -0.00022 -0.00008 0.00005
K6 0.00184 0.00041 0.00160
Rb1 0.00029 0.00008 0.00061
Rb2 -0.00017 -0.00026 -0.00014
Rb3 -0.00123 -0.00076 0.00130
Rb4 -0.00015 -0.00012 -0.00003
Rb5 -0.00014 -0.00022 -0.00026
Rb6 -0.00008 0.00042 -0.00107
Rb7 -0.00007 0.00042 -0.00008
Cs1 0.00055 0.00001 -0.00039
Cs2 -0.00007 -0.00008 -0.00022
Cs3 -0.00009 -0.00018 -0.00028
Cs4 -0.00027 -0.00007 0.00029
Cs5 0.00047 0.00064 0.00040
Cs6 -0.00002 -0.00009 -0.00003
Cs7 -0.00027 0.00016 -0.00059
Tl1 -0.00011 -0.00027 -0.00052
Tl2 -0.00544 -0.00005 0.00557
Tl3 0.00012 0.00031 -0.00040
Tl4 0.00016 -0.00025 -0.00045
Tl5 -0.00050 0.00213 0.00342
Tl6 0.00002 0.00006 -0.00029
Tl7 0.00022 -0.00043 -0.00002

K4 moved by 0.00103 0.00124 -0.01491
N1 0.00255 0.00190 -0.00245
N2 0.00196 0.00117 -0.00145
N3 -0.00839 0.00289 0.01669
N4 -0.00312 -0.00200 0.00265
N5 0.00004 -0.00152 0.00002
N6 0.00060 0.00063 0.00074
N7 -0.00113 -0.00018 0.00215
N8 0.00673 -0.00222 -0.01364
N9 0.00130 -0.00106 -0.00262
K1 0.00002 0.00055 0.00032
K2 0.00015 0.00036 -0.00030
K3 0.00003 0.00006 0.00035
K4 -0.00465 0.00146 0.01095
K5 -0.00016 -0.00008 -0.00007
K6 -0.00162 -0.00034 -0.00176
Rb1 -0.00039 0.00006 -0.00094
Rb2 0.00009 -0.00033 0.00006
Rb3 0.00104 0.00070 -0.00125
Rb4 -0.00019 -0.00014 -0.00001
Rb5 -0.00018 -0.00026 -0.00034
Rb6 -0.00009 0.00042 -0.00110
Rb7 0.00043 -0.00030 0.00023
Cs1 0.00048 0.00011 -0.00035
Cs2 -0.00005 -0.00009 -0.00011
Cs3 0.00011 -0.00023 -0.00026
Cs4 -0.00038 0.00003 0.00010
Cs5 0.00060 0.00055 0.00019
Cs6 -0.00008 -0.00022 -0.00007
Cs7 -0.00029 0.00016 -0.00060
Tl1 -0.00043 -0.00057 0.00066
Tl2 0.00520 -0.00010 -0.00516
Tl3 0.00039 0.00046 0.00032
Tl4 -0.00039 0.00039 0.00013
Tl5 -0.00004 -0.00277 -0.00287
Tl6 -0.00029 0.00054 0.00021
Tl7 0.00013 0.00001 -0.00043

K5 moved by 0.01500 0.00003 0.00001
N1 0.00161 0.00171 -0.00174
N2 0.00105 0.00161 -0.00011
N3 -0.01153 0.00366 0.02224
N4 -0.00223 -0.00162 0.00186
N5 -0.00106 -0.00250 0.00152
N6 0.00128 0.00127 -0.00057
N7 -0.00020 -0.00055 0.00094
N8 0.01062 -0.00343 -0.01707
N9 0.00582 -0.00256 -0.00947
K1 0.00009 0.00013 0.00008
K2 -0.00005 0.00004 0.00013
K3 -0.00004 0.00012 0.00016
K4 0.00001 0.00031 0.00032
K5 -0.01442 0.00261 0.00571
K6 0.00010 0.00004 -0.00008
Rb1 0.00015 0.00076 -0.00056
Rb2 0.00022 -0.00063 -0.00098
Rb3 0.00008 -0.00023 0.00049
Rb4 0.00010 0.00043 0.00031
Rb5 0.00751 -0.00030 -0.00045
Rb6 0.00034 -0.00059 -0.00088
Rb7 0.00019 0.00005 0.00006
Cs1 0.00118 0.00026 0.00016
Cs2 -0.00006 -0.00008 -0.00016
Cs3 0.00019 -0.00001 -0.00062
Cs4 -0.00047 -0.00034 -0.00003
Cs5 0.00049 0.00060 0.00040
Cs6 -0.00028 0.00061 -0.00093
Cs7 -0.00037 -0.00091 -0.00090
Tl1 -0.00025 -0.00043 0.00010
Tl2 -0.00001 -0.00007 0.00011
Tl3 0.00023 0.00037 -0.00002
Tl4 -0.00010 0.00004 -0.00013
Tl5 -0.00025 -0.00036 0.00020
Tl6 -0.00015 0.00031 0.00002
Tl7 0.00024 -0.00033 -0.00010

K5 moved by -0.01500 -0.00003 -0.00001
N1 0.00296 0.00178 -0.00270
N2 0.00251 0.00077 -0.00224
N3 -0.00525 0.00216 0.01104
N4 -0.00353 -0.00205 0.00284
N5 0.00076 -0.00086 -0.00056
N6 0.00029 0.00029 0.00099
N7 -0.00164 0.00005 0.00272
N8 0.00306 -0.00113 -0.01058
N9 -0.00320 0.00046 0.00426
K1 0.00013 0.00021 0.00011
K2 -0.00005 0.00004 0.00009
K3 -0.00012 0.00006 0.00020
K4 0.00005 0.00024 0.00037
K5 0.01382 -0.00263 -0.00542
K6 0.00010 0.00002 -0.00009
Rb1 -0.00025 -0.00062 0.00026
Rb2 -0.00030 0.00005 0.00092
Rb3 -0.00028 0.00015 -0.00043
Rb4 -0.00044 -0.00069 -0.00035
Rb5 -0.00781 -0.00019 -0.00018
Rb6 -0.00052 0.00144 -0.00130
Rb7 0.00017 0.00007 0.00010
Cs1 -0.00015 -0.00015 -0.00090
Cs2 -0.00006 -0.00009 -0.00017
Cs3 -0.00016 -0.00040 0.00007
Cs4 -0.00018 0.00029 0.00043
Cs5 0.00058 0.00059 0.00019
Cs6 0.00018 -0.00092 0.00082
Cs7 -0.00019 0.00124 -0.00028
Tl1 -0.00028 -0.00041 0.00004
Tl2 -0.00004 -0.00010 0.00016
Tl3 0.00029 0.00041 -0.00007
Tl4 -0.00014 0.00010 -0.00019
Tl5 -0.00027 -0.00038 0.00027
Tl6 -0.00012 0.00029 -0.00010
Tl7 0.00010 -0.00008 -0.00034

K5 moved by -0.00021 0.01500 -0.00001
N1 0.00268 0.00133 -0.00231
N2 0.00240 0.00102 -0.00184
N3 -0.00677 0.00199 0.01338
N4 -0.00326 -0.00167 0.00235
N5 0.00021 -0.00154 0.00004
N6 0.00042 0.00062 0.00064
N7 -0.00141 -0.00020 0.00237
N8 0.00553 -0.00027 -0.01211
N9 -0.00103 0.00066 0.00145
K1 0.00010 0.00016 0.00008
K2 -0.00005 0.00004 0.00012
K3 -0.00008 0.00009 0.00016
K4 0.00005 0.00026 0.00035
K5 0.00261 -0.00749 -0.00259
K6 0.00010 0.00004 -0.00008
Rb1 0.00060 0.00063 -0.00090
Rb2 -0.00036 -0.00025 0.00041
Rb3 -0.00026 0.00008 -0.00020
Rb4 0.00043 0.00036 0.00071
Rb5 -0.00049 -0.00097 -0.00044
Rb6 -0.00116 0.00099 -0.00136
Rb7 0.00017 0.00007 0.00008
Cs1 0.00074 0.00023 0.00007
Cs2 -0.00007 -0.00010 -0.00015
Cs3 -0.00008 -0.00028 -0.00009
Cs4 -0.00029 0.00014 0.00033
Cs5 0.00055 0.00055 0.00020
Cs6 0.00028 -0.00019 -0.00085
Cs7 -0.00110 0.00392 0.00031
Tl1 -0.00027 -0.00043 0.00006
Tl2 -0.00003 -0.00011 0.00012
Tl3 0.00027 0.00040 -0.00007
Tl4 -0.00012 0.00009 -0.00015
Tl5 -0.00028 -0.00034 0.00022
Tl6 -0.00014 0.00030 -0.00008
Tl7 0.00011 -0.00013 -0.00029

K5 moved by 0.00021 -0.01500 0.00001
N1 0.00187 0.00215 -0.00211
N2 0.00115 0.00135 -0.00049
N3 -0.00998 0.00383 0.01985
N4 -0.00248 -0.00199 0.00233
N5 -0.00050 -0.00180 0.00086
N6 0.00113 0.00092 -0.00017
N7 -0.00042 -0.00029 0.00128
N8 0.00800 -0.00418 -0.01534
N9 0.00359 -0.00272 -0.00658
K1 0.00012 0.00017 0.00012
K2 -0.00005 0.00004 0.00010
K3 -0.00008 0.00009 0.00020
K4 0.00001 0.00028 0.00035
K5 -0.00305 0.00734 0.00264
K6 0.00010 0.00001 -0.00009
Rb1 -0.00070 -0.00050 0.00061
Rb2 0.00029 -0.00034 -0.00049
Rb3 0.00006 -0.00016 0.00026
Rb4 -0.00076 -0.00061 -0.00073
Rb5 0.00017 0.00049 -0.00017
Rb6 0.00097 -0.00014 -0.00082
Rb7 0.00019 0.00005 0.00008
Cs1 0.00029 -0.00010 -0.00080
Cs2 -0.00005 -0.00007 -0.00018
Cs3 0.00010 -0.00012 -0.00045
Cs4 -0.00036 -0.00018 0.00006
Cs5 0.00052 0.00064 0.00039
Cs6 -0.00038 -0.00013 0.00074
Cs7 0.00058 -0.00361 -0.00154
Tl1 -0.00026 -0.00042 0.00007
Tl2 -0.00002 -0.00006 0.00015
Tl3 0.00025 0.00038 -0.00002
Tl4 -0.00011 0.00005 -0.00017
Tl5 -0.00024 -0.00039 0.00025
Tl6 -0.00013 0.00030 -0.00001
Tl7 0.00023 -0.00028 -0.00016

K5 moved by -0.00103 -0.00124 0.01491
N1 0.00269 0.00232 -0.00304
N2 0.00238 0.00085 -0.00190
N3 -0.00512 0.00199 0.00991
N4 -0.00371 -0.00230 0.00314
N5 0.00025 -0.00099 -0.00085
N6 0.00081 0.00028 0.00168
N7 -0.00122 -0.00005 0.00245
N8 0.00425 -0.00108 -0.00962
N9 -0.00417 0.00098 0.00720
K1 0.00009 0.00016 0.00005
K2 -0.00005 0.00004 0.00012
K3 -0.00008 0.00009 0.00023
K4 0.00001 0.00028 0.00041
K5 0.00592 -0.00208 -0.01219
K6 0.00010 0.00004 -0.00008
Rb1 -0.00054 -0.00087 0.00053
Rb2 -0.00099 0.00019 0.00142
Rb3 0.00040 -0.00030 0.00084
Rb4 0.00023 0.00062 0.00056
Rb5 -0.00082 -0.00036 -0.00125
Rb6 0.00028 0.00013 -0.00096
Rb7 0.00020 0.00004 0.00015
Cs1 0.00071 0.00071 0.00033
Cs2 -0.00006 -0.00010 -0.00018
Cs3 -0.00019 -0.00040 0.00005
Cs4 -0.00016 0.00034 0.00042
Cs5 0.00058 0.00064 0.00024
Cs6 -0.00073 -0.00188 0.00198
Cs7 -0.00046 0.00099 -0.00087
Tl1 -0.00034 -0.00050 -0.00003
Tl2 -0.00004 -0.00010 0.00003
Tl3 0.00031 0.00041 -0.00009
Tl4 -0.00021 0.00012 -0.00019
Tl5 -0.00026 -0.00038 0.00020
Tl6 -0.00010 0.00025 -0.00013
Tl7 0.00005 -0.00006 -0.00058

K5 moved by 0.00103 0.00124 -0.01491
N1 0.00186 0.00116 -0.00138
N2 0.00117 0.00153 -0.00043
N3 -0.01165 0.00384 0.02338
N4 -0.00203 -0.00136 0.00154
N5 -0.00056 -0.00237 0.00179
N6 0.00075 0.00127 -0.00125
N7 -0.00061 -0.00045 0.00119
N8 0.00954 -0.00353 -0.01809
N9 0.00683 -0.00309 -0.01244
K1 0.00013 0.00018 0.00014
K2 -0.00005 0.00004 0.00010
K3 -0.00009 0.00009 0.00013
K4 0.00005 0.00027 0.00029
K5 -0.00668 0.00212 0.01250
K6 0.00010 0.00001 -0.00010
Rb1 0.00044 0.00099 -0.00083
Rb2 0.00089 -0.00077 -0.00147
Rb3 -0.00060 0.00022 -0.00076
Rb4 -0.00056 -0.00087 -0.00059
Rb5 0.00050 -0.00011 0.00065
Rb6 -0.00045 0.00071 -0.00121
Rb7 0.00016 0.00008 0.00001
Cs1 0.00032 -0.00060 -0.00107
Cs2 -0.00006 -0.00008 -0.00015
Cs3 0.00022 -0.00001 -0.00059
Cs4 -0.00050 -0.00038 -0.00003
Cs5 0.00049 0.00056 0.00035
Cs6 0.00065 0.00160 -0.00211
Cs7 -0.00010 -0.00066 -0.00031
Tl1 -0.00019 -0.00034 0.00017
Tl2 -0.00001 -0.00006 0.00024
Tl3 0.00021 0.00036 0.00000
Tl4 -0.00002 0.00002 -0.00013
Tl5 -0.00027 -0.00036 0.00027
Tl6 -0.00017 0.00035 0.00004
Tl7 0.00029 -0.00036 0.00014

K6 moved by 0.01500 0.00003 0.00001
N1 0.00227 0.00172 -0.00220
N2 0.00166 0.00122 -0.00102
N3 -0.00837 0.00289 0.01663
N4 -0.00282 -0.00185 0.00228
N5 -0.00017 -0.00172 0.00065
N6 0.00079 0.00081 0.00001
N7 -0.00079 -0.00028 0.00167
N8 0.00676 -0.00222 -0.01372
N9 0.00125 -0.00102 -0.00256
K1 0.00015 0.00010 -0.00005
K2 -0.00006 -0.00010 0.00011
K3 0.00021 -0.00029 -0.00053
K4 0.00135 0.00056 0.00219
K5 -0.00019 -0.00008 -0.00001
K6 -0.02406 0.00093 0.00070
Rb1 -0.00004 0.00006 -0.00016
Rb2 -0.00003 -0.00029 -0.00002
Rb3 -0.00010 -0.00004 0.00005
Rb4 -0.00017 -0.00013 -0.00001
Rb5 -0.00015 -0.00024 -0.00031
Rb6 -0.00010 0.00042 -0.00109
Rb7 0.00113 0.00108 -0.00096
Cs1 0.00051 0.00004 -0.00035
Cs2 -0.00063 -0.00008 -0.00008
Cs3 -0.00047 -0.00014 -0.00019
Cs4 -0.00034 0.00000 0.00022
Cs5 0.00058 0.00052 0.00026
Cs6 0.00000 -0.00016 -0.00004
Cs7 -0.00027 0.00016 -0.00060
Tl1 -0.00096 -0.00051 -0.00020
Tl2 0.00739 -0.00058 -0.00101
Tl3 0.00282 -0.00056 0.00242
Tl4 0.00621 0.00098 -0.00434
Tl5 0.00403 -0.00341 0.00080
Tl6 0.00236 0.00265 0.00161
Tl7 0.00030 -0.00041 -0.00015

K6 moved by -0.01500 -0.00003 -0.00001
N1 0.00231 0.00178 -0.00225
N2 0.00190 0.00116 -0.00132
N3 -0.00839 0.00293 0.01663
N4 -0.00295 -0.00182 0.00243
N5 -0.00011 -0.00162 0.00024
N6 0.00076 0.00073 0.00046
N7 -0.00105 -0.00021 0.00198
N8 0.00672 -0.00222 -0.01368
N9 0.00131 -0.00104 -0.00257
K1 0.00007 0.00023 0.00025
K2 -0.00005 0.00018 0.00012
K3 -0.00037 0.00046 0.00089
K4 -0.00129 -0.00002 -0.00152
K5 -0.00019 -0.00008 -0.00001
K6 0.02418 -0.00096 -0.00104
Rb1 -0.00005 0.00008 -0.00015
Rb2 -0.00005 -0.00030 -0.00006
Rb3 -0.00011 -0.00004 0.00001
Rb4 -0.00016 -0.00013 -0.00002
Rb5 -0.00016 -0.00024 -0.00030
Rb6 -0.00007 0.00041 -0.00108
Rb7 -0.00077 -0.00095 0.00110
Cs1 0.00052 0.00008 -0.00038
Cs2 0.00052 -0.00009 -0.00025
Cs3 0.00050 -0.00026 -0.00037
Cs4 -0.00031 -0.00004 0.00018
Cs5 0.00049 0.00067 0.00032
Cs6 -0.00010 -0.00014 -0.00007
Cs7 -0.00028 0.00017 -0.00059
Tl1 0.00042 -0.00033 0.00032
Tl2 -0.00710 0.00036 0.00122
Tl3 -0.00224 0.00129 -0.00243
Tl4 -0.00670 -0.00085 0.00419
Tl5 -0.00470 0.00281 -0.00034
Tl6 -0.00253 -0.00198 -0.00163
Tl7 0.00004 -0.00001 -0.00029

K6 moved by -0.00021 0.01500 -0.00001
N1 0.00218 0.00170 -0.00212
N2 0.00166 0.00123 -0.00107
N3 -0.00833 0.00291 0.01650
N4 -0.00275 -0.00171 0.00222
N5 -0.00021 -0.00176 0.00069
N6 0.00082 0.00083 -0.00003
N7 -0.00081 -0.00031 0.00167
N8 0.00678 -0.00224 -0.01379
N9 0.00121 -0.00098 -0.00246
K1 -0.00010 0.00006 -0.00015
K2 0.00007 0.00003 0.00020
K3 -0.00042 0.00036 0.00085
K4 0.00030 0.00007 0.00071
K5 -0.00018 -0.00007 0.00000
K6 0.00140 -0.00891 -0.00009
Rb1 -0.00004 0.00004 -0.00014
Rb2 -0.00004 -0.00026 -0.00001
Rb3 -0.00010 -0.00002 0.00011
Rb4 -0.00018 -0.00013 -0.00002
Rb5 -0.00017 -0.00024 -0.00031
Rb6 -0.00008 0.00041 -0.00109
Rb7 0.00134 0.00065 -0.00112
Cs1 0.00057 0.00007 -0.00035
Cs2 0.00004 0.00524 -0.00030
Cs3 0.00007 -0.00061 0.00103
Cs4 -0.00028 -0.00005 0.00010
Cs5 0.00057 0.00057 0.00026
Cs6 -0.00007 -0.00010 -0.00006
Cs7 -0.00028 0.00014 -0.00058
Tl1 0.00007 -0.00033 0.00022
Tl2 -0.00086 -0.00048 0.00029
Tl3 -0.00083 0.00047 -0.00118
Tl4 -0.00018 0.00020 -0.00061
Tl5 -0.00314 0.00111 -0.00003
Tl6 0.00168 0.00211 0.00080
Tl7 0.00030 0.00000 -0.00018

K6 moved by 0.00021 -0.01500 0.00001
N1 0.00240 0.00179 -0.00232
N2 0.00190 0.00115 -0.00127
N3 -0.00843 0.00291 0.01676
N4 -0.00301 -0.00196 0.00248
N5 -0.00008 -0.00158 0.00021
N6 0.00073 0.00070 0.00050
N7 -0.00102 -0.00019 0.00199
N8 0.00670 -0.00220 -0.01361
N9 0.00135 -0.00108 -0.00268
K1 0.00032 0.00028 0.00034
K2 -0.00017 0.00005 0.00002
K3 0.00026 -0.00019 -0.00050
K4 -0.00023 0.00048 0.00000
K5 -0.00020 -0.00010 -0.00003
K6 -0.00121 0.00892 -0.00010
Rb1 -0.00006 0.00010 -0.00017
Rb2 -0.00004 -0.00033 -0.00007
Rb3 -0.00010 -0.00005 -0.00005
Rb4 -0.00016 -0.00014 -0.00002
Rb5 -0.00015 -0.00024 -0.00030
Rb6 -0.00009 0.00043 -0.00108
Rb7 -0.00097 -0.00053 0.00127
Cs1 0.00046 0.00006 -0.00038
Cs2 -0.00015 -0.00542 -0.00001
Cs3 -0.00004 0.00020 -0.00158
Cs4 -0.00037 0.00001 0.00029
Cs5 0.00050 0.00062 0.00032
Cs6 -0.00003 -0.00021 -0.00005
Cs7 -0.00028 0.00019 -0.00060
Tl1 -0.00060 -0.00051 -0.00008
Tl2 0.00079 0.00032 -0.00001
Tl3 0.00136 0.00031 0.00110
Tl4 -0.00001 -0.00004 0.00027
Tl5 0.00255 -0.00182 0.00049
Tl6 -0.00192 -0.00150 -0.00088
Tl7 0.00004 -0.00042 -0.00026

K6 moved by -0.00103 -0.00124 0.01491
N1 0.00226 0.00165 -0.00218
N2 0.00178 0.00126 -0.00111
N3 -0.00829 0.00299 0.01638
N4 -0.00288 -0.00170 0.00228
N5 -0.00031 -0.00187 0.00098
N6 0.00087 0.00087 -0.00037
N7 -0.00089 -0.00030 0.00179
N8 0.00681 -0.00228 -0.01385
N9 0.00117 -0.00095 -0.00238
K1 0.00006 0.00001 0.00010
K2 -0.00005 0.00007 0.00007
K3 -0.00068 0.00078 0.00127
K4 0.00172 0.00058 0.00201
K5 -0.00019 -0.00008 0.00000
K6 0.00255 0.00072 -0.01230
Rb1 -0.00005 0.00007 -0.00013
Rb2 -0.00005 -0.00030 0.00001
Rb3 -0.00010 0.00004 -0.00020
Rb4 -0.00016 -0.00017 -0.00003
Rb5 -0.00015 -0.00023 -0.00032
Rb6 -0.00009 0.00041 -0.00112
Rb7 -0.00116 -0.00108 0.00098
Cs1 0.00057 -0.00002 -0.00033
Cs2 0.00016 -0.00059 -0.00061
Cs3 -0.00009 0.00105 0.00404
Cs4 -0.00049 -0.00023 0.00039
Cs5 0.00048 0.00070 0.00035
Cs6 -0.00006 -0.00009 -0.00004
Cs7 -0.00028 0.00014 -0.00061
Tl1 -0.00024 -0.00059 0.00055
Tl2 -0.00137 -0.00011 -0.00038
Tl3 0.00253 0.00009 0.00212
Tl4 -0.00458 -0.00056 0.00230
Tl5 -0.00016 -0.00045 -0.00045
Tl6 0.00139 0.00054 0.00060
Tl7 0.00001 -0.00039 0.00017

K6 moved by 0.00103 0.00124 -0.01491
N1 0.00232 0.00185 -0.00226
N2 0.00179 0.00111 -0.00124
N3 -0.00847 0.00283 0.01687
N4 -0.00288 -0.00196 0.00242
N5 0.00001 -0.00147 -0.00007
N6 0.00068 0.00067 0.00083
N7 -0.00095 -0.00019 0.00187
N8 0.00667 -0.00217 -0.01355
N9 0.00140 -0.00111 -0.00275
K1 0.00016 0.00033 0.00009
K2 -0.00005 0.00001 0.00015
K3 0.00053 -0.00062 -0.00092
K4 -0.00169 -0.00004 -0.00133
K5 -0.00020 -0.00009 -0.00002
K6 -0.00233 -0.00063 0.01204
Rb1 -0.00005 0.00006 -0.00018
Rb2 -0.00003 -0.00029 -0.00008
Rb3 -0.00010 -0.00012 0.00026
Rb4 -0.00018 -0.00010 0.00000
Rb5 -0.00016 -0.00025 -0.00029
Rb6 -0.00007 0.00043 -0.00105
Rb7 0.00154 0.00122 -0.00083
Cs1 0.00046 0.00014 -0.00040
Cs2 -0.00028 0.00041 0.00027
Cs3 0.00012 -0.00142 -0.00452
Cs4 -0.00016 0.00019 0.00001
Cs5 0.00059 0.00049 0.00023
Cs6 -0.00004 -0.00021 -0.00006
Cs7 -0.00028 0.00018 -0.00058
Tl1 -0.00030 -0.00025 -0.00042
Tl2 0.00131 -0.00006 0.00068
Tl3 -0.00194 0.00065 -0.00218
Tl4 0.00427 0.00070 -0.00260
Tl5 -0.00033 -0.00030 0.00094
Tl6 -0.00167 0.00006 -0.00070
Tl7 0.00034 -0.00003 -0.00061

Rb1 moved by 0.01500 0.00003 0.00001
N1 0.00219 0.00173 -0.00229
N2 0.00176 0.00122 -0.00093
N3 -0.00839 0.00289 0.01662
N4 -0.00285 -0.00183 0.00249
N5 -0.00024 -0.00178 0.00076
N6 0.00087 0.00085 0.00001
N7 -0.00082 -0.00029 0.00165
N8 0.00683 -0.00221 -0.01367
N9 0.00133 -0.00101 -0.00263
K1 0.00007 0.00016 -0.00005
K2 -0.00007 0.00003 0.00012
K3 0.00006 0.00022 -0.00016
K4 0.00015 0.00028 0.00070
K5 0.00001 0.00057 -0.00044
K6 0.00010 0.00004 -0.00009
Rb1 -0.00609 0.00001 0.00004
Rb2 -0.00059 -0.00041 -0.00007
Rb3 0.00298 -0.00002 -0.00004
Rb4 0.00224 -0.00028 0.00002
Rb5 0.00013 -0.00093 0.00026
Rb6 -0.00010 0.00067 -0.00071
Rb7 0.00024 0.00007 0.00015
Cs1 0.00055 0.00007 -0.00041
Cs2 -0.00005 -0.00009 -0.00016
Cs3 0.00001 -0.00020 -0.00026
Cs4 -0.00033 -0.00002 0.00020
Cs5 0.00052 0.00059 0.00030
Cs6 -0.00005 -0.00016 -0.00004
Cs7 0.00001 0.00010 -0.00132
Tl1 -0.00029 -0.00043 0.00005
Tl2 -0.00006 -0.00006 0.00011
Tl3 0.00025 0.00040 -0.00004
Tl4 -0.00011 0.00006 -0.00018
Tl5 -0.00028 -0.00033 0.00023
Tl6 -0.00012 0.00030 -0.00003
Tl7 0.00017 -0.00023 -0.00019

Rb1 moved by -0.01500 -0.00003 -0.00001
N1 0.00238 0.00176 -0.00215
N2 0.00181 0.00115 -0.00141
N3 -0.00837 0.00292 0.01664
N4 -0.00291 -0.00184 0.00220
N5 -0.00005 -0.00156 0.00014
N6 0.00068 0.00069 0.00046
N7 -0.00101 -0.00020 0.00200
N8 0.00666 -0.00223 -0.01373
N9 0.00123 -0.00105 -0.00250
K1 0.00015 0.00017 0.00024
K2 -0.00004 0.00005 0.00010
K3 -0.00022 -0.00004 0.00053
K4 -0.00009 0.00026 0.00000
K5 -0.00039 -0.00074 0.00041
K6 0.00009 0.00002 -0.00009
Rb1 0.00600 0.00013 -0.00035
Rb2 0.00051 -0.00018 0.00000
Rb3 -0.00319 -0.00003 0.00013
Rb4 -0.00257 -0.00003 -0.00006
Rb5 -0.00044 0.00046 -0.00087
Rb6 -0.00006 0.00017 -0.00146
Rb7 0.00012 0.00005 0.00001
Cs1 0.00048 0.00005 -0.00033
Cs2 -0.00007 -0.00008 -0.00017
Cs3 0.00002 -0.00020 -0.00028
Cs4 -0.00032 -0.00002 0.00019
Cs5 0.00055 0.00060 0.00028
Cs6 -0.00005 -0.00015 -0.00007
Cs7 -0.00056 0.00022 0.00012
Tl1 -0.00025 -0.00041 0.00009
Tl2 0.00001 -0.00011 0.00016
Tl3 0.00027 0.00037 -0.00005
Tl4 -0.00012 0.00008 -0.00014
Tl5 -0.00024 -0.00040 0.00024
Tl6 -0.00015 0.00030 -0.00006
Tl7 0.00017 -0.00018 -0.00025

Rb1 moved by -0.00021 0.01500 -0.00001
N1 0.00224 0.00165 -0.00218
N2 0.00177 0.00124 -0.00118
N3 -0.00829 0.00289 0.01645
N4 -0.00287 -0.00181 0.00233
N5 -0.00008 -0.00164 0.00027
N6 0.00073 0.00077 0.00042
N7 -0.00089 -0.00026 0.00188
N8 0.00680 -0.00229 -0.01386
N9 0.00116 -0.00101 -0.00236
K1 0.00010 -0.00003 0.00009
K2 -0.00004 0.00005 0.00011
K3 0.00004 0.00019 0.00001
K4 0.00003 0.00036 0.00036
K5 0.00050 0.00049 -0.00085
K6 0.00009 0.00000 -0.00009
Rb1 -0.00001 -0.00749 0.00039
Rb2 -0.00008 0.00530 -0.00012
Rb3 -0.00023 0.00028 0.00049
Rb4 -0.00035 0.00036 -0.00011
Rb5 -0.00089 0.00019 -0.00105
Rb6 0.00020 0.00068 -0.00024
Rb7 0.00020 0.00003 0.00004
Cs1 0.00051 0.00008 -0.00030
Cs2 -0.00006 -0.00007 -0.00018
Cs3 0.00001 -0.00021 -0.00028
Cs4 -0.00032 -0.00001 0.00019
Cs5 0.00055 0.00061 0.00028
Cs6 -0.00004 -0.00020 -0.00008
Cs7 -0.00043 0.00024 -0.00049
Tl1 -0.00026 -0.00044 0.00007
Tl2 0.00001 -0.00009 0.00015
Tl3 0.00027 0.00036 -0.00004
Tl4 -0.00013 0.00008 -0.00013
Tl5 -0.00024 -0.00040 0.00028
Tl6 -0.00014 0.00031 -0.00005
Tl7 0.00015 -0.00020 -0.00024

Rb1 moved by 0.00021 -0.01500 0.00001
N1 0.00233 0.00184 -0.00226
N2 0.00179 0.00114 -0.00117
N3 -0.00847 0.00292 0.01681
N4 -0.00290 -0.00186 0.00236
N5 -0.00021 -0.00170 0.00063
N6 0.00082 0.00077 0.00005
N7 -0.00094 -0.00023 0.00177
N8 0.00668 -0.00215 -0.01354
N9 0.00140 -0.00105 -0.00278
K1 0.00012 0.00036 0.00011
K2 -0.00006 0.00004 0.00011
K3 -0.00020 -0.00001 0.00036
K4 0.00003 0.00019 0.00033
K5 -0.00087 -0.00064 0.00082
K6 0.00011 0.00006 -0.00009
Rb1 -0.00008 0.00761 -0.00070
Rb2 0.00000 -0.00589 0.00008
Rb3 0.00002 -0.00036 -0.00043
Rb4 0.00002 -0.00062 0.00007
Rb5 0.00057 -0.00067 0.00043
Rb6 -0.00037 0.00016 -0.00193
Rb7 0.00016 0.00009 0.00012
Cs1 0.00052 0.00004 -0.00044
Cs2 -0.00006 -0.00010 -0.00015
Cs3 0.00002 -0.00020 -0.00027
Cs4 -0.00033 -0.00003 0.00020
Cs5 0.00052 0.00058 0.00031
Cs6 -0.00006 -0.00011 -0.00002
Cs7 -0.00013 0.00009 -0.00069
Tl1 -0.00028 -0.00041 0.00007
Tl2 -0.00006 -0.00008 0.00012
Tl3 0.00025 0.00041 -0.00006
Tl4 -0.00010 0.00006 -0.00019
Tl5 -0.00028 -0.00033 0.00019
Tl6 -0.00013 0.00029 -0.00004
Tl7 0.00019 -0.00022 -0.00020

Rb1 moved by -0.00103 -0.00124 0.01491
N1 0.00189 0.00168 -0.00186
N2 0.00138 0.00141 -0.00075
N3 -0.00845 0.00295 0.01679
N4 -0.00247 -0.00166 0.00196
N5 -0.00021 -0.00177 0.00063
N6 0.00078 0.00081 0.00009
N7 -0.00056 -0.00037 0.00154
N8 0.00663 -0.00229 -0.01342
N9 0.00146 -0.00113 -0.00290
K1 -0.00005 0.00013 -0.00011
K2 -0.00005 0.00004 0.00014
K3 -0.00047 -0.00013 0.00084
K4 0.00030 0.00031 0.00114
K5 -0.00066 -0.00092 0.00067
K6 0.00010 0.00004 -0.00006
Rb1 0.00057 0.00124 -0.00453
Rb2 -0.00004 -0.00083 -0.00023
Rb3 -0.00029 0.00038 0.00009
Rb4 -0.00028 -0.00022 -0.00013
Rb5 0.00045 -0.00089 0.00029
Rb6 0.00038 0.00124 0.00030
Rb7 0.00025 0.00002 -0.00007
Cs1 0.00053 0.00006 -0.00056
Cs2 -0.00005 -0.00010 -0.00012
Cs3 0.00002 -0.00017 -0.00029
Cs4 -0.00034 -0.00006 0.00020
Cs5 0.00053 0.00059 0.00033
Cs6 -0.00005 -0.00013 -0.00011
Cs7 -0.00089 0.00009 -0.00006
Tl1 -0.00027 -0.00043 0.00009
Tl2 -0.00002 -0.00007 0.00015
Tl3 0.00026 0.00038 -0.00002
Tl4 -0.00010 0.00009 -0.00014
Tl5 -0.00029 -0.00038 0.00030
Tl6 -0.00010 0.00029 -0.00004
Tl7 0.00015 -0.00018 -0.00017

Rb1 moved by 0.00103 0.00124 -0.01491
N1 0.00268 0.00182 -0.00258
N2 0.00218 0.00097 -0.00160
N3 -0.00831 0.00286 0.01646
N4 -0.00329 -0.00201 0.00274
N5 -0.00008 -0.00157 0.00028
N6 0.00077 0.00073 0.00038
N7 -0.00127 -0.00012 0.00211
N8 0.00685 -0.00216 -0.01398
N9 0.00110 -0.00093 -0.00223
K1 0.00027 0.00020 0.00030
K2 -0.00005 0.00004 0.00008
K3 0.00029 0.00030 -0.00046
K4 -0.00023 0.00023 -0.00042
K5 0.00029 0.00077 -0.00071
K6 0.00010 0.00001 -0.00011
Rb1 -0.00066 -0.00110 0.00424
Rb2 -0.00003 0.00023 0.00014
Rb3 0.00008 -0.00046 -0.00004
Rb4 -0.00006 -0.00004 0.00010
Rb5 -0.00077 0.00042 -0.00090
Rb6 -0.00056 -0.00042 -0.00249
Rb7 0.00011 0.00010 0.00023
Cs1 0.00050 0.00006 -0.00017
Cs2 -0.00006 -0.00007 -0.00021
Cs3 0.00001 -0.00023 -0.00025
Cs4 -0.00031 0.00002 0.00020
Cs5 0.00054 0.00060 0.00026
Cs6 -0.00005 -0.00018 0.00001
Cs7 0.00034 0.00023 -0.00114
Tl1 -0.00026 -0.00041 0.00004
Tl2 -0.00003 -0.00010 0.00012
Tl3 0.00026 0.00040 -0.00007
Tl4 -0.00013 0.00005 -0.00017
Tl5 -0.00023 -0.00035 0.00017
Tl6 -0.00017 0.00031 -0.00005
Tl7 0.00019 -0.00023 -0.00028

Rb2 moved by 0.01500 0.00003 0.00001
N1 0.00228 0.00176 -0.00226
N2 0.00176 0.00116 -0.00114
N3 -0.00839 0.00290 0.01662
N4 -0.00292 -0.00184 0.00238
N5 -0.00024 -0.00179 0.00066
N6 0.00086 0.00087 0.00008
N7 -0.00088 -0.00025 0.00181
N8 0.00678 -0.00221 -0.01370
N9 0.00131 -0.00103 -0.00258
K1 0.00074 0.00013 0.00160
K2 -0.00006 0.00003 0.00010
K3 0.00014 -0.00041 -0.00027
K4 0.00013 0.00031 0.00023
K5 0.00007 -0.00041 -0.00097
K6 0.00010 0.00003 -0.00010
Rb1 -0.00060 0.00003 -0.00020
Rb2 -0.00671 -0.00033 -0.00026
Rb3 0.00208 0.00034 -0.00001
Rb4 0.00357 -0.00011 -0.00002
Rb5 0.00003 0.00007 0.00046
Rb6 0.00003 0.00041 -0.00109
Rb7 0.00018 0.00027 -0.00047
Cs1 0.00051 0.00007 -0.00038
Cs2 -0.00006 -0.00009 -0.00013
Cs3 0.00001 -0.00021 -0.00026
Cs4 -0.00032 -0.00002 0.00020
Cs5 0.00053 0.00059 0.00030
Cs6 -0.00005 -0.00017 -0.00004
Cs7 -0.00040 0.00018 -0.00053
Tl1 -0.00030 -0.00043 0.00005
Tl2 -0.00005 -0.00008 0.00010
Tl3 0.00024 0.00041 -0.00003
Tl4 -0.00012 0.00005 -0.00017
Tl5 -0.00028 -0.00033 0.00022
Tl6 -0.00014 0.00031 -0.00001
Tl7 0.00018 -0.00023 -0.00021

Rb2 moved by -0.01500 -0.00003 -0.00001
N1 0.00229 0.00174 -0.00218
N2 0.00180 0.00121 -0.00120
N3 -0.00837 0.00291 0.01664
N4 -0.00284 -0.00182 0.00232
N5 -0.00005 -0.00155 0.00024
N6 0.00069 0.00067 0.00038
N7 -0.00095 -0.00025 0.00185
N8 0.00671 -0.00224 -0.01370
N9 0.00125 -0.00103 -0.00255
K1 -0.00052 0.00020 -0.00139
K2 -0.00004 0.00005 0.00012
K3 -0.00030 0.00059 0.00063
K4 -0.00006 0.00023 0.00047
K5 -0.00045 0.00024 0.00094
K6 0.00009 0.00003 -0.00008
Rb1 0.00051 0.00011 -0.00011
Rb2 0.00662 -0.00027 0.00018
Rb3 -0.00229 -0.00045 0.00008
Rb4 -0.00390 -0.00012 -0.00003
Rb5 -0.00034 -0.00055 -0.00107
Rb6 -0.00020 0.00043 -0.00108
Rb7 0.00018 -0.00015 0.00063
Cs1 0.00052 0.00006 -0.00035
Cs2 -0.00006 -0.00008 -0.00020
Cs3 0.00002 -0.00020 -0.00028
Cs4 -0.00033 -0.00002 0.00019
Cs5 0.00054 0.00061 0.00029
Cs6 -0.00005 -0.00014 -0.00006
Cs7 -0.00015 0.00015 -0.00066
Tl1 -0.00024 -0.00041 0.00008
Tl2 0.00000 -0.00009 0.00017
Tl3 0.00028 0.00036 -0.00006
Tl4 -0.00012 0.00009 -0.00015
Tl5 -0.00025 -0.00040 0.00025
Tl6 -0.00013 0.00029 -0.00008
Tl7 0.00016 -0.00019 -0.00023

Rb2 moved by -0.00021 0.01500 -0.00001
N1 0.00242 0.00181 -0.00236
N2 0.00184 0.00116 -0.00126
N3 -0.00844 0.00291 0.01673
N4 -0.00297 -0.00186 0.00241
N5 -0.00017 -0.00171 0.00050
N6 0.00079 0.00076 0.00017
N7 -0.00099 -0.00024 0.00185
N8 0.00671 -0.00217 -0.01360
N9 0.00136 -0.00104 -0.00270
K1 0.00007 0.00004 0.00009
K2 -0.00006 0.00003 0.00008
K3 -0.00057 0.00044 0.00087
K4 0.00004 0.00010 0.00038
K5 -0.00054 -0.00004 0.00046
K6 0.00011 0.00006 -0.00009
Rb1 -0.00016 0.00566 -0.00025
Rb2 0.00004 -0.00707 -0.00035
Rb3 0.00029 0.00047 -0.00006
Rb4 -0.00013 0.00022 -0.00037
Rb5 0.00016 -0.00015 0.00009
Rb6 -0.00013 0.00045 -0.00112
Rb7 0.00036 0.00017 -0.00057
Cs1 0.00052 0.00004 -0.00039
Cs2 -0.00006 -0.00010 -0.00016
Cs3 0.00001 -0.00020 -0.00027
Cs4 -0.00032 -0.00002 0.00020
Cs5 0.00052 0.00059 0.00030
Cs6 -0.00005 -0.00013 -0.00004
Cs7 -0.00027 0.00004 -0.00051
Tl1 -0.00028 -0.00040 0.00007
Tl2 -0.00007 -0.00008 0.00014
Tl3 0.00025 0.00041 -0.00006
Tl4 -0.00009 0.00007 -0.00020
Tl5 -0.00025 -0.00035 0.00025
Tl6 -0.00012 0.00031 -0.00003
Tl7 0.00019 -0.00021 -0.00023

Rb2 moved by 0.00021 -0.01500 0.00001
N1 0.00216 0.00168 -0.00208
N2 0.00172 0.00122 -0.00109
N3 -0.00832 0.00290 0.01652
N4 -0.00280 -0.00181 0.00229
N5 -0.00012 -0.00163 0.00040
N6 0.00076 0.00078 0.00030
N7 -0.00084 -0.00026 0.00180
N8 0.00677 -0.00228 -0.01380
N9 0.00121 -0.00102 -0.00244
K1 0.00014 0.00029 0.00009
K2 -0.00004 0.00005 0.00014
K3 0.00040 -0.00026 -0.00050
K4 0.00002 0.00044 0.00032
K5 0.00015 -0.00013 -0.00049
K6 0.00009 -0.00001 -0.00009
Rb1 0.00007 -0.00552 -0.00010
Rb2 -0.00011 0.00647 0.00030
Rb3 -0.00050 -0.00055 0.00012
Rb4 -0.00021 -0.00049 0.00034
Rb5 -0.00047 -0.00033 -0.00070
Rb6 -0.00004 0.00039 -0.00106
Rb7 0.00000 -0.00005 0.00072
Cs1 0.00051 0.00008 -0.00034
Cs2 -0.00006 -0.00007 -0.00017
Cs3 0.00001 -0.00020 -0.00027
Cs4 -0.00033 -0.00002 0.00020
Cs5 0.00055 0.00060 0.00029
Cs6 -0.00005 -0.00017 -0.00007
Cs7 -0.00028 0.00029 -0.00067
Tl1 -0.00026 -0.00044 0.00007
Tl2 0.00002 -0.00009 0.00013
Tl3 0.00027 0.00037 -0.00003
Tl4 -0.00014 0.00008 -0.00012
Tl5 -0.00027 -0.00039 0.00023
Tl6 -0.00015 0.00029 -0.00006
Tl7 0.00015 -0.00021 -0.00021

Rb2 moved by -0.00103 -0.00124 0.01491
N1 0.00217 0.00166 -0.00211
N2 0.00181 0.00121 -0.00111
N3 -0.00842 0.00291 0.01664
N4 -0.00284 -0.00182 0.00237
N5 -0.00016 -0.00176 0.00074
N6 0.00081 0.00088 0.00004
N7 -0.00089 -0.00028 0.00185
N8 0.00675 -0.00222 -0.01359
N9 0.00135 -0.00103 -0.00262
K1 0.00159 0.00018 0.00159
K2 -0.00008 0.00003 -0.00001
K3 -0.00043 0.00082 0.00077
K4 -0.00011 0.00026 0.00024
K5 -0.00112 0.00037 0.00142
K6 0.00012 0.00006 -0.00004
Rb1 -0.00003 -0.00049 -0.00033
Rb2 0.00020 -0.00006 -0.00581
Rb3 -0.00038 -0.00024 -0.00006
Rb4 -0.00043 -0.00052 -0.00015
Rb5 0.00056 0.00018 0.00070
Rb6 -0.00006 0.00033 -0.00103
Rb7 -0.00035 -0.00067 0.00180
Cs1 0.00050 0.00007 -0.00043
Cs2 -0.00003 -0.00010 -0.00019
Cs3 0.00002 -0.00021 -0.00026
Cs4 -0.00033 -0.00001 0.00020
Cs5 0.00054 0.00059 0.00029
Cs6 -0.00005 -0.00016 -0.00009
Cs7 -0.00022 0.00027 -0.00084
Tl1 -0.00029 -0.00039 0.00009
Tl2 -0.00009 -0.00001 0.00018
Tl3 0.00027 0.00040 -0.00003
Tl4 -0.00014 0.00003 -0.00017
Tl5 -0.00027 -0.00037 0.00019
Tl6 -0.00011 0.00032 -0.00002
Tl7 0.00016 -0.00020 -0.00022

Rb2 moved by 0.00103 0.00124 -0.01491
N1 0.00241 0.00184 -0.00233
N2 0.00176 0.00117 -0.00124
N3 -0.00833 0.00290 0.01661
N4 -0.00294 -0.00185 0.00234
N5 -0.00012 -0.00158 0.00016
N6 0.00073 0.00065 0.00044
N7 -0.00095 -0.00021 0.00181
N8 0.00674 -0.00223 -0.01381
N9 0.00121 -0.00103 -0.00251
K1 -0.00135 0.00016 -0.00138
K2 -0.00002 0.00006 0.00023
K3 0.00026 -0.00064 -0.00040
K4 0.00018 0.00028 0.00046
K5 0.00076 -0.00054 -0.00147
K6 0.00008 0.00000 -0.00014
Rb1 -0.00006 0.00063 0.00004
Rb2 -0.00029 -0.00052 0.00572
Rb3 0.00017 0.00017 0.00012
Rb4 0.00010 0.00025 0.00012
Rb5 -0.00089 -0.00066 -0.00132
Rb6 -0.00011 0.00051 -0.00114
Rb7 0.00070 0.00077 -0.00161
Cs1 0.00053 0.00006 -0.00031
Cs2 -0.00009 -0.00007 -0.00014
Cs3 0.00001 -0.00020 -0.00028
Cs4 -0.00032 -0.00003 0.00019
Cs5 0.00053 0.00060 0.00030
Cs6 -0.00005 -0.00014 -0.00001
Cs7 -0.00034 0.00006 -0.00034
Tl1 -0.00024 -0.00045 0.00004
Tl2 0.00004 -0.00015 0.00008
Tl3 0.00025 0.00038 -0.00006
Tl4 -0.00009 0.00011 -0.00015
Tl5 -0.00025 -0.00036 0.00028
Tl6 -0.00016 0.00028 -0.00007
Tl7 0.00019 -0.00022 -0.00022

Rb3 moved by 0.01500 0.00003 0.00001
N1 0.00229 0.00176 -0.00219
N2 0.00177 0.00117 -0.00120
N3 -0.00839 0.00291 0.01667
N4 -0.00287 -0.00184 0.00234
N5 -0.00012 -0.00159 0.00033
N6 0.00075 0.00072 0.00031
N7 -0.00093 -0.00023 0.00185
N8 0.00668 -0.00223 -0.01368
N9 0.00127 -0.00104 -0.00258
K1 0.00028 -0.00049 -0.00061
K2 -0.00003 0.00004 0.00010
K3 0.00010 -0.00042 0.00044
K4 0.00048 0.00080 -0.00071
K5 -0.00001 -0.00024 0.00049
K6 0.00010 0.00003 -0.00009
Rb1 0.00304 -0.00003 -0.00015
Rb2 0.00215 0.00015 -0.00013
Rb3 -0.00623 -0.00001 0.00073
Rb4 -0.00068 -0.00016 0.00003
Rb5 0.00000 -0.00004 -0.00098
Rb6 -0.00016 0.00041 -0.00100
Rb7 0.00048 0.00026 0.00096
Cs1 0.00051 0.00006 -0.00035
Cs2 -0.00007 -0.00009 -0.00018
Cs3 0.00003 -0.00020 -0.00028
Cs4 -0.00033 -0.00002 0.00019
Cs5 0.00054 0.00060 0.00029
Cs6 -0.00006 -0.00015 -0.00006
Cs7 -0.00018 0.00016 -0.00060
Tl1 -0.00027 -0.00042 0.00006
Tl2 -0.00002 -0.00008 0.00014
Tl3 0.00026 0.00037 -0.00005
Tl4 -0.00012 0.00009 -0.00014
Tl5 -0.00029 -0.00038 0.00028
Tl6 -0.00013 0.00031 -0.00004
Tl7 0.00018 -0.00019 -0.00020

Rb3 moved by -0.01500 -0.00003 -0.00001
N1 0.00228 0.00174 -0.00224
N2 0.00179 0.00120 -0.00115
N3 -0.00837 0.00290 0.01659
N4 -0.00290 -0.00183 0.00236
N5 -0.00017 -0.00175 0.00057
N6 0.00080 0.00082 0.00016
N7 -0.00090 -0.00026 0.00180
N8 0.00680 -0.00222 -0.01372
N9 0.00129 -0.00102 -0.00256
K1 -0.00006 0.00083 0.00081
K2 -0.00007 0.00004 0.00012
K3 -0.00026 0.00059 -0.00007
K4 -0.00041 -0.00026 0.00142
K5 -0.00037 0.00008 -0.00052
K6 0.00009 0.00003 -0.00008
Rb1 -0.00313 0.00013 -0.00018
Rb2 -0.00222 -0.00070 0.00005
Rb3 0.00602 -0.00006 -0.00067
Rb4 0.00035 -0.00011 -0.00006
Rb5 -0.00032 -0.00043 0.00036
Rb6 -0.00001 0.00043 -0.00117
Rb7 -0.00012 -0.00014 -0.00080
Cs1 0.00052 0.00006 -0.00039
Cs2 -0.00005 -0.00008 -0.00015
Cs3 0.00000 -0.00021 -0.00026
Cs4 -0.00033 -0.00002 0.00021
Cs5 0.00053 0.00059 0.00030
Cs6 -0.00004 -0.00016 -0.00004
Cs7 -0.00037 0.00016 -0.00058
Tl1 -0.00027 -0.00042 0.00007
Tl2 -0.00003 -0.00009 0.00013
Tl3 0.00026 0.00040 -0.00004
Tl4 -0.00012 0.00005 -0.00018
Tl5 -0.00023 -0.00035 0.00019
Tl6 -0.00014 0.00029 -0.00005
Tl7 0.00016 -0.00022 -0.00024

Rb3 moved by -0.00021 0.01500 -0.00001
N1 0.00217 0.00166 -0.00205
N2 0.00162 0.00123 -0.00100
N3 -0.00840 0.00293 0.01665
N4 -0.00269 -0.00175 0.00222
N5 -0.00018 -0.00164 0.00051
N6 0.00081 0.00078 0.00017
N7 -0.00082 -0.00028 0.00169
N8 0.00673 -0.00228 -0.01369
N9 0.00131 -0.00107 -0.00262
K1 -0.00052 0.00074 0.00136
K2 -0.00004 0.00004 0.00012
K3 -0.00062 0.00042 -0.00044
K4 0.00061 0.00048 -0.00032
K5 -0.00038 0.00004 -0.00029
K6 0.00010 0.00004 -0.00001
Rb1 -0.00009 0.00039 0.00029
Rb2 0.00033 0.00022 -0.00017
Rb3 0.00002 -0.00740 0.00000
Rb4 -0.00028 0.00532 0.00008
Rb5 0.00004 -0.00024 -0.00068
Rb6 -0.00007 0.00033 -0.00116
Rb7 0.00039 0.00012 0.00034
Cs1 0.00050 0.00004 -0.00036
Cs2 -0.00006 -0.00010 -0.00021
Cs3 0.00001 -0.00020 -0.00027
Cs4 -0.00033 -0.00003 0.00020
Cs5 0.00052 0.00060 0.00031
Cs6 -0.00003 -0.00015 -0.00005
Cs7 -0.00025 0.00016 -0.00055
Tl1 -0.00024 -0.00044 0.00003
Tl2 -0.00003 -0.00009 0.00013
Tl3 0.00024 0.00035 -0.00003
Tl4 -0.00012 0.00004 -0.00015
Tl5 -0.00025 -0.00034 0.00024
Tl6 -0.00012 0.00028 -0.00008
Tl7 0.00015 -0.00023 -0.00025

Rb3 moved by 0.00021 -0.01500 0.00001
N1 0.00240 0.00183 -0.00239
N2 0.00194 0.00114 -0.00135
N3 -0.00836 0.00288 0.01660
N4 -0.00307 -0.00192 0.00247
N5 -0.00011 -0.00170 0.00039
N6 0.00074 0.00076 0.00030
N7 -0.00102 -0.00022 0.00196
N8 0.00676 -0.00216 -0.01371
N9 0.00126 -0.00099 -0.00252
K1 0.00074 -0.00041 -0.00116
K2 -0.00006 0.00004 0.00010
K3 0.00047 -0.00026 0.00081
K4 -0.00055 0.00007 0.00101
K5 0.00000 -0.00020 0.00026
K6 0.00010 0.00001 -0.00016
Rb1 -0.00001 -0.00025 -0.00060
Rb2 -0.00040 -0.00081 0.00010
Rb3 -0.00023 0.00733 0.00007
Rb4 -0.00006 -0.00559 -0.00015
Rb5 -0.00036 -0.00024 0.00007
Rb6 -0.00010 0.00050 -0.00101
Rb7 -0.00004 -0.00001 -0.00019
Cs1 0.00053 0.00008 -0.00037
Cs2 -0.00006 -0.00007 -0.00012
Cs3 0.00001 -0.00020 -0.00027
Cs4 -0.00032 -0.00001 0.00019
Cs5 0.00055 0.00059 0.00028
Cs6 -0.00007 -0.00016 -0.00005
Cs7 -0.00030 0.00017 -0.00064
Tl1 -0.00029 -0.00041 0.00011
Tl2 -0.00002 -0.00008 0.00014
Tl3 0.00028 0.00043 -0.00006
Tl4 -0.00011 0.00010 -0.00017
Tl5 -0.00027 -0.00039 0.00023
Tl6 -0.00015 0.00032 -0.00001
Tl7 0.00019 -0.00019 -0.00020

Rb3 moved by -0.00103 -0.00124 0.01491
N1 0.00237 0.00177 -0.00220
N2 0.00167 0.00125 -0.00109
N3 -0.00855 0.00299 0.01684
N4 -0.00286 -0.00184 0.00237
N5 -0.00004 -0.00171 0.00041
N6 0.00066 0.00076 0.00033
N7 -0.00090 -0.00027 0.00181
N8 0.00671 -0.00227 -0.01335
N9 0.00153 -0.00115 -0.00288
K1 -0.00063 0.00141 0.00131
K2 -0.00007 0.00004 0.00015
K3 0.00025 -0.00055 0.00062
K4 -0.00108 -0.00045 0.00164
K5 0.00026 -0.00030 0.00078
K6 0.00011 0.00011 -0.00032
Rb1 -0.00034 0.00050 -0.00009
Rb2 -0.00027 -0.00046 -0.00012
Rb3 0.00102 0.00053 -0.00596
Rb4 -0.00007 -0.00045 -0.00015
Rb5 -0.00077 -0.00055 0.00115
Rb6 0.00000 0.00037 -0.00119
Rb7 0.00097 0.00025 0.00100
Cs1 0.00053 0.00007 -0.00040
Cs2 -0.00005 -0.00012 -0.00024
Cs3 0.00002 -0.00021 -0.00027
Cs4 -0.00034 -0.00003 0.00017
Cs5 0.00055 0.00060 0.00028
Cs6 -0.00007 -0.00015 -0.00008
Cs7 -0.00032 0.00021 -0.00057
Tl1 -0.00024 -0.00041 0.00013
Tl2 0.00000 -0.00015 0.00016
Tl3 0.00028 0.00040 -0.00003
Tl4 -0.00007 0.00007 -0.00013
Tl5 -0.00027 -0.00033 0.00018
Tl6 -0.00019 0.00027 -0.00001
Tl7 0.00019 -0.00021 -0.00030

Rb3 moved by 0.00103 0.00124 -0.01491
N1 0.00220 0.00173 -0.00225
N2 0.00189 0.00113 -0.00126
N3 -0.00821 0.00282 0.01642
N4 -0.00291 -0.00183 0.00233
N5 -0.00025 -0.00163 0.00049
N6 0.00089 0.00078 0.00014
N7 -0.00094 -0.00022 0.00185
N8 0.00677 -0.00218 -0.01405
N9 0.00103 -0.00091 -0.00226
K1 0.00084 -0.00105 -0.00111
K2 -0.00003 0.00004 0.00007
K3 -0.00041 0.00071 -0.00025
K4 0.00113 0.00098 -0.00092
K5 -0.00066 0.00014 -0.00082
K6 0.00008 -0.00006 0.00014
Rb1 0.00025 -0.00036 -0.00021
Rb2 0.00019 -0.00014 0.00005
Rb3 -0.00122 -0.00062 0.00602
Rb4 -0.00027 0.00019 0.00012
Rb5 0.00047 0.00009 -0.00179
Rb6 -0.00017 0.00046 -0.00098
Rb7 -0.00059 -0.00012 -0.00083
Cs1 0.00050 0.00005 -0.00033
Cs2 -0.00007 -0.00005 -0.00009
Cs3 0.00001 -0.00019 -0.00027
Cs4 -0.00031 -0.00001 0.00022
Cs5 0.00052 0.00059 0.00030
Cs6 -0.00003 -0.00016 -0.00002
Cs7 -0.00024 0.00011 -0.00063
Tl1 -0.00029 -0.00043 0.00000
Tl2 -0.00005 -0.00002 0.00011
Tl3 0.00024 0.00037 -0.00006
Tl4 -0.00016 0.00007 -0.00019
Tl5 -0.00025 -0.00040 0.00029
Tl6 -0.00008 0.00033 -0.00008
Tl7 0.00015 -0.00021 -0.00014

Rb4 moved by 0.01500 0.00003 0.00001
N1 0.00233 0.00172 -0.00217
N2 0.00186 0.00124 -0.00138
N3 -0.00835 0.00290 0.01659
N4 -0.00285 -0.00183 0.00224
N5 0.00001 -0.00156 0.00012
N6 0.00062 0.00064 0.00048
N7 -0.00104 -0.00025 0.00200
N8 0.00670 -0.00223 -0.01374
N9 0.00122 -0.00102 -0.00247
K1 0.00020 0.00030 -0.00019
K2 -0.00004 0.00005 0.00011
K3 0.00014 0.00030 0.00094
K4 0.00002 0.00023 0.00036
K5 0.00008 0.00052 0.00045
K6 0.00009 0.00002 -0.00007
Rb1 0.00236 -0.00006 -0.00011
Rb2 0.00369 -0.00022 -0.00003
Rb3 -0.00062 -0.00015 0.00008
Rb4 -0.00646 -0.00024 -0.00063
Rb5 0.00004 -0.00074 -0.00066
Rb6 -0.00006 0.00046 -0.00136
Rb7 0.00010 0.00007 -0.00003
Cs1 0.00051 0.00005 -0.00033
Cs2 -0.00006 -0.00008 -0.00018
Cs3 0.00001 -0.00020 -0.00028
Cs4 -0.00033 -0.00002 0.00019
Cs5 0.00055 0.00061 0.00029
Cs6 -0.00003 -0.00015 -0.00007
Cs7 -0.00037 -0.00003 -0.00011
Tl1 -0.00024 -0.00040 0.00009
Tl2 0.00000 -0.00009 0.00018
Tl3 0.00027 0.00037 -0.00006
Tl4 -0.00012 0.00007 -0.00015
Tl5 -0.00024 -0.00039 0.00024
Tl6 -0.00013 0.00030 -0.00008
Tl7 0.00017 -0.00019 -0.00026

Rb4 moved by -0.01500 -0.00003 -0.00001
N1 0.00224 0.00178 -0.00227
N2 0.00171 0.00113 -0.00096
N3 -0.00840 0.00291 0.01667
N4 -0.00292 -0.00184 0.00246
N5 -0.00030 -0.00178 0.00078
N6 0.00093 0.00089 -0.00002
N7 -0.00079 -0.00024 0.00166
N8 0.00678 -0.00222 -0.01366
N9 0.00134 -0.00104 -0.00266
K1 0.00002 0.00003 0.00039
K2 -0.00006 0.00003 0.00011
K3 -0.00030 -0.00012 -0.00057
K4 0.00004 0.00031 0.00033
K5 -0.00046 -0.00069 -0.00048
K6 0.00010 0.00004 -0.00010
Rb1 -0.00245 0.00024 -0.00020
Rb2 -0.00377 -0.00041 -0.00003
Rb3 0.00041 0.00007 -0.00003
Rb4 0.00612 -0.00002 0.00058
Rb5 -0.00035 0.00026 0.00005
Rb6 -0.00010 0.00038 -0.00081
Rb7 0.00026 0.00005 0.00019
Cs1 0.00052 0.00007 -0.00041
Cs2 -0.00006 -0.00010 -0.00015
Cs3 0.00001 -0.00020 -0.00027
Cs4 -0.00032 -0.00002 0.00020
Cs5 0.00052 0.00058 0.00030
Cs6 -0.00006 -0.00016 -0.00003
Cs7 -0.00018 0.00035 -0.00107
Tl1 -0.00030 -0.00044 0.00004
Tl2 -0.00005 -0.00007 0.00009
Tl3 0.00025 0.00041 -0.00003
Tl4 -0.00011 0.00007 -0.00017
Tl5 -0.00028 -0.00034 0.00023
Tl6 -0.00014 0.00031 -0.00001
Tl7 0.00018 -0.00022 -0.00018

Rb4 moved by -0.00021 0.01500 -0.00001
N1 0.00230 0.00182 -0.00232
N2 0.00187 0.00111 -0.00120
N3 -0.00842 0.00289 0.01669
N4 -0.00293 -0.00190 0.00246
N5 -0.00016 -0.00173 0.00049
N6 0.00076 0.00078 0.00019
N7 -0.00098 -0.00020 0.00187
N8 0.00671 -0.00213 -0.01362
N9 0.00135 -0.00100 -0.00265
K1 0.00022 0.00030 -0.00029
K2 -0.00006 0.00004 0.00010
K3 0.00018 0.00016 0.00047
K4 -0.00004 0.00025 0.00035
K5 0.00036 0.00040 0.00081
K6 0.00010 0.00003 -0.00012
Rb1 -0.00021 0.00056 -0.00022
Rb2 -0.00009 0.00006 -0.00039
Rb3 -0.00013 0.00542 0.00018
Rb4 -0.00017 -0.00783 -0.00035
Rb5 -0.00061 0.00023 0.00039
Rb6 -0.00003 0.00049 -0.00108
Rb7 0.00021 -0.00009 0.00015
Cs1 0.00052 0.00007 -0.00037
Cs2 -0.00005 -0.00008 -0.00014
Cs3 0.00002 -0.00020 -0.00027
Cs4 -0.00032 -0.00002 0.00020
Cs5 0.00055 0.00059 0.00029
Cs6 -0.00007 -0.00014 -0.00008
Cs7 -0.00044 0.00033 -0.00157
Tl1 -0.00030 -0.00040 0.00010
Tl2 -0.00003 -0.00006 0.00015
Tl3 0.00027 0.00042 -0.00006
Tl4 -0.00011 0.00007 -0.00018
Tl5 -0.00026 -0.00038 0.00022
Tl6 -0.00015 0.00031 -0.00001
Tl7 0.00019 -0.00019 -0.00018

Rb4 moved by 0.00021 -0.01500 0.00001
N1 0.00228 0.00168 -0.00212
N2 0.00170 0.00126 -0.00114
N3 -0.00834 0.00292 0.01656
N4 -0.00283 -0.00177 0.00224
N5 -0.00013 -0.00161 0.00041
N6 0.00079 0.00076 0.00027
N7 -0.00085 -0.00029 0.00179
N8 0.00678 -0.00231 -0.01378
N9 0.00121 -0.00106 -0.00248
K1 0.00000 0.00003 0.00049
K2 -0.00005 0.00004 0.00012
K3 -0.00034 0.00001 -0.00011
K4 0.00010 0.00030 0.00035
K5 -0.00075 -0.00057 -0.00084
K6 0.00010 0.00002 -0.00005
Rb1 0.00011 -0.00042 -0.00009
Rb2 0.00001 -0.00065 0.00032
Rb3 -0.00007 -0.00549 -0.00008
Rb4 -0.00016 0.00757 0.00030
Rb5 0.00030 -0.00071 -0.00101
Rb6 -0.00014 0.00035 -0.00109
Rb7 0.00015 0.00021 0.00001
Cs1 0.00051 0.00005 -0.00037
Cs2 -0.00006 -0.00009 -0.00019
Cs3 0.00001 -0.00020 -0.00027
Cs4 -0.00033 -0.00002 0.00020
Cs5 0.00052 0.00060 0.00030
Cs6 -0.00003 -0.00017 -0.00002
Cs7 -0.00012 -0.00001 0.00039
Tl1 -0.00023 -0.00044 0.00004
Tl2 -0.00002 -0.00011 0.00012
Tl3 0.00025 0.00035 -0.00003
Tl4 -0.00012 0.00007 -0.00013
Tl5 -0.00026 -0.00035 0.00025
Tl6 -0.00012 0.00029 -0.00009
Tl7 0.00015 -0.00023 -0.00026

Rb4 moved by -0.00103 -0.00124 0.01491
N1 0.00208 0.00161 -0.00191
N2 0.00146 0.00118 -0.00083
N3 -0.00860 0.00295 0.01696
N4 -0.00276 -0.00178 0.00210
N5 -0.00047 -0.00173 0.00104
N6 0.00103 0.00095 -0.00031
N7 -0.00051 -0.00031 0.00145
N8 0.00668 -0.00203 -0.01334
N9 0.00159 -0.00112 -0.00309
K1 -0.00018 -0.00021 0.00100
K2 -0.00006 0.00003 0.00014
K3 0.00070 0.00040 0.00135
K4 0.00002 0.00027 0.00034
K5 0.00007 0.00056 0.00055
K6 0.00010 0.00003 -0.00010
Rb1 -0.00016 -0.00005 -0.00027
Rb2 -0.00029 -0.00068 -0.00017
Rb3 -0.00002 -0.00037 -0.00011
Rb4 -0.00033 0.00018 -0.00461
Rb5 -0.00037 0.00038 0.00016
Rb6 -0.00039 0.00042 -0.00107
Rb7 0.00009 0.00015 -0.00010
Cs1 0.00055 0.00008 -0.00039
Cs2 -0.00006 -0.00008 -0.00021
Cs3 0.00004 -0.00020 -0.00030
Cs4 -0.00034 -0.00004 0.00019
Cs5 0.00052 0.00059 0.00031
Cs6 -0.00009 -0.00013 -0.00023
Cs7 0.00010 -0.00076 0.00136
Tl1 -0.00025 -0.00040 0.00006
Tl2 -0.00002 -0.00005 0.00024
Tl3 0.00026 0.00037 -0.00007
Tl4 -0.00013 0.00009 -0.00020
Tl5 -0.00028 -0.00038 0.00029
Tl6 -0.00011 0.00029 -0.00006
Tl7 0.00016 -0.00021 -0.00017

Rb4 moved by 0.00103 0.00124 -0.01491
N1 0.00249 0.00189 -0.00253
N2 0.00210 0.00119 -0.00151
N3 -0.00815 0.00286 0.01630
N4 -0.00301 -0.00189 0.00260
N5 0.00019 -0.00161 -0.00014
N6 0.00051 0.00059 0.00078
N7 -0.00132 -0.00019 0.00220
N8 0.00680 -0.00241 -0.01406
N9 0.00097 -0.00094 -0.00205
K1 0.00039 0.00053 -0.00078
K2 -0.00004 0.00005 0.00008
K3 -0.00084 -0.00022 -0.00097
K4 0.00004 0.00028 0.00037
K5 -0.00046 -0.00073 -0.00058
K6 0.00009 0.00003 -0.00007
Rb1 0.00007 0.00018 -0.00004
Rb2 0.00021 0.00010 0.00009
Rb3 -0.00019 0.00028 0.00016
Rb4 -0.00001 -0.00044 0.00458
Rb5 0.00006 -0.00087 -0.00078
Rb6 0.00023 0.00041 -0.00111
Rb7 0.00027 -0.00003 0.00026
Cs1 0.00048 0.00005 -0.00034
Cs2 -0.00005 -0.00009 -0.00012
Cs3 -0.00001 -0.00020 -0.00024
Cs4 -0.00031 0.00000 0.00021
Cs5 0.00055 0.00061 0.00028
Cs6 -0.00001 -0.00018 0.00013
Cs7 -0.00066 0.00110 -0.00258
Tl1 -0.00028 -0.00045 0.00008
Tl2 -0.00003 -0.00011 0.00003
Tl3 0.00026 0.00040 -0.00003
Tl4 -0.00010 0.00005 -0.00012
Tl5 -0.00024 -0.00035 0.00018
Tl6 -0.00016 0.00031 -0.00003
Tl7 0.00018 -0.00020 -0.00027

Rb5 moved by 0.01500 0.00003 0.00001
N1 0.00293 0.00190 -0.00274
N2 0.00255 0.00096 -0.00204
N3 -0.00571 0.00218 0.01182
N4 -0.00369 -0.00210 0.00284
N5 0.00138 -0.00168 0.00091
N6 0.00075 0.00160 -0.00161
N7 -0.00146 -0.00021 0.00264
N8 0.01345 -0.00153 -0.01249
N9 -0.00182 0.00085 0.00585
K1 0.00013 0.00020 0.00010
K2 -0.00005 0.00004 0.00009
K3 -0.00012 0.00006 0.00021
K4 0.00004 0.00025 0.00037
K5 0.00746 -0.00030 -0.00017
K6 0.00010 0.00002 -0.00008
Rb1 0.00024 -0.00066 0.00042
Rb2 0.00015 0.00003 0.00074
Rb3 0.00006 0.00016 -0.00057
Rb4 0.00003 -0.00058 -0.00026
Rb5 -0.01689 -0.00352 -0.00368
Rb6 -0.00004 0.00174 -0.00171
Rb7 0.00018 0.00007 0.00009
Cs1 0.00040 -0.00021 -0.00149
Cs2 -0.00006 -0.00009 -0.00017
Cs3 -0.00017 -0.00036 0.00004
Cs4 -0.00021 0.00030 0.00039
Cs5 0.00053 0.00055 0.00027
Cs6 0.00024 -0.00101 0.00070
Cs7 0.00016 0.00164 -0.00022
Tl1 -0.00029 -0.00043 0.00003
Tl2 -0.00004 -0.00010 0.00012
Tl3 0.00028 0.00041 -0.00007
Tl4 -0.00015 0.00011 -0.00019
Tl5 -0.00028 -0.00040 0.00028
Tl6 -0.00013 0.00027 -0.00011
Tl7 0.00008 -0.00014 -0.00034

Rb5 moved by -0.01500 -0.00003 -0.00001
N1 0.00164 0.00160 -0.00170
N2 0.00101 0.00142 -0.00030
N3 -0.01105 0.00364 0.02145
N4 -0.00207 -0.00156 0.00185
N5 -0.00167 -0.00165 -0.00004
N6 0.00078 -0.00008 0.00212
N7 -0.00037 -0.00028 0.00102
N8 -0.00024 -0.00302 -0.01523
N9 0.00435 -0.00293 -0.01100
K1 0.00009 0.00013 0.00009
K2 -0.00005 0.00004 0.00013
K3 -0.00005 0.00011 0.00016
K4 0.00002 0.00030 0.00033
K5 -0.00786 0.00014 0.00015
K6 0.00009 0.00004 -0.00009
Rb1 -0.00033 0.00079 -0.00072
Rb2 -0.00023 -0.00061 -0.00080
Rb3 -0.00026 -0.00024 0.00063
Rb4 -0.00036 0.00032 0.00022
Rb5 0.01693 0.00317 0.00337
Rb6 -0.00014 -0.00090 -0.00046
Rb7 0.00018 0.00005 0.00007
Cs1 0.00062 0.00032 0.00075
Cs2 -0.00006 -0.00008 -0.00016
Cs3 0.00020 -0.00005 -0.00058
Cs4 -0.00044 -0.00034 0.00000
Cs5 0.00054 0.00064 0.00032
Cs6 -0.00034 0.00071 -0.00081
Cs7 -0.00071 -0.00133 -0.00097
Tl1 -0.00025 -0.00041 0.00010
Tl2 -0.00001 -0.00006 0.00015
Tl3 0.00024 0.00037 -0.00002
Tl4 -0.00008 0.00003 -0.00012
Tl5 -0.00024 -0.00033 0.00019
Tl6 -0.00014 0.00033 0.00002
Tl7 0.00025 -0.00028 -0.00010

Rb5 moved by -0.00021 0.01500 -0.00001
N1 0.00218 0.00182 -0.00234
N2 0.00211 0.00047 -0.00164
N3 -0.00835 0.00267 0.01568
N4 -0.00316 -0.00204 0.00259
N5 -0.00170 -0.00101 0.00451
N6 0.00299 0.00325 -0.00656
N7 -0.00118 -0.00048 0.00249
N8 0.00867 -0.00114 -0.01325
N9 0.00130 -0.00071 -0.00047
K1 0.00011 0.00018 0.00010
K2 -0.00006 0.00004 0.00012
K3 -0.00008 0.00007 0.00018
K4 0.00004 0.00026 0.00037
K5 -0.00035 -0.00081 -0.00020
K6 0.00010 0.00003 -0.00008
Rb1 -0.00074 0.00050 -0.00083
Rb2 0.00027 -0.00020 0.00040
Rb3 0.00009 -0.00003 -0.00027
Rb4 -0.00068 0.00034 0.00063
Rb5 -0.00326 -0.00875 0.00058
Rb6 0.00115 0.00378 -0.00276
Rb7 0.00016 0.00008 0.00009
Cs1 -0.00026 0.00055 0.00080
Cs2 -0.00006 -0.00009 -0.00016
Cs3 -0.00001 -0.00020 -0.00001
Cs4 -0.00025 0.00013 0.00032
Cs5 0.00044 0.00045 0.00050
Cs6 -0.00009 -0.00034 -0.00025
Cs7 0.00086 0.00148 -0.00012
Tl1 -0.00026 -0.00044 0.00002
Tl2 -0.00003 -0.00010 0.00013
Tl3 0.00030 0.00041 -0.00010
Tl4 -0.00014 0.00011 -0.00022
Tl5 -0.00025 -0.00034 0.00023
Tl6 -0.00011 0.00027 -0.00009
Tl7 0.00024 -0.00020 -0.00039

Rb5 moved by 0.00021 -0.01500 0.00001
N1 0.00238 0.00168 -0.00209
N2 0.00143 0.00191 -0.00067
N3 -0.00839 0.00314 0.01756
N4 -0.00260 -0.00163 0.00210
N5 0.00142 -0.00226 -0.00372
N6 -0.00143 -0.00173 0.00702
N7 -0.00063 -0.00002 0.00113
N8 0.00482 -0.00328 -0.01416
N9 0.00124 -0.00134 -0.00463
K1 0.00011 0.00015 0.00010
K2 -0.00004 0.00004 0.00010
K3 -0.00008 0.00010 0.00018
K4 0.00002 0.00028 0.00033
K5 -0.00003 0.00064 0.00017
K6 0.00009 0.00002 -0.00010
Rb1 0.00066 -0.00036 0.00053
Rb2 -0.00035 -0.00039 -0.00048
Rb3 -0.00030 -0.00004 0.00033
Rb4 0.00033 -0.00060 -0.00065
Rb5 0.00290 0.00818 -0.00107
Rb6 -0.00128 -0.00292 0.00055
Rb7 0.00020 0.00004 0.00007
Cs1 0.00129 -0.00042 -0.00154
Cs2 -0.00006 -0.00008 -0.00017
Cs3 0.00003 -0.00020 -0.00053
Cs4 -0.00040 -0.00017 0.00008
Cs5 0.00063 0.00074 0.00009
Cs6 -0.00001 0.00003 0.00015
Cs7 -0.00143 -0.00116 -0.00108
Tl1 -0.00028 -0.00041 0.00012
Tl2 -0.00002 -0.00006 0.00014
Tl3 0.00022 0.00037 0.00001
Tl4 -0.00009 0.00003 -0.00010
Tl5 -0.00027 -0.00039 0.00024
Tl6 -0.00016 0.00033 0.00000
Tl7 0.00010 -0.00022 -0.00005

Rb5 moved by -0.00103 -0.00124 0.01491
N1 0.00218 0.00175 -0.00219
N2 0.00233 0.00068 -0.00259
N3 -0.00845 0.00280 0.01540
N4 -0.00274 -0.00200 0.00228
N5 0.00321 0.00058 -0.00646
N6 -0.00387 -0.00531 0.01430
N7 -0.00166 0.00067 0.00282
N8 0.01126 -0.00169 -0.01233
N9 0.00148 0.00039 0.00204
K1 0.00011 0.00017 0.00013
K2 -0.00005 0.00004 0.00011
K3 -0.00009 0.00011 0.00021
K4 0.00003 0.00028 0.00039
K5 -0.00084 -0.00014 -0.00096
K6 0.00009 0.00002 -0.00010
Rb1 0.00056 -0.00065 0.00044
Rb2 0.00069 0.00008 0.00097
Rb3 -0.00081 -0.00044 0.00151
Rb4 -0.00050 0.00055 0.00045
Rb5 -0.00217 0.00134 -0.01639
Rb6 -0.00041 -0.00011 -0.00083
Rb7 0.00019 0.00003 0.00004
Cs1 -0.00049 0.00050 0.00126
Cs2 -0.00006 -0.00008 -0.00018
Cs3 -0.00016 -0.00047 -0.00019
Cs4 -0.00028 0.00016 0.00042
Cs5 0.00087 0.00091 -0.00006
Cs6 0.00013 -0.00083 0.00051
Cs7 -0.00011 0.00068 -0.00077
Tl1 -0.00024 -0.00045 0.00006
Tl2 -0.00004 -0.00009 0.00015
Tl3 0.00031 0.00040 -0.00006
Tl4 -0.00017 0.00011 -0.00009
Tl5 -0.00025 -0.00034 0.00023
Tl6 -0.00010 0.00029 -0.00009
Tl7 0.00005 0.00006 -0.00042

Rb5 moved by 0.00103 0.00124 -0.01491
N1 0.00238 0.00175 -0.00224
N2 0.00123 0.00170 0.00026
N3 -0.00825 0.00301 0.01781
N4 -0.00302 -0.00166 0.00241
N5 -0.00346 -0.00369 0.00699
N6 0.00549 0.00694 -0.01401
N7 -0.00017 -0.00117 0.00083
N8 0.00207 -0.00282 -0.01519
N9 0.00097 -0.00246 -0.00710
K1 0.00011 0.00016 0.00006
K2 -0.00005 0.00004 0.00011
K3 -0.00008 0.00007 0.00015
K4 0.00003 0.00027 0.00031
K5 0.00047 -0.00003 0.00093
K6 0.00011 0.00003 -0.00007
Rb1 -0.00064 0.00078 -0.00074
Rb2 -0.00075 -0.00066 -0.00103
Rb3 0.00058 0.00035 -0.00141
Rb4 0.00015 -0.00081 -0.00048
Rb5 0.00194 -0.00204 0.01636
Rb6 0.00024 0.00094 -0.00133
Rb7 0.00017 0.00009 0.00011
Cs1 0.00153 -0.00038 -0.00201
Cs2 -0.00005 -0.00010 -0.00015
Cs3 0.00019 0.00007 -0.00036
Cs4 -0.00037 -0.00020 -0.00002
Cs5 0.00019 0.00028 0.00065
Cs6 -0.00023 0.00053 -0.00062
Cs7 -0.00044 -0.00035 -0.00041
Tl1 -0.00029 -0.00039 0.00007
Tl2 -0.00001 -0.00008 0.00012
Tl3 0.00021 0.00037 -0.00003
Tl4 -0.00006 0.00003 -0.00023
Tl5 -0.00027 -0.00039 0.00024
Tl6 -0.00017 0.00031 0.00000
Tl7 0.00029 -0.00048 -0.00002

Rb6 moved by 0.01500 0.00003 0.00001
N1 0.00494 0.00172 -0.00300
N2 0.01806 -0.00249 -0.00829
N3 -0.00833 0.00272 0.01645
N4 0.00839 0.00265 -0.00927
N5 0.00264 0.00180 -0.00336
N6 -0.00033 -0.00031 0.00639
N7 -0.00990 0.00215 0.01497
N8 0.00705 -0.00223 -0.01386
N9 0.00127 -0.00084 -0.00217
K1 0.00011 0.00016 0.00012
K2 -0.00005 0.00003 0.00009
K3 -0.00011 0.00005 0.00019
K4 0.00007 0.00027 0.00035
K5 0.00024 -0.00115 0.00030
K6 0.00008 0.00003 -0.00010
Rb1 -0.00007 0.00035 0.00034
Rb2 0.00008 -0.00034 0.00000
Rb3 -0.00018 -0.00003 0.00011
Rb4 -0.00015 -0.00008 -0.00032
Rb5 -0.00010 0.00099 -0.00052
Rb6 -0.02717 -0.00555 0.00250
Rb7 0.00019 0.00007 0.00010
Cs1 0.00095 -0.00003 -0.00056
Cs2 -0.00004 -0.00009 -0.00016
Cs3 -0.00002 -0.00039 -0.00048
Cs4 -0.00100 -0.00013 0.00040
Cs5 0.00161 0.00060 0.00027
Cs6 -0.00028 0.00016 0.00030
Cs7 0.00264 0.00002 -0.00090
Tl1 -0.00026 -0.00041 0.00009
Tl2 -0.00007 -0.00010 0.00018
Tl3 0.00023 0.00043 0.00000
Tl4 -0.00005 0.00005 -0.00012
Tl5 -0.00024 -0.00034 0.00023
Tl6 -0.00015 0.00034 -0.00004
Tl7 -0.00004 -0.00011 -0.00023

Rb6 moved by -0.01500 -0.00003 -0.00001
N1 0.00005 0.00195 -0.00188
N2 -0.01475 0.00496 0.00569
N3 -0.00843 0.00309 0.01681
N4 -0.01406 -0.00628 0.01382
N5 -0.00291 -0.00514 0.00419
N6 0.00187 0.00184 -0.00585
N7 0.00804 -0.00264 -0.01137
N8 0.00643 -0.00222 -0.01354
N9 0.00130 -0.00123 -0.00296
K1 0.00011 0.00017 0.00008
K2 -0.00005 0.00005 0.00013
K3 -0.00005 0.00012 0.00017
K4 -0.00001 0.00028 0.00034
K5 -0.00062 0.00097 -0.00032
K6 0.00012 0.00002 -0.00008
Rb1 -0.00003 -0.00022 -0.00065
Rb2 -0.00016 -0.00025 -0.00007
Rb3 -0.00003 -0.00005 -0.00006
Rb4 -0.00019 -0.00019 0.00029
Rb5 -0.00020 -0.00146 -0.00008
Rb6 0.02675 0.00608 -0.00373
Rb7 0.00017 0.00005 0.00006
Cs1 0.00008 0.00014 -0.00017
Cs2 -0.00007 -0.00008 -0.00017
Cs3 0.00005 0.00000 -0.00006
Cs4 0.00035 0.00008 0.00000
Cs5 -0.00054 0.00060 0.00033
Cs6 0.00018 -0.00048 -0.00044
Cs7 -0.00321 0.00034 -0.00031
Tl1 -0.00028 -0.00043 0.00005
Tl2 0.00002 -0.00007 0.00009
Tl3 0.00029 0.00034 -0.00009
Tl4 -0.00018 0.00009 -0.00020
Tl5 -0.00028 -0.00039 0.00024
Tl6 -0.00012 0.00026 -0.00005
Tl7 0.00038 -0.00031 -0.00021

Rb6 moved by -0.00021 0.01500 -0.00001
N1 0.00261 0.00326 -0.00233
N2 -0.00407 0.00279 0.00177
N3 -0.00821 0.00277 0.01652
N4 0.00054 -0.00168 -0.00088
N5 0.00813 0.00900 -0.01050
N6 -0.00491 -0.00454 0.01581
N7 0.00352 -0.00033 -0.00258
N8 0.00667 -0.00215 -0.01391
N9 0.00114 -0.00066 -0.00233
K1 0.00011 0.00017 0.00010
K2 -0.00004 0.00005 0.00010
K3 -0.00008 0.00007 0.00017
K4 0.00002 0.00026 0.00035
K5 -0.00121 0.00048 -0.00033
K6 0.00010 0.00002 -0.00009
Rb1 0.00020 0.00032 0.00071
Rb2 -0.00005 -0.00026 -0.00013
Rb3 -0.00011 -0.00012 -0.00003
Rb4 -0.00013 -0.00006 0.00000
Rb5 0.00114 0.00310 -0.00045
Rb6 -0.00540 -0.01426 0.00085
Rb7 0.00019 0.00006 0.00007
Cs1 0.00113 0.00106 -0.00224
Cs2 -0.00006 -0.00008 -0.00018
Cs3 -0.00008 -0.00021 -0.00051
Cs4 -0.00042 -0.00016 0.00032
Cs5 0.00050 0.00149 0.00029
Cs6 -0.00024 0.00013 0.00030
Cs7 -0.00029 -0.00019 -0.00116
Tl1 -0.00027 -0.00039 0.00011
Tl2 -0.00006 -0.00004 0.00013
Tl3 0.00023 0.00039 -0.00002
Tl4 -0.00015 0.00002 -0.00008
Tl5 -0.00026 -0.00047 0.00030
Tl6 -0.00014 0.00034 -0.00003
Tl7 -0.00002 -0.00018 -0.00010

Rb6 moved by 0.00021 -0.01500 0.00001
N1 0.00197 0.00024 -0.00212
N2 0.00771 -0.00043 -0.00415
N3 -0.00854 0.00304 0.01674
N4 -0.00634 -0.00203 0.00563
N5 -0.00858 -0.01262 0.01123
N6 0.00647 0.00605 -0.01546
N7 -0.00541 -0.00018 0.00630
N8 0.00682 -0.00229 -0.01349
N9 0.00141 -0.00141 -0.00279
K1 0.00011 0.00016 0.00010
K2 -0.00006 0.00003 0.00012
K3 -0.00008 0.00010 0.00019
K4 0.00004 0.00028 0.00035
K5 0.00084 -0.00066 0.00031
K6 0.00009 0.00004 -0.00008
Rb1 -0.00029 -0.00019 -0.00102
Rb2 -0.00003 -0.00033 0.00005
Rb3 -0.00009 0.00005 0.00009
Rb4 -0.00020 -0.00021 -0.00004
Rb5 -0.00149 -0.00360 -0.00014
Rb6 0.00541 0.01550 -0.00279
Rb7 0.00017 0.00005 0.00009
Cs1 -0.00009 -0.00092 0.00147
Cs2 -0.00005 -0.00009 -0.00015
Cs3 0.00011 -0.00019 -0.00003
Cs4 -0.00023 0.00012 0.00007
Cs5 0.00057 -0.00030 0.00031
Cs6 0.00015 -0.00044 -0.00041
Cs7 -0.00026 0.00051 -0.00002
Tl1 -0.00026 -0.00045 0.00003
Tl2 0.00001 -0.00012 0.00014
Tl3 0.00029 0.00038 -0.00007
Tl4 -0.00009 0.00012 -0.00023
Tl5 -0.00026 -0.00027 0.00018
Tl6 -0.00013 0.00026 -0.00006
Tl7 0.00036 -0.00024 -0.00034

Rb6 moved by -0.00103 -0.00124 0.01491
N1 0.00151 0.00242 0.00282
N2 0.01444 -0.00110 -0.00603
N3 -0.00816 0.00300 0.01630
N4 -0.01259 -0.00573 0.01027
N5 0.00478 0.00462 -0.00521
N6 -0.00286 -0.00186 0.00931
N7 -0.00905 0.00031 0.01363
N8 0.00682 -0.00223 -0.01400
N9 0.00103 -0.00102 -0.00196
K1 0.00012 0.00017 0.00013
K2 -0.00003 0.00005 0.00009
K3 -0.00010 0.00010 0.00019
K4 0.00004 0.00027 0.00036
K5 0.00007 -0.00032 0.00011
K6 0.00009 0.00002 -0.00012
Rb1 0.00031 0.00088 0.00124
Rb2 -0.00005 -0.00033 0.00002
Rb3 -0.00001 -0.00010 -0.00007
Rb4 -0.00045 -0.00014 0.00001
Rb5 -0.00089 -0.00226 -0.00021
Rb6 0.00518 0.00381 -0.02638
Rb7 0.00018 0.00004 0.00009
Cs1 0.00002 -0.00058 0.00053
Cs2 -0.00009 -0.00007 -0.00028
Cs3 0.00000 -0.00016 -0.00024
Cs4 -0.00022 0.00033 -0.00035
Cs5 0.00023 0.00014 -0.00021
Cs6 0.00001 -0.00047 0.00018
Cs7 -0.00014 0.00056 -0.00037
Tl1 -0.00024 -0.00039 0.00018
Tl2 0.00001 -0.00011 0.00013
Tl3 0.00026 0.00037 0.00004
Tl4 -0.00008 0.00009 -0.00013
Tl5 -0.00028 -0.00033 0.00017
Tl6 -0.00015 0.00030 0.00001
Tl7 0.00033 -0.00028 -0.00024

Rb6 moved by 0.00103 0.00124 -0.01491
N1 0.00350 0.00119 -0.00791
N2 -0.01099 0.00350 0.00357
N3 -0.00860 0.00281 0.01697
N4 0.00700 0.00214 -0.00556
N5 -0.00505 -0.00798 0.00606
N6 0.00436 0.00327 -0.00892
N7 0.00708 -0.00074 -0.01027
N8 0.00666 -0.00221 -0.01340
N9 0.00155 -0.00104 -0.00318
K1 0.00010 0.00016 0.00007
K2 -0.00007 0.00003 0.00013
K3 -0.00006 0.00007 0.00017
K4 0.00002 0.00027 0.00033
K5 -0.00045 0.00015 -0.00013
K6 0.00010 0.00003 -0.00005
Rb1 -0.00040 -0.00073 -0.00153
Rb2 -0.00002 -0.00027 -0.00009
Rb3 -0.00020 0.00003 0.00013
Rb4 0.00011 -0.00013 -0.00003
Rb5 0.00057 0.00178 -0.00040
Rb6 -0.00569 -0.00313 0.02535
Rb7 0.00018 0.00007 0.00007
Cs1 0.00102 0.00072 -0.00127
Cs2 -0.00003 -0.00010 -0.00005
Cs3 0.00003 -0.00024 -0.00030
Cs4 -0.00043 -0.00038 0.00076
Cs5 0.00085 0.00106 0.00079
Cs6 -0.00011 0.00017 -0.00028
Cs7 -0.00041 -0.00024 -0.00081
Tl1 -0.00029 -0.00045 -0.00005
Tl2 -0.00005 -0.00006 0.00015
Tl3 0.00026 0.00041 -0.00013
Tl4 -0.00015 0.00005 -0.00019
Tl5 -0.00024 -0.00040 0.00030
Tl6 -0.00012 0.00030 -0.00010
Tl7 0.00001 -0.00013 -0.00020

Rb7 moved by 0.01500 0.00003 0.00001
N1 0.00216 0.00173 -0.00214
N2 0.00169 0.00125 -0.00105
N3 -0.00836 0.00290 0.01661
N4 -0.00275 -0.00181 0.00226
N5 -0.00017 -0.00171 0.00052
N6 0.00077 0.00083 0.00018
N7 -0.00081 -0.00032 0.00169
N8 0.00675 -0.00220 -0.01376
N9 0.00124 -0.00102 -0.00254
K1 0.00413 0.00054 0.00002
K2 0.00013 0.00051 0.00075
K3 -0.00021 0.00010 0.00033
K4 0.00149 -0.00150 0.00005
K5 -0.00018 -0.00009 0.00001
K6 0.00105 0.00119 -0.00127
Rb1 0.00001 0.00009 -0.00008
Rb2 -0.00004 -0.00012 -0.00055
Rb3 0.00020 0.00018 0.00085
Rb4 -0.00025 -0.00011 -0.00012
Rb5 -0.00016 -0.00026 -0.00029
Rb6 -0.00007 0.00043 -0.00109
Rb7 -0.01102 0.00252 -0.00324
Cs1 0.00056 0.00006 -0.00040
Cs2 0.00033 -0.00066 -0.00104
Cs3 0.00011 -0.00025 -0.00031
Cs4 -0.00036 -0.00003 0.00023
Cs5 0.00051 0.00054 0.00037
Cs6 -0.00006 -0.00012 -0.00010
Cs7 -0.00028 0.00016 -0.00060
Tl1 -0.00008 -0.00062 -0.00034
Tl2 0.00013 -0.00194 0.00157
Tl3 0.00035 0.00036 -0.00031
Tl4 0.00026 0.00027 -0.00001
Tl5 0.00301 -0.00091 0.00392
Tl6 -0.00005 0.00007 0.00011
Tl7 0.00001 -0.00004 -0.00024

Rb7 moved by -0.01500 -0.00003 -0.00001
N1 0.00241 0.00176 -0.00230
N2 0.00187 0.00113 -0.00130
N3 -0.00840 0.00292 0.01665
N4 -0.00301 -0.00186 0.00243
N5 -0.00012 -0.00163 0.00038
N6 0.00078 0.00071 0.00029
N7 -0.00102 -0.00018 0.00197
N8 0.00674 -0.00224 -0.01364
N9 0.00133 -0.00104 -0.00259
K1 -0.00390 -0.00017 0.00016
K2 -0.00023 -0.00042 -0.00053
K3 0.00005 0.00008 0.00004
K4 -0.00141 0.00201 0.00064
K5 -0.00020 -0.00007 -0.00003
K6 -0.00085 -0.00115 0.00111
Rb1 -0.00011 0.00005 -0.00023
Rb2 -0.00004 -0.00048 0.00048
Rb3 -0.00041 -0.00026 -0.00080
Rb4 -0.00009 -0.00016 0.00008
Rb5 -0.00015 -0.00022 -0.00032
Rb6 -0.00009 0.00041 -0.00108
Rb7 0.01120 -0.00238 0.00328
Cs1 0.00048 0.00006 -0.00033
Cs2 -0.00045 0.00049 0.00072
Cs3 -0.00008 -0.00015 -0.00024
Cs4 -0.00029 -0.00001 0.00016
Cs5 0.00056 0.00065 0.00022
Cs6 -0.00004 -0.00018 0.00000
Cs7 -0.00027 0.00017 -0.00058
Tl1 -0.00045 -0.00023 0.00048
Tl2 -0.00019 0.00179 -0.00131
Tl3 0.00017 0.00041 0.00022
Tl4 -0.00049 -0.00013 -0.00030
Tl5 -0.00337 0.00013 -0.00331
Tl6 -0.00022 0.00054 -0.00022
Tl7 0.00033 -0.00037 -0.00020

Rb7 moved by -0.00021 0.01500 -0.00001
N1 0.00241 0.00173 -0.00228
N2 0.00184 0.00118 -0.00124
N3 -0.00842 0.00293 0.01668
N4 -0.00299 -0.00178 0.00245
N5 -0.00017 -0.00168 0.00048
N6 0.00084 0.00074 0.00020
N7 -0.00100 -0.00021 0.00193
N8 0.00671 -0.00224 -0.01361
N9 0.00138 -0.00108 -0.00262
K1 0.00052 0.00048 -0.00014
K2 0.00063 0.00099 0.00115
K3 -0.00012 0.00443 0.00011
K4 -0.00176 0.00118 0.00066
K5 -0.00021 -0.00007 -0.00003
K6 0.00109 0.00062 -0.00110
Rb1 -0.00003 0.00004 -0.00020
Rb2 0.00018 -0.00018 -0.00073
Rb3 0.00009 0.00003 0.00022
Rb4 -0.00015 -0.00028 0.00006
Rb5 -0.00015 -0.00022 -0.00033
Rb6 -0.00007 0.00042 -0.00110
Rb7 0.00278 -0.01345 0.00502
Cs1 0.00050 0.00007 -0.00035
Cs2 -0.00072 0.00010 0.00061
Cs3 -0.00001 -0.00017 -0.00028
Cs4 -0.00035 -0.00002 0.00015
Cs5 0.00052 0.00062 0.00026
Cs6 -0.00003 -0.00015 -0.00001
Cs7 -0.00029 0.00016 -0.00059
Tl1 -0.00045 -0.00031 0.00031
Tl2 -0.00214 0.00544 -0.00498
Tl3 0.00009 0.00048 0.00018
Tl4 0.00013 0.00049 -0.00024
Tl5 -0.00073 -0.00047 -0.00023
Tl6 -0.00035 0.00042 -0.00027
Tl7 0.00045 -0.00025 -0.00012

Rb7 moved by 0.00021 -0.01500 0.00001
N1 0.00216 0.00176 -0.00216
N2 0.00172 0.00120 -0.00110
N3 -0.00833 0.00288 0.01658
N4 -0.00278 -0.00189 0.00225
N5 -0.00012 -0.00166 0.00042
N6 0.00071 0.00080 0.00027
N7 -0.00083 -0.00028 0.00173
N8 0.00678 -0.00220 -0.01379
N9 0.00118 -0.00098 -0.00251
K1 -0.00030 -0.00015 0.00034
K2 -0.00073 -0.00091 -0.00092
K3 -0.00007 -0.00427 0.00022
K4 0.00185 -0.00065 0.00003
K5 -0.00018 -0.00009 0.00001
K6 -0.00091 -0.00056 0.00094
Rb1 -0.00006 0.00009 -0.00011
Rb2 -0.00025 -0.00041 0.00066
Rb3 -0.00029 -0.00010 -0.00016
Rb4 -0.00018 0.00002 -0.00010
Rb5 -0.00016 -0.00026 -0.00028
Rb6 -0.00010 0.00041 -0.00107
Rb7 -0.00249 0.01382 -0.00503
Cs1 0.00053 0.00006 -0.00038
Cs2 0.00060 -0.00028 -0.00093
Cs3 0.00004 -0.00024 -0.00026
Cs4 -0.00030 -0.00003 0.00025
Cs5 0.00055 0.00057 0.00032
Cs6 -0.00007 -0.00016 -0.00009
Cs7 -0.00026 0.00017 -0.00059
Tl1 -0.00009 -0.00054 -0.00017
Tl2 0.00219 -0.00582 0.00544
Tl3 0.00043 0.00029 -0.00027
Tl4 -0.00036 -0.00035 -0.00006
Tl5 0.00018 -0.00026 0.00068
Tl6 0.00008 0.00019 0.00017
Tl7 -0.00012 -0.00016 -0.00032

Rb7 moved by -0.00103 -0.00124 0.01491
N1 0.00206 0.00170 -0.00205
N2 0.00154 0.00131 -0.00084
N3 -0.00834 0.00290 0.01660
N4 -0.00267 -0.00177 0.00209
N5 -0.00023 -0.00180 0.00070
N6 0.00082 0.00093 -0.00008
N7 -0.00065 -0.00039 0.00143
N8 0.00676 -0.00222 -0.01377
N9 0.00124 -0.00102 -0.00256
K1 -0.00041 -0.00016 -0.00017
K2 0.00062 0.00069 0.00078
K3 0.00007 -0.00022 0.00011
K4 -0.00029 0.00061 0.00019
K5 -0.00021 -0.00008 0.00006
K6 -0.00108 -0.00131 0.00082
Rb1 0.00001 0.00003 -0.00031
Rb2 -0.00060 -0.00096 0.00165
Rb3 0.00073 0.00021 0.00095
Rb4 -0.00027 -0.00006 -0.00020
Rb5 -0.00014 -0.00023 -0.00033
Rb6 -0.00007 0.00041 -0.00107
Rb7 -0.00256 0.00603 -0.01166
Cs1 0.00062 0.00006 -0.00038
Cs2 -0.00090 0.00067 0.00076
Cs3 0.00000 -0.00016 -0.00026
Cs4 -0.00031 -0.00004 0.00034
Cs5 0.00051 0.00063 0.00045
Cs6 -0.00006 -0.00014 0.00000
Cs7 -0.00028 0.00015 -0.00057
Tl1 -0.00022 -0.00058 0.00007
Tl2 0.00153 -0.00517 0.00303
Tl3 0.00031 0.00032 0.00007
Tl4 -0.00048 0.00031 -0.00024
Tl5 0.00299 -0.00064 0.00217
Tl6 0.00013 0.00004 0.00230
Tl7 -0.00012 -0.00008 -0.00009

Rb7 moved by 0.00103 0.00124 -0.01491
N1 0.00252 0.00179 -0.00239
N2 0.00203 0.00107 -0.00151
N3 -0.00842 0.00291 0.01666
N4 -0.00310 -0.00191 0.00261
N5 -0.00006 -0.00154 0.00020
N6 0.00073 0.00061 0.00055
N7 -0.00118 -0.00010 0.00223
N8 0.00672 -0.00222 -0.01363
N9 0.00133 -0.00104 -0.00257
K1 0.00063 0.00049 0.00037
K2 -0.00072 -0.00060 -0.00055
K3 -0.00023 0.00040 0.00026
K4 0.00035 -0.00006 0.00051
K5 -0.00017 -0.00008 -0.00008
K6 0.00126 0.00135 -0.00099
Rb1 -0.00011 0.00010 0.00000
Rb2 0.00053 0.00038 -0.00176
Rb3 -0.00095 -0.00030 -0.00090
Rb4 -0.00006 -0.00021 0.00016
Rb5 -0.00017 -0.00025 -0.00027
Rb6 -0.00010 0.00043 -0.00110
Rb7 0.00281 -0.00577 0.01162
Cs1 0.00041 0.00006 -0.00035
Cs2 0.00077 -0.00083 -0.00109
Cs3 0.00003 -0.00024 -0.00028
Cs4 -0.00035 0.00000 0.00005
Cs5 0.00056 0.00056 0.00013
Cs6 -0.00004 -0.00017 -0.00010
Cs7 -0.00027 0.00018 -0.00062
Tl1 -0.00031 -0.00027 0.00007
Tl2 -0.00153 0.00489 -0.00273
Tl3 0.00021 0.00045 -0.00015
Tl4 0.00025 -0.00017 -0.00007
Tl5 -0.00345 -0.00010 -0.00168
Tl6 -0.00037 0.00053 -0.00225
Tl7 0.00046 -0.00034 -0.00035

Cs1 moved by 0.01500 0.00003 0.00001
N1 -0.00566 -0.00516 0.00788
N2 0.00927 -0.00050 -0.01106
N3 -0.00350 0.00204 0.02153
N4 0.00830 0.00211 -0.00701
N5 0.00264 0.00020 -0.00531
N6 -0.00070 -0.00172 0.00614
N7 -0.00729 0.00354 0.01150
N8 0.00235 -0.00106 -0.00805
N9 0.00830 -0.00324 -0.01261
K1 0.00009 0.00014 0.00013
K2 -0.00004 0.00001 0.00011
K3 -0.00006 0.00009 0.00019
K4 0.00001 0.00032 0.00038
K5 0.00047 0.00016 0.00026
K6 0.00009 0.00009 -0.00003
Rb1 -0.00001 0.00007 -0.00014
Rb2 -0.00005 -0.00029 -0.00005
Rb3 -0.00011 -0.00005 0.00004
Rb4 -0.00017 -0.00012 0.00001
Rb5 -0.00026 -0.00101 -0.00139
Rb6 0.00035 0.00104 -0.00151
Rb7 0.00022 0.00004 0.00018
Cs1 -0.01949 0.00227 0.00145
Cs2 -0.00010 -0.00010 -0.00017
Cs3 0.00055 -0.00191 0.00178
Cs4 0.00125 -0.00003 0.00072
Cs5 0.00074 0.00008 -0.00025
Cs6 -0.00033 -0.00018 0.00014
Cs7 0.00014 0.00018 -0.00045
Tl1 -0.00041 -0.00045 -0.00022
Tl2 -0.00008 -0.00019 0.00031
Tl3 0.00063 0.00035 0.00002
Tl4 -0.00011 0.00019 -0.00012
Tl5 -0.00002 -0.00005 -0.00011
Tl6 -0.00010 0.00040 0.00023
Tl7 0.00311 0.00276 -0.00458

Cs1 moved by -0.01500 -0.00003 -0.00001
N1 0.01026 0.00855 -0.01230
N2 -0.00576 0.00288 0.00876
N3 -0.01378 0.00390 0.01168
N4 -0.01397 -0.00585 0.01170
N5 -0.00292 -0.00354 0.00616
N6 0.00223 0.00328 -0.00563
N7 0.00545 -0.00413 -0.00791
N8 0.01116 -0.00340 -0.01936
N9 -0.00585 0.00121 0.00748
K1 0.00013 0.00020 0.00006
K2 -0.00006 0.00007 0.00011
K3 -0.00011 0.00008 0.00017
K4 0.00006 0.00023 0.00032
K5 -0.00086 -0.00032 -0.00027
K6 0.00010 -0.00003 -0.00014
Rb1 -0.00008 0.00007 -0.00017
Rb2 -0.00003 -0.00030 -0.00003
Rb3 -0.00010 -0.00003 0.00002
Rb4 -0.00016 -0.00014 -0.00005
Rb5 -0.00004 0.00054 0.00079
Rb6 -0.00051 -0.00019 -0.00067
Rb7 0.00014 0.00008 -0.00003
Cs1 0.02103 -0.00216 -0.00199
Cs2 -0.00002 -0.00008 -0.00016
Cs3 -0.00051 0.00152 -0.00235
Cs4 -0.00191 -0.00003 -0.00034
Cs5 0.00032 0.00113 0.00084
Cs6 0.00024 -0.00010 -0.00025
Cs7 -0.00069 0.00013 -0.00073
Tl1 -0.00013 -0.00038 0.00035
Tl2 0.00004 0.00003 -0.00004
Tl3 -0.00011 0.00042 -0.00011
Tl4 -0.00013 -0.00005 -0.00020
Tl5 -0.00050 -0.00068 0.00058
Tl6 -0.00017 0.00020 -0.00032
Tl7 -0.00274 -0.00311 0.00403

Cs1 moved by -0.00021 0.01500 -0.00001
N1 0.00928 0.00897 -0.01201
N2 0.00901 -0.00060 -0.00979
N3 -0.00957 0.00362 0.01552
N4 -0.01329 -0.00405 0.01084
N5 -0.00582 -0.00738 0.01566
N6 0.00633 0.00662 -0.01535
N7 -0.00690 0.00392 0.01046
N8 0.00692 -0.00258 -0.01459
N9 0.00044 -0.00062 -0.00125
K1 0.00012 0.00017 0.00009
K2 -0.00002 0.00003 0.00009
K3 -0.00011 0.00006 0.00016
K4 0.00008 0.00027 0.00030
K5 0.00001 0.00008 0.00067
K6 0.00007 0.00003 -0.00017
Rb1 -0.00004 0.00009 -0.00015
Rb2 -0.00003 -0.00031 -0.00003
Rb3 -0.00011 -0.00005 0.00004
Rb4 -0.00018 -0.00012 0.00000
Rb5 -0.00042 0.00025 0.00016
Rb6 -0.00018 0.00139 -0.00165
Rb7 0.00018 0.00007 0.00008
Cs1 0.00299 -0.01605 0.00573
Cs2 -0.00005 -0.00004 -0.00022
Cs3 -0.00157 0.00080 -0.00227
Cs4 0.00008 0.00015 -0.00019
Cs5 -0.00002 0.00236 0.00147
Cs6 0.00050 0.00001 -0.00008
Cs7 -0.00052 0.00025 -0.00009
Tl1 -0.00022 -0.00056 0.00000
Tl2 -0.00001 -0.00007 0.00030
Tl3 0.00007 0.00069 0.00013
Tl4 0.00003 0.00026 0.00006
Tl5 -0.00004 -0.00035 0.00015
Tl6 0.00002 0.00039 0.00014
Tl7 0.00299 0.00232 -0.00421

Cs1 moved by 0.00021 -0.01500 0.00001
N1 -0.00454 -0.00574 0.00766
N2 -0.00547 0.00295 0.00746
N3 -0.00722 0.00219 0.01777
N4 0.00760 0.00032 -0.00615
N5 0.00545 0.00407 -0.01460
N6 -0.00475 -0.00493 0.01568
N7 0.00495 -0.00463 -0.00684
N8 0.00655 -0.00185 -0.01276
N9 0.00216 -0.00146 -0.00396
K1 0.00010 0.00016 0.00011
K2 -0.00008 0.00005 0.00013
K3 -0.00005 0.00012 0.00020
K4 -0.00001 0.00028 0.00040
K5 -0.00038 -0.00025 -0.00069
K6 0.00012 0.00002 0.00000
Rb1 -0.00006 0.00005 -0.00015
Rb2 -0.00004 -0.00028 -0.00004
Rb3 -0.00010 -0.00002 0.00002
Rb4 -0.00016 -0.00014 -0.00003
Rb5 0.00011 -0.00074 -0.00080
Rb6 0.00001 -0.00057 -0.00051
Rb7 0.00018 0.00005 0.00008
Cs1 -0.00206 0.01659 -0.00639
Cs2 -0.00007 -0.00014 -0.00011
Cs3 0.00158 -0.00121 0.00172
Cs4 -0.00073 -0.00018 0.00059
Cs5 0.00110 -0.00120 -0.00092
Cs6 -0.00059 -0.00032 -0.00001
Cs7 -0.00003 0.00009 -0.00111
Tl1 -0.00031 -0.00028 0.00012
Tl2 -0.00003 -0.00010 -0.00003
Tl3 0.00045 0.00008 -0.00022
Tl4 -0.00026 -0.00011 -0.00038
Tl5 -0.00047 -0.00038 0.00032
Tl6 -0.00029 0.00021 -0.00024
Tl7 -0.00260 -0.00272 0.00369

Cs1 moved by -0.00103 -0.00124 0.01491
N1 0.00161 0.00073 -0.00055
N2 -0.00026 0.00262 0.00258
N3 -0.00772 0.00248 0.01613
N4 -0.00199 -0.00230 0.00199
N5 -0.00074 -0.00171 0.00252
N6 0.00115 0.00083 -0.00053
N7 0.00177 -0.00121 -0.00077
N8 0.00644 -0.00216 -0.01299
N9 0.00092 -0.00099 -0.00229
K1 0.00011 0.00016 0.00013
K2 -0.00012 0.00004 0.00014
K3 -0.00008 0.00011 0.00019
K4 0.00004 0.00025 0.00033
K5 0.00027 0.00033 0.00069
K6 0.00012 0.00004 -0.00005
Rb1 -0.00009 0.00014 -0.00035
Rb2 -0.00005 -0.00032 -0.00010
Rb3 -0.00008 -0.00003 0.00000
Rb4 -0.00013 -0.00013 -0.00004
Rb5 -0.00125 0.00093 0.00140
Rb6 -0.00030 -0.00156 -0.00027
Rb7 0.00014 0.00007 0.00005
Cs1 0.00332 0.00718 -0.01610
Cs2 0.00002 -0.00021 -0.00010
Cs3 0.00262 -0.00219 0.00186
Cs4 -0.00042 0.00039 0.00022
Cs5 0.00034 0.00226 0.00090
Cs6 0.00008 0.00001 -0.00017
Cs7 -0.00005 -0.00024 -0.00039
Tl1 -0.00020 -0.00007 0.00011
Tl2 0.00026 0.00021 -0.00038
Tl3 0.00017 0.00002 0.00001
Tl4 -0.00031 -0.00004 -0.00049
Tl5 -0.00061 -0.00061 0.00073
Tl6 -0.00029 0.00002 -0.00041
Tl7 -0.00466 -0.00502 0.00600

Cs1 moved by 0.00103 0.00124 -0.01491
N1 0.00300 0.00280 -0.00396
N2 0.00385 -0.00026 -0.00496
N3 -0.00900 0.00334 0.01714
N4 -0.00381 -0.00140 0.00275
N5 0.00048 -0.00160 -0.00168
N6 0.00037 0.00070 0.00107
N7 -0.00362 0.00076 0.00448
N8 0.00703 -0.00228 -0.01436
N9 0.00167 -0.00108 -0.00291
K1 0.00011 0.00017 0.00006
K2 0.00002 0.00005 0.00008
K3 -0.00008 0.00007 0.00017
K4 0.00002 0.00030 0.00037
K5 -0.00065 -0.00049 -0.00070
K6 0.00008 0.00002 -0.00013
Rb1 0.00000 0.00000 0.00004
Rb2 -0.00002 -0.00027 0.00002
Rb3 -0.00012 -0.00005 0.00006
Rb4 -0.00021 -0.00013 0.00001
Rb5 0.00092 -0.00139 -0.00198
Rb6 0.00013 0.00237 -0.00189
Rb7 0.00022 0.00004 0.00010
Cs1 -0.00250 -0.00729 0.01557
Cs2 -0.00014 0.00004 -0.00023
Cs3 -0.00264 0.00182 -0.00243
Cs4 -0.00022 -0.00043 0.00017
Cs5 0.00073 -0.00107 -0.00031
Cs6 -0.00018 -0.00033 0.00007
Cs7 -0.00051 0.00057 -0.00079
Tl1 -0.00032 -0.00077 0.00002
Tl2 -0.00031 -0.00038 0.00066
Tl3 0.00037 0.00076 -0.00015
Tl4 0.00008 0.00018 0.00018
Tl5 0.00009 -0.00012 -0.00026
Tl6 0.00002 0.00059 0.00032
Tl7 0.00518 0.00477 -0.00662

Cs2 moved by 0.01500 0.00003 0.00001
N1 0.00196 0.00162 -0.00214
N2 0.00187 0.00118 -0.00114
N3 -0.00838 0.00295 0.01671
N4 -0.00272 -0.00189 0.00219
N5 -0.00021 -0.00174 0.00067
N6 0.00089 0.00092 -0.00005
N7 -0.00082 -0.00034 0.00174
N8 0.00675 -0.00222 -0.01366
N9 0.00128 -0.00102 -0.00265
K1 0.00038 0.00035 0.00128
K2 0.00632 0.00018 0.00016
K3 -0.00001 0.00028 -0.00022
K4 -0.00001 0.00028 0.00033
K5 -0.00019 -0.00009 -0.00001
K6 -0.00048 0.00012 0.00010
Rb1 -0.00004 0.00007 -0.00015
Rb2 -0.00004 -0.00030 -0.00001
Rb3 -0.00011 -0.00004 0.00004
Rb4 -0.00017 -0.00013 -0.00002
Rb5 -0.00016 -0.00024 -0.00031
Rb6 -0.00007 0.00041 -0.00112
Rb7 0.00057 -0.00060 -0.00079
Cs1 0.00048 0.00007 -0.00029
Cs2 -0.01326 -0.00142 -0.00003
Cs3 -0.00033 -0.00003 -0.00043
Cs4 -0.00009 -0.00034 -0.00087
Cs5 0.00080 0.00062 0.00204
Cs6 0.00000 -0.00014 -0.00003
Cs7 -0.00029 0.00017 -0.00061
Tl1 0.00336 0.00200 -0.00160
Tl2 -0.00054 -0.00087 0.00065
Tl3 0.00198 0.00191 0.00028
Tl4 -0.00091 0.00055 -0.00006
Tl5 0.00074 0.00007 0.00013
Tl6 0.00151 -0.00167 0.00025
Tl7 -0.00003 -0.00071 -0.00040

Cs2 moved by -0.01500 -0.00003 -0.00001
N1 0.00261 0.00187 -0.00230
N2 0.00170 0.00119 -0.00121
N3 -0.00838 0.00287 0.01654
N4 -0.00305 -0.00178 0.00251
N5 -0.00008 -0.00160 0.00023
N6 0.00066 0.00062 0.00051
N7 -0.00101 -0.00016 0.00191
N8 0.00673 -0.00222 -0.01374
N9 0.00129 -0.00104 -0.00248
K1 -0.00016 -0.00002 -0.00109
K2 -0.00642 -0.00007 0.00005
K3 -0.00016 -0.00011 0.00058
K4 0.00007 0.00026 0.00036
K5 -0.00019 -0.00007 -0.00001
K6 0.00067 -0.00008 -0.00027
Rb1 -0.00006 0.00007 -0.00016
Rb2 -0.00004 -0.00029 -0.00007
Rb3 -0.00009 -0.00004 0.00002
Rb4 -0.00017 -0.00014 -0.00001
Rb5 -0.00016 -0.00024 -0.00030
Rb6 -0.00010 0.00042 -0.00105
Rb7 -0.00021 0.00071 0.00094
Cs1 0.00056 0.00005 -0.00044
Cs2 0.01318 0.00142 -0.00040
Cs3 0.00036 -0.00037 -0.00011
Cs4 -0.00056 0.00030 0.00127
Cs5 0.00027 0.00057 -0.00144
Cs6 -0.00009 -0.00017 -0.00007
Cs7 -0.00026 0.00016 -0.00058
Tl1 -0.00400 -0.00292 0.00181
Tl2 0.00050 0.00071 -0.00038
Tl3 -0.00144 -0.00111 -0.00035
Tl4 0.00069 -0.00042 -0.00026
Tl5 -0.00131 -0.00084 0.00033
Tl6 -0.00171 0.00217 -0.00032
Tl7 0.00037 0.00029 -0.00004

Cs2 moved by -0.00021 0.01500 -0.00001
N1 0.00240 0.00177 -0.00233
N2 0.00176 0.00116 -0.00129
N3 -0.00843 0.00286 0.01675
N4 -0.00289 -0.00182 0.00243
N5 -0.00004 -0.00155 0.00014
N6 0.00071 0.00064 0.00061
N7 -0.00089 -0.00017 0.00189
N8 0.00668 -0.00218 -0.01360
N9 0.00136 -0.00110 -0.00266
K1 0.00032 0.00001 0.00045
K2 0.00011 -0.00054 0.00003
K3 0.00006 0.00022 -0.00024
K4 0.00000 0.00018 0.00034
K5 -0.00019 -0.00010 -0.00002
K6 0.00010 0.00536 -0.00016
Rb1 -0.00005 0.00008 -0.00017
Rb2 -0.00004 -0.00031 -0.00005
Rb3 -0.00011 -0.00005 0.00000
Rb4 -0.00016 -0.00013 -0.00001
Rb5 -0.00016 -0.00024 -0.00030
Rb6 -0.00009 0.00042 -0.00107
Rb7 -0.00040 0.00025 0.00082
Cs1 0.00051 0.00011 -0.00049
Cs2 -0.00132 -0.01024 0.00039
Cs3 0.00008 0.00093 -0.00138
Cs4 -0.00081 0.00017 0.00091
Cs5 0.00046 0.00017 0.00011
Cs6 -0.00005 -0.00021 -0.00008
Cs7 -0.00026 0.00019 -0.00059
Tl1 0.00184 0.00125 -0.00083
Tl2 -0.00085 -0.00082 0.00023
Tl3 0.00175 0.00270 0.00062
Tl4 0.00039 -0.00052 0.00008
Tl5 0.00032 0.00034 0.00001
Tl6 -0.00212 0.00180 -0.00035
Tl7 0.00003 -0.00062 -0.00019

Cs2 moved by 0.00021 -0.01500 0.00001
N1 0.00217 0.00173 -0.00211
N2 0.00180 0.00122 -0.00106
N3 -0.00833 0.00296 0.01651
N4 -0.00287 -0.00185 0.00227
N5 -0.00025 -0.00179 0.00077
N6 0.00084 0.00089 -0.00014
N7 -0.00095 -0.00033 0.00177
N8 0.00681 -0.00226 -0.01380
N9 0.00121 -0.00096 -0.00247
K1 -0.00010 0.00033 -0.00025
K2 -0.00021 0.00062 0.00020
K3 -0.00022 -0.00005 0.00059
K4 0.00007 0.00037 0.00035
K5 -0.00020 -0.00007 0.00000
K6 0.00009 -0.00530 -0.00004
Rb1 -0.00004 0.00006 -0.00014
Rb2 -0.00003 -0.00028 -0.00002
Rb3 -0.00010 -0.00003 0.00007
Rb4 -0.00018 -0.00013 -0.00002
Rb5 -0.00015 -0.00023 -0.00031
Rb6 -0.00008 0.00041 -0.00110
Rb7 0.00076 -0.00013 -0.00067
Cs1 0.00053 0.00001 -0.00024
Cs2 0.00110 0.01013 -0.00078
Cs3 -0.00006 -0.00133 0.00085
Cs4 0.00016 -0.00021 -0.00051
Cs5 0.00060 0.00102 0.00047
Cs6 -0.00004 -0.00010 -0.00002
Cs7 -0.00029 0.00013 -0.00059
Tl1 -0.00240 -0.00210 0.00098
Tl2 0.00079 0.00066 0.00004
Tl3 -0.00117 -0.00187 -0.00067
Tl4 -0.00061 0.00065 -0.00040
Tl5 -0.00088 -0.00110 0.00046
Tl6 0.00195 -0.00128 0.00027
Tl7 0.00031 0.00021 -0.00025

Cs2 moved by -0.00103 -0.00124 0.01491
N1 0.00169 0.00163 -0.00183
N2 0.00119 0.00139 -0.00067
N3 -0.00836 0.00285 0.01647
N4 -0.00245 -0.00173 0.00148
N5 -0.00027 -0.00177 0.00059
N6 0.00091 0.00107 -0.00005
N7 -0.00016 -0.00055 0.00069
N8 0.00680 -0.00225 -0.01379
N9 0.00122 -0.00101 -0.00244
K1 0.00116 0.00045 0.00194
K2 -0.00056 -0.00002 -0.00068
K3 -0.00030 -0.00027 0.00086
K4 -0.00003 0.00030 0.00029
K5 -0.00019 -0.00007 -0.00002
K6 0.00022 -0.00056 -0.00053
Rb1 -0.00005 0.00006 -0.00011
Rb2 0.00000 -0.00029 -0.00006
Rb3 -0.00011 -0.00008 -0.00005
Rb4 -0.00018 -0.00011 -0.00006
Rb5 -0.00016 -0.00023 -0.00032
Rb6 -0.00008 0.00041 -0.00120
Rb7 -0.00067 0.00083 0.00100
Cs1 0.00052 0.00000 -0.00030
Cs2 0.00118 0.00145 -0.00872
Cs3 -0.00005 -0.00131 0.00072
Cs4 -0.00130 0.00051 0.00155
Cs5 0.00192 0.00058 0.00263
Cs6 0.00002 -0.00008 -0.00014
Cs7 -0.00028 0.00015 -0.00063
Tl1 -0.00298 -0.00210 0.00141
Tl2 0.00019 0.00044 0.00003
Tl3 0.00076 0.00094 0.00064
Tl4 0.00000 0.00001 0.00041
Tl5 -0.00014 -0.00021 0.00031
Tl6 0.00049 -0.00033 0.00083
Tl7 0.00007 -0.00009 -0.00024

Cs2 moved by 0.00103 0.00124 -0.01491
N1 0.00288 0.00187 -0.00261
N2 0.00236 0.00099 -0.00166
N3 -0.00839 0.00296 0.01679
N4 -0.00331 -0.00193 0.00321
N5 -0.00002 -0.00157 0.00032
N6 0.00064 0.00047 0.00051
N7 -0.00166 0.00005 0.00294
N8 0.00668 -0.00219 -0.01361
N9 0.00134 -0.00105 -0.00269
K1 -0.00097 -0.00013 -0.00178
K2 0.00046 0.00010 0.00091
K3 0.00014 0.00046 -0.00052
K4 0.00010 0.00025 0.00040
K5 -0.00020 -0.00010 0.00000
K6 -0.00003 0.00062 0.00037
Rb1 -0.00005 0.00008 -0.00020
Rb2 -0.00007 -0.00030 -0.00001
Rb3 -0.00009 0.00001 0.00011
Rb4 -0.00015 -0.00015 0.00003
Rb5 -0.00015 -0.00025 -0.00029
Rb6 -0.00009 0.00043 -0.00097
Rb7 0.00105 -0.00073 -0.00085
Cs1 0.00051 0.00012 -0.00043
Cs2 -0.00123 -0.00159 0.00841
Cs3 0.00007 0.00090 -0.00126
Cs4 0.00064 -0.00055 -0.00115
Cs5 -0.00083 0.00061 -0.00202
Cs6 -0.00011 -0.00022 0.00004
Cs7 -0.00027 0.00017 -0.00055
Tl1 0.00238 0.00123 -0.00128
Tl2 -0.00025 -0.00061 0.00025
Tl3 -0.00025 -0.00018 -0.00073
Tl4 -0.00023 0.00013 -0.00073
Tl5 -0.00038 -0.00051 0.00016
Tl6 -0.00077 0.00093 -0.00092
Tl7 0.00027 -0.00033 -0.00021

Cs3 moved by 0.01500 0.00003 0.00001
N1 0.00188 0.00192 -0.00236
N2 0.00247 0.00080 -0.00176
N3 -0.00731 0.00387 0.01573
N4 -0.00292 -0.00193 0.00242
N5 -0.00092 -0.00221 0.00317
N6 0.00235 0.00172 -0.00167
N7 -0.00100 0.00024 0.00231
N8 0.00516 -0.00162 -0.01095
N9 0.00367 -0.00151 -0.00696
K1 0.00007 0.00011 0.00016
K2 0.00005 -0.00046 0.00008
K3 -0.00015 -0.00001 0.00004
K4 0.00011 0.00029 0.00025
K5 -0.00002 -0.00017 -0.00021
K6 -0.00039 0.00008 -0.00021
Rb1 -0.00005 0.00007 -0.00015
Rb2 -0.00004 -0.00030 -0.00003
Rb3 -0.00009 -0.00004 0.00004
Rb4 -0.00017 -0.00013 0.00001
Rb5 -0.00034 -0.00026 -0.00049
Rb6 -0.00012 0.00033 -0.00111
Rb7 0.00027 0.00004 0.00007
Cs1 0.00104 -0.00151 0.00219
Cs2 -0.00041 -0.00002 -0.00024
Cs3 -0.02353 0.00378 0.00167
Cs4 0.00051 0.00206 -0.00016
Cs5 0.00149 0.00345 0.00123
Cs6 0.00135 -0.00210 -0.00258
Cs7 -0.00022 0.00033 -0.00070
Tl1 0.00704 -0.00539 0.00410
Tl2 0.00023 -0.00042 0.00000
Tl3 0.00412 -0.00353 -0.00272
Tl4 0.00116 0.00155 0.00136
Tl5 -0.00071 -0.00058 0.00041
Tl6 0.00132 0.00102 -0.00186
Tl7 0.00410 0.00055 -0.00105

Cs3 moved by -0.01500 -0.00003 -0.00001
N1 0.00268 0.00157 -0.00207
N2 0.00109 0.00158 -0.00059
N3 -0.00945 0.00191 0.01758
N4 -0.00283 -0.00174 0.00227
N5 0.00065 -0.00110 -0.00233
N6 -0.00081 -0.00020 0.00223
N7 -0.00084 -0.00073 0.00135
N8 0.00831 -0.00281 -0.01642
N9 -0.00108 -0.00056 0.00181
K1 0.00015 0.00022 0.00004
K2 -0.00015 0.00054 0.00013
K3 -0.00002 0.00019 0.00032
K4 -0.00005 0.00025 0.00044
K5 -0.00036 0.00001 0.00019
K6 0.00058 -0.00002 0.00005
Rb1 -0.00004 0.00007 -0.00016
Rb2 -0.00004 -0.00029 -0.00004
Rb3 -0.00012 -0.00004 0.00003
Rb4 -0.00017 -0.00014 -0.00004
Rb5 0.00002 -0.00022 -0.00012
Rb6 -0.00005 0.00051 -0.00106
Rb7 0.00009 0.00008 0.00009
Cs1 -0.00002 0.00162 -0.00290
Cs2 0.00029 -0.00016 -0.00008
Cs3 0.02354 -0.00423 -0.00204
Cs4 -0.00115 -0.00213 0.00057
Cs5 -0.00042 -0.00221 -0.00063
Cs6 -0.00145 0.00181 0.00252
Cs7 -0.00033 0.00000 -0.00049
Tl1 -0.00778 0.00472 -0.00410
Tl2 -0.00027 0.00025 0.00028
Tl3 -0.00353 0.00420 0.00255
Tl4 -0.00145 -0.00143 -0.00174
Tl5 0.00018 -0.00014 0.00005
Tl6 -0.00155 -0.00041 0.00171
Tl7 -0.00361 -0.00099 0.00060

Cs3 moved by -0.00021 0.01500 -0.00001
N1 0.00221 0.00180 -0.00255
N2 0.00130 0.00145 -0.00003
N3 -0.00755 0.00493 0.01438
N4 -0.00307 -0.00236 0.00266
N5 -0.00144 -0.00240 0.00463
N6 0.00250 0.00227 -0.00266
N7 -0.00040 -0.00136 0.00033
N8 0.00527 -0.00189 -0.01083
N9 0.00318 -0.00088 -0.00679
K1 0.00015 0.00018 0.00010
K2 -0.00015 0.00014 0.00025
K3 -0.00006 0.00006 0.00020
K4 0.00006 0.00027 0.00038
K5 0.00000 -0.00016 -0.00020
K6 0.00016 -0.00037 0.00113
Rb1 -0.00004 0.00006 -0.00013
Rb2 -0.00004 -0.00029 -0.00004
Rb3 -0.00010 -0.00004 0.00002
Rb4 -0.00017 -0.00013 -0.00002
Rb5 -0.00031 -0.00024 -0.00059
Rb6 -0.00028 0.00041 -0.00106
Rb7 0.00013 0.00010 0.00012
Cs1 -0.00121 0.00107 -0.00245
Cs2 0.00012 0.00105 -0.00118
Cs3 0.00438 -0.01640 0.00240
Cs4 0.00159 0.00298 -0.00040
Cs5 0.00253 0.00350 0.00167
Cs6 -0.00066 0.00011 0.00151
Cs7 -0.00012 0.00032 -0.00077
Tl1 -0.00496 0.00214 -0.00220
Tl2 -0.00003 0.00003 0.00039
Tl3 -0.00345 0.00277 0.00191
Tl4 0.00040 0.00065 0.00067
Tl5 0.00002 -0.00028 0.00019
Tl6 0.00006 0.00060 -0.00074
Tl7 0.00001 -0.00010 -0.00031

Cs3 moved by 0.00021 -0.01500 0.00001
N1 0.00236 0.00170 -0.00190
N2 0.00222 0.00093 -0.00227
N3 -0.00924 0.00087 0.01895
N4 -0.00269 -0.00131 0.00203
N5 0.00117 -0.00092 -0.00376
N6 -0.00096 -0.00075 0.00319
N7 -0.00139 0.00086 0.00326
N8 0.00821 -0.00254 -0.01657
N9 -0.00061 -0.00119 0.00167
K1 0.00007 0.00015 0.00010
K2 0.00005 -0.00006 -0.00003
K3 -0.00010 0.00011 0.00017
K4 0.00001 0.00027 0.00032
K5 -0.00038 0.00000 0.00017
K6 0.00003 0.00044 -0.00129
Rb1 -0.00005 0.00007 -0.00018
Rb2 -0.00003 -0.00030 -0.00003
Rb3 -0.00011 -0.00004 0.00004
Rb4 -0.00017 -0.00013 -0.00002
Rb5 -0.00001 -0.00024 -0.00002
Rb6 0.00011 0.00043 -0.00111
Rb7 0.00023 0.00002 0.00004
Cs1 0.00225 -0.00094 0.00174
Cs2 -0.00024 -0.00122 0.00083
Cs3 -0.00435 0.01600 -0.00303
Cs4 -0.00229 -0.00305 0.00082
Cs5 -0.00140 -0.00226 -0.00106
Cs6 0.00055 -0.00043 -0.00160
Cs7 -0.00043 0.00000 -0.00041
Tl1 0.00435 -0.00296 0.00229
Tl2 -0.00002 -0.00019 -0.00013
Tl3 0.00407 -0.00205 -0.00205
Tl4 -0.00063 -0.00050 -0.00100
Tl5 -0.00054 -0.00045 0.00028
Tl6 -0.00035 -0.00001 0.00066
Tl7 0.00031 -0.00032 -0.00012

Cs3 moved by -0.00103 -0.00124 0.01491
N1 0.00166 0.00164 -0.00179
N2 0.00046 0.00143 0.00084
N3 -0.00976 -0.00020 0.02088
N4 -0.00194 -0.00164 0.00193
N5 -0.00411 -0.00488 0.01027
N6 0.00525 0.00507 -0.00667
N7 0.00008 -0.00052 -0.00021
N8 0.00967 -0.00337 -0.01986
N9 -0.00362 -0.00086 0.00785
K1 0.00010 0.00020 0.00002
K2 -0.00016 0.00015 0.00029
K3 -0.00005 0.00008 0.00013
K4 0.00003 0.00030 0.00035
K5 -0.00056 0.00011 0.00033
K6 0.00021 0.00135 0.00419
Rb1 -0.00004 0.00006 -0.00018
Rb2 -0.00003 -0.00029 -0.00003
Rb3 -0.00012 -0.00003 0.00003
Rb4 -0.00017 -0.00014 -0.00005
Rb5 0.00018 0.00002 -0.00014
Rb6 -0.00027 0.00018 -0.00109
Rb7 0.00014 0.00005 0.00009
Cs1 0.00270 -0.00189 0.00177
Cs2 -0.00021 -0.00129 0.00081
Cs3 0.00321 0.00369 -0.02476
Cs4 -0.00095 -0.00119 -0.00054
Cs5 0.00038 0.00041 -0.00043
Cs6 -0.00158 0.00215 0.00148
Cs7 -0.00025 -0.00034 -0.00049
Tl1 0.00294 -0.00233 0.00109
Tl2 -0.00004 -0.00008 0.00043
Tl3 -0.00223 0.00239 0.00136
Tl4 0.00149 0.00047 0.00083
Tl5 -0.00045 -0.00034 0.00068
Tl6 -0.00196 0.00001 0.00146
Tl7 0.00004 -0.00038 -0.00086

Cs3 moved by 0.00103 0.00124 -0.01491
N1 0.00291 0.00186 -0.00265
N2 0.00310 0.00095 -0.00318
N3 -0.00716 0.00577 0.01275
N4 -0.00382 -0.00203 0.00277
N5 0.00378 0.00149 -0.00926
N6 -0.00359 -0.00340 0.00719
N7 -0.00192 0.00002 0.00386
N8 0.00384 -0.00107 -0.00760
N9 0.00609 -0.00125 -0.01280
K1 0.00012 0.00013 0.00018
K2 0.00006 -0.00007 -0.00007
K3 -0.00011 0.00009 0.00023
K4 0.00004 0.00025 0.00035
K5 0.00018 -0.00027 -0.00035
K6 -0.00002 -0.00132 -0.00442
Rb1 -0.00005 0.00007 -0.00013
Rb2 -0.00005 -0.00030 -0.00005
Rb3 -0.00009 -0.00004 0.00003
Rb4 -0.00016 -0.00013 0.00001
Rb5 -0.00049 -0.00050 -0.00047
Rb6 0.00010 0.00065 -0.00108
Rb7 0.00022 0.00007 0.00008
Cs1 -0.00162 0.00197 -0.00247
Cs2 0.00009 0.00113 -0.00114
Cs3 -0.00306 -0.00385 0.02363
Cs4 0.00031 0.00116 0.00092
Cs5 0.00068 0.00076 0.00101
Cs6 0.00144 -0.00242 -0.00156
Cs7 -0.00030 0.00066 -0.00069
Tl1 -0.00349 0.00151 -0.00094
Tl2 -0.00002 -0.00008 -0.00016
Tl3 0.00278 -0.00166 -0.00144
Tl4 -0.00175 -0.00034 -0.00116
Tl5 -0.00006 -0.00039 -0.00021
Tl6 0.00176 0.00060 -0.00160
Tl7 0.00029 -0.00004 0.00043

Cs4 moved by 0.01500 0.00003 0.00001
N1 0.01156 0.00564 -0.01175
N2 -0.00602 0.00222 0.00926
N3 -0.00712 0.00456 0.01762
N4 -0.00312 -0.00230 0.00383
N5 -0.00054 -0.00180 0.00115
N6 0.00078 0.00131 -0.00061
N7 0.01049 -0.00312 -0.00596
N8 0.00776 -0.00268 -0.01622
N9 0.00023 -0.00020 0.00086
K1 0.00013 0.00017 0.00013
K2 0.00015 0.00022 0.00090
K3 -0.00008 0.00009 0.00023
K4 0.00003 0.00027 0.00040
K5 -0.00034 -0.00004 0.00015
K6 0.00008 0.00008 -0.00025
Rb1 -0.00005 0.00007 -0.00017
Rb2 -0.00004 -0.00029 -0.00004
Rb3 -0.00010 -0.00004 0.00002
Rb4 -0.00017 -0.00013 -0.00003
Rb5 -0.00004 -0.00016 -0.00024
Rb6 -0.00076 0.00032 -0.00104
Rb7 0.00015 0.00003 0.00009
Cs1 0.00209 0.00049 -0.00031
Cs2 0.00018 -0.00057 -0.00117
Cs3 0.00084 0.00176 -0.00069
Cs4 -0.01914 -0.00462 0.00180
Cs5 0.00259 0.00077 -0.00040
Cs6 -0.00017 -0.00001 -0.00011
Cs7 0.00031 -0.00001 -0.00040
Tl1 0.00015 0.00023 0.00037
Tl2 -0.00016 -0.00015 -0.00001
Tl3 -0.00050 0.00064 0.00066
Tl4 0.00031 -0.00165 0.00166
Tl5 0.00007 -0.00025 0.00010
Tl6 -0.00009 0.00066 -0.00008
Tl7 0.00057 -0.00150 0.00023

Cs4 moved by -0.01500 -0.00003 -0.00001
N1 -0.00708 -0.00218 0.00740
N2 0.00958 0.00016 -0.01152
N3 -0.00966 0.00128 0.01567
N4 -0.00286 -0.00152 0.00115
N5 0.00024 -0.00155 -0.00023
N6 0.00078 0.00024 0.00104
N7 -0.01217 0.00254 0.00967
N8 0.00572 -0.00177 -0.01118
N9 0.00234 -0.00186 -0.00601
K1 0.00009 0.00016 0.00007
K2 -0.00025 -0.00014 -0.00068
K3 -0.00008 0.00009 0.00013
K4 0.00004 0.00027 0.00029
K5 -0.00004 -0.00012 -0.00018
K6 0.00011 -0.00002 0.00008
Rb1 -0.00004 0.00007 -0.00014
Rb2 -0.00004 -0.00030 -0.00003
Rb3 -0.00010 -0.00004 0.00004
Rb4 -0.00017 -0.00013 0.00000
Rb5 -0.00028 -0.00032 -0.00037
Rb6 0.00059 0.00052 -0.00114
Rb7 0.00021 0.00009 0.00006
Cs1 -0.00107 -0.00035 -0.00039
Cs2 -0.00030 0.00039 0.00083
Cs3 -0.00082 -0.00215 0.00014
Cs4 0.01868 0.00474 -0.00194
Cs5 -0.00152 0.00039 0.00101
Cs6 0.00007 -0.00029 0.00001
Cs7 -0.00086 0.00034 -0.00079
Tl1 -0.00067 -0.00107 -0.00024
Tl2 0.00011 -0.00001 0.00028
Tl3 0.00102 0.00013 -0.00077
Tl4 -0.00054 0.00181 -0.00198
Tl5 -0.00060 -0.00048 0.00038
Tl6 -0.00018 -0.00006 -0.00001
Tl7 -0.00025 0.00113 -0.00068

Cs4 moved by -0.00021 0.01500 -0.00001
N1 0.00520 0.00244 -0.00567
N2 0.00584 0.00089 -0.00574
N3 -0.00548 0.00690 0.01759
N4 -0.00343 -0.00084 0.00316
N5 -0.00074 -0.00238 0.00214
N6 0.00143 0.00146 -0.00140
N7 -0.00552 0.00116 0.00562
N8 0.00911 -0.00353 -0.01822
N9 -0.00183 0.00124 0.00537
K1 0.00012 0.00019 0.00009
K2 0.00021 -0.00008 0.00054
K3 -0.00012 0.00009 0.00016
K4 0.00005 0.00024 0.00030
K5 -0.00051 0.00007 0.00034
K6 0.00012 0.00000 -0.00029
Rb1 -0.00004 0.00008 -0.00019
Rb2 -0.00004 -0.00030 -0.00003
Rb3 -0.00010 -0.00005 0.00002
Rb4 -0.00017 -0.00013 -0.00004
Rb5 0.00016 -0.00009 -0.00009
Rb6 -0.00018 0.00028 -0.00075
Rb7 0.00017 0.00007 0.00006
Cs1 0.00049 0.00022 0.00006
Cs2 -0.00038 0.00011 0.00038
Cs3 0.00211 0.00283 -0.00106
Cs4 -0.00474 -0.01899 0.00166
Cs5 0.00112 0.00091 -0.00015
Cs6 -0.00008 0.00251 -0.00197
Cs7 -0.00036 0.00000 -0.00006
Tl1 0.00003 0.00158 0.00161
Tl2 -0.00007 0.00020 0.00021
Tl3 -0.00006 0.00063 0.00003
Tl4 -0.00128 0.00191 -0.00347
Tl5 -0.00034 -0.00022 0.00003
Tl6 -0.00003 0.00004 0.00017
Tl7 -0.00068 0.00056 -0.00044

Cs4 moved by 0.00021 -0.01500 0.00001
N1 -0.00059 0.00109 0.00118
N2 -0.00224 0.00151 0.00338
N3 -0.01118 -0.00089 0.01588
N4 -0.00238 -0.00286 0.00159
N5 0.00045 -0.00097 -0.00122
N6 0.00012 0.00008 0.00185
N7 0.00366 -0.00167 -0.00192
N8 0.00437 -0.00092 -0.00919
N9 0.00441 -0.00326 -0.01048
K1 0.00009 0.00014 0.00010
K2 -0.00031 0.00016 -0.00031
K3 -0.00004 0.00008 0.00020
K4 0.00001 0.00031 0.00040
K5 0.00012 -0.00023 -0.00036
K6 0.00008 0.00006 0.00012
Rb1 -0.00005 0.00006 -0.00012
Rb2 -0.00004 -0.00029 -0.00005
Rb3 -0.00010 -0.00003 0.00004
Rb4 -0.00017 -0.00014 0.00000
Rb5 -0.00047 -0.00039 -0.00052
Rb6 0.00001 0.00056 -0.00142
Rb7 0.00019 0.00005 0.00010
Cs1 0.00054 -0.00010 -0.00080
Cs2 0.00026 -0.00028 -0.00070
Cs3 -0.00204 -0.00320 0.00050
Cs4 0.00401 0.01875 -0.00141
Cs5 -0.00006 0.00029 0.00073
Cs6 -0.00002 -0.00285 0.00192
Cs7 -0.00019 0.00032 -0.00113
Tl1 -0.00057 -0.00254 -0.00155
Tl2 0.00002 -0.00037 0.00006
Tl3 0.00059 0.00014 -0.00012
Tl4 0.00101 -0.00174 0.00307
Tl5 -0.00019 -0.00052 0.00043
Tl6 -0.00024 0.00057 -0.00026
Tl7 0.00097 -0.00093 -0.00001

Cs4 moved by -0.00103 -0.00124 0.01491
N1 -0.00635 -0.00154 0.00638
N2 -0.00490 0.00119 0.00791
N3 -0.00564 0.00632 0.01808
N4 -0.00187 -0.00156 0.00394
N5 -0.00014 -0.00137 -0.00048
N6 0.00028 0.00038 0.00115
N7 0.00689 -0.00163 -0.00393
N8 0.00755 -0.00279 -0.01572
N9 -0.00034 0.00058 0.00245
K1 0.00008 0.00012 0.00007
K2 0.00075 0.00040 0.00170
K3 -0.00003 0.00015 0.00017
K4 -0.00005 0.00034 0.00045
K5 -0.00039 0.00003 0.00017
K6 0.00012 -0.00006 0.00012
Rb1 -0.00004 0.00006 -0.00015
Rb2 -0.00003 -0.00029 -0.00003
Rb3 -0.00011 -0.00003 0.00001
Rb4 -0.00017 -0.00013 -0.00003
Rb5 0.00000 -0.00014 -0.00008
Rb6 0.00017 0.00056 -0.00165
Rb7 0.00022 0.00001 0.00022
Cs1 0.00094 -0.00037 -0.00038
Cs2 -0.00111 0.00062 0.00119
Cs3 -0.00058 -0.00121 -0.00098
Cs4 0.00339 0.00343 -0.02491
Cs5 0.00074 0.00102 0.00004
Cs6 -0.00039 -0.00049 0.00042
Cs7 -0.00062 -0.00078 -0.00007
Tl1 0.00024 0.00033 0.00040
Tl2 0.00004 -0.00014 0.00048
Tl3 0.00091 0.00055 -0.00035
Tl4 0.00075 -0.00287 0.00346
Tl5 -0.00004 -0.00064 0.00065
Tl6 -0.00080 0.00075 -0.00005
Tl7 0.00054 -0.00081 -0.00065

Cs4 moved by 0.00103 0.00124 -0.01491
N1 0.01077 0.00501 -0.01078
N2 0.00855 0.00111 -0.01008
N3 -0.01104 -0.00036 0.01526
N4 -0.00417 -0.00230 0.00116
N5 -0.00015 -0.00197 0.00137
N6 0.00126 0.00116 -0.00066
N7 -0.00871 0.00113 0.00762
N8 0.00590 -0.00166 -0.01164
N9 0.00293 -0.00262 -0.00762
K1 0.00014 0.00021 0.00013
K2 -0.00087 -0.00033 -0.00150
K3 -0.00013 0.00002 0.00019
K4 0.00012 0.00020 0.00025
K5 0.00000 -0.00020 -0.00019
K6 0.00008 0.00012 -0.00030
Rb1 -0.00005 0.00007 -0.00016
Rb2 -0.00004 -0.00030 -0.00004
Rb3 -0.00010 -0.00004 0.00005
Rb4 -0.00016 -0.00013 -0.00001
Rb5 -0.00032 -0.00034 -0.00052
Rb6 -0.00034 0.00028 -0.00053
Rb7 0.00014 0.00011 -0.00006
Cs1 0.00009 0.00048 -0.00036
Cs2 0.00101 -0.00080 -0.00153
Cs3 0.00060 0.00079 0.00045
Cs4 -0.00372 -0.00341 0.02475
Cs5 0.00034 0.00018 0.00054
Cs6 0.00029 0.00017 -0.00052
Cs7 0.00006 0.00109 -0.00110
Tl1 -0.00078 -0.00119 -0.00027
Tl2 -0.00009 -0.00003 -0.00022
Tl3 -0.00039 0.00022 0.00026
Tl4 -0.00105 0.00313 -0.00390
Tl5 -0.00048 -0.00008 -0.00018
Tl6 0.00052 -0.00014 -0.00005
Tl7 -0.00020 0.00040 0.00020

Cs5 moved by 0.01500 0.00003 0.00001
N1 -0.00634 -0.00067 0.00925
N2 0.01038 -0.00110 -0.01199
N3 -0.00814 0.00273 0.01631
N4 0.01269 0.00389 -0.00118
N5 0.00144 0.00016 -0.00552
N6 0.00146 0.00027 0.00416
N7 -0.00103 0.00049 0.00439
N8 0.00697 -0.00217 -0.01403
N9 0.00078 -0.00095 -0.00200
K1 0.00016 0.00020 0.00004
K2 0.00023 0.00018 -0.00083
K3 -0.00011 0.00011 0.00017
K4 0.00006 0.00024 0.00029
K5 -0.00024 -0.00007 0.00003
K6 0.00014 0.00006 -0.00013
Rb1 -0.00006 0.00008 -0.00016
Rb2 -0.00005 -0.00031 -0.00004
Rb3 -0.00010 -0.00005 0.00005
Rb4 -0.00016 -0.00012 -0.00003
Rb5 -0.00016 -0.00033 0.00003
Rb6 0.00099 0.00040 -0.00133
Rb7 0.00015 0.00004 0.00005
Cs1 0.00073 -0.00050 -0.00060
Cs2 0.00021 -0.00015 0.00123
Cs3 0.00097 0.00177 -0.00019
Cs4 0.00173 0.00062 0.00059
Cs5 -0.02310 -0.00043 0.00264
Cs6 0.00074 -0.00080 0.00109
Cs7 -0.00138 0.00038 -0.00058
Tl1 0.00014 -0.00134 -0.00181
Tl2 0.00019 0.00021 0.00044
Tl3 0.00064 0.00035 0.00001
Tl4 -0.00005 0.00045 -0.00001
Tl5 -0.00019 -0.00046 0.00053
Tl6 -0.00037 -0.00045 -0.00034
Tl7 0.00067 -0.00273 -0.00050

Cs5 moved by -0.01500 -0.00003 -0.00001
N1 0.01095 0.00416 -0.01369
N2 -0.00692 0.00351 0.00982
N3 -0.00862 0.00308 0.01695
N4 -0.01834 -0.00741 0.00612
N5 -0.00170 -0.00350 0.00644
N6 0.00002 0.00124 -0.00364
N7 -0.00109 -0.00090 -0.00051
N8 0.00651 -0.00227 -0.01337
N9 0.00178 -0.00111 -0.00313
K1 0.00006 0.00013 0.00015
K2 -0.00034 -0.00010 0.00105
K3 -0.00006 0.00006 0.00020
K4 0.00000 0.00031 0.00041
K5 -0.00015 -0.00009 -0.00006
K6 0.00006 -0.00001 -0.00004
Rb1 -0.00004 0.00005 -0.00015
Rb2 -0.00003 -0.00028 -0.00004
Rb3 -0.00011 -0.00002 0.00001
Rb4 -0.00018 -0.00015 -0.00001
Rb5 -0.00015 -0.00015 -0.00064
Rb6 -0.00116 0.00044 -0.00085
Rb7 0.00020 0.00008 0.00011
Cs1 0.00031 0.00061 -0.00014
Cs2 -0.00032 -0.00002 -0.00157
Cs3 -0.00095 -0.00219 -0.00035
Cs4 -0.00238 -0.00063 -0.00019
Cs5 0.02434 0.00149 -0.00273
Cs6 -0.00084 0.00048 -0.00116
Cs7 0.00083 -0.00006 -0.00060
Tl1 -0.00062 0.00045 0.00191
Tl2 -0.00023 -0.00037 -0.00017
Tl3 -0.00012 0.00040 -0.00009
Tl4 -0.00017 -0.00032 -0.00031
Tl5 -0.00033 -0.00027 -0.00006
Tl6 0.00010 0.00106 0.00026
Tl7 -0.00032 0.00229 0.00005

Cs5 moved by -0.00021 0.01500 -0.00001
N1 -0.00207 0.00112 0.00340
N2 -0.00219 0.00141 0.00247
N3 -0.00819 0.00286 0.01653
N4 0.00397 0.00078 0.00055
N5 0.00417 0.00203 -0.00810
N6 -0.00111 -0.00005 0.00424
N7 0.00091 0.00145 0.00117
N8 0.00676 -0.00214 -0.01371
N9 0.00130 -0.00111 -0.00241
K1 0.00008 0.00014 0.00014
K2 0.00010 -0.00007 -0.00025
K3 -0.00010 0.00007 0.00015
K4 0.00003 0.00031 0.00040
K5 -0.00018 -0.00013 0.00003
K6 0.00002 0.00000 0.00001
Rb1 -0.00005 0.00009 -0.00016
Rb2 -0.00005 -0.00030 -0.00005
Rb3 -0.00010 -0.00003 0.00004
Rb4 -0.00015 -0.00014 -0.00003
Rb5 -0.00020 -0.00038 -0.00001
Rb6 -0.00010 0.00132 -0.00147
Rb7 0.00012 0.00008 0.00011
Cs1 -0.00002 0.00186 0.00144
Cs2 -0.00003 -0.00051 -0.00023
Cs3 0.00279 0.00267 -0.00002
Cs4 -0.00016 0.00028 0.00066
Cs5 -0.00003 -0.01833 -0.00403
Cs6 -0.00103 -0.00017 -0.00064
Cs7 -0.00039 -0.00006 -0.00104
Tl1 -0.00148 -0.00035 0.00067
Tl2 -0.00013 -0.00003 0.00006
Tl3 -0.00007 0.00289 -0.00205
Tl4 0.00017 0.00005 -0.00002
Tl5 -0.00031 -0.00024 -0.00019
Tl6 -0.00059 0.00091 0.00128
Tl7 -0.00166 0.00371 0.00103

Cs5 moved by 0.00021 -0.01500 0.00001
N1 0.00670 0.00235 -0.00789
N2 0.00579 0.00094 -0.00486
N3 -0.00856 0.00295 0.01672
N4 -0.00977 -0.00444 0.00422
N5 -0.00447 -0.00535 0.00905
N6 0.00257 0.00141 -0.00365
N7 -0.00277 -0.00192 0.00253
N8 0.00673 -0.00231 -0.01370
N9 0.00126 -0.00094 -0.00272
K1 0.00014 0.00019 0.00005
K2 -0.00021 0.00016 0.00048
K3 -0.00007 0.00010 0.00022
K4 0.00003 0.00023 0.00030
K5 -0.00020 -0.00003 -0.00005
K6 0.00018 0.00005 -0.00019
Rb1 -0.00004 0.00005 -0.00015
Rb2 -0.00003 -0.00029 -0.00003
Rb3 -0.00010 -0.00005 0.00002
Rb4 -0.00018 -0.00013 -0.00001
Rb5 -0.00011 -0.00010 -0.00060
Rb6 -0.00007 -0.00047 -0.00071
Rb7 0.00023 0.00004 0.00004
Cs1 0.00104 -0.00171 -0.00213
Cs2 -0.00008 0.00034 -0.00009
Cs3 -0.00283 -0.00311 -0.00054
Cs4 -0.00049 -0.00033 -0.00026
Cs5 0.00114 0.01980 0.00451
Cs6 0.00093 -0.00013 0.00054
Cs7 -0.00016 0.00038 -0.00014
Tl1 0.00095 -0.00049 -0.00053
Tl2 0.00008 -0.00013 0.00021
Tl3 0.00057 -0.00200 0.00188
Tl4 -0.00040 0.00007 -0.00030
Tl5 -0.00022 -0.00050 0.00067
Tl6 0.00034 -0.00032 -0.00142
Tl7 0.00211 -0.00432 -0.00149

Cs5 moved by -0.00103 -0.00124 0.01491
N1 -0.00471 0.00226 0.01511
N2 -0.00472 0.00290 0.00434
N3 -0.00865 0.00308 0.01704
N4 0.00866 0.00074 -0.00207
N5 -0.00541 -0.00645 0.00884
N6 0.00302 0.00302 -0.00057
N7 -0.00012 -0.00138 0.00594
N8 0.00663 -0.00216 -0.01347
N9 0.00159 -0.00119 -0.00308
K1 0.00001 0.00010 0.00016
K2 -0.00102 -0.00038 0.00192
K3 -0.00002 0.00012 0.00016
K4 -0.00005 0.00038 0.00046
K5 -0.00008 -0.00017 -0.00008
K6 0.00007 0.00000 -0.00004
Rb1 -0.00004 0.00005 -0.00012
Rb2 -0.00003 -0.00029 -0.00004
Rb3 -0.00011 -0.00002 0.00002
Rb4 -0.00018 -0.00014 0.00000
Rb5 -0.00018 -0.00002 -0.00069
Rb6 -0.00019 0.00034 -0.00152
Rb7 0.00026 0.00003 0.00024
Cs1 0.00000 0.00114 0.00016
Cs2 0.00164 -0.00019 0.00216
Cs3 0.00065 0.00081 -0.00083
Cs4 -0.00119 -0.00054 -0.00021
Cs5 0.00507 -0.00206 -0.03429
Cs6 0.00111 0.00003 -0.00018
Cs7 -0.00069 0.00022 -0.00145
Tl1 -0.00112 -0.00016 0.00059
Tl2 -0.00037 -0.00039 0.00030
Tl3 -0.00006 -0.00129 0.00089
Tl4 0.00029 -0.00033 -0.00063
Tl5 -0.00025 -0.00026 0.00048
Tl6 -0.00001 0.00177 0.00153
Tl7 0.00020 0.00043 -0.00108

Cs5 moved by 0.00103 0.00124 -0.01491
N1 0.00950 0.00141 -0.01905
N2 0.00813 -0.00050 -0.00665
N3 -0.00811 0.00273 0.01622
N4 -0.01438 -0.00436 0.00684
N5 0.00506 0.00303 -0.00786
N6 -0.00163 -0.00166 0.00131
N7 -0.00191 0.00096 -0.00197
N8 0.00685 -0.00228 -0.01393
N9 0.00098 -0.00087 -0.00205
K1 0.00020 0.00023 0.00003
K2 0.00094 0.00047 -0.00173
K3 -0.00014 0.00006 0.00020
K4 0.00011 0.00016 0.00024
K5 -0.00030 0.00001 0.00005
K6 0.00013 0.00006 -0.00013
Rb1 -0.00006 0.00008 -0.00019
Rb2 -0.00005 -0.00030 -0.00004
Rb3 -0.00009 -0.00005 0.00004
Rb4 -0.00016 -0.00013 -0.00004
Rb5 -0.00014 -0.00046 0.00008
Rb6 0.00001 0.00050 -0.00061
Rb7 0.00010 0.00009 -0.00008
Cs1 0.00103 -0.00101 -0.00090
Cs2 -0.00178 0.00003 -0.00252
Cs3 -0.00059 -0.00117 0.00031
Cs4 0.00053 0.00049 0.00060
Cs5 -0.00373 0.00313 0.03371
Cs6 -0.00122 -0.00032 0.00008
Cs7 0.00015 0.00009 0.00026
Tl1 0.00060 -0.00070 -0.00046
Tl2 0.00032 0.00022 -0.00004
Tl3 0.00057 0.00212 -0.00101
Tl4 -0.00052 0.00047 0.00031
Tl5 -0.00027 -0.00048 -0.00001
Tl6 -0.00024 -0.00122 -0.00167
Tl7 0.00014 -0.00084 0.00063

Cs6 moved by 0.01500 0.00003 0.00001
N1 0.01323 0.00471 -0.01145
N2 -0.00275 0.00737 0.01003
N3 -0.00744 0.00279 0.01548
N4 -0.01058 -0.00796 0.01130
N5 -0.00206 -0.00699 0.01502
N6 0.00730 0.00560 -0.01342
N7 0.00755 -0.00233 -0.00771
N8 0.00827 -0.00208 -0.01551
N9 0.00026 -0.00485 0.00114
K1 0.00009 0.00016 0.00007
K2 -0.00006 0.00007 0.00013
K3 -0.00005 0.00010 0.00018
K4 0.00000 0.00028 0.00037
K5 -0.00042 0.00024 -0.00070
K6 0.00014 0.00001 -0.00009
Rb1 -0.00004 0.00008 -0.00015
Rb2 -0.00004 -0.00029 -0.00003
Rb3 -0.00012 -0.00002 0.00001
Rb4 -0.00015 -0.00016 -0.00006
Rb5 0.00013 -0.00028 -0.00011
Rb6 -0.00031 0.00022 -0.00106
Rb7 0.00017 0.00008 0.00007
Cs1 0.00023 0.00060 -0.00021
Cs2 -0.00001 -0.00009 -0.00010
Cs3 0.00141 -0.00079 -0.00175
Cs4 -0.00045 -0.00005 -0.00015
Cs5 0.00132 -0.00037 0.00143
Cs6 -0.01786 0.00236 -0.00470
Cs7 -0.00007 -0.00016 -0.00070
Tl1 -0.00008 -0.00050 0.00028
Tl2 -0.00003 0.00004 0.00009
Tl3 0.00019 0.00031 -0.00029
Tl4 -0.00013 0.00002 -0.00048
Tl5 -0.00027 -0.00058 -0.00004
Tl6 0.00002 0.00039 -0.00009
Tl7 0.00262 0.00207 0.00318

Cs6 moved by -0.01500 -0.00003 -0.00001
N1 -0.00872 -0.00116 0.00701
N2 0.00637 -0.00483 -0.01232
N3 -0.00930 0.00298 0.01780
N4 0.00474 0.00441 -0.00660
N5 0.00192 0.00352 -0.01382
N6 -0.00549 -0.00397 0.01368
N7 -0.00929 0.00187 0.01134
N8 0.00522 -0.00237 -0.01190
N9 0.00227 0.00278 -0.00629
K1 0.00013 0.00017 0.00012
K2 -0.00004 0.00001 0.00009
K3 -0.00011 0.00008 0.00019
K4 0.00006 0.00027 0.00032
K5 0.00004 -0.00041 0.00067
K6 0.00005 0.00004 -0.00008
Rb1 -0.00005 0.00006 -0.00016
Rb2 -0.00004 -0.00029 -0.00004
Rb3 -0.00009 -0.00005 0.00005
Rb4 -0.00018 -0.00011 0.00003
Rb5 -0.00044 -0.00020 -0.00050
Rb6 0.00014 0.00061 -0.00112
Rb7 0.00019 0.00004 0.00009
Cs1 0.00080 -0.00049 -0.00052
Cs2 -0.00010 -0.00008 -0.00023
Cs3 -0.00138 0.00038 0.00119
Cs4 -0.00021 0.00000 0.00055
Cs5 -0.00026 0.00157 -0.00085
Cs6 0.01738 -0.00284 0.00457
Cs7 -0.00049 0.00048 -0.00050
Tl1 -0.00045 -0.00035 -0.00013
Tl2 -0.00002 -0.00021 0.00018
Tl3 0.00033 0.00046 0.00019
Tl4 -0.00010 0.00012 0.00016
Tl5 -0.00025 -0.00015 0.00051
Tl6 -0.00029 0.00021 0.00000
Tl7 -0.00231 -0.00254 -0.00370

Cs6 moved by -0.00021 0.01500 -0.00001
N1 -0.00589 -0.00036 0.00585
N2 -0.00098 0.00719 0.00785
N3 -0.00796 0.00171 0.01841
N4 0.00280 0.00597 -0.00575
N5 0.00056 0.00033 -0.00368
N6 -0.00133 -0.00062 0.00398
N7 0.00566 -0.00072 -0.00572
N8 0.00635 -0.00180 -0.01197
N9 -0.00174 0.01043 -0.00907
K1 0.00008 0.00013 0.00011
K2 -0.00004 0.00002 0.00013
K3 -0.00004 0.00010 0.00019
K4 0.00000 0.00029 0.00041
K5 0.00058 -0.00010 -0.00170
K6 0.00009 0.00008 -0.00002
Rb1 -0.00005 0.00002 -0.00014
Rb2 -0.00005 -0.00027 -0.00005
Rb3 -0.00010 -0.00003 0.00004
Rb4 -0.00017 -0.00012 0.00001
Rb5 -0.00102 -0.00043 -0.00106
Rb6 0.00024 0.00071 -0.00136
Rb7 0.00021 0.00007 0.00010
Cs1 0.00047 0.00022 -0.00019
Cs2 -0.00004 -0.00014 -0.00010
Cs3 -0.00196 0.00006 0.00193
Cs4 -0.00018 0.00269 0.00009
Cs5 -0.00011 0.00058 0.00041
Cs6 0.00275 -0.03054 -0.00065
Cs7 -0.00010 0.00228 0.00019
Tl1 -0.00038 -0.00024 -0.00008
Tl2 0.00012 -0.00002 0.00009
Tl3 0.00031 0.00038 -0.00008
Tl4 -0.00015 0.00017 -0.00033
Tl5 -0.00034 -0.00041 -0.00007
Tl6 0.00005 0.00032 -0.00047
Tl7 0.00238 0.00207 0.00270

Cs6 moved by 0.00021 -0.01500 0.00001
N1 0.01042 0.00391 -0.01028
N2 0.00475 -0.00462 -0.01011
N3 -0.00877 0.00400 0.01486
N4 -0.00876 -0.00935 0.01044
N5 -0.00082 -0.00361 0.00445
N6 0.00285 0.00212 -0.00340
N7 -0.00745 0.00029 0.00938
N8 0.00719 -0.00277 -0.01544
N9 0.00448 -0.01304 0.00420
K1 0.00014 0.00020 0.00009
K2 -0.00006 0.00006 0.00009
K3 -0.00012 0.00008 0.00017
K4 0.00007 0.00026 0.00028
K5 -0.00097 -0.00005 0.00168
K6 0.00011 -0.00003 -0.00015
Rb1 -0.00005 0.00012 -0.00017
Rb2 -0.00003 -0.00031 -0.00003
Rb3 -0.00011 -0.00004 0.00002
Rb4 -0.00017 -0.00015 -0.00004
Rb5 0.00071 -0.00004 0.00046
Rb6 -0.00041 0.00012 -0.00081
Rb7 0.00015 0.00005 0.00006
Cs1 0.00055 -0.00010 -0.00055
Cs2 -0.00007 -0.00003 -0.00023
Cs3 0.00199 -0.00045 -0.00247
Cs4 -0.00046 -0.00269 0.00027
Cs5 0.00119 0.00061 0.00019
Cs6 -0.00308 0.03033 0.00028
Cs7 -0.00046 -0.00193 -0.00133
Tl1 -0.00016 -0.00061 0.00022
Tl2 -0.00018 -0.00015 0.00017
Tl3 0.00020 0.00039 -0.00002
Tl4 -0.00008 -0.00003 0.00001
Tl5 -0.00018 -0.00032 0.00054
Tl6 -0.00032 0.00028 0.00037
Tl7 -0.00208 -0.00249 -0.00320

Cs6 moved by -0.00103 -0.00124 0.01491
N1 0.00221 0.00126 -0.00116
N2 0.00174 0.00116 -0.00034
N3 -0.01078 0.00440 0.02094
N4 -0.00274 -0.00158 0.00262
N5 -0.00030 -0.00276 0.00369
N6 0.00135 0.00154 -0.00216
N7 -0.00121 -0.00018 0.00202
N8 0.00492 -0.00182 -0.00937
N9 0.00643 -0.00685 -0.00886
K1 0.00015 0.00020 0.00007
K2 -0.00001 -0.00001 0.00018
K3 -0.00010 0.00010 0.00023
K4 0.00007 0.00021 0.00036
K5 -0.00112 -0.00092 0.00212
K6 0.00011 0.00002 -0.00008
Rb1 -0.00003 0.00004 -0.00022
Rb2 -0.00003 -0.00028 -0.00007
Rb3 -0.00011 -0.00004 0.00000
Rb4 -0.00019 -0.00016 -0.00020
Rb5 0.00065 -0.00041 0.00035
Rb6 0.00027 0.00077 -0.00078
Rb7 0.00012 0.00009 0.00013
Cs1 0.00073 -0.00002 -0.00050
Cs2 -0.00004 -0.00011 -0.00027
Cs3 -0.00244 0.00131 0.00111
Cs4 -0.00038 -0.00215 0.00053
Cs5 0.00165 0.00010 0.00011
Cs6 -0.00364 0.00175 -0.01644
Cs7 -0.00021 0.00154 0.00046
Tl1 0.00024 0.00031 0.00293
Tl2 -0.00013 0.00001 0.00063
Tl3 0.00023 0.00005 -0.00030
Tl4 -0.00019 0.00022 -0.00047
Tl5 -0.00015 -0.00065 0.00002
Tl6 -0.00030 0.00026 -0.00017
Tl7 0.00325 0.00259 0.00291

Cs6 moved by 0.00103 0.00124 -0.01491
N1 0.00239 0.00228 -0.00334
N2 0.00186 0.00117 -0.00208
N3 -0.00601 0.00145 0.01236
N4 -0.00306 -0.00217 0.00216
N5 0.00004 -0.00055 -0.00284
N6 0.00018 -0.00003 0.00268
N7 -0.00065 -0.00030 0.00170
N8 0.00860 -0.00275 -0.01796
N9 -0.00385 0.00475 0.00369
K1 0.00007 0.00013 0.00013
K2 -0.00009 0.00009 0.00004
K3 -0.00006 0.00007 0.00013
K4 -0.00001 0.00033 0.00034
K5 0.00072 0.00072 -0.00210
K6 0.00009 0.00003 -0.00009
Rb1 -0.00006 0.00010 -0.00009
Rb2 -0.00005 -0.00031 0.00000
Rb3 -0.00010 -0.00003 0.00006
Rb4 -0.00014 -0.00010 0.00016
Rb5 -0.00096 -0.00008 -0.00095
Rb6 -0.00044 0.00008 -0.00139
Rb7 0.00023 0.00003 0.00003
Cs1 0.00030 0.00015 -0.00023
Cs2 -0.00008 -0.00006 -0.00007
Cs3 0.00251 -0.00174 -0.00167
Cs4 -0.00027 0.00215 -0.00014
Cs5 -0.00059 0.00111 0.00048
Cs6 0.00358 -0.00182 0.01642
Cs7 -0.00034 -0.00117 -0.00164
Tl1 -0.00081 -0.00116 -0.00294
Tl2 0.00008 -0.00018 -0.00036
Tl3 0.00028 0.00073 0.00022
Tl4 -0.00004 -0.00009 0.00016
Tl5 -0.00038 -0.00008 0.00046
Tl6 0.00003 0.00034 0.00008
Tl7 -0.00297 -0.00306 -0.00338

Cs7 moved by 0.01500 0.00003 0.00001
N1 0.02081 0.00686 -0.00888
N2 0.00139 -0.00048 0.00380
N3 -0.00852 0.00246 0.01656
N4 -0.01344 -0.00447 0.01577
N5 -0.00088 -0.00193 0.00214
N6 0.00100 0.00134 -0.00146
N7 0.00935 -0.00245 -0.01126
N8 0.00688 -0.00092 -0.01332
N9 0.00155 -0.00010 -0.00352
K1 0.00012 0.00016 0.00008
K2 -0.00004 0.00005 0.00012
K3 -0.00006 0.00012 0.00016
K4 0.00001 0.00028 0.00036
K5 -0.00028 -0.00092 -0.00027
K6 0.00010 0.00003 -0.00008
Rb1 0.00024 -0.00008 -0.00076
Rb2 -0.00016 -0.00029 0.00001
Rb3 0.00000 -0.00001 0.00000
Rb4 -0.00027 -0.00029 0.00034
Rb5 0.00028 0.00092 -0.00001
Rb6 0.00284 0.00043 -0.00077
Rb7 0.00017 0.00005 0.00007
Cs1 0.00093 -0.00017 -0.00013
Cs2 -0.00008 -0.00007 -0.00017
Cs3 0.00007 -0.00005 -0.00023
Cs4 0.00026 -0.00010 -0.00010
Cs5 -0.00057 0.00047 -0.00021
Cs6 0.00016 0.00004 0.00005
Cs7 -0.02151 -0.00051 0.00165
Tl1 -0.00033 -0.00039 0.00001
Tl2 0.00003 -0.00003 0.00011
Tl3 0.00027 0.00035 -0.00007
Tl4 -0.00010 0.00005 -0.00014
Tl5 -0.00029 -0.00036 0.00023
Tl6 -0.00014 0.00028 -0.00003
Tl7 0.00023 -0.00025 -0.00009

Cs7 moved by -0.01500 -0.00003 -0.00001
N1 -0.01650 -0.00347 0.00428
N2 0.00245 0.00270 -0.00642
N3 -0.00822 0.00334 0.01666
N4 0.00769 0.00081 -0.01119
N5 0.00059 -0.00141 -0.00124
N6 0.00056 0.00021 0.00194
N7 -0.01111 0.00194 0.01479
N8 0.00660 -0.00354 -0.01410
N9 0.00097 -0.00195 -0.00155
K1 0.00010 0.00018 0.00011
K2 -0.00006 0.00003 0.00010
K3 -0.00010 0.00005 0.00020
K4 0.00005 0.00026 0.00034
K5 -0.00010 0.00075 0.00024
K6 0.00009 0.00003 -0.00009
Rb1 -0.00034 0.00022 0.00046
Rb2 0.00008 -0.00030 -0.00009
Rb3 -0.00020 -0.00006 0.00006
Rb4 -0.00007 0.00003 -0.00039
Rb5 -0.00059 -0.00139 -0.00060
Rb6 -0.00300 0.00038 -0.00145
Rb7 0.00019 0.00007 0.00009
Cs1 0.00010 0.00030 -0.00061
Cs2 -0.00004 -0.00010 -0.00016
Cs3 -0.00004 -0.00036 -0.00031
Cs4 -0.00091 0.00006 0.00051
Cs5 0.00164 0.00073 0.00081
Cs6 -0.00026 -0.00034 -0.00015
Cs7 0.02087 0.00111 -0.00216
Tl1 -0.00020 -0.00045 0.00012
Tl2 -0.00008 -0.00013 0.00016
Tl3 0.00026 0.00043 -0.00002
Tl4 -0.00014 0.00009 -0.00018
Tl5 -0.00023 -0.00037 0.00024
Tl6 -0.00012 0.00032 -0.00006
Tl7 0.00011 -0.00017 -0.00036

Cs7 moved by -0.00021 0.01500 -0.00001
N1 0.00525 0.00315 -0.00406
N2 0.00226 0.00241 -0.00155
N3 -0.01080 0.00251 0.02088
N4 -0.00509 -0.00199 0.00566
N5 -0.00079 -0.00252 0.00158
N6 0.00166 0.00159 -0.00073
N7 -0.00343 -0.00016 0.00472
N8 0.00615 0.00548 -0.01270
N9 0.00596 0.00104 -0.01061
K1 0.00012 0.00018 0.00010
K2 -0.00004 0.00005 0.00009
K3 -0.00009 0.00009 0.00019
K4 0.00003 0.00026 0.00035
K5 -0.00129 0.00369 0.00107
K6 0.00009 0.00000 -0.00011
Rb1 -0.00011 0.00015 -0.00022
Rb2 -0.00002 -0.00042 0.00005
Rb3 -0.00011 -0.00004 0.00008
Rb4 -0.00036 0.00004 -0.00096
Rb5 0.00133 0.00109 0.00042
Rb6 -0.00028 0.00007 -0.00073
Rb7 0.00017 0.00005 0.00006
Cs1 0.00054 0.00014 -0.00077
Cs2 -0.00005 -0.00006 -0.00017
Cs3 0.00018 -0.00004 -0.00075
Cs4 -0.00050 -0.00018 -0.00076
Cs5 0.00077 0.00038 0.00036
Cs6 -0.00037 0.00193 0.00144
Cs7 -0.00082 -0.01821 -0.00344
Tl1 -0.00025 -0.00042 0.00013
Tl2 -0.00001 -0.00010 0.00013
Tl3 0.00017 0.00037 0.00003
Tl4 0.00000 -0.00003 -0.00012
Tl5 -0.00026 -0.00034 0.00030
Tl6 -0.00022 0.00032 0.00004
Tl7 0.00025 -0.00044 -0.00001

Cs7 moved by 0.00021 -0.01500 0.00001
N1 -0.00056 0.00037 -0.00043
N2 0.00132 -0.00005 -0.00082
N3 -0.00599 0.00328 0.01242
N4 -0.00075 -0.00166 -0.00089
N5 0.00048 -0.00082 -0.00066
N6 -0.00010 -0.00004 0.00117
N7 0.00156 -0.00030 -0.00103
N8 0.00742 -0.00941 -0.01487
N9 -0.00332 -0.00295 0.00538
K1 0.00010 0.00015 0.00010
K2 -0.00006 0.00003 0.00013
K3 -0.00007 0.00008 0.00017
K4 0.00003 0.00029 0.00035
K5 0.00087 -0.00384 -0.00107
K6 0.00010 0.00005 -0.00006
Rb1 0.00002 -0.00001 -0.00009
Rb2 -0.00005 -0.00017 -0.00013
Rb3 -0.00010 -0.00003 -0.00002
Rb4 0.00002 -0.00030 0.00093
Rb5 -0.00161 -0.00156 -0.00102
Rb6 0.00012 0.00078 -0.00144
Rb7 0.00019 0.00006 0.00010
Cs1 0.00050 -0.00002 0.00004
Cs2 -0.00007 -0.00011 -0.00016
Cs3 -0.00015 -0.00036 0.00021
Cs4 -0.00015 0.00014 0.00116
Cs5 0.00030 0.00081 0.00022
Cs6 0.00028 -0.00226 -0.00158
Cs7 0.00013 0.01785 0.00245
Tl1 -0.00029 -0.00042 0.00001
Tl2 -0.00004 -0.00006 0.00014
Tl3 0.00035 0.00041 -0.00012
Tl4 -0.00023 0.00017 -0.00020
Tl5 -0.00026 -0.00039 0.00018
Tl6 -0.00005 0.00028 -0.00013
Tl7 0.00009 0.00002 -0.00043

Cs7 moved by -0.00103 -0.00124 0.01491
N1 0.01433 0.00528 -0.00767
N2 0.00201 0.00242 0.00076
N3 -0.00824 0.00455 0.01690
N4 -0.00894 -0.00324 0.01778
N5 0.00020 -0.00167 -0.00009
N6 0.00078 0.00072 0.00078
N7 -0.00942 0.00189 0.00992
N8 0.00649 -0.00569 -0.01278
N9 0.00069 -0.00422 -0.00251
K1 0.00013 0.00018 0.00014
K2 -0.00006 0.00004 0.00009
K3 -0.00011 0.00007 0.00022
K4 0.00006 0.00026 0.00035
K5 -0.00041 0.00058 -0.00031
K6 0.00009 0.00004 -0.00010
Rb1 -0.00078 0.00017 0.00040
Rb2 0.00003 -0.00021 -0.00029
Rb3 -0.00012 0.00001 0.00007
Rb4 0.00034 -0.00111 0.00197
Rb5 0.00006 0.00005 -0.00050
Rb6 -0.00056 -0.00012 -0.00099
Rb7 0.00017 0.00006 0.00010
Cs1 0.00063 0.00058 -0.00010
Cs2 -0.00007 -0.00009 -0.00021
Cs3 -0.00011 -0.00041 -0.00016
Cs4 -0.00016 0.00054 0.00086
Cs5 0.00060 0.00017 -0.00057
Cs6 -0.00014 0.00040 0.00092
Cs7 0.00310 -0.00107 -0.02483
Tl1 -0.00028 -0.00046 0.00005
Tl2 -0.00001 -0.00011 0.00017
Tl3 0.00029 0.00033 0.00000
Tl4 -0.00013 0.00014 -0.00013
Tl5 -0.00025 -0.00033 0.00026
Tl6 -0.00018 0.00030 -0.00009
Tl7 -0.00002 -0.00005 -0.00044

Cs7 moved by 0.00103 0.00124 -0.01491
N1 -0.00984 -0.00185 0.00317
N2 0.00186 -0.00023 -0.00342
N3 -0.00851 0.00120 0.01631
N4 0.00291 -0.00048 -0.01347
N5 -0.00050 -0.00168 0.00100
N6 0.00078 0.00084 -0.00032
N7 0.00772 -0.00240 -0.00632
N8 0.00703 0.00129 -0.01467
N9 0.00183 0.00228 -0.00250
K1 0.00009 0.00015 0.00005
K2 -0.00004 0.00005 0.00013
K3 -0.00005 0.00010 0.00014
K4 0.00001 0.00029 0.00034
K5 0.00003 -0.00075 0.00028
K6 0.00010 0.00002 -0.00007
Rb1 0.00067 -0.00002 -0.00069
Rb2 -0.00011 -0.00038 0.00021
Rb3 -0.00009 -0.00008 0.00000
Rb4 -0.00066 0.00082 -0.00198
Rb5 -0.00038 -0.00054 -0.00011
Rb6 0.00040 0.00096 -0.00120
Rb7 0.00019 0.00006 0.00005
Cs1 0.00041 -0.00046 -0.00064
Cs2 -0.00004 -0.00008 -0.00012
Cs3 0.00014 0.00000 -0.00039
Cs4 -0.00049 -0.00058 -0.00050
Cs5 0.00046 0.00102 0.00116
Cs6 0.00004 -0.00073 -0.00103
Cs7 -0.00377 0.00168 0.02444
Tl1 -0.00026 -0.00039 0.00008
Tl2 -0.00004 -0.00005 0.00010
Tl3 0.00023 0.00045 -0.00009
Tl4 -0.00010 0.00000 -0.00018
Tl5 -0.00027 -0.00041 0.00021
Tl6 -0.00009 0.00030 0.00000
Tl7 0.00036 -0.00037 0.00001

Tl1 moved by 0.01500 0.00003 0.00001
N1 0.00200 0.00188 -0.00207
N2 0.00231 0.00116 -0.00184
N3 -0.00845 0.00272 0.01666
N4 -0.00245 -0.00196 0.00209
N5 0.00018 -0.00123 -0.00030
N6 0.00062 0.00032 0.00116
N7 -0.00117 0.00001 0.00260
N8 0.00683 -0.00227 -0.01366
N9 0.00123 -0.00110 -0.00251
K1 0.00016 0.00022 0.00012
K2 0.00025 -0.00173 0.00132
K3 -0.00001 0.00015 0.00018
K4 0.00013 0.00027 0.00052
K5 -0.00018 -0.00009 -0.00009
K6 -0.00060 0.00035 -0.00008
Rb1 -0.00007 0.00008 -0.00016
Rb2 -0.00007 -0.00031 -0.00007
Rb3 -0.00010 -0.00001 0.00006
Rb4 -0.00014 -0.00017 -0.00001
Rb5 -0.00018 -0.00023 -0.00028
Rb6 -0.00007 0.00041 -0.00106
Rb7 0.00036 -0.00011 0.00012
Cs1 0.00038 0.00011 -0.00031
Cs2 0.00368 0.00213 -0.00247
Cs3 0.00753 -0.00483 0.00315
Cs4 0.00008 0.00029 0.00077
Cs5 0.00089 -0.00059 -0.00062
Cs6 0.00013 -0.00026 0.00048
Cs7 -0.00034 0.00018 -0.00060
Tl1 -0.03630 -0.01379 -0.00555
Tl2 0.00062 0.00037 0.00048
Tl3 0.00102 0.00073 -0.00005
Tl4 0.00012 0.00228 0.00154
Tl5 0.00048 0.00023 0.00168
Tl6 0.01282 0.00575 0.00658
Tl7 0.00832 0.00903 -0.00779

Tl1 moved by -0.01500 -0.00003 -0.00001
N1 0.00258 0.00162 -0.00237
N2 0.00125 0.00121 -0.00051
N3 -0.00831 0.00309 0.01660
N4 -0.00332 -0.00171 0.00262
N5 -0.00047 -0.00211 0.00121
N6 0.00093 0.00121 -0.00070
N7 -0.00067 -0.00050 0.00105
N8 0.00666 -0.00217 -0.01375
N9 0.00134 -0.00096 -0.00263
K1 0.00006 0.00011 0.00008
K2 -0.00035 0.00183 -0.00113
K3 -0.00016 0.00003 0.00019
K4 -0.00007 0.00028 0.00018
K5 -0.00021 -0.00008 0.00006
K6 0.00079 -0.00030 -0.00010
Rb1 -0.00003 0.00006 -0.00015
Rb2 -0.00001 -0.00028 -0.00001
Rb3 -0.00010 -0.00007 0.00000
Rb4 -0.00020 -0.00010 -0.00003
Rb5 -0.00014 -0.00025 -0.00033
Rb6 -0.00009 0.00042 -0.00111
Rb7 -0.00001 0.00024 0.00004
Cs1 0.00065 0.00002 -0.00042
Cs2 -0.00369 -0.00222 0.00206
Cs3 -0.00730 0.00426 -0.00358
Cs4 -0.00074 -0.00033 -0.00037
Cs5 0.00012 0.00182 0.00125
Cs6 -0.00023 -0.00005 -0.00059
Cs7 -0.00021 0.00014 -0.00058
Tl1 0.03617 0.01345 0.00567
Tl2 -0.00068 -0.00053 -0.00021
Tl3 -0.00052 0.00005 -0.00003
Tl4 -0.00030 -0.00208 -0.00183
Tl5 -0.00096 -0.00094 -0.00114
Tl6 -0.01370 -0.00543 -0.00704
Tl7 -0.00806 -0.00974 0.00758

Tl1 moved by -0.00021 0.01500 -0.00001
N1 0.00365 0.00201 -0.00309
N2 0.00270 0.00108 -0.00201
N3 -0.00835 0.00315 0.01690
N4 -0.00446 -0.00199 0.00339
N5 -0.00007 -0.00173 0.00029
N6 0.00076 0.00054 0.00032
N7 -0.00198 0.00009 0.00297
N8 0.00662 -0.00227 -0.01352
N9 0.00166 -0.00101 -0.00267
K1 0.00018 0.00039 0.00007
K2 -0.00216 0.00400 -0.00406
K3 -0.00012 0.00015 0.00010
K4 -0.00006 0.00034 0.00050
K5 -0.00020 -0.00009 -0.00009
K6 0.00002 0.00011 -0.00025
Rb1 -0.00006 0.00006 -0.00017
Rb2 -0.00005 -0.00028 0.00000
Rb3 -0.00010 -0.00005 0.00004
Rb4 -0.00015 -0.00011 0.00001
Rb5 -0.00017 -0.00026 -0.00034
Rb6 -0.00007 0.00045 -0.00105
Rb7 -0.00002 0.00017 -0.00008
Cs1 0.00048 -0.00008 -0.00003
Cs2 0.00237 0.00160 -0.00151
Cs3 -0.00510 0.00232 -0.00237
Cs4 0.00033 0.00209 0.00120
Cs5 -0.00037 0.00067 0.00052
Cs6 -0.00013 0.00003 0.00069
Cs7 -0.00024 0.00016 -0.00063
Tl1 -0.01307 -0.04295 -0.00081
Tl2 0.00007 0.00013 0.00061
Tl3 0.00065 0.00060 -0.00027
Tl4 0.00178 0.01521 0.00528
Tl5 0.00007 0.00109 0.00678
Tl6 0.00611 0.00351 0.00368
Tl7 0.00951 0.01087 -0.01040

Tl1 moved by 0.00021 -0.01500 0.00001
N1 0.00094 0.00149 -0.00135
N2 0.00087 0.00129 -0.00034
N3 -0.00841 0.00266 0.01636
N4 -0.00132 -0.00168 0.00132
N5 -0.00022 -0.00160 0.00060
N6 0.00079 0.00100 0.00015
N7 0.00013 -0.00058 0.00068
N8 0.00686 -0.00218 -0.01388
N9 0.00091 -0.00105 -0.00247
K1 0.00004 -0.00006 0.00013
K2 0.00197 -0.00382 0.00414
K3 -0.00004 0.00002 0.00026
K4 0.00013 0.00020 0.00020
K5 -0.00018 -0.00008 0.00007
K6 0.00018 -0.00006 0.00008
Rb1 -0.00004 0.00008 -0.00014
Rb2 -0.00003 -0.00031 -0.00007
Rb3 -0.00010 -0.00002 0.00003
Rb4 -0.00019 -0.00015 -0.00005
Rb5 -0.00015 -0.00022 -0.00027
Rb6 -0.00010 0.00039 -0.00112
Rb7 0.00038 -0.00005 0.00024
Cs1 0.00055 0.00020 -0.00070
Cs2 -0.00244 -0.00176 0.00116
Cs3 0.00524 -0.00277 0.00188
Cs4 -0.00095 -0.00204 -0.00074
Cs5 0.00142 0.00052 0.00007
Cs6 0.00003 -0.00034 -0.00079
Cs7 -0.00031 0.00016 -0.00056
Tl1 0.01296 0.04289 0.00100
Tl2 -0.00013 -0.00032 -0.00035
Tl3 -0.00012 0.00015 0.00020
Tl4 -0.00207 -0.01584 -0.00590
Tl5 -0.00060 -0.00176 -0.00633
Tl6 -0.00644 -0.00284 -0.00381
Tl7 -0.00953 -0.01152 0.01031

Tl1 moved by -0.00103 -0.00124 0.01491
N1 0.00338 0.00200 -0.00323
N2 0.00296 0.00073 -0.00261
N3 -0.00845 0.00296 0.01709
N4 -0.00382 -0.00232 0.00337
N5 0.00037 -0.00126 -0.00062
N6 0.00032 0.00036 0.00142
N7 -0.00202 0.00032 0.00352
N8 0.00675 -0.00237 -0.01333
N9 0.00133 -0.00101 -0.00301
K1 0.00032 0.00038 -0.00005
K2 0.00191 -0.00418 0.00308
K3 -0.00008 0.00013 0.00013
K4 0.00049 -0.00008 -0.00026
K5 -0.00016 -0.00009 -0.00010
K6 -0.00011 0.00014 0.00040
Rb1 -0.00006 0.00007 -0.00013
Rb2 -0.00005 -0.00030 -0.00002
Rb3 -0.00011 -0.00008 0.00009
Rb4 -0.00015 -0.00010 -0.00003
Rb5 -0.00019 -0.00029 -0.00032
Rb6 -0.00007 0.00046 -0.00097
Rb7 -0.00022 0.00030 0.00008
Cs1 0.00025 0.00000 -0.00037
Cs2 -0.00218 -0.00128 0.00125
Cs3 0.00402 -0.00228 0.00078
Cs4 -0.00011 0.00137 0.00057
Cs5 -0.00129 0.00126 0.00078
Cs6 0.00016 -0.00031 0.00286
Cs7 -0.00033 0.00022 -0.00060
Tl1 -0.00205 0.00329 -0.03558
Tl2 -0.00007 0.00017 0.00074
Tl3 0.00084 0.00065 -0.00055
Tl4 0.00138 0.00442 -0.00110
Tl5 -0.00117 0.00200 0.01841
Tl6 0.00602 0.00341 0.00048
Tl7 -0.00780 -0.00870 0.00779

Tl1 moved by 0.00103 0.00124 -0.01491
N1 0.00119 0.00149 -0.00121
N2 0.00062 0.00164 0.00025
N3 -0.00831 0.00286 0.01617
N4 -0.00194 -0.00135 0.00132
N5 -0.00065 -0.00208 0.00151
N6 0.00122 0.00117 -0.00095
N7 0.00017 -0.00081 0.00015
N8 0.00673 -0.00207 -0.01407
N9 0.00124 -0.00105 -0.00213
K1 -0.00010 -0.00005 0.00025
K2 -0.00207 0.00437 -0.00290
K3 -0.00008 0.00004 0.00023
K4 -0.00043 0.00062 0.00096
K5 -0.00022 -0.00008 0.00007
K6 0.00030 -0.00009 -0.00059
Rb1 -0.00003 0.00007 -0.00018
Rb2 -0.00002 -0.00029 -0.00006
Rb3 -0.00010 0.00000 -0.00003
Rb4 -0.00019 -0.00016 -0.00001
Rb5 -0.00013 -0.00019 -0.00029
Rb6 -0.00010 0.00038 -0.00120
Rb7 0.00058 -0.00018 0.00008
Cs1 0.00078 0.00012 -0.00035
Cs2 0.00211 0.00114 -0.00159
Cs3 -0.00396 0.00186 -0.00133
Cs4 -0.00054 -0.00139 -0.00017
Cs5 0.00232 -0.00004 -0.00019
Cs6 -0.00023 0.00000 -0.00281
Cs7 -0.00022 0.00011 -0.00059
Tl1 0.00185 -0.00368 0.03632
Tl2 0.00001 -0.00035 -0.00048
Tl3 -0.00032 0.00012 0.00045
Tl4 -0.00161 -0.00429 0.00085
Tl5 0.00062 -0.00300 -0.01884
Tl6 -0.00636 -0.00282 -0.00052
Tl7 0.00789 0.00798 -0.00813

Tl2 moved by 0.01500 0.00003 0.00001
N1 0.00268 0.00193 -0.00256
N2 0.00194 0.00105 -0.00131
N3 -0.00838 0.00294 0.01651
N4 -0.00346 -0.00200 0.00282
N5 -0.00016 -0.00163 0.00044
N6 0.00089 0.00076 0.00027
N7 -0.00099 -0.00006 0.00212
N8 0.00682 -0.00229 -0.01381
N9 0.00117 -0.00102 -0.00236
K1 0.00011 0.00021 0.00045
K2 0.00036 -0.00305 0.00102
K3 0.00160 0.00123 0.00292
K4 0.00430 0.00014 -0.00481
K5 -0.00018 -0.00008 -0.00003
K6 0.00717 -0.00066 -0.00096
Rb1 -0.00008 0.00010 -0.00015
Rb2 -0.00007 -0.00034 -0.00010
Rb3 -0.00010 -0.00004 0.00005
Rb4 -0.00014 -0.00014 -0.00001
Rb5 -0.00017 -0.00024 -0.00032
Rb6 -0.00013 0.00039 -0.00106
Rb7 0.00035 -0.00209 0.00144
Cs1 0.00046 0.00007 -0.00008
Cs2 -0.00058 -0.00092 -0.00005
Cs3 0.00026 -0.00020 -0.00026
Cs4 -0.00047 -0.00007 0.00025
Cs5 0.00074 0.00049 -0.00005
Cs6 -0.00005 -0.00001 -0.00015
Cs7 -0.00022 0.00018 -0.00057
Tl1 0.00037 -0.00032 0.00008
Tl2 -0.02846 -0.00124 -0.00818
Tl3 0.00223 0.00163 -0.00290
Tl4 0.00747 0.00126 0.01234
Tl5 0.00526 0.00599 -0.00052
Tl6 -0.00101 -0.00151 -0.00069
Tl7 0.00048 -0.00048 0.00021

Tl2 moved by -0.01500 -0.00003 -0.00001
N1 0.00190 0.00157 -0.00188
N2 0.00162 0.00133 -0.00103
N3 -0.00838 0.00287 0.01675
N4 -0.00231 -0.00167 0.00188
N5 -0.00013 -0.00171 0.00047
N6 0.00066 0.00078 0.00019
N7 -0.00085 -0.00044 0.00153
N8 0.00666 -0.00215 -0.01359
N9 0.00140 -0.00104 -0.00278
K1 0.00011 0.00012 -0.00025
K2 -0.00048 0.00312 -0.00079
K3 -0.00176 -0.00108 -0.00260
K4 -0.00411 0.00040 0.00533
K5 -0.00021 -0.00008 0.00000
K6 -0.00731 0.00079 0.00086
Rb1 -0.00001 0.00003 -0.00016
Rb2 -0.00001 -0.00025 0.00003
Rb3 -0.00011 -0.00003 0.00001
Rb4 -0.00020 -0.00013 -0.00002
Rb5 -0.00015 -0.00023 -0.00029
Rb6 -0.00004 0.00045 -0.00111
Rb7 0.00003 0.00221 -0.00128
Cs1 0.00058 0.00005 -0.00065
Cs2 0.00045 0.00074 -0.00028
Cs3 -0.00023 -0.00020 -0.00028
Cs4 -0.00019 0.00003 0.00015
Cs5 0.00032 0.00070 0.00064
Cs6 -0.00004 -0.00030 0.00004
Cs7 -0.00034 0.00014 -0.00061
Tl1 -0.00092 -0.00053 0.00005
Tl2 0.02827 0.00084 0.00817
Tl3 -0.00170 -0.00084 0.00283
Tl4 -0.00750 -0.00110 -0.01224
Tl5 -0.00565 -0.00648 0.00100
Tl6 0.00076 0.00206 0.00055
Tl7 -0.00012 0.00005 -0.00065

Tl2 moved by -0.00021 0.01500 -0.00001
N1 0.00236 0.00172 -0.00225
N2 0.00195 0.00101 -0.00146
N3 -0.00846 0.00290 0.01666
N4 -0.00300 -0.00162 0.00246
N5 -0.00014 -0.00149 0.00023
N6 0.00083 0.00064 0.00057
N7 -0.00099 -0.00008 0.00207
N8 0.00669 -0.00225 -0.01359
N9 0.00132 -0.00102 -0.00264
K1 0.00015 -0.00005 0.00024
K2 -0.00308 0.00853 -0.00280
K3 0.00112 0.00190 0.00312
K4 -0.00046 -0.00001 0.00041
K5 -0.00018 -0.00011 -0.00003
K6 -0.00046 -0.00037 -0.00016
Rb1 -0.00002 0.00006 -0.00014
Rb2 -0.00003 -0.00029 0.00004
Rb3 -0.00010 -0.00004 -0.00003
Rb4 -0.00018 -0.00011 0.00001
Rb5 -0.00017 -0.00026 -0.00031
Rb6 -0.00010 0.00046 -0.00111
Rb7 -0.00174 0.00580 -0.00475
Cs1 0.00040 0.00008 -0.00008
Cs2 -0.00084 -0.00083 0.00025
Cs3 -0.00032 -0.00010 -0.00028
Cs4 -0.00040 0.00027 0.00015
Cs5 0.00081 0.00065 0.00002
Cs6 0.00007 -0.00009 0.00006
Cs7 -0.00023 0.00015 -0.00062
Tl1 0.00017 -0.00020 0.00038
Tl2 -0.00066 -0.03415 -0.00880
Tl3 0.00134 0.00149 -0.00140
Tl4 0.00117 -0.00068 0.00294
Tl5 0.00549 0.00731 -0.00059
Tl6 -0.00210 0.01090 0.01115
Tl7 -0.00022 -0.00014 0.00028

Tl2 moved by 0.00021 -0.01500 0.00001
N1 0.00221 0.00177 -0.00219
N2 0.00161 0.00136 -0.00089
N3 -0.00830 0.00291 0.01660
N4 -0.00276 -0.00205 0.00223
N5 -0.00015 -0.00185 0.00066
N6 0.00071 0.00089 -0.00009
N7 -0.00084 -0.00041 0.00159
N8 0.00679 -0.00220 -0.01382
N9 0.00124 -0.00104 -0.00249
K1 0.00007 0.00039 -0.00004
K2 0.00313 -0.00876 0.00316
K3 -0.00130 -0.00173 -0.00280
K4 0.00050 0.00055 0.00032
K5 -0.00021 -0.00006 0.00001
K6 0.00067 0.00042 -0.00001
Rb1 -0.00007 0.00008 -0.00017
Rb2 -0.00004 -0.00030 -0.00011
Rb3 -0.00011 -0.00003 0.00009
Rb4 -0.00016 -0.00016 -0.00005
Rb5 -0.00014 -0.00022 -0.00030
Rb6 -0.00007 0.00038 -0.00106
Rb7 0.00201 -0.00547 0.00473
Cs1 0.00063 0.00005 -0.00065
Cs2 0.00072 0.00065 -0.00057
Cs3 0.00036 -0.00031 -0.00026
Cs4 -0.00025 -0.00030 0.00023
Cs5 0.00025 0.00055 0.00057
Cs6 -0.00017 -0.00022 -0.00016
Cs7 -0.00033 0.00018 -0.00057
Tl1 -0.00071 -0.00066 -0.00024
Tl2 0.00046 0.03350 0.00870
Tl3 -0.00079 -0.00073 0.00129
Tl4 -0.00145 0.00076 -0.00331
Tl5 -0.00572 -0.00780 0.00108
Tl6 0.00169 -0.00992 -0.01077
Tl7 0.00056 -0.00025 -0.00073

Tl2 moved by -0.00103 -0.00124 0.01491
N1 0.00281 0.00188 -0.00267
N2 0.00188 0.00094 -0.00165
N3 -0.00829 0.00286 0.01634
N4 -0.00344 -0.00180 0.00277
N5 -0.00014 -0.00133 -0.00027
N6 0.00093 0.00028 0.00099
N7 -0.00102 0.00029 0.00219
N8 0.00688 -0.00232 -0.01388
N9 0.00124 -0.00103 -0.00209
K1 0.00027 0.00007 0.00001
K2 0.00101 -0.00346 0.00033
K3 0.00192 0.00226 0.00479
K4 -0.00524 0.00020 0.00563
K5 -0.00022 -0.00009 -0.00012
K6 -0.00146 0.00024 -0.00062
Rb1 -0.00007 0.00008 -0.00014
Rb2 -0.00007 -0.00029 0.00001
Rb3 -0.00010 -0.00004 0.00006
Rb4 -0.00013 -0.00012 0.00008
Rb5 -0.00017 -0.00024 -0.00029
Rb6 -0.00003 0.00041 -0.00109
Rb7 0.00174 -0.00535 0.00290
Cs1 0.00071 0.00023 -0.00090
Cs2 0.00056 0.00014 -0.00027
Cs3 -0.00011 0.00005 0.00004
Cs4 -0.00045 0.00003 0.00055
Cs5 0.00079 0.00054 0.00053
Cs6 -0.00010 -0.00021 0.00044
Cs7 -0.00031 0.00016 -0.00056
Tl1 -0.00001 0.00004 0.00073
Tl2 -0.00619 -0.00619 -0.05047
Tl3 -0.00506 -0.00423 0.01522
Tl4 0.01236 0.00354 0.01231
Tl5 0.00076 0.00081 0.00077
Tl6 -0.00074 0.01170 0.00837
Tl7 -0.00048 -0.00007 -0.00006

Tl2 moved by 0.00103 0.00124 -0.01491
N1 0.00176 0.00161 -0.00177
N2 0.00168 0.00144 -0.00069
N3 -0.00846 0.00296 0.01691
N4 -0.00233 -0.00186 0.00192
N5 -0.00016 -0.00202 0.00119
N6 0.00064 0.00126 -0.00054
N7 -0.00081 -0.00079 0.00146
N8 0.00660 -0.00212 -0.01353
N9 0.00132 -0.00104 -0.00303
K1 -0.00006 0.00027 0.00019
K2 -0.00109 0.00351 -0.00014
K3 -0.00217 -0.00219 -0.00457
K4 0.00551 0.00034 -0.00507
K5 -0.00017 -0.00007 0.00009
K6 0.00166 -0.00019 0.00043
Rb1 -0.00002 0.00006 -0.00017
Rb2 -0.00001 -0.00030 -0.00008
Rb3 -0.00010 -0.00003 0.00001
Rb4 -0.00021 -0.00015 -0.00012
Rb5 -0.00015 -0.00024 -0.00032
Rb6 -0.00013 0.00043 -0.00108
Rb7 -0.00143 0.00560 -0.00278
Cs1 0.00033 -0.00011 0.00017
Cs2 -0.00067 -0.00030 -0.00006
Cs3 0.00014 -0.00045 -0.00058
Cs4 -0.00019 -0.00008 -0.00015
Cs5 0.00026 0.00067 0.00007
Cs6 0.00001 -0.00010 -0.00054
Cs7 -0.00025 0.00017 -0.00063
Tl1 -0.00053 -0.00087 -0.00056
Tl2 0.00591 0.00580 0.04984
Tl3 0.00529 0.00478 -0.01455
Tl4 -0.01205 -0.00331 -0.01227
Tl5 -0.00132 -0.00159 -0.00031
Tl6 0.00042 -0.01072 -0.00832
Tl7 0.00081 -0.00036 -0.00042

Tl3 moved by 0.01500 0.00003 0.00001
N1 0.00215 0.00175 -0.00193
N2 0.00108 0.00126 -0.00051
N3 -0.00808 0.00288 0.01623
N4 -0.00249 -0.00173 0.00208
N5 -0.00014 -0.00157 0.00067
N6 0.00057 0.00068 0.00001
N7 -0.00045 -0.00014 0.00106
N8 0.00690 -0.00227 -0.01411
N9 0.00105 -0.00099 -0.00212
K1 0.00018 0.00009 0.00020
K2 0.00092 -0.00202 -0.00124
K3 0.00006 0.00020 0.00012
K4 0.00017 0.00024 0.00022
K5 -0.00023 -0.00007 0.00004
K6 0.00260 -0.00100 0.00220
Rb1 -0.00006 0.00008 -0.00015
Rb2 -0.00006 -0.00031 -0.00003
Rb3 -0.00010 -0.00006 0.00005
Rb4 -0.00015 -0.00013 -0.00002
Rb5 -0.00014 -0.00020 -0.00025
Rb6 -0.00012 0.00039 -0.00109
Rb7 0.00027 -0.00011 0.00012
Cs1 0.00088 -0.00012 -0.00045
Cs2 0.00164 0.00138 0.00058
Cs3 0.00381 -0.00385 -0.00279
Cs4 -0.00109 -0.00036 0.00078
Cs5 0.00091 0.00028 -0.00002
Cs6 -0.00012 -0.00010 -0.00008
Cs7 -0.00027 0.00007 -0.00057
Tl1 0.00051 -0.00003 0.00074
Tl2 0.00192 0.00101 -0.00486
Tl3 -0.03543 -0.01306 0.00387
Tl4 0.01582 0.00656 -0.00472
Tl5 0.00043 -0.00024 -0.00073
Tl6 0.00133 0.00317 -0.00136
Tl7 0.00576 0.00833 0.00804

Tl3 moved by -0.01500 -0.00003 -0.00001
N1 0.00242 0.00175 -0.00252
N2 0.00247 0.00112 -0.00183
N3 -0.00867 0.00294 0.01702
N4 -0.00327 -0.00194 0.00262
N5 -0.00015 -0.00178 0.00023
N6 0.00097 0.00087 0.00045
N7 -0.00138 -0.00036 0.00258
N8 0.00658 -0.00217 -0.01329
N9 0.00152 -0.00107 -0.00301
K1 0.00004 0.00024 -0.00001
K2 -0.00100 0.00205 0.00142
K3 -0.00022 -0.00003 0.00024
K4 -0.00010 0.00031 0.00048
K5 -0.00016 -0.00010 -0.00006
K6 -0.00247 0.00111 -0.00248
Rb1 -0.00004 0.00006 -0.00015
Rb2 -0.00002 -0.00028 -0.00005
Rb3 -0.00010 -0.00002 0.00001
Rb4 -0.00018 -0.00014 -0.00002
Rb5 -0.00018 -0.00028 -0.00036
Rb6 -0.00005 0.00044 -0.00108
Rb7 0.00009 0.00023 0.00004
Cs1 0.00015 0.00025 -0.00027
Cs2 -0.00178 -0.00160 -0.00093
Cs3 -0.00385 0.00356 0.00234
Cs4 0.00044 0.00031 -0.00037
Cs5 0.00016 0.00091 0.00061
Cs6 0.00002 -0.00021 -0.00002
Cs7 -0.00028 0.00025 -0.00062
Tl1 -0.00103 -0.00082 -0.00060
Tl2 -0.00202 -0.00117 0.00509
Tl3 0.03539 0.01328 -0.00382
Tl4 -0.01525 -0.00609 0.00416
Tl5 -0.00095 -0.00049 0.00119
Tl6 -0.00165 -0.00259 0.00129
Tl7 -0.00543 -0.00855 -0.00829

Tl3 moved by -0.00021 0.01500 -0.00001
N1 0.00095 0.00123 -0.00121
N2 0.00154 0.00137 -0.00064
N3 -0.00832 0.00279 0.01682
N4 -0.00176 -0.00120 0.00104
N5 -0.00016 -0.00207 0.00073
N6 0.00093 0.00154 -0.00025
N7 -0.00056 -0.00048 0.00128
N8 0.00678 -0.00223 -0.01373
N9 0.00120 -0.00096 -0.00276
K1 0.00016 0.00018 -0.00001
K2 -0.00242 0.00238 0.00269
K3 -0.00008 0.00025 0.00015
K4 -0.00010 0.00026 0.00026
K5 -0.00021 -0.00007 0.00001
K6 -0.00087 0.00011 -0.00046
Rb1 -0.00003 0.00004 -0.00016
Rb2 -0.00001 -0.00027 -0.00002
Rb3 -0.00012 -0.00008 0.00004
Rb4 -0.00019 -0.00010 -0.00003
Rb5 -0.00014 -0.00022 -0.00028
Rb6 -0.00004 0.00042 -0.00110
Rb7 0.00015 0.00016 0.00002
Cs1 0.00047 0.00037 -0.00071
Cs2 0.00139 0.00217 0.00067
Cs3 -0.00397 0.00224 0.00176
Cs4 -0.00007 0.00024 0.00039
Cs5 0.00050 0.00300 -0.00117
Cs6 -0.00012 -0.00016 -0.00040
Cs7 -0.00032 0.00014 -0.00066
Tl1 0.00006 -0.00019 0.00037
Tl2 0.00119 0.00100 -0.00415
Tl3 -0.01252 -0.03821 -0.00213
Tl4 0.00666 0.00299 -0.00277
Tl5 -0.00030 -0.00028 -0.00006
Tl6 0.00246 0.01355 -0.00423
Tl7 0.00789 0.01008 0.01070

Tl3 moved by 0.00021 -0.01500 0.00001
N1 0.00364 0.00227 -0.00325
N2 0.00203 0.00100 -0.00171
N3 -0.00844 0.00303 0.01645
N4 -0.00403 -0.00247 0.00368
N5 -0.00012 -0.00126 0.00015
N6 0.00062 -0.00002 0.00073
N7 -0.00128 -0.00001 0.00239
N8 0.00670 -0.00222 -0.01367
N9 0.00136 -0.00110 -0.00238
K1 0.00006 0.00015 0.00020
K2 0.00241 -0.00236 -0.00255
K3 -0.00008 -0.00007 0.00021
K4 0.00016 0.00029 0.00043
K5 -0.00017 -0.00009 -0.00003
K6 0.00105 -0.00006 0.00029
Rb1 -0.00006 0.00009 -0.00014
Rb2 -0.00006 -0.00032 -0.00005
Rb3 -0.00009 0.00000 0.00002
Rb4 -0.00015 -0.00017 -0.00001
Rb5 -0.00018 -0.00026 -0.00033
Rb6 -0.00013 0.00041 -0.00107
Rb7 0.00021 -0.00004 0.00014
Cs1 0.00055 -0.00024 -0.00002
Cs2 -0.00157 -0.00240 -0.00103
Cs3 0.00389 -0.00258 -0.00223
Cs4 -0.00059 -0.00027 -0.00001
Cs5 0.00056 -0.00191 0.00184
Cs6 0.00003 -0.00015 0.00029
Cs7 -0.00024 0.00018 -0.00053
Tl1 -0.00060 -0.00063 -0.00023
Tl2 -0.00123 -0.00121 0.00442
Tl3 0.01267 0.03834 0.00194
Tl4 -0.00681 -0.00293 0.00243
Tl5 -0.00021 -0.00042 0.00052
Tl6 -0.00262 -0.01232 0.00387
Tl7 -0.00725 -0.01028 -0.01078

Tl3 moved by -0.00103 -0.00124 0.01491
N1 0.00370 0.00205 -0.00318
N2 0.00299 0.00083 -0.00261
N3 -0.00860 0.00300 0.01720
N4 -0.00427 -0.00207 0.00360
N5 0.00026 -0.00125 -0.00056
N6 0.00043 0.00014 0.00152
N7 -0.00229 0.00015 0.00341
N8 0.00644 -0.00215 -0.01312
N9 0.00178 -0.00111 -0.00339
K1 0.00005 0.00014 0.00015
K2 -0.00181 0.00265 0.00181
K3 -0.00023 -0.00015 0.00000
K4 0.00038 -0.00011 -0.00001
K5 -0.00017 -0.00011 -0.00007
K6 0.00237 -0.00099 0.00200
Rb1 -0.00004 0.00008 -0.00013
Rb2 -0.00002 -0.00031 -0.00003
Rb3 -0.00011 -0.00002 0.00005
Rb4 -0.00018 -0.00015 -0.00004
Rb5 -0.00019 -0.00030 -0.00033
Rb6 -0.00004 0.00044 -0.00099
Rb7 -0.00009 0.00028 0.00020
Cs1 0.00056 0.00022 -0.00020
Cs2 0.00001 0.00027 0.00048
Cs3 -0.00257 0.00181 0.00111
Cs4 0.00043 0.00006 -0.00011
Cs5 0.00056 -0.00156 0.00125
Cs6 -0.00027 -0.00019 -0.00029
Cs7 -0.00030 0.00024 -0.00054
Tl1 -0.00036 -0.00070 -0.00053
Tl2 -0.00301 -0.00153 0.01504
Tl3 0.00742 0.00225 -0.02798
Tl4 -0.00572 -0.00321 -0.00135
Tl5 -0.00006 -0.00007 0.00099
Tl6 -0.00198 -0.00538 -0.00049
Tl7 0.00496 0.00678 0.00716

Tl3 moved by 0.00103 0.00124 -0.01491
N1 0.00087 0.00144 -0.00126
N2 0.00058 0.00154 0.00026
N3 -0.00816 0.00282 0.01606
N4 -0.00150 -0.00159 0.00110
N5 -0.00055 -0.00209 0.00146
N6 0.00113 0.00140 -0.00105
N7 0.00046 -0.00065 0.00025
N8 0.00704 -0.00229 -0.01428
N9 0.00079 -0.00095 -0.00174
K1 0.00017 0.00019 0.00005
K2 0.00175 -0.00261 -0.00159
K3 0.00007 0.00032 0.00036
K4 -0.00031 0.00066 0.00070
K5 -0.00022 -0.00006 0.00004
K6 -0.00225 0.00107 -0.00220
Rb1 -0.00006 0.00006 -0.00018
Rb2 -0.00005 -0.00028 -0.00005
Rb3 -0.00010 -0.00006 0.00001
Rb4 -0.00016 -0.00011 0.00000
Rb5 -0.00013 -0.00018 -0.00028
Rb6 -0.00013 0.00040 -0.00118
Rb7 0.00044 -0.00016 -0.00004
Cs1 0.00047 -0.00011 -0.00047
Cs2 -0.00013 -0.00044 -0.00080
Cs3 0.00256 -0.00218 -0.00167
Cs4 -0.00106 -0.00011 0.00050
Cs5 0.00050 0.00270 -0.00063
Cs6 0.00018 -0.00012 0.00020
Cs7 -0.00026 0.00009 -0.00065
Tl1 -0.00018 -0.00014 0.00065
Tl2 0.00319 0.00155 -0.01550
Tl3 -0.00729 -0.00193 0.02842
Tl4 0.00556 0.00336 0.00111
Tl5 -0.00044 -0.00064 -0.00052
Tl6 0.00171 0.00609 0.00044
Tl7 -0.00447 -0.00701 -0.00754

Tl4 moved by 0.01500 0.00003 0.00001
N1 0.00303 0.00187 -0.00304
N2 0.00280 0.00103 -0.00229
N3 -0.00848 0.00309 0.01688
N4 -0.00404 -0.00163 0.00331
N5 0.00007 -0.00159 -0.00019
N6 0.00079 0.00057 0.00089
N7 -0.00180 -0.00021 0.00299
N8 0.00660 -0.00223 -0.01327
N9 0.00160 -0.00106 -0.00300
K1 -0.00004 0.00031 0.00020
K2 0.00076 0.00164 0.00062
K3 -0.00012 -0.00006 -0.00014
K4 0.00009 0.00034 0.00064
K5 -0.00017 -0.00009 -0.00010
K6 0.00668 0.00005 -0.00418
Rb1 -0.00004 0.00006 -0.00014
Rb2 -0.00004 -0.00027 -0.00006
Rb3 -0.00010 -0.00005 0.00007
Rb4 -0.00017 -0.00013 -0.00003
Rb5 -0.00020 -0.00026 -0.00036
Rb6 -0.00002 0.00039 -0.00105
Rb7 0.00055 0.00031 -0.00024
Cs1 0.00052 0.00021 -0.00055
Cs2 -0.00086 0.00040 -0.00006
Cs3 0.00136 0.00035 0.00152
Cs4 0.00010 -0.00117 0.00103
Cs5 0.00060 0.00088 0.00072
Cs6 -0.00007 -0.00019 -0.00013
Cs7 -0.00026 0.00028 -0.00059
Tl1 -0.00005 0.00150 0.00175
Tl2 0.00736 0.00132 0.01281
Tl3 0.01538 0.00716 -0.00395
Tl4 -0.04857 0.00320 -0.00048
Tl5 -0.00093 0.00096 -0.00208
Tl6 0.01474 -0.01239 0.00175
Tl7 0.00295 -0.00457 -0.00926

Tl4 moved by -0.01500 -0.00003 -0.00001
N1 0.00156 0.00163 -0.00142
N2 0.00077 0.00134 -0.00007
N3 -0.00828 0.00272 0.01638
N4 -0.00174 -0.00203 0.00140
N5 -0.00035 -0.00175 0.00108
N6 0.00075 0.00097 -0.00041
N7 -0.00004 -0.00027 0.00068
N8 0.00688 -0.00221 -0.01412
N9 0.00097 -0.00100 -0.00215
K1 0.00025 0.00002 0.00001
K2 -0.00085 -0.00158 -0.00040
K3 -0.00004 0.00024 0.00051
K4 -0.00003 0.00021 0.00007
K5 -0.00021 -0.00008 0.00008
K6 -0.00622 0.00004 0.00384
Rb1 -0.00006 0.00008 -0.00017
Rb2 -0.00004 -0.00032 -0.00001
Rb3 -0.00010 -0.00003 -0.00001
Rb4 -0.00016 -0.00014 0.00000
Rb5 -0.00012 -0.00021 -0.00025
Rb6 -0.00015 0.00045 -0.00112
Rb7 -0.00020 -0.00019 0.00041
Cs1 0.00051 -0.00008 -0.00019
Cs2 0.00074 -0.00057 -0.00027
Cs3 -0.00126 -0.00072 -0.00201
Cs4 -0.00075 0.00111 -0.00064
Cs5 0.00047 0.00031 -0.00014
Cs6 -0.00003 -0.00012 0.00002
Cs7 -0.00030 0.00005 -0.00059
Tl1 -0.00048 -0.00243 -0.00163
Tl2 -0.00760 -0.00154 -0.01304
Tl3 -0.01569 -0.00677 0.00412
Tl4 0.04937 -0.00300 0.00028
Tl5 0.00043 -0.00176 0.00261
Tl6 -0.01538 0.01340 -0.00190
Tl7 -0.00259 0.00425 0.00904

Tl4 moved by -0.00021 0.01500 -0.00001
N1 0.00202 0.00190 -0.00194
N2 0.00091 0.00150 -0.00021
N3 -0.00825 0.00283 0.01624
N4 -0.00238 -0.00198 0.00224
N5 -0.00022 -0.00173 0.00079
N6 0.00067 0.00080 -0.00007
N7 -0.00028 -0.00056 0.00074
N8 0.00694 -0.00226 -0.01416
N9 0.00100 -0.00094 -0.00204
K1 -0.00002 0.00008 0.00046
K2 0.00095 0.00389 0.00204
K3 -0.00007 0.00001 0.00021
K4 0.00017 0.00033 0.00004
K5 -0.00023 -0.00006 0.00004
K6 0.00092 0.00015 -0.00058
Rb1 -0.00006 0.00008 -0.00014
Rb2 -0.00006 -0.00030 -0.00008
Rb3 -0.00008 -0.00007 0.00003
Rb4 -0.00016 -0.00013 0.00000
Rb5 -0.00012 -0.00020 -0.00026
Rb6 -0.00011 0.00037 -0.00107
Rb7 0.00037 0.00048 0.00037
Cs1 0.00063 0.00024 -0.00046
Cs2 0.00044 -0.00066 -0.00024
Cs3 0.00149 0.00039 0.00027
Cs4 -0.00205 0.00178 -0.00276
Cs5 0.00092 0.00059 -0.00010
Cs6 -0.00009 -0.00006 0.00011
Cs7 -0.00030 0.00006 -0.00053
Tl1 0.00193 0.01551 0.00603
Tl2 0.00107 -0.00081 0.00343
Tl3 0.00635 0.00335 -0.00260
Tl4 0.00387 -0.04381 0.00272
Tl5 0.00117 0.00995 -0.01286
Tl6 -0.01338 0.00947 -0.00147
Tl7 -0.00396 -0.00018 0.00579

Tl4 moved by 0.00021 -0.01500 0.00001
N1 0.00256 0.00160 -0.00252
N2 0.00266 0.00087 -0.00214
N3 -0.00851 0.00299 0.01702
N4 -0.00340 -0.00170 0.00248
N5 -0.00007 -0.00161 0.00012
N6 0.00088 0.00074 0.00053
N7 -0.00156 0.00006 0.00293
N8 0.00654 -0.00219 -0.01323
N9 0.00157 -0.00112 -0.00310
K1 0.00024 0.00025 -0.00026
K2 -0.00111 -0.00401 -0.00190
K3 -0.00009 0.00016 0.00015
K4 -0.00011 0.00022 0.00066
K5 -0.00016 -0.00010 -0.00007
K6 -0.00074 -0.00011 0.00042
Rb1 -0.00004 0.00006 -0.00017
Rb2 -0.00002 -0.00029 0.00000
Rb3 -0.00013 0.00000 0.00003
Rb4 -0.00017 -0.00014 -0.00004
Rb5 -0.00019 -0.00028 -0.00035
Rb6 -0.00006 0.00047 -0.00110
Rb7 -0.00001 -0.00036 -0.00021
Cs1 0.00040 -0.00012 -0.00029
Cs2 -0.00056 0.00051 -0.00008
Cs3 -0.00145 -0.00079 -0.00080
Cs4 0.00143 -0.00186 0.00324
Cs5 0.00015 0.00061 0.00067
Cs6 0.00000 -0.00025 -0.00021
Cs7 -0.00025 0.00026 -0.00065
Tl1 -0.00237 -0.01555 -0.00556
Tl2 -0.00106 0.00064 -0.00310
Tl3 -0.00585 -0.00255 0.00252
Tl4 -0.00389 0.04294 -0.00292
Tl5 -0.00166 -0.01034 0.01277
Tl6 0.01278 -0.00871 0.00134
Tl7 0.00426 -0.00033 -0.00617

Tl4 moved by -0.00103 -0.00124 0.01491
N1 0.00317 0.00189 -0.00267
N2 0.00254 0.00119 -0.00213
N3 -0.00846 0.00294 0.01712
N4 -0.00382 -0.00185 0.00309
N5 0.00079 -0.00096 -0.00140
N6 -0.00029 0.00020 0.00247
N7 -0.00176 -0.00028 0.00320
N8 0.00655 -0.00224 -0.01324
N9 0.00136 -0.00111 -0.00320
K1 0.00026 0.00018 -0.00009
K2 0.00050 0.00153 0.00062
K3 0.00002 -0.00014 -0.00004
K4 0.00019 0.00023 0.00006
K5 -0.00016 -0.00007 -0.00004
K6 -0.00461 -0.00048 0.00235
Rb1 -0.00007 0.00010 -0.00014
Rb2 -0.00005 -0.00033 -0.00005
Rb3 -0.00009 -0.00002 0.00006
Rb4 -0.00015 -0.00016 -0.00006
Rb5 -0.00019 -0.00030 -0.00024
Rb6 -0.00005 0.00050 -0.00105
Rb7 0.00029 -0.00008 0.00000
Cs1 0.00055 0.00025 -0.00066
Cs2 0.00005 0.00017 0.00043
Cs3 0.00137 0.00057 0.00074
Cs4 0.00164 -0.00338 0.00398
Cs5 0.00065 0.00071 -0.00015
Cs6 -0.00037 -0.00034 -0.00041
Cs7 -0.00026 0.00020 -0.00057
Tl1 0.00122 0.00374 -0.00096
Tl2 0.01132 0.00311 0.01220
Tl3 -0.00574 -0.00301 -0.00134
Tl4 0.00295 0.00589 -0.04439
Tl5 -0.00293 -0.01338 0.01093
Tl6 0.00181 -0.00095 -0.00147
Tl7 -0.00818 0.00566 0.01703

Tl4 moved by 0.00103 0.00124 -0.01491
N1 0.00140 0.00160 -0.00177
N2 0.00103 0.00119 -0.00022
N3 -0.00829 0.00287 0.01613
N4 -0.00195 -0.00181 0.00160
N5 -0.00108 -0.00238 0.00229
N6 0.00184 0.00134 -0.00200
N7 -0.00007 -0.00022 0.00046
N8 0.00694 -0.00221 -0.01416
N9 0.00120 -0.00095 -0.00193
K1 -0.00004 0.00016 0.00028
K2 -0.00059 -0.00145 -0.00039
K3 -0.00018 0.00032 0.00039
K4 -0.00012 0.00031 0.00062
K5 -0.00022 -0.00009 0.00002
K6 0.00490 0.00053 -0.00253
Rb1 -0.00003 0.00004 -0.00017
Rb2 -0.00003 -0.00026 -0.00003
Rb3 -0.00012 -0.00005 0.00000
Rb4 -0.00018 -0.00011 0.00003
Rb5 -0.00012 -0.00018 -0.00037
Rb6 -0.00012 0.00034 -0.00112
Rb7 0.00008 0.00020 0.00016
Cs1 0.00049 -0.00013 -0.00007
Cs2 -0.00017 -0.00034 -0.00076
Cs3 -0.00129 -0.00096 -0.00127
Cs4 -0.00222 0.00321 -0.00347
Cs5 0.00042 0.00047 0.00074
Cs6 0.00026 0.00003 0.00031
Cs7 -0.00030 0.00012 -0.00062
Tl1 -0.00173 -0.00459 0.00103
Tl2 -0.01186 -0.00339 -0.01227
Tl3 0.00623 0.00374 0.00118
Tl4 -0.00254 -0.00637 0.04415
Tl5 0.00247 0.01324 -0.01078
Tl6 -0.00207 0.00154 0.00141
Tl7 0.00809 -0.00576 -0.01687

Tl5 moved by 0.01500 0.00003 0.00001
N1 0.00184 0.00163 -0.00184
N2 0.00180 0.00112 -0.00117
N3 -0.00830 0.00294 0.01682
N4 -0.00267 -0.00158 0.00186
N5 -0.00020 -0.00174 0.00059
N6 0.00090 0.00074 -0.00001
N7 -0.00068 -0.00007 0.00166
N8 0.00655 -0.00218 -0.01355
N9 0.00163 -0.00109 -0.00283
K1 0.00134 0.00142 -0.00187
K2 0.00025 -0.00176 -0.00015
K3 0.00003 -0.00006 -0.00006
K4 0.00021 -0.00038 0.00009
K5 -0.00018 -0.00010 -0.00001
K6 0.00454 -0.00282 0.00008
Rb1 -0.00007 0.00009 -0.00019
Rb2 -0.00005 -0.00028 -0.00005
Rb3 -0.00013 -0.00003 0.00002
Rb4 -0.00015 -0.00013 -0.00004
Rb5 -0.00018 -0.00023 -0.00029
Rb6 -0.00006 0.00042 -0.00110
Rb7 0.00328 -0.00033 0.00344
Cs1 0.00076 0.00028 -0.00069
Cs2 0.00099 0.00056 0.00009
Cs3 -0.00044 0.00007 -0.00047
Cs4 0.00000 -0.00008 0.00043
Cs5 0.00060 0.00055 0.00031
Cs6 -0.00006 -0.00023 0.00006
Cs7 -0.00031 0.00017 -0.00059
Tl1 0.00047 -0.00009 -0.00077
Tl2 0.00536 0.00549 0.00202
Tl3 0.00095 0.00035 0.00019
Tl4 -0.00077 0.00151 -0.00285
Tl5 -0.02721 -0.00490 0.01028
Tl6 0.01025 0.00139 -0.00840
Tl7 -0.00026 -0.00062 -0.00103

Tl5 moved by -0.01500 -0.00003 -0.00001
N1 0.00274 0.00187 -0.00260
N2 0.00176 0.00126 -0.00117
N3 -0.00846 0.00288 0.01643
N4 -0.00310 -0.00209 0.00284
N5 -0.00009 -0.00160 0.00030
N6 0.00064 0.00080 0.00048
N7 -0.00115 -0.00042 0.00199
N8 0.00694 -0.00226 -0.01385
N9 0.00093 -0.00097 -0.00229
K1 -0.00114 -0.00108 0.00205
K2 -0.00034 0.00186 0.00037
K3 -0.00019 0.00024 0.00042
K4 -0.00014 0.00093 0.00062
K5 -0.00020 -0.00007 -0.00002
K6 -0.00419 0.00274 -0.00022
Rb1 -0.00003 0.00005 -0.00012
Rb2 -0.00002 -0.00031 -0.00003
Rb3 -0.00008 -0.00004 0.00004
Rb4 -0.00019 -0.00014 0.00000
Rb5 -0.00013 -0.00025 -0.00031
Rb6 -0.00011 0.00042 -0.00107
Rb7 -0.00309 0.00048 -0.00341
Cs1 0.00027 -0.00016 -0.00005
Cs2 -0.00106 -0.00068 -0.00040
Cs3 0.00046 -0.00047 -0.00007
Cs4 -0.00066 0.00005 -0.00004
Cs5 0.00046 0.00064 0.00028
Cs6 -0.00004 -0.00007 -0.00016
Cs7 -0.00025 0.00016 -0.00060
Tl1 -0.00097 -0.00079 0.00083
Tl2 -0.00554 -0.00590 -0.00178
Tl3 -0.00042 0.00042 -0.00028
Tl4 0.00059 -0.00131 0.00247
Tl5 0.02718 0.00442 -0.00998
Tl6 -0.01095 -0.00081 0.00872
Tl7 0.00058 0.00021 0.00058

Tl5 moved by -0.00021 0.01500 -0.00001
N1 0.00251 0.00192 -0.00258
N2 0.00170 0.00118 -0.00091
N3 -0.00821 0.00293 0.01654
N4 -0.00316 -0.00183 0.00269
N5 -0.00001 -0.00163 0.00031
N6 0.00065 0.00071 0.00037
N7 -0.00089 -0.00001 0.00155
N8 0.00680 -0.00231 -0.01386
N9 0.00120 -0.00102 -0.00231
K1 0.00103 0.00260 -0.00308
K2 -0.00202 0.00603 0.00146
K3 -0.00012 0.00010 -0.00011
K4 -0.00039 0.00227 0.00290
K5 -0.00018 -0.00005 -0.00002
K6 -0.00304 0.00148 -0.00025
Rb1 -0.00001 0.00003 -0.00017
Rb2 0.00000 -0.00028 -0.00004
Rb3 -0.00012 -0.00001 0.00006
Rb4 -0.00019 -0.00014 -0.00004
Rb5 -0.00019 -0.00021 -0.00028
Rb6 -0.00006 0.00032 -0.00106
Rb7 -0.00039 -0.00005 -0.00028
Cs1 0.00082 0.00008 -0.00059
Cs2 0.00040 0.00065 0.00008
Cs3 -0.00020 -0.00012 -0.00025
Cs4 -0.00021 0.00013 -0.00007
Cs5 0.00044 0.00072 0.00041
Cs6 -0.00026 -0.00020 -0.00035
Cs7 -0.00027 0.00019 -0.00055
Tl1 0.00029 0.00099 0.00273
Tl2 0.00597 0.00736 0.00235
Tl3 0.00038 0.00046 0.00025
Tl4 0.00125 0.01004 -0.01232
Tl5 -0.00439 -0.03170 0.01006
Tl6 0.00077 -0.00037 -0.00223
Tl7 0.00015 -0.00025 -0.00044

Tl5 moved by 0.00021 -0.01500 0.00001
N1 0.00206 0.00157 -0.00186
N2 0.00187 0.00119 -0.00144
N3 -0.00854 0.00288 0.01672
N4 -0.00261 -0.00184 0.00200
N5 -0.00028 -0.00171 0.00059
N6 0.00090 0.00082 0.00010
N7 -0.00094 -0.00049 0.00211
N8 0.00668 -0.00213 -0.01354
N9 0.00137 -0.00104 -0.00282
K1 -0.00078 -0.00224 0.00320
K2 0.00181 -0.00570 -0.00117
K3 -0.00004 0.00007 0.00047
K4 0.00048 -0.00179 -0.00230
K5 -0.00020 -0.00011 0.00000
K6 0.00331 -0.00144 0.00009
Rb1 -0.00008 0.00010 -0.00014
Rb2 -0.00007 -0.00031 -0.00004
Rb3 -0.00009 -0.00006 0.00000
Rb4 -0.00014 -0.00012 0.00000
Rb5 -0.00012 -0.00026 -0.00033
Rb6 -0.00011 0.00052 -0.00111
Rb7 0.00075 0.00016 0.00045
Cs1 0.00021 0.00004 -0.00015
Cs2 -0.00047 -0.00079 -0.00040
Cs3 0.00022 -0.00028 -0.00028
Cs4 -0.00043 -0.00017 0.00046
Cs5 0.00063 0.00047 0.00018
Cs6 0.00017 -0.00011 0.00025
Cs7 -0.00028 0.00014 -0.00064
Tl1 -0.00085 -0.00185 -0.00261
Tl2 -0.00631 -0.00777 -0.00213
Tl3 0.00015 0.00031 -0.00034
Tl4 -0.00148 -0.01025 0.01252
Tl5 0.00407 0.03137 -0.00994
Tl6 -0.00099 0.00101 0.00210
Tl7 0.00020 -0.00019 0.00000

Tl5 moved by -0.00103 -0.00124 0.01491
N1 0.00280 0.00168 -0.00252
N2 0.00192 0.00088 -0.00150
N3 -0.00845 0.00286 0.01664
N4 -0.00327 -0.00208 0.00248
N5 -0.00012 -0.00148 0.00008
N6 0.00057 0.00061 0.00059
N7 -0.00117 0.00002 0.00216
N8 0.00693 -0.00226 -0.01377
N9 0.00112 -0.00093 -0.00249
K1 -0.00150 -0.00293 0.00499
K2 -0.00017 0.00119 -0.00017
K3 -0.00019 0.00010 0.00038
K4 -0.00018 0.00289 0.00347
K5 -0.00023 -0.00010 -0.00005
K6 0.00061 -0.00014 -0.00076
Rb1 -0.00005 0.00011 -0.00008
Rb2 -0.00006 -0.00029 -0.00008
Rb3 -0.00005 -0.00003 -0.00002
Rb4 -0.00017 -0.00014 0.00004
Rb5 -0.00010 -0.00024 -0.00031
Rb6 -0.00009 0.00049 -0.00115
Rb7 0.00355 -0.00030 0.00200
Cs1 0.00013 -0.00004 0.00014
Cs2 -0.00026 -0.00041 -0.00015
Cs3 0.00024 -0.00027 0.00020
Cs4 -0.00050 -0.00023 0.00059
Cs5 0.00083 0.00017 0.00051
Cs6 -0.00030 -0.00045 -0.00029
Cs7 -0.00028 0.00022 -0.00057
Tl1 0.00103 0.00615 0.01964
Tl2 -0.00165 -0.00192 0.00023
Tl3 -0.00076 0.00008 0.00060
Tl4 -0.00251 -0.01394 0.01086
Tl5 0.01223 0.01274 -0.04726
Tl6 -0.01053 -0.00243 0.00605
Tl7 0.00067 0.00044 -0.00050

Tl5 moved by 0.00103 0.00124 -0.01491
N1 0.00178 0.00181 -0.00192
N2 0.00164 0.00149 -0.00084
N3 -0.00830 0.00296 0.01661
N4 -0.00250 -0.00159 0.00222
N5 -0.00017 -0.00187 0.00082
N6 0.00098 0.00092 -0.00013
N7 -0.00067 -0.00050 0.00150
N8 0.00656 -0.00218 -0.01363
N9 0.00145 -0.00113 -0.00264
K1 0.00181 0.00341 -0.00496
K2 0.00008 -0.00112 0.00037
K3 0.00003 0.00007 -0.00002
K4 0.00026 -0.00244 -0.00285
K5 -0.00015 -0.00007 0.00002
K6 -0.00044 0.00021 0.00058
Rb1 -0.00004 0.00003 -0.00023
Rb2 -0.00002 -0.00030 0.00001
Rb3 -0.00015 -0.00004 0.00008
Rb4 -0.00017 -0.00012 -0.00007
Rb5 -0.00021 -0.00023 -0.00030
Rb6 -0.00008 0.00035 -0.00102
Rb7 -0.00328 0.00043 -0.00186
Cs1 0.00091 0.00017 -0.00087
Cs2 0.00014 0.00024 -0.00018
Cs3 -0.00022 -0.00014 -0.00073
Cs4 -0.00015 0.00019 -0.00019
Cs5 0.00024 0.00102 0.00008
Cs6 0.00020 0.00014 0.00020
Cs7 -0.00027 0.00011 -0.00062
Tl1 -0.00152 -0.00667 -0.01856
Tl2 0.00163 0.00180 0.00003
Tl3 0.00127 0.00069 -0.00064
Tl4 0.00225 0.01347 -0.01083
Tl5 -0.01243 -0.01323 0.04657
Tl6 0.00990 0.00300 -0.00603
Tl7 -0.00033 -0.00086 0.00003

Tl6 moved by 0.01500 0.00003 0.00001
N1 0.00129 0.00161 -0.00183
N2 0.00147 0.00129 -0.00053
N3 -0.00829 0.00300 0.01657
N4 -0.00202 -0.00189 0.00186
N5 -0.00026 -0.00172 0.00068
N6 0.00101 0.00095 -0.00010
N7 -0.00039 -0.00020 0.00114
N8 0.00673 -0.00222 -0.01381
N9 0.00131 -0.00107 -0.00255
K1 0.00010 -0.00003 0.00028
K2 0.00102 0.00148 -0.00004
K3 -0.00016 0.00019 0.00019
K4 0.00025 0.00048 0.00053
K5 -0.00020 -0.00008 0.00002
K6 0.00247 0.00182 0.00174
Rb1 -0.00004 0.00006 -0.00012
Rb2 -0.00004 -0.00028 -0.00001
Rb3 -0.00010 -0.00002 -0.00003
Rb4 -0.00017 -0.00014 0.00001
Rb5 -0.00015 -0.00021 -0.00027
Rb6 -0.00009 0.00041 -0.00110
Rb7 0.00026 -0.00015 0.00032
Cs1 0.00055 0.00022 -0.00051
Cs2 0.00151 -0.00204 0.00040
Cs3 0.00141 0.00000 -0.00199
Cs4 -0.00028 0.00009 -0.00046
Cs5 0.00030 0.00013 0.00035
Cs6 0.00011 0.00003 -0.00019
Cs7 -0.00029 0.00007 -0.00065
Tl1 0.01331 0.00623 0.00796
Tl2 -0.00095 -0.00195 -0.00062
Tl3 0.00176 0.00298 -0.00161
Tl4 0.01513 -0.01298 0.00179
Tl5 0.01057 0.00069 -0.00946
Tl6 -0.04821 0.00557 -0.00181
Tl7 0.00110 -0.00230 0.00383

Tl6 moved by -0.01500 -0.00003 -0.00001
N1 0.00330 0.00189 -0.00262
N2 0.00210 0.00109 -0.00183
N3 -0.00847 0.00281 0.01670
N4 -0.00376 -0.00178 0.00286
N5 -0.00002 -0.00161 0.00019
N6 0.00053 0.00058 0.00060
N7 -0.00145 -0.00029 0.00253
N8 0.00674 -0.00222 -0.01358
N9 0.00126 -0.00099 -0.00260
K1 0.00012 0.00036 -0.00008
K2 -0.00112 -0.00136 0.00026
K3 0.00000 -0.00001 0.00017
K4 -0.00018 0.00007 0.00017
K5 -0.00018 -0.00008 -0.00004
K6 -0.00241 -0.00187 -0.00198
Rb1 -0.00006 0.00008 -0.00019
Rb2 -0.00004 -0.00031 -0.00006
Rb3 -0.00010 -0.00005 0.00009
Rb4 -0.00017 -0.00012 -0.00004
Rb5 -0.00016 -0.00027 -0.00034
Rb6 -0.00007 0.00043 -0.00107
Rb7 0.00009 0.00027 -0.00016
Cs1 0.00048 -0.00009 -0.00023
Cs2 -0.00170 0.00198 -0.00075
Cs3 -0.00146 -0.00044 0.00151
Cs4 -0.00037 -0.00013 0.00083
Cs5 0.00077 0.00107 0.00023
Cs6 -0.00021 -0.00034 0.00009
Cs7 -0.00027 0.00025 -0.00054
Tl1 -0.01321 -0.00675 -0.00741
Tl2 0.00082 0.00181 0.00093
Tl3 -0.00123 -0.00218 0.00149
Tl4 -0.01499 0.01271 -0.00204
Tl5 -0.01063 -0.00136 0.00946
Tl6 0.04689 -0.00500 0.00165
Tl7 -0.00083 0.00186 -0.00423

Tl6 moved by -0.00021 0.01500 -0.00001
N1 0.00260 0.00172 -0.00232
N2 0.00213 0.00111 -0.00192
N3 -0.00847 0.00280 0.01670
N4 -0.00304 -0.00147 0.00250
N5 0.00009 -0.00156 -0.00014
N6 0.00078 0.00063 0.00093
N7 -0.00135 0.00001 0.00268
N8 0.00659 -0.00213 -0.01345
N9 0.00154 -0.00122 -0.00266
K1 0.00019 0.00000 0.00028
K2 0.00080 0.00183 -0.00099
K3 -0.00025 0.00003 -0.00008
K4 0.00034 0.00065 0.00016
K5 -0.00018 -0.00008 -0.00007
K6 0.00234 0.00183 0.00043
Rb1 -0.00005 0.00007 -0.00016
Rb2 -0.00003 -0.00029 -0.00002
Rb3 -0.00010 -0.00006 0.00000
Rb4 -0.00017 -0.00012 -0.00003
Rb5 -0.00019 -0.00027 -0.00032
Rb6 -0.00005 0.00046 -0.00108
Rb7 -0.00006 0.00018 -0.00018
Cs1 0.00062 0.00015 -0.00064
Cs2 -0.00205 0.00149 -0.00082
Cs3 0.00070 0.00011 -0.00047
Cs4 0.00003 -0.00028 0.00065
Cs5 -0.00023 0.00122 0.00182
Cs6 0.00003 -0.00014 -0.00008
Cs7 -0.00030 0.00019 -0.00059
Tl1 0.00513 0.00272 0.00376
Tl2 -0.00177 0.01015 0.01189
Tl3 0.00303 0.01299 -0.00438
Tl4 -0.01307 0.00908 -0.00157
Tl5 0.00066 -0.00105 -0.00233
Tl6 0.00582 -0.04092 -0.00340
Tl7 -0.00205 0.00018 -0.00411

Tl6 moved by 0.00021 -0.01500 0.00001
N1 0.00198 0.00178 -0.00213
N2 0.00145 0.00126 -0.00043
N3 -0.00829 0.00302 0.01656
N4 -0.00274 -0.00220 0.00221
N5 -0.00038 -0.00178 0.00104
N6 0.00077 0.00090 -0.00045
N7 -0.00050 -0.00050 0.00098
N8 0.00690 -0.00232 -0.01395
N9 0.00102 -0.00084 -0.00248
K1 0.00002 0.00034 -0.00008
K2 -0.00084 -0.00162 0.00118
K3 0.00009 0.00015 0.00045
K4 -0.00028 -0.00011 0.00054
K5 -0.00020 -0.00008 0.00004
K6 -0.00220 -0.00178 -0.00062
Rb1 -0.00004 0.00006 -0.00015
Rb2 -0.00004 -0.00030 -0.00006
Rb3 -0.00011 -0.00002 0.00006
Rb4 -0.00016 -0.00014 -0.00001
Rb5 -0.00013 -0.00021 -0.00029
Rb6 -0.00012 0.00038 -0.00109
Rb7 0.00042 -0.00005 0.00034
Cs1 0.00041 -0.00002 -0.00010
Cs2 0.00184 -0.00159 0.00048
Cs3 -0.00069 -0.00051 -0.00008
Cs4 -0.00069 0.00024 -0.00027
Cs5 0.00128 -0.00001 -0.00118
Cs6 -0.00014 -0.00017 -0.00003
Cs7 -0.00026 0.00014 -0.00059
Tl1 -0.00564 -0.00360 -0.00361
Tl2 0.00184 -0.01068 -0.01215
Tl3 -0.00265 -0.01289 0.00457
Tl4 0.01318 -0.00910 0.00129
Tl5 -0.00125 0.00033 0.00284
Tl6 -0.00628 0.04246 0.00343
Tl7 0.00242 -0.00053 0.00372

Tl6 moved by -0.00103 -0.00124 0.01491
N1 0.00320 0.00234 -0.00329
N2 0.00254 0.00114 -0.00176
N3 -0.00848 0.00292 0.01757
N4 -0.00385 -0.00258 0.00369
N5 0.00012 -0.00154 0.00005
N6 0.00057 0.00064 0.00086
N7 -0.00163 -0.00026 0.00275
N8 0.00638 -0.00207 -0.01317
N9 0.00191 -0.00132 -0.00362
K1 0.00001 0.00034 -0.00016
K2 -0.00056 -0.00095 0.00074
K3 -0.00029 0.00018 0.00006
K4 -0.00012 0.00036 0.00011
K5 -0.00013 -0.00011 -0.00010
K6 0.00135 0.00061 0.00058
Rb1 -0.00003 0.00006 -0.00015
Rb2 0.00000 -0.00028 -0.00001
Rb3 -0.00010 -0.00007 0.00007
Rb4 -0.00020 -0.00009 -0.00003
Rb5 -0.00022 -0.00028 -0.00036
Rb6 -0.00008 0.00043 -0.00103
Rb7 0.00035 -0.00014 0.00228
Cs1 0.00078 0.00024 -0.00066
Cs2 0.00027 -0.00037 0.00072
Cs3 -0.00196 -0.00097 0.00124
Cs4 -0.00039 0.00021 0.00022
Cs5 0.00030 0.00195 0.00189
Cs6 -0.00011 -0.00059 -0.00020
Cs7 -0.00026 0.00025 -0.00063
Tl1 0.00515 0.00271 0.00048
Tl2 -0.00045 0.00991 0.00833
Tl3 -0.00140 -0.00495 -0.00049
Tl4 0.00172 -0.00114 -0.00162
Tl5 -0.00942 -0.00263 0.00632
Tl6 0.00076 0.00016 -0.03485
Tl7 0.00432 -0.00408 0.01415

Tl6 moved by 0.00103 0.00124 -0.01491
N1 0.00138 0.00116 -0.00116
N2 0.00102 0.00123 -0.00058
N3 -0.00828 0.00290 0.01569
N4 -0.00192 -0.00109 0.00100
N5 -0.00042 -0.00180 0.00085
N6 0.00099 0.00090 -0.00040
N7 -0.00020 -0.00023 0.00090
N8 0.00711 -0.00237 -0.01423
N9 0.00067 -0.00075 -0.00152
K1 0.00021 0.00000 0.00035
K2 0.00046 0.00105 -0.00051
K3 0.00013 -0.00001 0.00030
K4 0.00018 0.00019 0.00059
K5 -0.00025 -0.00005 0.00007
K6 -0.00116 -0.00055 -0.00074
Rb1 -0.00006 0.00008 -0.00016
Rb2 -0.00008 -0.00031 -0.00007
Rb3 -0.00010 0.00000 -0.00001
Rb4 -0.00014 -0.00017 -0.00001
Rb5 -0.00009 -0.00019 -0.00025
Rb6 -0.00009 0.00041 -0.00114
Rb7 -0.00001 0.00028 -0.00226
Cs1 0.00026 -0.00011 -0.00007
Cs2 -0.00040 0.00021 -0.00105
Cs3 0.00190 0.00055 -0.00173
Cs4 -0.00026 -0.00025 0.00018
Cs5 0.00075 -0.00070 -0.00123
Cs6 0.00001 0.00027 0.00010
Cs7 -0.00030 0.00008 -0.00056
Tl1 -0.00564 -0.00351 -0.00041
Tl2 0.00042 -0.01042 -0.00820
Tl3 0.00189 0.00564 0.00034
Tl4 -0.00199 0.00131 0.00127
Tl5 0.00922 0.00194 -0.00595
Tl6 -0.00148 0.00090 0.03458
Tl7 -0.00373 0.00343 -0.01400

Tl7 moved by 0.01500 0.00003 0.00001
N1 0.00254 0.00215 -0.00277
N2 0.00177 0.00111 -0.00057
N3 -0.00809 0.00295 0.01707
N4 -0.00331 -0.00273 0.00282
N5 -0.00143 -0.00201 0.00277
N6 0.00254 0.00127 -0.00190
N7 -0.00043 -0.00033 0.00115
N8 0.00650 -0.00216 -0.01371
N9 0.00192 -0.00111 -0.00278
K1 0.00015 0.00016 0.00004
K2 0.00051 -0.00051 0.00010
K3 -0.00007 0.00007 0.00026
K4 0.00004 0.00045 0.00041
K5 -0.00012 -0.00014 -0.00013
K6 0.00023 0.00016 -0.00023
Rb1 -0.00005 0.00005 -0.00018
Rb2 -0.00003 -0.00027 -0.00005
Rb3 -0.00010 -0.00006 0.00005
Rb4 -0.00017 -0.00011 -0.00002
Rb5 -0.00024 -0.00017 -0.00042
Rb6 -0.00030 0.00023 -0.00095
Rb7 0.00002 0.00035 -0.00020
Cs1 0.00343 0.00287 -0.00484
Cs2 -0.00026 -0.00022 -0.00029
Cs3 0.00379 -0.00029 -0.00014
Cs4 0.00009 -0.00085 0.00053
Cs5 0.00102 -0.00125 0.00020
Cs6 0.00243 0.00215 0.00348
Cs7 -0.00022 0.00024 -0.00077
Tl1 0.00796 0.00935 -0.00657
Tl2 0.00028 -0.00047 -0.00052
Tl3 0.00585 0.00799 0.00566
Tl4 0.00265 -0.00405 -0.00855
Tl5 -0.00068 -0.00039 0.00071
Tl6 0.00085 -0.00191 0.00388
Tl7 -0.02903 -0.01251 0.00648

Tl7 moved by -0.01500 -0.00003 -0.00001
N1 0.00203 0.00136 -0.00167
N2 0.00179 0.00126 -0.00177
N3 -0.00866 0.00286 0.01619
N4 -0.00245 -0.00095 0.00187
N5 0.00114 -0.00134 -0.00188
N6 -0.00100 0.00027 0.00237
N7 -0.00140 -0.00016 0.00250
N8 0.00698 -0.00228 -0.01369
N9 0.00066 -0.00095 -0.00235
K1 0.00007 0.00017 0.00016
K2 -0.00061 0.00059 0.00012
K3 -0.00010 0.00010 0.00010
K4 0.00003 0.00009 0.00029
K5 -0.00026 -0.00002 0.00011
K6 -0.00003 -0.00011 0.00006
Rb1 -0.00004 0.00009 -0.00013
Rb2 -0.00005 -0.00032 -0.00002
Rb3 -0.00011 -0.00002 0.00001
Rb4 -0.00016 -0.00015 -0.00001
Rb5 -0.00007 -0.00030 -0.00019
Rb6 0.00013 0.00061 -0.00122
Rb7 0.00034 -0.00022 0.00036
Cs1 -0.00242 -0.00281 0.00419
Cs2 0.00014 0.00006 -0.00004
Cs3 -0.00392 -0.00010 -0.00040
Cs4 -0.00073 0.00078 -0.00013
Cs5 0.00004 0.00248 0.00039
Cs6 -0.00250 -0.00240 -0.00351
Cs7 -0.00034 0.00009 -0.00042
Tl1 -0.00841 -0.00993 0.00649
Tl2 -0.00032 0.00030 0.00080
Tl3 -0.00534 -0.00738 -0.00592
Tl4 -0.00289 0.00410 0.00806
Tl5 0.00016 -0.00033 -0.00023
Tl6 -0.00108 0.00254 -0.00399
Tl7 0.02940 0.01203 -0.00652

Tl7 moved by -0.00021 0.01500 -0.00001
N1 0.00191 0.00151 -0.00196
N2 0.00151 0.00135 -0.00111
N3 -0.00812 0.00269 0.01579
N4 -0.00223 -0.00192 0.00222
N5 0.00090 -0.00105 -0.00184
N6 -0.00067 0.00047 0.00242
N7 -0.00062 -0.00007 0.00190
N8 0.00731 -0.00244 -0.01439
N9 -0.00008 -0.00055 -0.00126
K1 0.00017 0.00026 -0.00002
K2 0.00021 -0.00005 0.00017
K3 -0.00013 0.00008 0.00021
K4 0.00034 0.00036 0.00015
K5 -0.00032 -0.00001 0.00014
K6 -0.00010 0.00023 -0.00026
Rb1 -0.00007 0.00008 -0.00013
Rb2 -0.00006 -0.00030 -0.00003
Rb3 -0.00009 -0.00006 0.00003
Rb4 -0.00015 -0.00011 -0.00002
Rb5 -0.00009 -0.00023 -0.00003
Rb6 0.00002 0.00045 -0.00115
Rb7 0.00034 0.00002 0.00022
Cs1 0.00339 0.00257 -0.00478
Cs2 -0.00055 -0.00050 -0.00011
Cs3 0.00073 -0.00008 -0.00038
Cs4 -0.00162 0.00069 -0.00044
Cs5 -0.00205 0.00470 0.00111
Cs6 0.00224 0.00213 0.00311
Cs7 -0.00032 -0.00006 -0.00045
Tl1 0.00916 0.01090 -0.00680
Tl2 -0.00029 -0.00002 0.00027
Tl3 0.00846 0.01046 0.00807
Tl4 -0.00453 0.00016 0.00536
Tl5 -0.00067 -0.00040 0.00085
Tl6 -0.00225 0.00064 -0.00402
Tl7 -0.01163 -0.03190 -0.00285

Tl7 moved by 0.00021 -0.01500 0.00001
N1 0.00267 0.00199 -0.00250
N2 0.00205 0.00103 -0.00124
N3 -0.00863 0.00312 0.01747
N4 -0.00355 -0.00175 0.00248
N5 -0.00118 -0.00229 0.00274
N6 0.00221 0.00107 -0.00194
N7 -0.00121 -0.00043 0.00176
N8 0.00617 -0.00200 -0.01301
N9 0.00265 -0.00152 -0.00388
K1 0.00005 0.00007 0.00021
K2 -0.00031 0.00014 0.00006
K3 -0.00003 0.00009 0.00015
K4 -0.00028 0.00018 0.00054
K5 -0.00006 -0.00016 -0.00016
K6 0.00030 -0.00018 0.00009
Rb1 -0.00002 0.00006 -0.00018
Rb2 -0.00002 -0.00029 -0.00005
Rb3 -0.00012 -0.00002 0.00003
Rb4 -0.00018 -0.00015 -0.00002
Rb5 -0.00023 -0.00025 -0.00058
Rb6 -0.00019 0.00039 -0.00101
Rb7 0.00001 0.00011 -0.00007
Cs1 -0.00241 -0.00247 0.00412
Cs2 0.00044 0.00033 -0.00022
Cs3 -0.00070 -0.00032 -0.00017
Cs4 0.00103 -0.00078 0.00084
Cs5 0.00300 -0.00332 -0.00049
Cs6 -0.00229 -0.00243 -0.00316
Cs7 -0.00024 0.00039 -0.00073
Tl1 -0.00936 -0.01149 0.00663
Tl2 0.00024 -0.00013 -0.00001
Tl3 -0.00820 -0.00991 -0.00850
Tl4 0.00436 0.00002 -0.00572
Tl5 0.00015 -0.00034 -0.00038
Tl6 0.00194 -0.00007 0.00390
Tl7 0.01196 0.03130 0.00299

Tl7 moved by -0.00103 -0.00124 0.01491
N1 0.00409 0.00243 -0.00412
N2 0.00420 0.00082 -0.00382
N3 -0.00911 0.00308 0.01741
N4 -0.00520 -0.00211 0.00479
N5 0.00081 -0.00168 -0.00073
N6 0.00042 0.00051 0.00144
N7 -0.00324 -0.00015 0.00472
N8 0.00651 -0.00210 -0.01297
N9 0.00214 -0.00124 -0.00348
K1 -0.00009 0.00005 0.00045
K2 -0.00001 0.00006 0.00019
K3 0.00007 0.00017 0.00041
K4 -0.00012 0.00034 0.00056
K5 -0.00007 -0.00015 -0.00038
K6 0.00017 0.00004 0.00033
Rb1 -0.00002 0.00005 -0.00010
Rb2 -0.00002 -0.00030 -0.00003
Rb3 -0.00009 -0.00006 -0.00005
Rb4 -0.00021 -0.00010 0.00003
Rb5 -0.00028 -0.00041 -0.00055
Rb6 -0.00009 0.00055 -0.00110
Rb7 0.00015 0.00015 0.00021
Cs1 -0.00428 -0.00440 0.00609
Cs2 -0.00018 -0.00001 -0.00019
Cs3 -0.00113 -0.00031 -0.00097
Cs4 0.00021 -0.00023 -0.00018
Cs5 0.00043 0.00163 -0.00052
Cs6 0.00305 0.00252 0.00311
Cs7 -0.00015 0.00039 -0.00079
Tl1 -0.00909 -0.01223 0.00762
Tl2 0.00039 0.00044 0.00043
Tl3 0.00718 0.00968 0.00767
Tl4 -0.00882 0.00600 0.01646
Tl5 -0.00098 -0.00058 -0.00019
Tl6 0.00384 -0.00327 0.01375
Tl7 0.00957 0.00043 -0.05550

Tl7 moved by 0.00103 0.00124 -0.01491
N1 0.00046 0.00105 -0.00030
N2 -0.00063 0.00154 0.00146
N3 -0.00765 0.00273 0.01583
N4 -0.00054 -0.00152 -0.00013
N5 -0.00113 -0.00169 0.00170
N6 0.00119 0.00104 -0.00107
N7 0.00141 -0.00033 -0.00108
N8 0.00698 -0.00234 -0.01444
N9 0.00043 -0.00082 -0.00163
K1 0.00031 0.00029 -0.00026
K2 -0.00008 0.00002 0.00002
K3 -0.00024 0.00000 -0.00005
K4 0.00019 0.00020 0.00013
K5 -0.00032 -0.00002 0.00035
K6 0.00002 0.00001 -0.00052
Rb1 -0.00008 0.00009 -0.00021
Rb2 -0.00005 -0.00029 -0.00004
Rb3 -0.00012 -0.00001 0.00011
Rb4 -0.00012 -0.00017 -0.00007
Rb5 -0.00003 -0.00006 -0.00007
Rb6 -0.00008 0.00029 -0.00107
Rb7 0.00020 -0.00002 -0.00007
Cs1 0.00515 0.00437 -0.00664
Cs2 0.00006 -0.00015 -0.00014
Cs3 0.00116 -0.00009 0.00045
Cs4 -0.00086 0.00019 0.00058
Cs5 0.00063 -0.00046 0.00113
Cs6 -0.00306 -0.00275 -0.00314
Cs7 -0.00041 -0.00006 -0.00039
Tl1 0.00884 0.01176 -0.00755
Tl2 -0.00046 -0.00062 -0.00015
Tl3 -0.00685 -0.00916 -0.00777
Tl4 0.00908 -0.00622 -0.01740
Tl5 0.00049 -0.00013 0.00065
Tl6 -0.00438 0.00413 -0.01443
Tl7 -0.00947 -0.00080 0.05619
```

### The modes' shifts

Each relaxed mode's eigenvector was applied to the two cells' dynamical matrices, which gives its frequency in each to first order and keeps the modes paired. The bulk modulus from the two cells is 0.1413/0.02400 = 5.9 GPa. For the highest mode the slope is (2105.86 − 2103.98)/0.1413 = 13.30 cm⁻¹ per GPa, and its Grüneisen parameter, the modulus times the slope over the frequency, is 5.9 × 13.30/2106.9 = 0.04. An error bar is half the difference between the slopes from squeezing and from stretching, so it holds both the noise and the curvature.

| cm⁻¹ | Symmetry | Squeezed | Stretched | Slope (cm⁻¹ per GPa) | Grüneisen parameter | Kinetic energy and motion |
| --- | --- | --- | --- | --- | --- | --- |
| 10.17 | A | 10.36 | 10.26 | 0.70 ± 1.88 | 0.41 | Rb 75% |
| 11.71 | A | 11.76 | 11.71 | 0.37 ± 0.34 | 0.19 | Rb 75% |
| 14.55 | A | 14.62 | 14.55 | 0.51 ± 0.61 | 0.21 | Tl 39%, Cs 27%, Rb 22% |
| 16.68 | A | 16.77 | 16.72 | 0.37 ± 0.90 | 0.13 | Rb 39%, Cs 32%, Tl 17% |
| 17.11 | A | 17.17 | 17.06 | 0.76 ± 0.14 | 0.26 | Rb 35%, K 23%, Tl 20% |
| 20.75 | A | 21.08 | 20.69 | 2.79 ± 1.91 | 0.79 | Cs 35%, Tl 29%, Rb 26% |
| 22.55 | A | 22.78 | 22.38 | 2.85 ± 0.32 | 0.74 | Rb 48%, Tl 20%, Cs 16% |
| 23.27 | A | 23.68 | 23.36 | 2.29 ± 3.58 | 0.58 | Rb 46%, Tl 22%, K 15% |
| 24.77 | A | 25.17 | 24.46 | 5.04 ± 0.62 | 1.20 | Rb 34%, Tl 27%, Cs 27% |
| 25.57 | A | 25.92 | 25.25 | 4.70 ± 0.11 | 1.08 | Rb 45%, Cs 21%, Tl 16% |
| 27.21 | A | 27.51 | 26.93 | 4.10 ± 0.14 | 0.89 | Rb 38%, Tl 27%, Cs 23% |
| 28.00 | A | 28.48 | 27.59 | 6.36 ± 0.48 | 1.34 | Rb 77% |
| 28.48 | A | 28.83 | 28.18 | 4.64 ± 0.32 | 0.96 | Rb 54%, Cs 33% |
| 28.86 | A | 29.03 | 28.82 | 1.47 ± 0.98 | 0.30 | Rb 50%, Cs 28%, Tl 15% |
| 29.24 | A | 29.55 | 28.99 | 4.00 ± 0.46 | 0.81 | Cs 63%, Tl 15% |
| 30.18 | A | 30.51 | 29.85 | 4.71 ± 0.05 | 0.92 | Rb 62%, Cs 18% |
| 31.51 | A | 32.01 | 31.05 | 6.78 ± 0.20 | 1.27 | Rb 62%, Cs 23% |
| 32.30 | A | 32.86 | 31.87 | 7.00 ± 0.94 | 1.28 | Cs 53%, Rb 24% |
| 33.05 | A | 33.51 | 32.64 | 6.13 ± 0.34 | 1.09 | Cs 41%, Tl 29%, Rb 20% |
| 33.27 | A | 33.73 | 32.82 | 6.47 ± 0.10 | 1.15 | Cs 51%, Rb 24% |
| 33.48 | A | 33.96 | 33.01 | 6.72 ± 0.11 | 1.18 | Cs 40%, Tl 26%, Rb 23% |
| 34.36 | A | 34.84 | 34.07 | 5.42 ± 1.30 | 0.93 | Cs 51%, Rb 24%, Tl 19% |
| 35.36 | A | 35.75 | 35.04 | 5.02 ± 0.56 | 0.84 | Rb 58%, Cs 25% |
| 35.91 | A | 36.53 | 35.57 | 6.78 ± 1.86 | 1.11 | Cs 39%, Tl 32%, Rb 19% |
| 36.18 | A | 36.74 | 35.65 | 7.70 ± 0.23 | 1.25 | Rb 33%, Cs 32%, Tl 25% |
| 37.60 | A | 37.94 | 37.26 | 4.79 ± 0.02 | 0.75 | K 32%, Rb 25%, Tl 25% |
| 38.23 | A | 38.82 | 37.87 | 6.73 ± 1.57 | 1.04 | Rb 61%, Cs 25% |
| 39.42 | A | 39.85 | 39.02 | 5.88 ± 0.18 | 0.88 | Tl 49%, Cs 25% |
| 39.64 | A | 40.14 | 39.28 | 6.04 ± 1.05 | 0.90 | Tl 43%, Rb 27%, Cs 23% |
| 40.98 | A | 41.49 | 40.48 | 7.20 ± 0.12 | 1.03 | Cs 49%, Rb 24%, Tl 19% |
| 42.57 | A | 43.01 | 42.15 | 6.05 ± 0.18 | 0.84 | Cs 59%, Tl 17% |
| 43.98 | A | 44.26 | 43.71 | 3.91 ± 0.04 | 0.52 | Tl 51%, Cs 21%, K 18% |
| 44.33 | A | 44.72 | 43.96 | 5.39 ± 0.16 | 0.72 | Cs 36%, K 30%, Rb 20% |
| 45.13 | A | 45.58 | 44.71 | 6.13 ± 0.09 | 0.80 | Cs 37%, Tl 26%, Rb 24% |
| 45.66 | A | 46.05 | 45.28 | 5.43 ± 0.07 | 0.70 | Tl 47%, Cs 25% |
| 46.41 | A | 46.84 | 46.00 | 5.95 ± 0.04 | 0.75 | Cs 36%, K 24%, Tl 22% |
| 47.20 | A | 47.63 | 46.79 | 5.96 ± 0.24 | 0.74 | Cs 46%, Tl 31% |
| 47.75 | A | 48.10 | 47.43 | 4.71 ± 0.19 | 0.58 | Tl 35%, Rb 31%, Cs 26% |
| 48.88 | A | 49.37 | 48.41 | 6.77 ± 0.14 | 0.82 | Cs 58%, Rb 20% |
| 49.46 | A | 50.00 | 48.93 | 7.60 ± 0.03 | 0.90 | Tl 35%, Cs 32%, Rb 22% |
| 49.85 | A | 50.46 | 49.27 | 8.46 ± 0.20 | 1.00 | Cs 35%, Tl 33%, Rb 17% |
| 51.10 | A | 51.76 | 50.46 | 9.21 ± 0.11 | 1.06 | Rb 50%, Cs 32% |
| 51.40 | A | 51.97 | 50.84 | 7.97 ± 0.01 | 0.91 | Rb 48%, Cs 34% |
| 52.62 | A | 53.27 | 51.98 | 9.12 ± 0.04 | 1.02 | Rb 46%, Cs 35% |
| 53.40 | A | 53.92 | 52.91 | 7.10 ± 0.16 | 0.78 | Tl 47%, Cs 32% |
| 53.81 | A | 54.53 | 53.09 | 10.19 ± 0.08 | 1.12 | Rb 41%, Tl 34% |
| 54.55 | A | 55.34 | 53.78 | 11.03 ± 0.06 | 1.19 | Rb 68%, Cs 16% |
| 56.24 | A | 56.97 | 55.53 | 10.16 ± 0.09 | 1.06 | Cs 45%, K 20%, Tl 17% |
| 57.08 | A | 57.76 | 56.43 | 9.44 ± 0.23 | 0.97 | Cs 55%, Tl 27% |
| 57.41 | A | 58.05 | 56.82 | 8.72 ± 0.34 | 0.89 | Cs 30%, Rb 27%, K 26% |
| 58.10 | A | 58.72 | 57.50 | 8.69 ± 0.18 | 0.88 | K 36%, Cs 24%, Tl 22% |
| 59.99 | A | 60.57 | 59.44 | 8.01 ± 0.12 | 0.79 | K 41%, Cs 25%, Tl 22% |
| 60.85 | A | 61.58 | 60.12 | 10.30 ± 0.02 | 1.00 | Tl 33%, K 26%, Rb 22% |
| 61.64 | A | 62.31 | 60.98 | 9.45 ± 0.03 | 0.90 | Tl 38%, K 34%, Rb 17% |
| 62.05 | A | 62.78 | 61.33 | 10.28 ± 0.05 | 0.98 | K 33%, Rb 25%, Cs 22% |
| 63.97 | A | 64.63 | 63.32 | 9.30 ± 0.02 | 0.86 | Tl 41%, Cs 26%, K 25% |
| 64.23 | A | 64.80 | 63.66 | 8.07 ± 0.03 | 0.74 | Tl 66%, K 22% |
| 65.88 | A | 66.49 | 65.29 | 8.48 ± 0.01 | 0.76 | Cs 47%, Tl 23%, K 18% |
| 66.63 | A | 67.36 | 65.91 | 10.24 ± 0.06 | 0.90 | K 54%, Tl 28% |
| 68.41 | A | 69.33 | 67.51 | 12.88 ± 0.03 | 1.11 | K 44%, Cs 23%, Tl 18% |
| 69.08 | A | 69.84 | 68.32 | 10.79 ± 0.06 | 0.92 | Rb 27%, Cs 25%, Tl 24% |
| 70.75 | A | 71.47 | 70.02 | 10.25 ± 0.03 | 0.85 | Rb 33%, Cs 29%, Tl 19% |
| 71.38 | A | 72.05 | 70.70 | 9.57 ± 0.02 | 0.79 | Rb 30%, K 29%, Tl 21% |
| 72.04 | A | 72.87 | 71.22 | 11.73 ± 0.01 | 0.96 | K 58%, Cs 15% |
| 74.03 | A | 74.87 | 73.21 | 11.73 ± 0.03 | 0.93 | K 57%, Tl 20% |
| 76.33 | A | 77.08 | 75.59 | 10.52 ± 0.01 | 0.81 | K 54%, Tl 33% |
| 76.77 | A | 77.63 | 75.92 | 12.09 ± 0.03 | 0.93 | Tl 46%, K 29%, Cs 15% |
| 78.60 | A | 79.60 | 77.62 | 14.00 ± 0.08 | 1.05 | K 78% |
| 81.19 | A | 82.44 | 79.96 | 17.55 ± 0.07 | 1.27 | K 70%, Tl 25% |
| 83.21 | A | 84.14 | 82.32 | 12.88 ± 0.24 | 0.91 | K 57% |
| 85.70 | A | 86.73 | 84.69 | 14.44 ± 0.16 | 0.99 | K 40%, Tl 34% |
| 86.30 | A | 87.27 | 85.35 | 13.56 ± 0.11 | 0.93 | K 60%, Tl 19% |
| 89.52 | A | 91.36 | 87.76 | 25.51 ± 0.52 | 1.68 | N 75%; shifts N₂ groups |
| 90.29 | A | 91.15 | 89.45 | 11.99 ± 0.04 | 0.78 | K 48%, Tl 48% |
| 93.74 | A | 94.62 | 92.87 | 12.41 ± 0.04 | 0.78 | Tl 70%, K 27% |
| 95.63 | A | 96.31 | 94.95 | 9.58 ± 0.01 | 0.59 | Tl 89% |
| 100.33 | A | 101.44 | 99.23 | 15.67 ± 0.06 | 0.92 | Tl 51%, K 47% |
| 108.19 | A | 109.99 | 106.59 | 24.04 ± 1.22 | 1.31 | N 89%; shifts N₂ groups |
| 113.30 | A | 115.52 | 111.11 | 31.23 ± 0.06 | 1.62 | K 87% |
| 114.49 | A | 116.44 | 112.61 | 27.14 ± 0.35 | 1.40 | N 89%; shifts N₂ groups |
| 117.94 | A | 118.61 | 117.40 | 8.56 ± 0.91 | 0.43 | N 84%; shifts N₃ groups |
| 122.81 | A | 125.21 | 120.43 | 33.79 ± 0.10 | 1.62 | K 92% |
| 124.82 | A | 127.28 | 124.24 | 21.52 ± 13.23 | 1.02 | N 77%, K 16% |
| 131.28 | A | 133.87 | 129.33 | 32.14 ± 4.41 | 1.44 | N 85% |
| 134.45 | A | 136.98 | 132.04 | 34.97 ± 0.72 | 1.53 | N 80% |
| 138.65 | A | 141.31 | 136.63 | 33.14 ± 4.36 | 1.41 | N 92%; shifts N₂ groups |
| 141.29 | A | 143.39 | 139.83 | 25.18 ± 4.37 | 1.05 | N 93% |
| 147.46 | A | 149.35 | 146.35 | 21.23 ± 5.46 | 0.85 | N 93%; shifts N₂ groups |
| 158.85 | A | 161.78 | 158.34 | 24.40 ± 17.01 | 0.90 | N 96%; turns N₃ groups |
| 166.27 | A | 169.85 | 163.69 | 43.61 ± 6.87 | 1.54 | N 96%; turns N₂ groups |
| 170.93 | A | 172.64 | 169.47 | 22.48 ± 1.72 | 0.77 | N 93%; shifts N₂ groups |
| 173.25 | A | 175.29 | 171.26 | 28.56 ± 0.24 | 0.97 | N 94%; shifts N₂ groups |
| 194.32 | A | 195.74 | 193.15 | 18.31 ± 1.75 | 0.55 | N 97%; turns N₂ groups |
| 195.38 | A | 196.71 | 194.01 | 19.10 ± 0.32 | 0.58 | N 90%; shifts N₂ groups |
| 225.63 | A | 228.20 | 223.23 | 35.15 ± 1.05 | 0.92 | N 100%; turns N₂ groups |
| 269.34 | A | 270.63 | 268.32 | 16.34 ± 1.81 | 0.36 | N 100%; turns N₂ groups |
| 283.40 | A | 283.76 | 283.27 | 3.51 ± 1.58 | 0.07 | N 100%; turns N₂ groups |
| 342.66 | A | 345.26 | 340.13 | 36.31 ± 0.43 | 0.62 | N 100%; turns N₂ groups |
| 618.67 | A | 619.32 | 620.49 | -8.23 ± 17.51 | -0.08 | N 100%; bends N₃ groups |
| 633.63 | A | 633.40 | 634.73 | -9.39 ± 6.31 | -0.09 | N 100%; bends N₃ groups |
| 1358.28 | A | 1357.70 | 1356.52 | 8.37 ± 16.54 | 0.04 | N 100%; stretches N–N symmetrically |
| 1730.44 | A | 1729.66 | 1730.87 | -8.54 ± 2.34 | -0.03 | N 100%; stretches N–N |
| 1796.61 | A | 1795.13 | 1797.87 | -19.37 ± 1.45 | -0.06 | N 100%; stretches N–N |
| 1885.17 | A | 1881.78 | 1888.49 | -47.46 ± 0.28 | -0.15 | N 100%; stretches N–N |
| 2106.86 | A | 2105.86 | 2103.98 | 13.30 ± 27.52 | 0.04 | N 100%; stretches N–N out of phase |

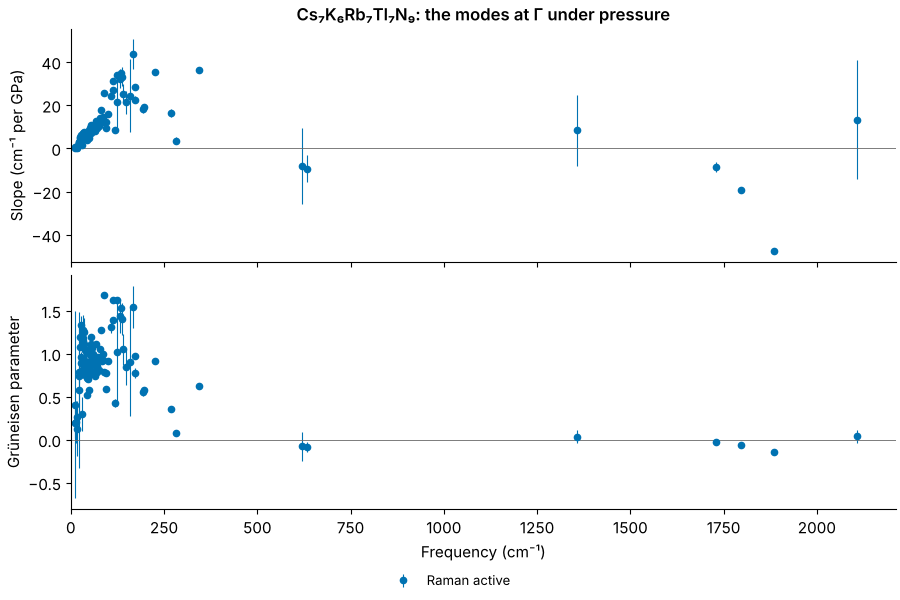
The slope with pressure (top) and the Grüneisen parameter (bottom) of each mode at Γ of polymorph S159 of Cs7K6Rb7Tl7N9. An error bar is half the difference between the slopes from squeezing and from stretching.

The error bars are numerical, and rounded up. They leave out the functional's own error, which is usually the larger, and all effects of temperature.


```
Our DFT code, r²SCAN+rVV10, the stress and forces of a strained cell: 36 atoms (P1 at rest), 5×5×2 k-points, 500 eV, 22 s (median of 12 runs) on one NVIDIA H100 GPU
Our DFT code, r²SCAN+rVV10, the forces in the squeezed cell: 36 atoms (P1 at rest), 4×4×2 k-points, 500 eV, 6 s (median of 217 runs) on one NVIDIA H100 GPU
Our DFT code, r²SCAN+rVV10, the forces in the stretched cell: 36 atoms (P1 at rest), 4×4×2 k-points, 500 eV, 6 s (median of 217 runs) on one NVIDIA H100 GPU
```

## Thermal expansion and heat capacity of polymorph S159

The phonons here are calculated in the learned interatomic potential that was used for the structure search.

A harmonic crystal doesn't expand. A real one does because its frequencies change with strain, so that straining it can lower the phonons' free energy at the cost of some elastic energy. Two routes are taken. The first expands to first order about the static structure, which gives every direction. The second finds the least of the free energy over several volumes, which also gives the bulk modulus against temperature, but it keeps the static shape of the cell at each volume. Neither includes the change of frequency that the phonons' own amplitudes bring.

### Polymorph S159

The structure (P1, 36 atoms) was taken from DFT and relaxed again in the learned potential, since phonons need a structure at rest in the forces that are used. Its volume went from 47.151 to 45.773 Å³ per atom, a change of −2.9%, and the furthest that an atom moved within the cell was 0.471 Å. The conventional cell is then a = 8.594, b = 8.909 and c = 21.671 Å, with α = 94.4°, β = 93.4° and γ = 93.5°.

The force constants come from moving each of the 36 atoms of the primitive cell by ±0.02 Å along three axes, in a supercell of 936 atoms whose shortest repeat is 36.0 Å. On a mesh of 10×10×4 wave vectors, which avoids Γ, the frequencies reach 62.48 THz and average 4.84 THz. The lowest is 0.08 THz, so none is imaginary.

The mesh's modes are spread as follows, per atom of the crystal. Each mode is divided among the elements by their shares of its kinetic energy.

| Frequency (THz) | All | N | K | Rb | Cs | Tl |
| --- | --- | --- | --- | --- | --- | --- |
| 0.00 to 2.08 | 1.7742 | 0.0386 | 0.2436 | 0.5412 | 0.5269 | 0.4239 |
| 2.08 to 4.17 | 0.7258 | 0.2236 | 0.2562 | 0.0392 | 0.0474 | 0.1594 |
| 4.17 to 6.25 | 0.1944 | 0.1828 | 0.0002 | 0.0028 | 0.0086 | 0.0000 |
| 6.25 to 8.33 | 0.0833 | 0.0829 | 0.0000 | 0.0001 | 0.0004 | 0.0000 |
| 10.42 to 12.50 | 0.0278 | 0.0278 | 0.0000 | 0.0000 | 0.0000 | 0.0000 |
| 18.75 to 20.83 | 0.0556 | 0.0555 | 0.0000 | 0.0000 | 0.0000 | 0.0000 |
| 39.58 to 41.66 | 0.0278 | 0.0278 | 0.0000 | 0.0000 | 0.0000 | 0.0000 |
| 49.99 to 52.08 | 0.0278 | 0.0278 | 0.0000 | 0.0000 | 0.0000 | 0.0000 |
| 52.08 to 54.16 | 0.0278 | 0.0278 | 0.0000 | 0.0000 | 0.0000 | 0.0000 |
| 54.16 to 56.24 | 0.0278 | 0.0278 | 0.0000 | 0.0000 | 0.0000 | 0.0000 |
| 60.41 to 62.49 | 0.0278 | 0.0278 | 0.0000 | 0.0000 | 0.0000 | 0.0000 |

#### Heat capacity and entropy

With x = hν/kT, a mode adds k·x²eˣ/(eˣ − 1)² to the heat capacity, k[x/(eˣ − 1) − ln(1 − e⁻ˣ)] to the entropy, and hν/2 + kT ln(1 − e⁻ˣ) to the free energy. These are averaged over the mesh, and given per atom. The mean square frequency is 144.30 THz², which corresponds to a Debye temperature of (h/k)·√(5⟨ν²⟩/3) = 744 K.

| T (K) | Free energy (meV) | Energy (meV) | Entropy (k) | Cv (k) | Cv (J/(g K)) |
| --- | --- | --- | --- | --- | --- |
| 0 | 30.03 | 30.03 | 0.0000 | 0.0000 | 0.0000 |
| 30 | 29.08 | 31.68 | 1.0067 | 1.4294 | 0.1289 |
| 40 | 28.01 | 33.06 | 1.4666 | 1.7629 | 0.1589 |
| 50 | 26.56 | 34.69 | 1.8864 | 1.9950 | 0.1799 |
| 75 | 21.51 | 39.40 | 2.7675 | 2.3315 | 0.2102 |
| 100 | 14.77 | 44.62 | 3.4637 | 2.4994 | 0.2253 |
| 125 | 6.68 | 50.11 | 4.0326 | 2.5947 | 0.2339 |
| 150 | −2.54 | 55.77 | 4.5113 | 2.6546 | 0.2393 |
| 200 | −23.72 | 67.38 | 5.2857 | 2.7251 | 0.2457 |
| 250 | −47.86 | 79.21 | 5.8985 | 2.7653 | 0.2493 |
| 300 | −74.40 | 91.19 | 6.4052 | 2.7921 | 0.2517 |
| 350 | −102.95 | 103.26 | 6.8371 | 2.8122 | 0.2535 |
| 400 | −133.24 | 115.42 | 7.2138 | 2.8287 | 0.2550 |
| 450 | −165.05 | 127.64 | 7.5478 | 2.8432 | 0.2563 |
| 500 | −198.23 | 139.92 | 7.8480 | 2.8562 | 0.2575 |
| 600 | −268.18 | 164.63 | 8.3708 | 2.8789 | 0.2596 |
| 700 | −342.28 | 189.52 | 8.8161 | 2.8978 | 0.2613 |
| 800 | −419.96 | 214.56 | 9.2041 | 2.9134 | 0.2627 |
| 900 | −500.78 | 239.73 | 9.5480 | 2.9262 | 0.2638 |
| 1000 | −584.41 | 264.99 | 9.8569 | 2.9366 | 0.2648 |

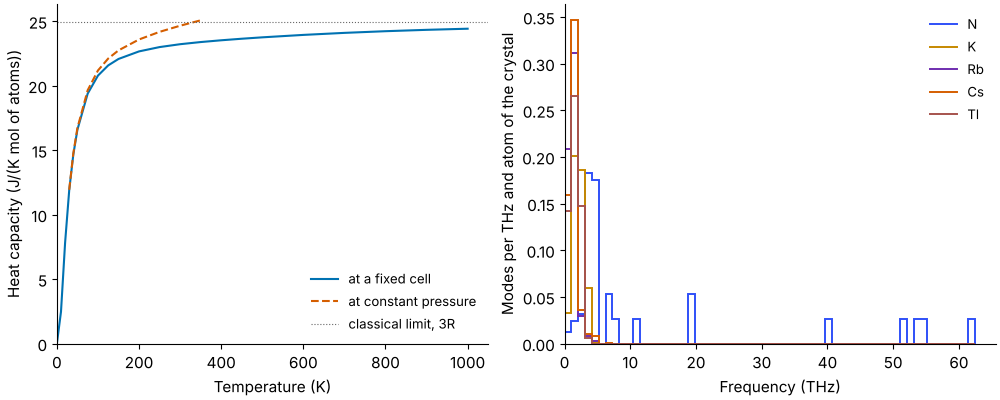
The lattice's heat capacity in S159 (left), and the density of the phonons from which it comes, divided among the elements by their shares of each mode's kinetic energy (right). The curve at constant pressure ends before the strain from warming passes 1.7% in the mean or 3% in one direction.

#### Stiffness

The cell was strained by ±0.6% in each of the six Voigt directions, with shears as engineering strains, and its atoms were relaxed each time. x, y and z are the Cartesian axes in which the conventional cell's unit vectors are a = (1.000, −0.023, 0.003), b = (−0.039, 0.999, 0.000), c = (−0.064, −0.080, 0.995). Stresses are in GPa, and positive in tension.

| Strain | xx | yy | zz | yz | xz | xy | Energy (meV/atom) | Largest shift (Å) |
| --- | --- | --- | --- | --- | --- | --- | --- | --- |
| +xx | 0.077 | 0.025 | 0.025 | 0.000 | −0.001 | −0.005 | 0.067 | 0.018 |
| −xx | −0.079 | −0.027 | −0.026 | 0.000 | 0.001 | 0.004 | 0.068 | 0.019 |
| +yy | 0.025 | 0.066 | 0.026 | 0.000 | 0.001 | −0.001 | 0.058 | 0.028 |
| −yy | −0.026 | −0.072 | −0.027 | 0.000 | −0.001 | 0.001 | 0.062 | 0.026 |
| +zz | 0.025 | 0.025 | 0.064 | −0.002 | 0.000 | 0.000 | 0.057 | 0.025 |
| −zz | −0.027 | −0.028 | −0.071 | 0.000 | 0.001 | 0.000 | 0.061 | 0.020 |
| +yz | 0.000 | 0.000 | −0.001 | 0.012 | 0.000 | 0.000 | 0.011 | 0.028 |
| −yz | 0.000 | −0.001 | 0.001 | −0.012 | 0.001 | 0.000 | 0.011 | 0.028 |
| +xz | −0.002 | 0.001 | −0.002 | −0.001 | 0.012 | 0.001 | 0.011 | 0.033 |
| −xz | 0.001 | −0.003 | 0.001 | 0.001 | −0.013 | −0.001 | 0.011 | 0.028 |
| +xy | −0.005 | −0.001 | 0.000 | 0.000 | 0.001 | 0.013 | 0.011 | 0.024 |
| −xy | 0.004 | 0.001 | 0.000 | 0.000 | −0.001 | −0.013 | 0.011 | 0.024 |

Each column of the stiffness is the difference between two such stresses over 0.012. So C₁₁ = (0.077 − (−0.079))/0.012 = 13.0 GPa. Making the matrix symmetric and giving it the relaxed structure's symmetry changes no entry by more than 0.1 GPa.

| C (GPa) | xx | yy | zz | yz | xz | xy |
| --- | --- | --- | --- | --- | --- | --- |
| xx | 13.0 | 4.3 | 4.3 | 0.0 | −0.2 | −0.8 |
| yy | 4.3 | 11.5 | 4.4 | 0.0 | 0.3 | −0.2 |
| zz | 4.3 | 4.4 | 11.2 | −0.2 | −0.2 | 0.0 |
| yz | 0.0 | 0.0 | −0.2 | 2.0 | −0.1 | −0.1 |
| xz | −0.2 | 0.3 | −0.2 | −0.1 | 2.1 | 0.1 |
| xy | −0.8 | −0.2 | 0.0 | −0.1 | 0.1 | 2.2 |

Its least eigenvalue is 1.9 GPa, so it resists every strain. Its inverse is the compliance S, and one over the sum of S's upper left nine entries is the static bulk modulus under even pressure, 6.8 GPa.

#### Grüneisen parameters

The force constants were calculated again in each of the twelve strained cells. A mode with eigenvector e and angular frequency ω then has γᵢ = −⟨e|∂D/∂εᵢ|e⟩/(2ω²) = −∂ln ω/∂εᵢ, where D is the dynamical matrix, and its volume parameter is the mean of γ along x, y and z. The optical modes at Γ are these. Modes within 0.005 THz share their mean. No separate long-range electric term is added to the phonons, so the splitting of longitudinal from transverse optical modes is missing at Γ and rough near it.

| Mode | THz | Mostly | γ xx | γ yy | γ zz | γ volume |
| --- | --- | --- | --- | --- | --- | --- |
| 4 | 0.36 | Rb 38% | 2.58 | −5.15 | 5.43 | 0.95 |
| 5 | 0.41 | Rb 58% | 1.05 | −1.14 | 3.75 | 1.22 |
| 6 | 0.43 | Rb 63% | 0.84 | 0.30 | 2.71 | 1.28 |
| 7 | 0.51 | Cs 38% | 2.58 | −3.14 | 1.54 | 0.33 |
| 8 | 0.55 | Tl 28% | 1.72 | −0.62 | 3.05 | 1.38 |
| 9 | 0.67 | Rb 34% | 1.82 | 1.08 | 1.32 | 1.41 |
| 10 | 0.69 | Rb 54% | 2.41 | 0.00 | 2.18 | 1.53 |
| 11 | 0.77 | Cs 34% | 2.01 | 0.07 | 2.14 | 1.41 |
| 12 | 0.78 | Rb 36% | 0.69 | 1.65 | 1.45 | 1.26 |
| 13 | 0.80 | Rb 85% | 3.79 | 0.89 | 1.26 | 1.98 |
| 14 | 0.83 | Rb 49% | 0.49 | −0.02 | 0.99 | 0.49 |
| 15 | 0.89 | Rb 55% | 2.07 | 0.64 | 3.71 | 2.14 |
| 16 | 0.92 | Rb 68% | 1.94 | 1.44 | 3.16 | 2.18 |
| 17 | 0.94 | Cs 47% | 1.03 | 1.57 | 1.79 | 1.46 |
| 18 | 0.95 | Cs 40% | 2.45 | 0.18 | 2.66 | 1.76 |
| 19 | 0.96 | Rb 44% | 1.18 | 0.56 | 4.04 | 1.93 |
| 20 | 0.97 | Rb 49% | 0.79 | 0.18 | 1.24 | 0.74 |
| 21 | 1.01 | Cs 34% | 1.03 | 1.10 | 1.23 | 1.12 |
| 22 | 1.05 | Cs 47% | 1.74 | 0.74 | 1.34 | 1.27 |
| 23 | 1.06 | Rb 44% | 1.37 | 1.01 | 1.87 | 1.42 |
| 24 | 1.08 | Cs 41% | 1.36 | 1.82 | 0.88 | 1.35 |
| 25 | 1.10 | Cs 57% | 0.72 | 0.57 | 1.08 | 0.79 |
| 26 | 1.12 | Cs 44% | 0.89 | 0.70 | 0.82 | 0.80 |
| 27 | 1.14 | Cs 60% | 1.55 | 0.98 | 1.74 | 1.42 |
| 28 | 1.16 | Rb 39% | 1.28 | 0.92 | 1.12 | 1.11 |
| 29 | 1.20 | Cs 29% | 0.97 | 1.40 | 1.95 | 1.44 |
| 30 | 1.20 | Tl 47% | 1.54 | 1.36 | 0.75 | 1.22 |
| 31 | 1.22 | Tl 31% | 1.17 | 0.65 | 1.22 | 1.01 |
| 32 | 1.24 | Cs 42% | 1.21 | 1.52 | 1.47 | 1.40 |
| 33 | 1.28 | Cs 41% | 0.67 | 0.83 | 0.46 | 0.65 |
| 34 | 1.29 | Rb 59% | 1.66 | 0.57 | 1.97 | 1.40 |
| 35 | 1.34 | Tl 41% | 1.18 | 1.09 | 0.61 | 0.96 |
| 36 | 1.35 | Cs 29% | 1.46 | 1.25 | 1.65 | 1.45 |
| 37 | 1.37 | Cs 41% | 1.11 | 1.17 | 0.94 | 1.07 |
| 38 | 1.41 | Tl 40% | 0.80 | 1.35 | 1.17 | 1.11 |
| 39 | 1.41 | Rb 32% | 0.74 | 1.35 | 1.23 | 1.11 |
| 40 | 1.44 | Tl 33% | 1.20 | 1.10 | 1.52 | 1.27 |
| 41 | 1.46 | Rb 45% | 0.97 | 1.20 | 0.53 | 0.90 |
| 42 | 1.47 | Cs 33% | 0.68 | 1.14 | 0.93 | 0.92 |
| 43 | 1.49 | Cs 33% | 0.69 | 0.65 | 1.59 | 0.98 |
| 44 | 1.53 | Cs 49% | 1.11 | 1.90 | 0.97 | 1.33 |
| 45 | 1.57 | Cs 42% | 1.04 | 1.53 | 1.40 | 1.32 |
| 46 | 1.58 | Cs 42% | 1.22 | 1.92 | 0.96 | 1.36 |
| 47 | 1.62 | Rb 31% | 1.04 | 1.59 | 1.07 | 1.23 |
| 48 | 1.63 | Cs 34% | 0.97 | 1.38 | 1.30 | 1.22 |
| 49 | 1.66 | Rb 58% | 1.07 | 1.67 | 1.59 | 1.45 |
| 50 | 1.67 | Rb 42% | 1.13 | 0.99 | 1.33 | 1.15 |
| 51 | 1.70 | Rb 47% | 1.22 | 1.25 | 1.42 | 1.30 |
| 52 | 1.72 | Rb 35% | 1.58 | 1.54 | 1.25 | 1.46 |
| 53 | 1.74 | Cs 38% | 0.96 | 0.95 | 0.88 | 0.93 |
| 54 | 1.78 | Cs 33% | 0.65 | 1.07 | 1.05 | 0.93 |
| 55 | 1.83 | K 32% | 0.70 | 1.29 | 0.97 | 0.99 |
| 56 | 1.84 | K 47% | 0.98 | 1.21 | 0.96 | 1.05 |
| 57 | 1.86 | K 39% | 1.04 | 1.66 | 1.13 | 1.28 |
| 58 | 1.91 | Tl 42% | 0.83 | 1.15 | 0.77 | 0.92 |
| 59 | 1.95 | K 38% | 0.74 | 0.91 | 0.52 | 0.72 |
| 60 | 1.96 | Tl 46% | 1.03 | 1.11 | 0.98 | 1.04 |
| 61 | 1.98 | Tl 46% | 0.57 | 1.02 | 0.76 | 0.78 |
| 62 | 2.05 | K 29% | 1.11 | 1.04 | 1.55 | 1.24 |
| 63 | 2.08 | Tl 36% | 1.52 | 1.08 | 1.13 | 1.24 |
| 64 | 2.09 | K 55% | 1.52 | 1.08 | 1.13 | 1.24 |
| 65 | 2.13 | K 30% | 1.56 | 1.41 | 1.01 | 1.33 |
| 66 | 2.17 | K 67% | 1.69 | 1.13 | 0.61 | 1.14 |
| 67 | 2.18 | K 40% | 1.16 | 1.36 | 1.13 | 1.22 |
| 68 | 2.26 | Tl 37% | 0.66 | 1.14 | 0.82 | 0.87 |
| 69 | 2.30 | K 46% | 1.05 | 1.37 | 0.68 | 1.04 |
| 70 | 2.35 | K 51% | 1.27 | 1.16 | 0.90 | 1.11 |
| 71 | 2.41 | K 68% | 0.85 | 1.82 | 0.76 | 1.14 |
| 72 | 2.54 | K 44% | 1.63 | 0.70 | 1.13 | 1.16 |
| 73 | 2.55 | K 68% | 1.19 | 0.78 | 1.49 | 1.15 |
| 74 | 2.61 | K 47% | 1.29 | 0.85 | 1.08 | 1.07 |
| 75 | 2.66 | K 68% | 1.27 | 0.72 | 1.22 | 1.07 |
| 76 | 2.73 | Tl 47% | 1.26 | 0.93 | 1.09 | 1.10 |
| 77 | 2.77 | N 78% | 1.52 | 3.68 | 2.46 | 2.55 |
| 78 | 2.88 | Tl 61% | 0.64 | 0.92 | 1.13 | 0.90 |
| 79 | 2.99 | Tl 88% | 0.99 | 0.76 | 0.39 | 0.72 |
| 80 | 3.11 | K 52% | 0.95 | 0.79 | 1.33 | 1.02 |
| 81 | 3.23 | N 77% | 2.04 | 1.97 | 2.35 | 2.12 |
| 82 | 3.34 | N 72% | 1.90 | 1.43 | 3.42 | 2.25 |
| 83 | 3.51 | K 88% | 4.14 | 0.98 | 0.80 | 1.98 |
| 84 | 3.54 | N 89% | 0.79 | 1.26 | 0.57 | 0.87 |
| 85 | 3.64 | N 87% | 1.83 | 1.01 | 0.66 | 1.17 |
| 86 | 3.70 | K 92% | 1.14 | 3.93 | 0.26 | 1.78 |
| 87 | 3.83 | N 82% | 1.26 | 1.83 | 1.29 | 1.46 |
| 88 | 3.95 | N 91% | 1.85 | 1.17 | 0.65 | 1.22 |
| 89 | 3.99 | N 92% | 0.86 | 1.86 | 1.05 | 1.26 |
| 90 | 4.11 | N 94% | 1.00 | 1.39 | 1.26 | 1.22 |
| 91 | 4.19 | N 93% | 0.97 | 2.46 | 0.91 | 1.45 |
| 92 | 4.35 | N 93% | 1.04 | 1.44 | 0.60 | 1.02 |
| 93 | 4.42 | N 93% | 1.12 | 2.17 | 1.35 | 1.55 |
| 94 | 4.49 | N 93% | 0.81 | 1.62 | 0.57 | 1.00 |
| 95 | 4.66 | N 96% | 1.11 | 1.91 | 0.83 | 1.28 |
| 96 | 4.86 | N 94% | 1.87 | 1.22 | 1.01 | 1.37 |
| 97 | 4.96 | N 97% | 1.46 | 2.12 | 0.99 | 1.52 |
| 98 | 6.43 | N 99% | 1.09 | 1.83 | 0.77 | 1.23 |
| 99 | 6.81 | N 99% | −0.02 | 0.50 | 0.91 | 0.47 |
| 100 | 7.36 | N 100% | 1.34 | 2.15 | 1.16 | 1.55 |
| 101 | 10.48 | N 100% | 0.43 | 1.89 | 0.60 | 0.97 |
| 102 | 18.91 | N 100% | −0.04 | 0.03 | −0.06 | −0.03 |
| 103 | 19.35 | N 100% | 0.00 | 0.06 | 0.01 | 0.02 |
| 104 | 40.24 | N 100% | 0.05 | 0.05 | 0.09 | 0.07 |
| 105 | 51.21 | N 100% | 0.19 | 0.18 | 0.19 | 0.19 |
| 106 | 54.01 | N 100% | 0.10 | 0.19 | 0.12 | 0.14 |
| 107 | 55.13 | N 100% | 0.00 | 0.04 | 0.02 | 0.02 |
| 108 | 62.48 | N 100% | 0.05 | 0.06 | 0.08 | 0.06 |

Over the whole mesh, with the branches numbered by frequency at each wave vector:

| Branch | Range (THz) | Mean γ | Its standard deviation | Heat capacity at 300 K (k) | Mostly |
| --- | --- | --- | --- | --- | --- |
| 1 | 0.08 to 0.49 | 1.76 | 1.16 | 0.980 | Tl 54% |
| 2 | 0.10 to 0.55 | 1.21 | 0.58 | 1.000 | Tl 54% |
| 3 | 0.15 to 0.60 | 1.50 | 0.65 | 1.000 | Tl 43% |
| 4 | 0.32 to 0.64 | 1.31 | 0.47 | 0.999 | Tl 37% |
| 5 | 0.37 to 0.65 | 1.18 | 0.38 | 0.999 | Rb 36% |
| 6 | 0.44 to 0.69 | 1.30 | 0.50 | 0.999 | Rb 42% |
| 7 | 0.52 to 0.71 | 1.34 | 0.55 | 0.999 | Rb 46% |
| 8 | 0.56 to 0.74 | 1.34 | 0.39 | 0.999 | Rb 38% |
| 9 | 0.64 to 0.77 | 1.42 | 0.33 | 0.999 | Rb 41% |
| 10 | 0.67 to 0.79 | 1.49 | 0.34 | 0.999 | Rb 47% |
| 11 | 0.70 to 0.82 | 1.56 | 0.37 | 0.999 | Rb 43% |
| 12 | 0.75 to 0.86 | 1.76 | 0.51 | 0.999 | Rb 42% |
| 13 | 0.79 to 0.88 | 1.68 | 0.41 | 0.999 | Rb 43% |
| 14 | 0.83 to 0.90 | 1.45 | 0.40 | 0.998 | Rb 42% |
| 15 | 0.85 to 0.92 | 1.52 | 0.36 | 0.998 | Rb 45% |
| 16 | 0.89 to 0.95 | 1.55 | 0.33 | 0.998 | Rb 45% |
| 17 | 0.91 to 0.98 | 1.46 | 0.24 | 0.998 | Rb 40% |
| 18 | 0.94 to 1.01 | 1.41 | 0.24 | 0.998 | Cs 40% |
| 19 | 0.96 to 1.03 | 1.41 | 0.26 | 0.998 | Rb 40% |
| 20 | 0.98 to 1.06 | 1.42 | 0.28 | 0.998 | Rb 41% |
| 21 | 1.01 to 1.08 | 1.35 | 0.22 | 0.998 | Rb 39% |
| 22 | 1.03 to 1.11 | 1.27 | 0.18 | 0.998 | Rb 38% |
| 23 | 1.05 to 1.12 | 1.20 | 0.19 | 0.998 | Rb 38% |
| 24 | 1.08 to 1.14 | 1.26 | 0.17 | 0.997 | Cs 37% |
| 25 | 1.09 to 1.15 | 1.24 | 0.17 | 0.997 | Cs 38% |
| 26 | 1.12 to 1.18 | 1.27 | 0.19 | 0.997 | Cs 41% |
| 27 | 1.14 to 1.20 | 1.24 | 0.19 | 0.997 | Cs 38% |
| 28 | 1.15 to 1.23 | 1.16 | 0.20 | 0.997 | Cs 37% |
| 29 | 1.18 to 1.24 | 1.18 | 0.15 | 0.997 | Cs 32% |
| 30 | 1.20 to 1.25 | 1.17 | 0.17 | 0.997 | Cs 33% |
| 31 | 1.22 to 1.27 | 1.22 | 0.15 | 0.997 | Cs 34% |
| 32 | 1.23 to 1.31 | 1.25 | 0.15 | 0.997 | Cs 34% |
| 33 | 1.25 to 1.32 | 1.29 | 0.16 | 0.996 | Rb 37% |
| 34 | 1.29 to 1.34 | 1.24 | 0.16 | 0.996 | Cs 36% |
| 35 | 1.30 to 1.36 | 1.24 | 0.22 | 0.996 | Cs 36% |
| 36 | 1.32 to 1.38 | 1.24 | 0.18 | 0.996 | Cs 35% |
| 37 | 1.36 to 1.40 | 1.22 | 0.16 | 0.996 | Cs 33% |
| 38 | 1.37 to 1.42 | 1.19 | 0.12 | 0.996 | Rb 32% |
| 39 | 1.39 to 1.44 | 1.14 | 0.12 | 0.996 | Cs 31% |
| 40 | 1.42 to 1.46 | 1.15 | 0.14 | 0.996 | Cs 33% |
| 41 | 1.44 to 1.49 | 1.14 | 0.14 | 0.995 | Rb 33% |
| 42 | 1.46 to 1.51 | 1.13 | 0.12 | 0.995 | Cs 30% |
| 43 | 1.48 to 1.52 | 1.21 | 0.17 | 0.995 | Cs 31% |
| 44 | 1.51 to 1.54 | 1.23 | 0.14 | 0.995 | Cs 34% |
| 45 | 1.53 to 1.58 | 1.25 | 0.12 | 0.995 | Cs 34% |
| 46 | 1.56 to 1.61 | 1.34 | 0.13 | 0.995 | Rb 36% |
| 47 | 1.58 to 1.64 | 1.30 | 0.11 | 0.995 | Rb 33% |
| 48 | 1.60 to 1.66 | 1.32 | 0.12 | 0.994 | Rb 32% |
| 49 | 1.62 to 1.67 | 1.28 | 0.13 | 0.994 | Cs 29% |
| 50 | 1.65 to 1.71 | 1.28 | 0.17 | 0.994 | Rb 32% |
| 51 | 1.67 to 1.73 | 1.19 | 0.14 | 0.994 | Tl 29% |
| 52 | 1.71 to 1.74 | 1.14 | 0.16 | 0.994 | Tl 29% |
| 53 | 1.73 to 1.77 | 1.09 | 0.14 | 0.994 | Tl 29% |
| 54 | 1.74 to 1.79 | 1.04 | 0.14 | 0.993 | Cs 34% |
| 55 | 1.77 to 1.83 | 1.01 | 0.09 | 0.993 | Cs 29% |
| 56 | 1.80 to 1.85 | 1.03 | 0.09 | 0.993 | Cs 30% |
| 57 | 1.82 to 1.87 | 1.02 | 0.12 | 0.993 | Cs 29% |
| 58 | 1.85 to 1.92 | 0.87 | 0.08 | 0.992 | K 44% |
| 59 | 1.89 to 1.95 | 0.89 | 0.08 | 0.992 | K 40% |
| 60 | 1.90 to 1.98 | 1.01 | 0.08 | 0.992 | Tl 46% |
| 61 | 1.95 to 2.01 | 1.02 | 0.17 | 0.992 | Tl 41% |
| 62 | 2.00 to 2.06 | 1.20 | 0.18 | 0.991 | K 43% |
| 63 | 2.02 to 2.08 | 1.30 | 0.14 | 0.991 | K 47% |
| 64 | 2.05 to 2.11 | 1.16 | 0.19 | 0.991 | K 38% |
| 65 | 2.08 to 2.13 | 1.09 | 0.14 | 0.991 | K 35% |
| 66 | 2.11 to 2.17 | 1.16 | 0.07 | 0.990 | K 41% |
| 67 | 2.15 to 2.20 | 1.16 | 0.05 | 0.990 | K 54% |
| 68 | 2.19 to 2.28 | 1.10 | 0.11 | 0.989 | K 54% |
| 69 | 2.28 to 2.32 | 1.00 | 0.10 | 0.989 | K 40% |
| 70 | 2.30 to 2.36 | 0.95 | 0.10 | 0.988 | Tl 47% |
| 71 | 2.37 to 2.45 | 1.16 | 0.07 | 0.988 | K 62% |
| 72 | 2.39 to 2.54 | 1.14 | 0.04 | 0.987 | K 54% |
| 73 | 2.47 to 2.56 | 1.13 | 0.06 | 0.987 | K 55% |
| 74 | 2.53 to 2.62 | 1.01 | 0.03 | 0.986 | K 58% |
| 75 | 2.63 to 2.69 | 0.96 | 0.08 | 0.985 | Tl 51% |
| 76 | 2.73 to 2.75 | 1.06 | 0.04 | 0.984 | K 56% |
| 77 | 2.77 to 2.80 | 2.51 | 0.05 | 0.984 | N 84% |
| 78 | 2.88 to 2.94 | 0.89 | 0.03 | 0.982 | Tl 64% |
| 79 | 2.94 to 2.99 | 0.80 | 0.07 | 0.981 | Tl 81% |
| 80 | 3.05 to 3.11 | 1.01 | 0.02 | 0.980 | K 50% |
| 81 | 3.15 to 3.23 | 2.06 | 0.04 | 0.979 | N 78% |
| 82 | 3.34 to 3.39 | 2.35 | 0.07 | 0.976 | N 71% |
| 83 | 3.51 to 3.55 | 1.91 | 0.04 | 0.974 | K 86% |
| 84 | 3.54 to 3.59 | 0.94 | 0.05 | 0.973 | N 86% |
| 85 | 3.62 to 3.64 | 1.06 | 0.06 | 0.972 | N 89% |
| 86 | 3.70 to 3.74 | 1.76 | 0.02 | 0.971 | K 91% |
| 87 | 3.80 to 3.83 | 1.64 | 0.06 | 0.970 | N 84% |
| 88 | 3.86 to 3.94 | 1.24 | 0.12 | 0.968 | N 91% |
| 89 | 3.98 to 4.05 | 1.22 | 0.07 | 0.966 | N 93% |
| 90 | 4.11 to 4.16 | 1.22 | 0.08 | 0.964 | N 93% |
| 91 | 4.19 to 4.26 | 1.21 | 0.15 | 0.963 | N 95% |
| 92 | 4.34 to 4.38 | 1.10 | 0.12 | 0.960 | N 93% |
| 93 | 4.41 to 4.42 | 1.52 | 0.05 | 0.959 | N 91% |
| 94 | 4.47 to 4.54 | 1.23 | 0.13 | 0.958 | N 94% |
| 95 | 4.55 to 4.66 | 1.35 | 0.08 | 0.956 | N 94% |
| 96 | 4.71 to 4.86 | 1.31 | 0.04 | 0.952 | N 94% |
| 97 | 4.96 to 5.01 | 1.51 | 0.03 | 0.949 | N 97% |
| 98 | 6.42 to 6.43 | 1.22 | 0.02 | 0.916 | N 99% |
| 99 | 6.81 to 6.83 | 0.50 | 0.01 | 0.906 | N 99% |
| 100 | 7.35 to 7.36 | 1.50 | 0.01 | 0.892 | N 100% |
| 101 | 10.48 to 10.49 | 0.97 | 0.00 | 0.795 | N 100% |
| 102 | 18.91 to 18.91 | −0.03 | 0.00 | 0.491 | N 100% |
| 103 | 19.35 to 19.35 | 0.02 | 0.00 | 0.476 | N 100% |
| 104 | 40.24 to 40.24 | 0.07 | 0.00 | 0.067 | N 100% |
| 105 | 51.21 to 51.45 | 0.19 | 0.00 | 0.018 | N 100% |
| 106 | 53.78 to 54.01 | 0.14 | 0.01 | 0.013 | N 100% |
| 107 | 55.10 to 55.13 | 0.02 | 0.00 | 0.012 | N 100% |
| 108 | 62.44 to 62.48 | 0.07 | 0.00 | 0.005 | N 100% |

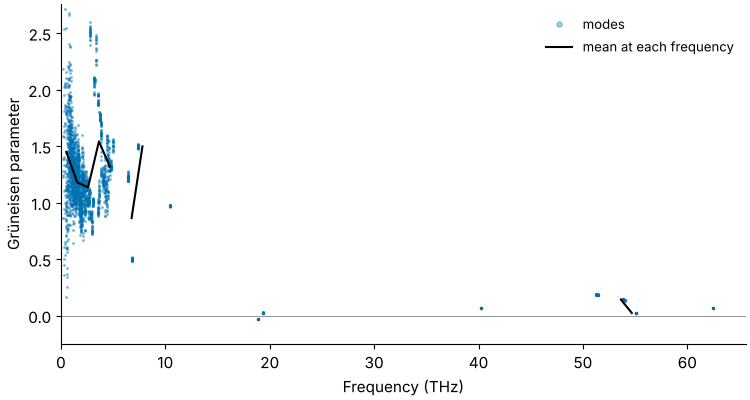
The volume Grüneisen parameters of 2,500 modes of S159 picked at random from the mesh, of which 10 lie outside the plot. A positive one softens as the crystal swells. Modes with a negative one hold 0.5% of the heat capacity at 300 K.

#### Expansion to first order

Warming at a fixed cell builds up a thermal pressure, positive in compression, whose slope with temperature is Σ c·γᵢ/V over the modes, where c is a mode's heat capacity. Letting the cell yield turns that into α = S·Σ c·γ/V. At 300 K, Cv = 2.7921 k per atom and V = 45.773 Å³ per atom, so Cv/V = 0.8422 MPa/K.

| Direction | γ, weighted by heat capacity | Thermal pressure's slope (MPa/K) | α (10⁻⁶/K) |
| --- | --- | --- | --- |
| xx | 1.258 | 1.059 | 46.95 |
| yy | 1.250 | 1.053 | 50.90 |
| zz | 1.257 | 1.058 | 57.76 |
| yz | 0.120 | 0.101 | 58.06 |
| xz | 0.093 | 0.079 | 41.57 |
| xy | −0.028 | −0.023 | 9.63 |

The first three add up to a volume coefficient of 155.6×10⁻⁶/K, and the shears are engineering strains. The tensor's principal values are 20.2, 43.7, 91.7×10⁻⁶/K. Zero-point motion alone swells the static cell by 0.89% in volume. The heat capacity at constant pressure adds T·V·α·C·α, which is 0.1724 k per atom at 300 K.

| T (K) | γ = αBV/Cv | α along a (10⁻⁶/K) | along b | along c | α volume | Volume over the static one (%) | Cp (J/(K mol of atoms)) |
| --- | --- | --- | --- | --- | --- | --- | --- |
| 30 | 1.295 | 26.55 | 17.35 | 30.99 | 82.12 | 1.001 | 11.929 |
| 40 | 1.284 | 31.89 | 24.09 | 36.69 | 100.42 | 1.093 | 14.743 |
| 50 | 1.279 | 35.58 | 29.37 | 40.39 | 113.23 | 1.200 | 16.720 |
| 75 | 1.275 | 40.83 | 37.90 | 45.27 | 131.90 | 1.509 | 19.648 |
| 100 | 1.273 | 43.33 | 42.55 | 47.46 | 141.18 | 1.852 | 21.179 |
| 125 | 1.272 | 44.66 | 45.28 | 48.60 | 146.35 | 2.212 | 22.105 |
| 150 | 1.269 | 45.43 | 47.01 | 49.26 | 149.49 | 2.582 | 22.736 |
| 200 | 1.265 | 46.24 | 48.95 | 49.94 | 152.92 | 3.339 | 23.582 |
| 250 | 1.260 | 46.63 | 49.96 | 50.27 | 154.63 | 4.108 | 24.173 |
| 300 | 1.256 | 46.84 | 50.55 | 50.45 | 155.60 | 4.884 | 24.648 |
| 350 | 1.252 | 46.97 | 50.92 | 50.57 | 156.22 | 5.664 | 25.067 |

Under 30 K the mesh is too coarse for the few modes that count. By 400 K the strain from warming has passed 1.7% in the mean or 3% in one direction, and a theory of first order gives no value.

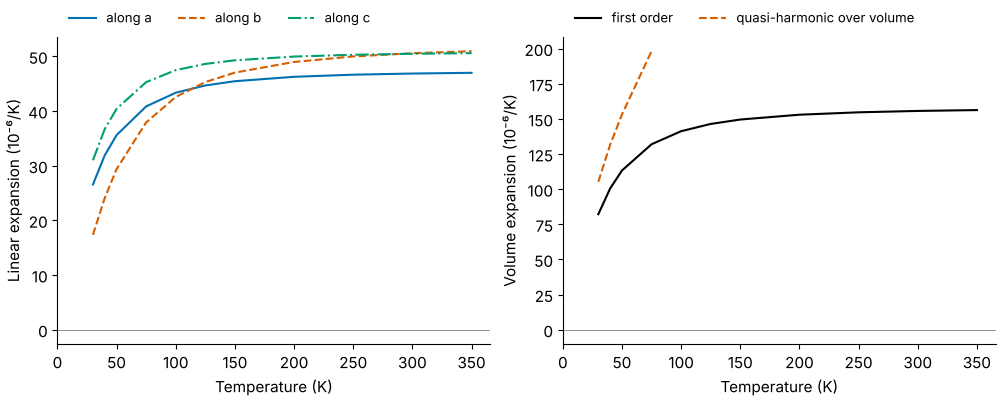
The coefficients of thermal expansion of S159, along the conventional cell's axes to first order (left) and of its volume (right). The first-order curves end before the strain from warming passes 1.7% in the mean or 3% in one direction. The quasi-harmonic curve ends where its least free energy leaves the volumes in the fit, or at 1,000 K.

#### The quasi-harmonic approximation over volume

At each of these volumes the cell's shape and the atoms were relaxed in the static potential, and the phonons were calculated again. Energies are in meV per atom, the static one being measured from the static minimum.

| Change (%) | Volume (Å³/atom) | Static energy | Static pressure (GPa) | Lowest mode (THz) | Mean (THz) | Phonons' free energy at 0 K | 300 K | 600 K | 900 K | In the fit |
| --- | --- | --- | --- | --- | --- | --- | --- | --- | --- | --- |
| −3.5 | 44.171 | 1.26 | 0.257 | 0.08 | 4.932 | 30.60 | −71.82 | −263.15 | −493.27 | yes |
| −2.0 | 44.858 | 0.40 | 0.143 | 0.09 | 4.894 | 30.36 | −72.80 | −265.05 | −496.11 | yes |
| −1.0 | 45.315 | 0.10 | 0.070 | 0.09 | 4.868 | 30.20 | −73.58 | −266.57 | −498.38 | yes |
| 0.0 | 45.773 | 0.00 | 0.000 | 0.09 | 4.841 | 30.03 | −74.37 | −268.11 | −500.68 | yes |
| 1.0 | 46.231 | 0.09 | −0.064 | 0.08 | 4.811 | 29.85 | −75.48 | −270.29 | −503.93 | yes |
| 2.0 | 46.689 | 0.36 | −0.124 | 0.08 | 4.783 | 29.67 | −76.40 | −272.09 | −506.60 | yes |
| 3.5 | 47.375 | 1.06 | −0.200 | 0.06i | 4.731 | 29.35 | −78.32 | −275.81 | −512.12 | no |
| 5.0 | 48.062 | 2.00 | −0.241 | 0.06 | 4.687 | 29.07 | −80.24 | −279.76 | −518.13 | no |
| 7.0 | 48.977 | 3.59 | −0.319 | 0.07 | 4.665 | 28.94 | −81.24 | −281.84 | −521.29 | no |
| 9.5 | 50.122 | 6.18 | −0.394 | 0.06 | 4.628 | 28.71 | −83.65 | −286.71 | −528.61 | no |

Modes that are imaginary or under 0.1 THz are left out of the sums, and take their entropy with them. So the fit uses the longest run of volumes round the static one in which a real lowest mode keeps a third of its frequency, the share that is left out changes by under 0.05%, the cell relaxed, and the results lie on smooth curves.

The static energy is fitted by a third-order Birch–Murnaghan curve, which gives the calculated pressures within 0.01 GPa, and the phonons' free energy by a parabola, which misses it at 300 K by at most 0.091 meV per atom. Their sum F is least at the equilibrium volume. There B = V·∂²F/∂V², α = (∂s/∂V)/B with s the entropy, and Cp = Cv + T·V·B·α².

| T (K) | Volume (Å³/atom) | B (GPa) | α volume (10⁻⁶/K) | The same to first order | Cp (J/(K mol of atoms)) |
| --- | --- | --- | --- | --- | --- |
| 0 | 46.2203 | 6.2 | 0.0 | 0.0 | 0.000 |
| 50 | 46.4085 | 5.7 | 153.1 | 113.2 | 16.914 |
| 75 | 46.6137 | 5.3 | 198.1 | 131.9 | 19.949 |

By 100 K the least free energy has left the volumes in the fit, and no value is given.

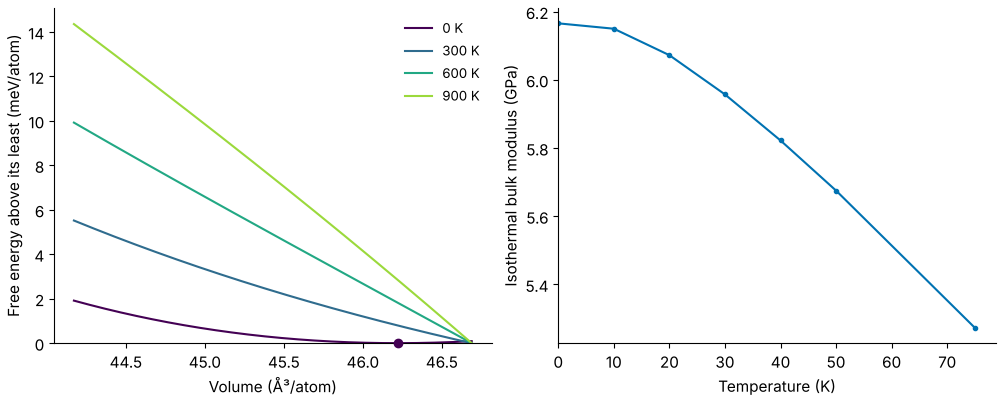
The fitted quasi-harmonic free energy of S159 against volume, each curve measured from its own lowest value, with a dot on each minimum that lies inside the range (left). The bulk modulus is the curvature at the minimum (right).

#### Error bars

The first-order calculation was repeated with a supercell of 360 atoms, a mesh of 8×8×4 and strains of ±1.0%. Its lowest mode is 0.10 THz. At 300 K the two runs give the following.

| Run | α along a (10⁻⁶/K) | along b | along c | α volume | γ = αBV/Cv | Static B (GPa) | Cp (J/(K mol of atoms)) | Entropy (J/(K mol of atoms)) |
| --- | --- | --- | --- | --- | --- | --- | --- | --- |
| Main | 46.84 | 50.55 | 50.45 | 155.60 | 1.26 | 6.80 | 24.65 | 53.26 |
| Repeated | 50.64 | 65.78 | 31.33 | 152.52 | 1.22 | 6.72 | 24.63 | 53.28 |

The potential was tested against r²SCAN+rVV10 in a cell of 36 atoms of S159, at rest and with every atom moved at random by about 0.06 Å along each axis, one way and then the opposite way. The part of the forces that changes sign is harmonic, and the part that keeps its sign is anharmonic.

| Part | DFT's rms force (eV/Å) | The potential's over DFT's, by least squares | Rms miss |
| --- | --- | --- | --- |
| Harmonic | 0.7302 | 0.97 | 7% |
| Anharmonic | 0.0991 | 0.93 | 9% |

Scaling each set of constants to match DFT gives a further row. The expansion goes as the cubic constants over the square of the harmonic ones, γ as their plain ratio, B as the harmonic ones, and the entropy as −1.5R times their logarithm.

| Value | Source | Arithmetic | Change |
| --- | --- | --- | --- |
| Volume expansion, first order (10⁻⁶/K) | supercell, mesh and strain | 152.52 − 155.60 | −3.08 |
| Volume expansion, first order (10⁻⁶/K) | the potential against DFT | 155.60 × (0.97²/0.93 − 1) | 1.82 |
| Grüneisen parameter, αBV/Cv | supercell, mesh and strain | 1.22 − 1.26 | −0.04 |
| Grüneisen parameter, αBV/Cv | the potential against DFT | 1.26 × (0.97/0.93 − 1) | 0.05 |
| Cp (J/(K mol of atoms)) | supercell, mesh and strain | 24.63 − 24.65 | −0.02 |
| Cp (J/(K mol of atoms)) | the expansion's bar | 2 × 3.58/155.60 × 1.43, which is Cp − Cv | 0.07 |
| Vibrational entropy (J/(K mol of atoms)) | supercell, mesh and strain | 53.28 − 53.26 | 0.02 |
| Vibrational entropy (J/(K mol of atoms)) | the potential against DFT | 1.5R × ln 0.97 | −0.38 |
| Static bulk modulus (GPa) | supercell, mesh and strain | 6.72 − 6.80 | −0.08 |
| Static bulk modulus (GPa) | the potential against DFT | 6.80 × (1/0.97 − 1) | 0.21 |

A value's bar is the root of the sum of the squares of its changes, and at least one in the last place that is printed.

### The polymorph's values

| At 300 K | Value | Error bar | The bar covers |
| --- | --- | --- | --- |
| Volume expansion, first order (10⁻⁶/K) | 155.6 | ±3.6 | supercell, mesh and strain; the potential against DFT |
| Grüneisen parameter, αBV/Cv | 1.26 | ±0.06 | supercell, mesh and strain; the potential against DFT |
| Cp (J/(K mol of atoms)) | 24.65 | ±0.07 | supercell, mesh and strain; the expansion's bar |
| Vibrational entropy (J/(K mol of atoms)) | 53.26 | ±0.38 | supercell, mesh and strain; the potential against DFT |
| Static bulk modulus (GPa) | 6.8 | ±0.2 | supercell, mesh and strain; the potential against DFT |
| Cp (J/(g K)) | 0.267 | ±0.001 | supercell, mesh and strain; the expansion's bar |
| Debye temperature of the hot limit, from the mean square frequency (K) | 744 | not calculated | nothing |

The linear expansion of S159 at 300 K, to first order and in 10⁻⁶/K, is:

| Run | Along a | Along b | Along c | Least principal value | Middle | Greatest |
| --- | --- | --- | --- | --- | --- | --- |
| Main | 46.8 | 50.5 | 50.5 | 20.2 | 43.7 | 91.7 |
| Repeated with other settings | 50.6 | 65.8 | 31.3 | 10.8 | 52.0 | 89.7 |

As a test, six supercells were drawn from the harmonic phonons' own distribution of displacements, with zero-point motion. This is the rms force that the harmonic constants miss in them, as a share of the whole, at the first of 100, 300 and 600 K where it passes 40%. The test's supercell is smaller than the phonons', and has harmonic constants of its own. A large share need not shift an element's mean frequency much.

| T (K) | All atoms of S159 | N | K | Rb | Cs | Tl |
| --- | --- | --- | --- | --- | --- | --- |
| 300 | 76% | 77% | 40% | 64% | 56% | 38% |

No bar covers anharmonicity beyond the quasi-harmonic level or the functional's error. The test against DFT enters only as overall ratios of the forces in a fixed cell, and strains nothing, so the potential's error can be far over these bars, most of all in the bulk modulus. Over all directions, the two runs' linear expansions of S159 differ by up to 40.2 × 10⁻⁶/K, or 56% of the range of the main run's principal values, so the anisotropy isn't resolved. For S159 the route over volume gave too little to compare with, so the expansion's bar lacks the two theories' difference, which may be its largest part. For these phonons DFT's structure of S159 was relaxed afresh in the learned potential, which changed it by −2.9% in volume and up to 0.47 Å in an atom's place. The phonons are those of the result, which can differ from the search's structure too. In S159 76% of the rms force at 300 K isn't harmonic, so its values at that temperature and above are rough. No separate long-range electric term is added to the phonons, so the splitting of longitudinal from transverse optical modes is missing at Γ and rough near it. Values above room temperature assume that the phase survives. The electrons' heat capacity is left out.



## Local structure and the atoms' vibrations of polymorph S159

The phonons here are calculated in the learned interatomic potential that was used for the structure search.

Total scattering and X-ray absorption fine structure see distances between atoms, blurred by vibration. Neighbours tend to move together, so the blur is less than their separate motions would give. For two atoms joined by the unit vector d, the mean square relative displacement is σ² = d·U₁·d + d·U₂·d − 2⟨(d·u₁)(d·u₂)⟩, where U is an atom's own mean square displacement and the last term is summed over all the phonons with their phases.

### Polymorph S159

The phonons are the learned potential's, from a supercell of 936 atoms and a mesh of 10×10×4 wave vectors. Distances are those of its static structure, with no thermal expansion.

#### Near contacts

Each row is a set of contacts that symmetry makes equal, in the first shell of its two elements. Two elements are listed if their shortest distance is within 1.25 times the larger of their nearest-neighbour distances. A shell ends at the widest gap in their distances that begins within 1.35 times the shortest. σ² is in Å². The last column is the share of the two atoms' separate motion at 300 K that their moving together removes.

| Pair | Length (Å) | In the primitive cell | σ² at 20 K | σ² at 100 K | σ² at 200 K | σ² at 300 K | σ² at 450 K | σ² at 600 K | Correlation |
| --- | --- | --- | --- | --- | --- | --- | --- | --- | --- |
| N–N | 1.147 | 1 | 0.0014 | 0.0014 | 0.0015 | 0.0015 | 0.0016 | 0.0016 | 98% |
| N–N | 1.160 | 1 | 0.0014 | 0.0014 | 0.0014 | 0.0014 | 0.0015 | 0.0015 | 98% |
| N–N | 1.175 | 1 | 0.0013 | 0.0013 | 0.0013 | 0.0013 | 0.0013 | 0.0013 | 98% |
| N–N | 1.176 | 1 | 0.0013 | 0.0013 | 0.0013 | 0.0013 | 0.0013 | 0.0014 | 98% |
| N–N | 1.184 | 1 | 0.0013 | 0.0013 | 0.0013 | 0.0013 | 0.0014 | 0.0014 | 98% |
| K–N | 2.881 | 1 | 0.0090 | 0.0141 | 0.0245 | 0.0356 | 0.0525 | 0.0696 | 66% |
| Rb–N | 2.920 | 1 | 0.0082 | 0.0114 | 0.0189 | 0.0271 | 0.0399 | 0.0527 | 72% |
| Rb–N | 2.971 | 1 | 0.0080 | 0.0121 | 0.0208 | 0.0301 | 0.0444 | 0.0588 | 73% |
| Rb–N | 2.999 | 1 | 0.0094 | 0.0136 | 0.0231 | 0.0333 | 0.0491 | 0.0651 | 77% |
| Rb–N | 3.058 | 1 | 0.0104 | 0.0183 | 0.0325 | 0.0475 | 0.0705 | 0.0935 | 59% |
| Rb–N | 3.131 | 1 | 0.0100 | 0.0204 | 0.0375 | 0.0552 | 0.0820 | 0.1090 | 47% |
| Cs–N | 3.090 | 1 | 0.0078 | 0.0106 | 0.0174 | 0.0250 | 0.0367 | 0.0485 | 69% |
| Cs–N | 3.109 | 1 | 0.0075 | 0.0111 | 0.0187 | 0.0269 | 0.0396 | 0.0524 | 70% |
| Cs–N | 3.126 | 1 | 0.0076 | 0.0119 | 0.0204 | 0.0296 | 0.0436 | 0.0578 | 71% |
| Cs–N | 3.145 | 1 | 0.0069 | 0.0112 | 0.0193 | 0.0281 | 0.0414 | 0.0549 | 64% |
| Cs–N | 3.151 | 1 | 0.0073 | 0.0114 | 0.0196 | 0.0284 | 0.0419 | 0.0554 | 65% |
| Cs–N | 3.155 | 1 | 0.0075 | 0.0105 | 0.0168 | 0.0240 | 0.0351 | 0.0464 | 76% |
| Cs–N | 3.157 | 1 | 0.0079 | 0.0127 | 0.0222 | 0.0322 | 0.0476 | 0.0631 | 72% |
| Cs–N | 3.164 | 1 | 0.0056 | 0.0085 | 0.0140 | 0.0200 | 0.0292 | 0.0385 | 71% |
| Cs–N | 3.178 | 1 | 0.0087 | 0.0122 | 0.0204 | 0.0294 | 0.0432 | 0.0572 | 75% |
| Cs–N | 3.184 | 1 | 0.0088 | 0.0126 | 0.0213 | 0.0307 | 0.0453 | 0.0599 | 71% |
| Cs–N | 3.187 | 1 | 0.0077 | 0.0108 | 0.0176 | 0.0251 | 0.0368 | 0.0487 | 74% |
| Cs–N | 3.194 | 1 | 0.0098 | 0.0155 | 0.0271 | 0.0395 | 0.0585 | 0.0776 | 61% |
| Cs–N | 3.215 | 1 | 0.0086 | 0.0150 | 0.0269 | 0.0394 | 0.0584 | 0.0775 | 61% |
| Cs–N | 3.238 | 1 | 0.0095 | 0.0168 | 0.0298 | 0.0435 | 0.0644 | 0.0855 | 52% |
| Cs–N | 3.247 | 1 | 0.0090 | 0.0130 | 0.0217 | 0.0313 | 0.0461 | 0.0610 | 67% |
| Cs–N | 3.254 | 1 | 0.0090 | 0.0134 | 0.0227 | 0.0328 | 0.0483 | 0.0640 | 69% |
| Cs–N | 3.264 | 1 | 0.0091 | 0.0141 | 0.0240 | 0.0347 | 0.0511 | 0.0678 | 64% |
| Cs–N | 3.315 | 1 | 0.0093 | 0.0155 | 0.0271 | 0.0395 | 0.0584 | 0.0774 | 59% |
| Cs–N | 3.318 | 1 | 0.0093 | 0.0157 | 0.0273 | 0.0397 | 0.0586 | 0.0778 | 60% |
| Cs–N | 3.320 | 1 | 0.0121 | 0.0252 | 0.0465 | 0.0687 | 0.1022 | 0.1359 | 42% |
| Cs–N | 3.380 | 1 | 0.0097 | 0.0176 | 0.0311 | 0.0454 | 0.0672 | 0.0893 | 52% |
| Cs–N | 3.383 | 1 | 0.0074 | 0.0163 | 0.0297 | 0.0435 | 0.0645 | 0.0857 | 55% |
| Cs–N | 3.390 | 1 | 0.0111 | 0.0224 | 0.0408 | 0.0599 | 0.0890 | 0.1182 | 48% |
| Cs–N | 3.402 | 1 | 0.0097 | 0.0157 | 0.0272 | 0.0396 | 0.0585 | 0.0776 | 58% |
| Cs–N | 3.414 | 1 | 0.0103 | 0.0198 | 0.0355 | 0.0520 | 0.0771 | 0.1024 | 45% |
| Cs–N | 3.416 | 1 | 0.0105 | 0.0192 | 0.0346 | 0.0507 | 0.0752 | 0.0999 | 40% |
| Cs–N | 3.457 | 1 | 0.0123 | 0.0281 | 0.0522 | 0.0770 | 0.1147 | 0.1525 | 23% |
| Cs–N | 3.661 | 1 | 0.0142 | 0.0346 | 0.0650 | 0.0963 | 0.1435 | 0.1910 | 19% |
| Cs–N | 3.696 | 1 | 0.0079 | 0.0173 | 0.0317 | 0.0466 | 0.0693 | 0.0920 | 52% |
| K–Tl | 3.494 | 1 | 0.0051 | 0.0096 | 0.0174 | 0.0256 | 0.0380 | 0.0505 | 64% |
| K–Tl | 3.540 | 1 | 0.0057 | 0.0115 | 0.0212 | 0.0313 | 0.0466 | 0.0620 | 61% |
| K–Tl | 3.545 | 1 | 0.0057 | 0.0115 | 0.0213 | 0.0314 | 0.0468 | 0.0622 | 65% |
| K–Tl | 3.572 | 1 | 0.0058 | 0.0117 | 0.0217 | 0.0320 | 0.0477 | 0.0634 | 60% |
| K–Tl | 3.579 | 1 | 0.0063 | 0.0125 | 0.0231 | 0.0342 | 0.0509 | 0.0677 | 67% |
| K–Tl | 3.605 | 1 | 0.0063 | 0.0126 | 0.0235 | 0.0347 | 0.0518 | 0.0689 | 58% |
| K–Tl | 3.617 | 1 | 0.0061 | 0.0120 | 0.0222 | 0.0328 | 0.0488 | 0.0649 | 58% |
| K–Tl | 3.647 | 1 | 0.0059 | 0.0128 | 0.0239 | 0.0353 | 0.0527 | 0.0700 | 50% |
| K–Tl | 3.669 | 1 | 0.0073 | 0.0177 | 0.0336 | 0.0499 | 0.0745 | 0.0992 | 49% |
| K–Tl | 3.676 | 1 | 0.0063 | 0.0138 | 0.0258 | 0.0382 | 0.0569 | 0.0757 | 49% |
| K–Tl | 3.715 | 1 | 0.0070 | 0.0160 | 0.0301 | 0.0447 | 0.0667 | 0.0888 | 49% |
| K–Tl | 3.721 | 1 | 0.0076 | 0.0176 | 0.0333 | 0.0495 | 0.0739 | 0.0984 | 50% |
| K–Tl | 3.747 | 1 | 0.0079 | 0.0198 | 0.0377 | 0.0561 | 0.0838 | 0.1116 | 42% |
| K–Tl | 3.793 | 1 | 0.0078 | 0.0197 | 0.0377 | 0.0561 | 0.0837 | 0.1115 | 35% |
| K–Tl | 3.843 | 1 | 0.0072 | 0.0173 | 0.0328 | 0.0487 | 0.0727 | 0.0967 | 38% |
| Rb–Tl | 3.647 | 1 | 0.0044 | 0.0103 | 0.0197 | 0.0292 | 0.0437 | 0.0582 | 65% |
| Rb–Tl | 3.749 | 1 | 0.0052 | 0.0137 | 0.0265 | 0.0395 | 0.0590 | 0.0786 | 59% |
| Rb–Tl | 4.094 | 1 | 0.0070 | 0.0224 | 0.0438 | 0.0654 | 0.0979 | 0.1304 | 30% |
| Cs–Tl | 3.714 | 1 | 0.0034 | 0.0084 | 0.0160 | 0.0239 | 0.0357 | 0.0475 | 70% |
| Cs–Tl | 3.720 | 1 | 0.0037 | 0.0093 | 0.0179 | 0.0267 | 0.0399 | 0.0532 | 69% |
| Cs–Tl | 3.808 | 1 | 0.0040 | 0.0109 | 0.0210 | 0.0314 | 0.0469 | 0.0625 | 62% |
| Cs–Tl | 3.824 | 1 | 0.0039 | 0.0103 | 0.0198 | 0.0295 | 0.0441 | 0.0587 | 55% |
| Cs–Tl | 3.832 | 1 | 0.0041 | 0.0112 | 0.0218 | 0.0324 | 0.0485 | 0.0646 | 63% |
| Cs–Tl | 3.923 | 1 | 0.0053 | 0.0169 | 0.0330 | 0.0493 | 0.0738 | 0.0983 | 55% |
| Cs–Tl | 3.938 | 1 | 0.0044 | 0.0126 | 0.0244 | 0.0363 | 0.0544 | 0.0724 | 50% |
| Cs–Tl | 3.951 | 1 | 0.0053 | 0.0167 | 0.0327 | 0.0488 | 0.0731 | 0.0974 | 44% |
| Cs–Tl | 3.958 | 1 | 0.0048 | 0.0145 | 0.0282 | 0.0421 | 0.0631 | 0.0840 | 58% |
| Cs–Tl | 3.979 | 1 | 0.0056 | 0.0184 | 0.0361 | 0.0540 | 0.0809 | 0.1078 | 40% |
| Cs–Tl | 3.992 | 1 | 0.0055 | 0.0174 | 0.0341 | 0.0510 | 0.0763 | 0.1017 | 48% |
| Cs–Tl | 4.009 | 1 | 0.0047 | 0.0141 | 0.0274 | 0.0409 | 0.0611 | 0.0815 | 43% |
| Cs–Tl | 4.058 | 1 | 0.0054 | 0.0172 | 0.0336 | 0.0502 | 0.0751 | 0.1001 | 44% |
| Cs–Tl | 4.069 | 1 | 0.0055 | 0.0182 | 0.0356 | 0.0532 | 0.0797 | 0.1062 | 28% |
| Cs–Tl | 4.148 | 1 | 0.0064 | 0.0219 | 0.0430 | 0.0643 | 0.0963 | 0.1284 | 36% |
| Cs–Tl | 4.162 | 1 | 0.0064 | 0.0220 | 0.0432 | 0.0646 | 0.0967 | 0.1289 | 26% |
| Cs–Tl | 4.171 | 1 | 0.0069 | 0.0243 | 0.0478 | 0.0715 | 0.1071 | 0.1427 | 25% |
| Cs–Tl | 4.186 | 1 | 0.0054 | 0.0175 | 0.0342 | 0.0511 | 0.0765 | 0.1020 | 32% |
| Cs–Tl | 4.428 | 1 | 0.0103 | 0.0408 | 0.0808 | 0.1210 | 0.1813 | 0.2417 | 2% |
| Cs–Tl | 4.591 | 1 | 0.0096 | 0.0375 | 0.0743 | 0.1113 | 0.1668 | 0.2224 | 3% |
| Cs–Tl | 4.651 | 1 | 0.0064 | 0.0222 | 0.0436 | 0.0653 | 0.0977 | 0.1303 | 26% |
| Cs–Tl | 4.919 | 1 | 0.0093 | 0.0362 | 0.0716 | 0.1072 | 0.1606 | 0.2141 | 1% |
| Cs–Tl | 4.924 | 1 | 0.0101 | 0.0404 | 0.0801 | 0.1199 | 0.1797 | 0.2395 | −6% |
| Cs–Tl | 4.927 | 1 | 0.0090 | 0.0347 | 0.0686 | 0.1027 | 0.1539 | 0.2051 | 5% |
| Tl–Tl | 3.100 | 1 | 0.0023 | 0.0051 | 0.0097 | 0.0144 | 0.0215 | 0.0286 | 82% |
| Tl–Tl | 3.103 | 1 | 0.0023 | 0.0049 | 0.0092 | 0.0137 | 0.0204 | 0.0272 | 82% |
| Tl–Tl | 3.116 | 1 | 0.0024 | 0.0053 | 0.0101 | 0.0149 | 0.0223 | 0.0297 | 81% |
| Tl–Tl | 3.125 | 1 | 0.0024 | 0.0055 | 0.0105 | 0.0155 | 0.0232 | 0.0309 | 76% |
| Tl–Tl | 3.139 | 1 | 0.0024 | 0.0053 | 0.0101 | 0.0149 | 0.0223 | 0.0296 | 76% |
| Tl–Tl | 3.156 | 1 | 0.0025 | 0.0056 | 0.0106 | 0.0158 | 0.0236 | 0.0314 | 76% |
| Tl–Tl | 3.170 | 1 | 0.0025 | 0.0059 | 0.0112 | 0.0167 | 0.0249 | 0.0332 | 76% |
| Tl–Tl | 3.173 | 1 | 0.0025 | 0.0059 | 0.0112 | 0.0167 | 0.0249 | 0.0331 | 74% |
| Tl–Tl | 3.177 | 1 | 0.0027 | 0.0066 | 0.0125 | 0.0186 | 0.0278 | 0.0371 | 77% |
| Tl–Tl | 3.205 | 1 | 0.0026 | 0.0065 | 0.0124 | 0.0184 | 0.0276 | 0.0367 | 73% |
| Tl–Tl | 3.220 | 1 | 0.0029 | 0.0074 | 0.0143 | 0.0212 | 0.0317 | 0.0422 | 75% |
| Tl–Tl | 3.221 | 1 | 0.0026 | 0.0063 | 0.0121 | 0.0179 | 0.0268 | 0.0356 | 74% |
| Tl–Tl | 3.241 | 1 | 0.0028 | 0.0069 | 0.0132 | 0.0197 | 0.0294 | 0.0392 | 73% |
| Tl–Tl | 3.301 | 1 | 0.0030 | 0.0079 | 0.0152 | 0.0226 | 0.0338 | 0.0450 | 64% |
| Tl–Tl | 3.305 | 1 | 0.0034 | 0.0099 | 0.0192 | 0.0287 | 0.0429 | 0.0572 | 68% |
| Tl–Tl | 3.346 | 1 | 0.0022 | 0.0046 | 0.0086 | 0.0127 | 0.0190 | 0.0253 | 75% |

Where a shell is narrow, a measurement sees its thermal σ² and the static variance of its lengths added together. By kind, and split at any gap of over 0.2 Å, these are:

| Pair | Contacts in the primitive cell | Mean length (Å) | Static variance (Å²) | Thermal σ² at 20 K (Å²) | At 300 K | Range of lengths (Å) | Range of σ² at 300 K |
| --- | --- | --- | --- | --- | --- | --- | --- |
| N–N | 5 | 1.168 | 0.0002 | 0.0013 | 0.0014 | 1.147 to 1.184 | 0.0013 to 0.0015 |
| K–N | 1 | 2.881 | 0.0000 | 0.0090 | 0.0356 | 2.881 to 2.881 | 0.0356 to 0.0356 |
| Rb–N | 5 | 3.016 | 0.0053 | 0.0092 | 0.0387 | 2.920 to 3.131 | 0.0271 to 0.0552 |
| Cs–N from 3.09 Å | 27 | 3.254 | 0.0116 | 0.0089 | 0.0384 | 3.090 to 3.457 | 0.0200 to 0.0770 |
| Cs–N from 3.66 Å | 2 | 3.679 | 0.0003 | 0.0111 | 0.0714 | 3.661 to 3.696 | 0.0466 to 0.0963 |
| K–Tl | 15 | 3.651 | 0.0093 | 0.0065 | 0.0400 | 3.494 to 3.843 | 0.0256 to 0.0561 |
| Rb–Tl from 3.65 Å | 2 | 3.698 | 0.0026 | 0.0048 | 0.0344 | 3.647 to 3.749 | 0.0292 to 0.0395 |
| Rb–Tl from 4.09 Å | 1 | 4.094 | 0.0000 | 0.0070 | 0.0654 | 4.094 to 4.094 | 0.0654 to 0.0654 |
| Cs–Tl from 3.71 Å | 18 | 3.969 | 0.0208 | 0.0050 | 0.0456 | 3.714 to 4.186 | 0.0239 to 0.0715 |
| Cs–Tl from 4.43 Å | 3 | 4.557 | 0.0089 | 0.0087 | 0.0992 | 4.428 to 4.651 | 0.0653 to 0.1210 |
| Cs–Tl from 4.92 Å | 3 | 4.923 | 0.0000 | 0.0095 | 0.1099 | 4.919 to 4.927 | 0.1027 to 0.1199 |
| Tl–Tl | 16 | 3.194 | 0.0053 | 0.0026 | 0.0177 | 3.100 to 3.346 | 0.0127 to 0.0287 |

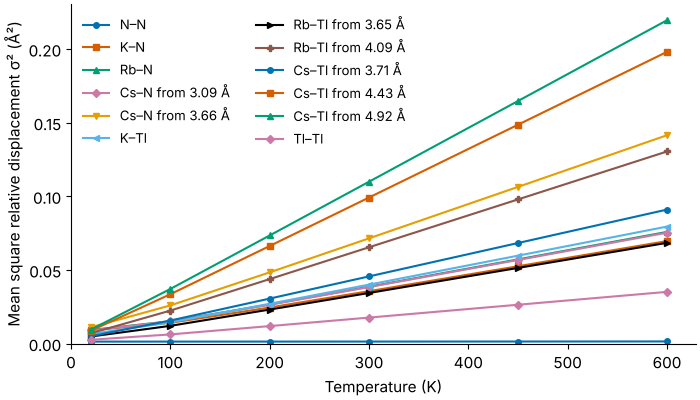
The mean σ² of each kind of near contact in S159. A stiff bond has a small value that rises slowly.

#### Pair distribution

Every pair within 13.5 Å adds a Gaussian of variance σ² at its distance. With ρᵢⱼ(r) the pairs of two elements per Å and per atom, each counted from both of its atoms, ρ the atoms per Å³ and w an element's weight, G(r) = Σ wᵢ·wⱼ·ρᵢⱼ(r)/(⟨w⟩²·r) − 4πr·ρ. Here ρ = 1/45.773. For X-rays w is taken as the atomic number, and for neutrons it is the natural element's scattering length in pymatgen's table. At 300 K, in 1/Å²:

| r (Å) | X-rays | neutrons |
| --- | --- | --- |
| 1.20 | −0.27 | 2.70 |
| 1.30 | −0.36 | −0.35 |
| 1.40 | −0.38 | −0.38 |
| 1.50 | −0.41 | −0.41 |
| 1.60 | −0.44 | −0.44 |
| 1.70 | −0.47 | −0.47 |
| 1.80 | −0.49 | −0.49 |
| 1.90 | −0.52 | −0.52 |
| 2.00 | −0.55 | −0.55 |
| 2.10 | −0.58 | −0.58 |
| 2.20 | −0.60 | −0.60 |
| 2.30 | −0.63 | −0.48 |
| 2.40 | −0.65 | −0.40 |
| 2.50 | −0.68 | −0.65 |
| 2.60 | −0.71 | −0.62 |
| 2.70 | −0.71 | −0.53 |
| 2.80 | −0.64 | −0.32 |
| 2.90 | −0.20 | 0.09 |
| 3.00 | 0.97 | 0.80 |
| 3.10 | 2.35 | 1.52 |
| 3.20 | 2.63 | 1.67 |
| 3.30 | 1.77 | 1.25 |
| 3.40 | 0.78 | 0.73 |
| 3.50 | 0.29 | 0.43 |
| 3.60 | 0.32 | 0.36 |
| 3.70 | 0.55 | 0.41 |
| 3.80 | 0.74 | 0.46 |
| 3.90 | 0.80 | 0.47 |
| 4.00 | 0.75 | 0.45 |
| 4.10 | 0.63 | 0.38 |
| 4.20 | 0.47 | 0.27 |
| 4.30 | 0.30 | 0.16 |
| 4.40 | 0.17 | 0.07 |
| 4.50 | 0.07 | 0.01 |
| 4.60 | 0.00 | −0.03 |
| 4.70 | −0.07 | −0.06 |
| 4.80 | −0.12 | −0.10 |
| 4.90 | −0.09 | −0.11 |
| 5.00 | 0.03 | −0.09 |
| 5.10 | 0.10 | −0.07 |
| 5.20 | −0.01 | −0.12 |
| 5.30 | −0.25 | −0.20 |
| 5.40 | −0.43 | −0.26 |
| 5.50 | −0.46 | −0.26 |
| 5.60 | −0.35 | −0.19 |
| 5.70 | −0.14 | −0.09 |
| 5.80 | 0.07 | 0.01 |
| 5.90 | 0.22 | 0.07 |
| 6.00 | 0.28 | 0.10 |
| 6.10 | 0.28 | 0.11 |
| 6.20 | 0.23 | 0.11 |
| 6.30 | 0.17 | 0.13 |
| 6.40 | 0.10 | 0.16 |
| 6.50 | 0.05 | 0.21 |
| 6.60 | 0.07 | 0.27 |
| 6.70 | 0.18 | 0.35 |
| 6.80 | 0.33 | 0.42 |
| 6.90 | 0.47 | 0.46 |
| 7.00 | 0.54 | 0.46 |
| 7.10 | 0.53 | 0.42 |
| 7.20 | 0.44 | 0.36 |
| 7.30 | 0.31 | 0.30 |
| 7.40 | 0.20 | 0.24 |
| 7.50 | 0.12 | 0.21 |
| 7.60 | 0.06 | 0.18 |
| 7.70 | 0.02 | 0.16 |
| 7.80 | −0.02 | 0.13 |
| 7.90 | −0.06 | 0.10 |
| 8.00 | −0.10 | 0.09 |

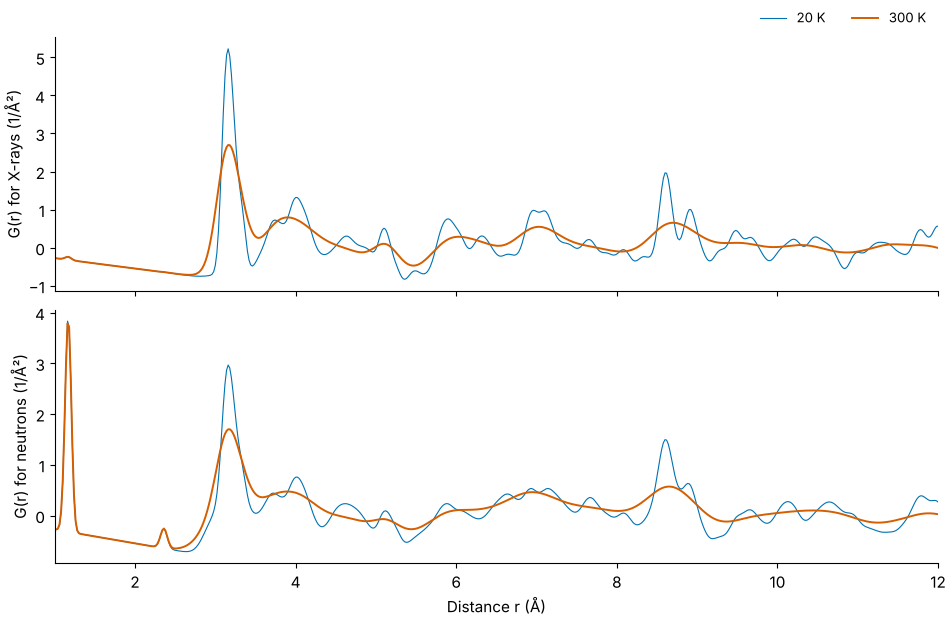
The reduced pair distribution function of S159 at 20 and 300 K, weighted for X-rays and for neutrons. The peaks' widths come from harmonic vibration alone, with no instrument's blur.

#### Kinetic energies and isotopes

An atom's kinetic energy K is half of its share of every mode's energy, and its mean force constant is its mass times its mean square angular frequency. K exceeds the classical 3kT/2 by an amount that, when hot, goes as the force constant over the mass, so among one element's sites the stiffest draws the heavy isotopes most. Modes too soft to count elsewhere are given their classical energy here. For a nominal isotope one unit heavier than the element's mean mass m, whether or not it has one, ln β = (K/kT − 3/2)/(m + 1), to first order in the mass. For the first site below at 300 K that is (62.097/25.852 − 1.5)/(14.01 + 1) = 60.11×10⁻³. Between two phases at equilibrium the difference of their 1000 ln β is the vibrational part of the fractionation, per thousand. In the heaviest elements the nucleus's size matters more.

| Element | Atoms | Nearest neighbour (Å) | K at 20 K (meV) | K at 300 K | K at 600 K | Force constant (N/m) | 1000 ln β at 300 K | At 600 K |
| --- | --- | --- | --- | --- | --- | --- | --- | --- |
| N | 1 | 1.175 | 39.367 | 62.097 | 94.464 | 479 | 60.11 | 21.79 |
| N | 1 | 1.160 | 40.951 | 61.791 | 93.820 | 451 | 59.32 | 20.96 |
| N | 1 | 1.176 | 45.778 | 65.654 | 95.969 | 501 | 69.28 | 23.73 |
| N | 1 | 1.175 | 41.184 | 62.609 | 94.735 | 485 | 61.43 | 22.14 |
| N | 1 | 1.147 | 39.191 | 61.226 | 93.483 | 442 | 57.86 | 20.53 |
| N | 1 | 1.147 | 40.454 | 61.680 | 93.738 | 448 | 59.03 | 20.85 |
| N | 1 | 1.160 | 40.904 | 61.841 | 93.873 | 452 | 59.45 | 21.03 |
| N | 1 | 1.184 | 45.105 | 65.033 | 95.377 | 480 | 67.67 | 22.97 |
| N | 1 | 1.176 | 73.339 | 85.575 | 110.790 | 954 | 120.62 | 42.83 |
| K | 1 | 3.605 | 6.229 | 39.119 | 77.727 | 11 | 0.33 | 0.08 |
| K | 1 | 3.494 | 8.124 | 39.388 | 77.862 | 19 | 0.59 | 0.15 |
| K | 1 | 3.617 | 6.252 | 39.124 | 77.729 | 11 | 0.33 | 0.08 |
| K | 1 | 3.579 | 6.572 | 39.164 | 77.749 | 12 | 0.37 | 0.09 |
| K | 1 | 2.881 | 6.533 | 39.169 | 77.752 | 12 | 0.38 | 0.09 |
| K | 1 | 3.540 | 7.711 | 39.328 | 77.832 | 17 | 0.53 | 0.13 |
| Rb | 1 | 4.504 | 4.044 | 38.892 | 77.613 | 8 | 0.05 | 0.01 |
| Rb | 1 | 4.504 | 4.120 | 38.899 | 77.617 | 8 | 0.05 | 0.01 |
| Rb | 1 | 4.532 | 4.026 | 38.891 | 77.612 | 8 | 0.05 | 0.01 |
| Rb | 1 | 4.532 | 4.052 | 38.893 | 77.613 | 8 | 0.05 | 0.01 |
| Rb | 1 | 2.999 | 5.025 | 39.005 | 77.670 | 16 | 0.10 | 0.03 |
| Rb | 1 | 2.920 | 5.383 | 39.051 | 77.693 | 19 | 0.12 | 0.03 |
| Rb | 1 | 3.647 | 5.043 | 38.991 | 77.663 | 14 | 0.10 | 0.02 |
| Cs | 1 | 3.184 | 4.695 | 38.970 | 77.653 | 20 | 0.06 | 0.01 |
| Cs | 1 | 3.951 | 4.208 | 38.908 | 77.621 | 14 | 0.04 | 0.01 |
| Cs | 1 | 3.145 | 5.281 | 39.021 | 77.678 | 26 | 0.07 | 0.02 |
| Cs | 1 | 3.151 | 4.851 | 38.980 | 77.658 | 21 | 0.06 | 0.01 |
| Cs | 1 | 3.109 | 4.887 | 38.988 | 77.662 | 22 | 0.06 | 0.02 |
| Cs | 1 | 3.090 | 5.186 | 39.035 | 77.685 | 27 | 0.07 | 0.02 |
| Cs | 1 | 3.126 | 4.818 | 38.992 | 77.663 | 23 | 0.06 | 0.02 |
| Tl | 1 | 3.100 | 5.424 | 39.042 | 77.688 | 43 | 0.05 | 0.01 |
| Tl | 1 | 3.139 | 5.362 | 39.041 | 77.688 | 43 | 0.05 | 0.01 |
| Tl | 1 | 3.116 | 5.138 | 39.007 | 77.671 | 37 | 0.04 | 0.01 |
| Tl | 1 | 3.103 | 5.968 | 39.104 | 77.719 | 53 | 0.06 | 0.02 |
| Tl | 1 | 3.125 | 5.251 | 39.024 | 77.679 | 40 | 0.05 | 0.01 |
| Tl | 1 | 3.156 | 5.661 | 39.061 | 77.698 | 46 | 0.05 | 0.01 |
| Tl | 1 | 3.100 | 5.513 | 39.058 | 77.696 | 45 | 0.05 | 0.01 |

### Limits

As a test, six supercells were drawn from the harmonic phonons' own distribution of displacements, with zero-point motion. This is the rms force that the harmonic constants miss in them, as a share of the whole, at the first of 100, 300 and 600 K where it passes 40%. The test's supercell is smaller than the phonons', and has harmonic constants of its own. A large share need not shift an element's mean frequency much.

| T (K) | All atoms of S159 | N | K | Rb | Cs | Tl |
| --- | --- | --- | --- | --- | --- | --- |
| 300 | 76% | 77% | 40% | 64% | 56% | 38% |

The motion is harmonic, so the peaks are symmetric. These values have no error bar of their own. For these phonons DFT's structure of S159 was relaxed afresh in the learned potential, which changed it by −2.9% in volume and up to 0.47 Å in an atom's place. The phonons are those of the result, which can differ from the search's structure too. In S159 76% of the rms force at 300 K isn't harmonic, so its values at that temperature and above are rough. No separate long-range electric term is added to the phonons, so the splitting of longitudinal from transverse optical modes is missing at Γ and rough near it.

## The melt of Cs7K6Rb7Tl7N9

Classical molecular dynamics of the melt in a learned interatomic potential, with diffusion from mean squared displacements and viscosity from the Green–Kubo relation. A melt has no memory of a polymorph, so this holds for the composition. The box holds 216 atoms for 82 ps, so the melt cannot part into two liquids or lose a gas as a real one might, and diffusion in so small a box is somewhat too slow. The nuclei are classical, and the potential has no explicit electrons.

A box of 216 atoms was melted at 1200 K and drawn out into a cube. Copies were run at 1.05, 1.2 and 1.35 times 550 K, a working value that was set from the runs on polymorph S159 and is not a melting point. Each settled for 12 ps and was measured for 20 ps at zero pressure, and then ran for 50 ps at its mean volume with a weak thermostat. The time step was 2 fs.

A run is left out if it swelled to over 2.5 times the volume of the crystal at rest, as when something boils off, or if its volume drifted steadily by over 6% from the first three tenths of the measured stretch to the last three. So is any run hotter than one that swelled.

| T (K) | Volume over the crystal's | Drift (%) | Kept |
| --- | --- | --- | --- |
| 580 | 1.44 ± 0.02 | -1.8 | yes |
| 660 | 1.51 ± 0.01 | -1.4 | yes |
| 740 | 1.52 ± 0.03 | 4.9 | yes |

At 740 K the volume still changed by over 3%, so the values there are rough.

### Density and heat capacity

The enthalpy is measured from the crystal at rest, whose volume is 45.78 Å³ per atom. Errors are from five blocks, and are doubled, since a melt's blocks are correlated. The density is 1.66054 × 92.220/V, where 92.220 is the mean atomic mass.

| T set (K) | T found (K) | Enthalpy (meV/atom) | V (Å³/atom) | Density (g/cm³) |
| --- | --- | --- | --- | --- |
| 580 | 583 | 218.1 ± 2.2 | 65.74 ± 0.70 | 2.330 ± 0.025 |
| 660 | 659 | 248.5 ± 5.4 | 69.13 ± 0.59 | 2.215 ± 0.019 |
| 740 | 735 | 270.9 ± 1.4 | 69.63 ± 1.48 | 2.199 ± 0.047 |

A melt that is still settling, or boiling, shows a drift. These are successive tenths of each measured stretch, as the enthalpy and V.

| Tenth | 580 K | 660 K | 740 K |
| --- | --- | --- | --- |
| 1 | 223.2, 66.45 | 260.2, 71.03 | 269.7, 67.52 |
| 2 | 215.2, 66.19 | 255.2, 69.37 | 276.0, 67.84 |
| 3 | 219.4, 67.80 | 245.5, 68.17 | 274.0, 67.54 |
| 4 | 211.6, 65.55 | 248.5, 69.47 | 264.6, 68.80 |
| 5 | 220.8, 65.61 | 250.2, 68.51 | 270.8, 69.80 |
| 6 | 222.9, 64.83 | 248.9, 69.72 | 272.3, 70.49 |
| 7 | 215.5, 64.02 | 245.9, 69.30 | 272.8, 71.43 |
| 8 | 217.8, 65.54 | 248.8, 68.81 | 270.5, 71.78 |
| 9 | 217.0, 65.94 | 236.5, 68.03 | 268.4, 71.15 |
| 10 | 217.3, 65.42 | 245.7, 68.85 | 269.9, 69.92 |

A straight line's slope is Σ (T − T̄) y / Σ (T − T̄)², with the temperatures found, and its error is from the points' errors or their scatter, whichever is larger. With y = ln V the expansion is 4.37/11552 = 378 ± 164 × 10⁻⁶/K, and with y the enthalpy the heat capacity is 4015/11552 = 0.3476 meV/K per atom, or 4.03 ± 0.36 k.

### Structure

g(r) is the density of one element's atoms at a distance r from another's, over their mean density. It was gathered in steps of 0.05 Å, and is printed in steps of 0.1 Å from the first that isn't empty.

At 580 K:

| r (Å) | N–N | N–K | N–Rb | N–Cs | N–Tl | K–K | K–Rb | K–Cs | K–Tl | Rb–Rb | Rb–Cs | Rb–Tl | Cs–Cs | Cs–Tl | Tl–Tl |
| --- | --- | --- | --- | --- | --- | --- | --- | --- | --- | --- | --- | --- | --- | --- | --- |
| 1.05 | 63.94 | 0 | 0 | 0 | 0 | 0 | 0 | 0 | 0 | 0 | 0 | 0 | 0 | 0 | 0 |
| 1.15 | 98.95 | 0 | 0 | 0 | 0 | 0 | 0 | 0 | 0 | 0 | 0 | 0 | 0 | 0 | 0 |
| 1.25 | 19.06 | 0 | 0 | 0 | 0 | 0 | 0 | 0 | 0 | 0 | 0 | 0 | 0 | 0 | 0 |
| 1.35 | 0 | 0 | 0 | 0 | 0 | 0 | 0 | 0 | 0 | 0 | 0 | 0 | 0 | 0 | 0 |
| 1.45 | 0 | 0 | 0 | 0 | 0 | 0 | 0 | 0 | 0 | 0 | 0 | 0 | 0 | 0 | 0 |
| 1.55 | 0 | 0 | 0 | 0 | 0 | 0 | 0 | 0 | 0 | 0 | 0 | 0 | 0 | 0 | 0 |
| 1.65 | 0 | 0 | 0 | 0 | 0 | 0 | 0 | 0 | 0 | 0 | 0 | 0 | 0 | 0 | 0 |
| 1.75 | 0 | 0 | 0 | 0 | 0 | 0 | 0 | 0 | 0 | 0 | 0 | 0 | 0 | 0 | 0 |
| 1.85 | 0 | 0 | 0 | 0 | 0 | 0 | 0 | 0 | 0 | 0 | 0 | 0 | 0 | 0 | 0 |
| 1.95 | 0 | 0 | 0 | 0 | 0 | 0 | 0 | 0 | 0 | 0 | 0 | 0 | 0 | 0 | 0 |
| 2.05 | 0 | 0 | 0 | 0 | 0 | 0 | 0 | 0 | 0 | 0 | 0 | 0 | 0 | 0 | 0 |
| 2.15 | 0 | 0 | 0 | 0 | 0 | 0 | 0 | 0 | 0 | 0 | 0 | 0 | 0 | 0 | 0 |
| 2.25 | 0.14 | 0 | 0 | 0 | 0 | 0 | 0 | 0 | 0 | 0 | 0 | 0 | 0 | 0 | 0 |
| 2.35 | 6.97 | 0 | 0 | 0 | 0 | 0 | 0 | 0 | 0 | 0 | 0 | 0 | 0 | 0 | 0 |
| 2.45 | 1.23 | 0.08 | 0.01 | 0 | 0 | 0 | 0 | 0 | 0 | 0 | 0 | 0 | 0 | 0 | 0 |
| 2.55 | 0.08 | 0.31 | 0.02 | 0.01 | 0 | 0 | 0 | 0 | 0 | 0 | 0 | 0 | 0 | 0 | 0 |
| 2.65 | 0.23 | 0.48 | 0.23 | 0.03 | 0 | 0 | 0 | 0 | 0 | 0 | 0 | 0 | 0 | 0 | 0.26 |
| 2.75 | 0.62 | 0.58 | 0.44 | 0.21 | 0 | 0 | 0 | 0 | 0 | 0 | 0 | 0 | 0 | 0 | 1.73 |
| 2.85 | 0.82 | 0.65 | 0.65 | 0.50 | 0 | 0 | 0 | 0 | 0 | 0 | 0 | 0 | 0 | 0 | 6.68 |
| 2.95 | 1.42 | 0.54 | 0.86 | 0.96 | 0 | 0 | 0 | 0 | 0.03 | 0 | 0 | 0 | 0 | 0 | 11.39 |
| 3.05 | 1.68 | 0.58 | 0.89 | 1.43 | 0 | 0 | 0.01 | 0 | 0.18 | 0 | 0 | 0.02 | 0 | 0 | 14.96 |
| 3.15 | 2.12 | 0.55 | 0.88 | 1.58 | 0 | 0.01 | 0.01 | 0 | 0.73 | 0 | 0 | 0.11 | 0 | 0.01 | 13.38 |
| 3.25 | 2.58 | 0.62 | 0.68 | 1.64 | 0 | 0.03 | 0.02 | 0.01 | 1.61 | 0 | 0 | 0.40 | 0 | 0.06 | 10.38 |
| 3.35 | 2.94 | 0.46 | 0.68 | 1.58 | 0 | 0.11 | 0.04 | 0.03 | 2.96 | 0 | 0 | 1.03 | 0.01 | 0.33 | 8.65 |
| 3.45 | 3.18 | 0.48 | 0.71 | 1.33 | 0 | 0.11 | 0.05 | 0.06 | 3.98 | 0.03 | 0 | 1.80 | 0.01 | 0.82 | 5.84 |
| 3.55 | 3.03 | 0.52 | 0.70 | 1.37 | 0.01 | 0.32 | 0.17 | 0.08 | 4.56 | 0.05 | 0.07 | 2.80 | 0.01 | 1.65 | 4.30 |
| 3.65 | 3.42 | 0.47 | 0.73 | 1.15 | 0.01 | 0.53 | 0.30 | 0.17 | 4.69 | 0.15 | 0.08 | 3.18 | 0.08 | 2.62 | 2.60 |
| 3.75 | 3.53 | 0.48 | 0.66 | 1.23 | 0.03 | 0.75 | 0.58 | 0.33 | 4.33 | 0.17 | 0.23 | 3.25 | 0.11 | 3.41 | 2.01 |
| 3.85 | 3.41 | 0.45 | 0.79 | 1.14 | 0.01 | 1.20 | 0.82 | 0.48 | 3.57 | 0.36 | 0.31 | 3.20 | 0.31 | 3.74 | 1.58 |
| 3.95 | 3.57 | 0.47 | 0.68 | 1.11 | 0.04 | 1.79 | 1.17 | 0.75 | 2.79 | 0.65 | 0.47 | 2.87 | 0.42 | 3.60 | 1.33 |
| 4.05 | 3.35 | 0.39 | 0.60 | 1.11 | 0.05 | 1.76 | 1.45 | 1.00 | 2.41 | 0.84 | 0.71 | 2.50 | 0.69 | 3.46 | 0.71 |
| 4.15 | 3.31 | 0.48 | 0.64 | 0.99 | 0.07 | 2.23 | 1.63 | 1.42 | 1.95 | 1.21 | 0.93 | 2.12 | 0.80 | 2.95 | 0.68 |
| 4.25 | 3.30 | 0.44 | 0.61 | 0.96 | 0.09 | 2.38 | 2.06 | 1.51 | 1.63 | 1.38 | 1.25 | 1.62 | 1.04 | 2.45 | 0.65 |
| 4.35 | 3.22 | 0.42 | 0.66 | 0.91 | 0.11 | 2.33 | 2.08 | 1.85 | 1.33 | 1.61 | 1.40 | 1.28 | 1.34 | 2.06 | 0.64 |
| 4.45 | 2.98 | 0.47 | 0.62 | 0.85 | 0.16 | 2.29 | 2.27 | 2.00 | 1.14 | 1.83 | 1.58 | 1.11 | 1.56 | 1.71 | 0.61 |
| 4.55 | 2.90 | 0.45 | 0.59 | 0.79 | 0.15 | 2.38 | 2.32 | 2.15 | 0.96 | 1.82 | 1.71 | 0.93 | 1.62 | 1.42 | 0.55 |
| 4.65 | 2.93 | 0.47 | 0.63 | 0.78 | 0.18 | 2.31 | 2.30 | 2.02 | 0.89 | 2.04 | 1.93 | 0.76 | 1.89 | 1.14 | 0.60 |
| 4.75 | 2.89 | 0.52 | 0.58 | 0.75 | 0.28 | 1.90 | 2.31 | 2.00 | 0.79 | 2.06 | 2.05 | 0.74 | 1.81 | 1.05 | 0.72 |
| 4.85 | 2.69 | 0.53 | 0.64 | 0.75 | 0.26 | 1.70 | 2.20 | 2.10 | 0.80 | 2.20 | 1.96 | 0.65 | 1.94 | 0.95 | 0.75 |
| 4.95 | 2.39 | 0.47 | 0.60 | 0.73 | 0.28 | 1.61 | 1.87 | 1.97 | 0.73 | 1.91 | 1.91 | 0.55 | 1.99 | 0.78 | 0.86 |
| 5.05 | 2.43 | 0.55 | 0.66 | 0.71 | 0.26 | 1.53 | 1.79 | 1.80 | 0.75 | 1.66 | 1.96 | 0.63 | 1.88 | 0.72 | 0.95 |
| 5.15 | 2.33 | 0.50 | 0.65 | 0.76 | 0.34 | 1.40 | 1.58 | 1.72 | 0.73 | 1.79 | 1.76 | 0.54 | 1.68 | 0.71 | 0.97 |
| 5.25 | 2.40 | 0.54 | 0.64 | 0.73 | 0.32 | 1.34 | 1.49 | 1.61 | 0.76 | 1.48 | 1.75 | 0.56 | 1.71 | 0.63 | 1.06 |
| 5.35 | 2.30 | 0.44 | 0.63 | 0.68 | 0.37 | 1.06 | 1.34 | 1.32 | 0.84 | 1.39 | 1.62 | 0.54 | 1.55 | 0.66 | 1.11 |
| 5.45 | 2.25 | 0.54 | 0.58 | 0.65 | 0.34 | 1.02 | 1.28 | 1.32 | 0.85 | 1.35 | 1.47 | 0.62 | 1.47 | 0.71 | 1.12 |
| 5.55 | 2.27 | 0.58 | 0.64 | 0.70 | 0.43 | 0.93 | 1.08 | 1.20 | 0.98 | 1.16 | 1.30 | 0.65 | 1.47 | 0.66 | 1.06 |
| 5.65 | 2.24 | 0.56 | 0.64 | 0.69 | 0.40 | 0.97 | 0.93 | 1.16 | 0.97 | 1.16 | 1.28 | 0.74 | 1.20 | 0.77 | 1.03 |
| 5.75 | 2.15 | 0.58 | 0.64 | 0.63 | 0.48 | 0.88 | 0.89 | 0.97 | 1.20 | 0.96 | 1.15 | 0.81 | 1.13 | 0.83 | 1.09 |
| 5.85 | 2.09 | 0.60 | 0.67 | 0.62 | 0.50 | 0.77 | 0.94 | 1.00 | 1.34 | 0.99 | 1.08 | 0.89 | 1.10 | 0.91 | 1.08 |
| 5.95 | 1.99 | 0.60 | 0.71 | 0.64 | 0.45 | 0.78 | 0.87 | 0.94 | 1.38 | 0.85 | 1.04 | 0.98 | 1.03 | 0.95 | 0.99 |

At 660 K:

| r (Å) | N–N | N–K | N–Rb | N–Cs | N–Tl | K–K | K–Rb | K–Cs | K–Tl | Rb–Rb | Rb–Cs | Rb–Tl | Cs–Cs | Cs–Tl | Tl–Tl |
| --- | --- | --- | --- | --- | --- | --- | --- | --- | --- | --- | --- | --- | --- | --- | --- |
| 1.05 | 64.83 | 0 | 0 | 0 | 0 | 0 | 0 | 0 | 0 | 0 | 0 | 0 | 0 | 0 | 0 |
| 1.15 | 108.33 | 0 | 0 | 0 | 0 | 0 | 0 | 0 | 0 | 0 | 0 | 0 | 0 | 0 | 0 |
| 1.25 | 17.78 | 0 | 0 | 0 | 0 | 0 | 0 | 0 | 0 | 0 | 0 | 0 | 0 | 0 | 0 |
| 1.35 | 0 | 0 | 0 | 0 | 0 | 0 | 0 | 0 | 0 | 0 | 0 | 0 | 0 | 0 | 0 |
| 1.45 | 0 | 0 | 0 | 0 | 0 | 0 | 0 | 0 | 0 | 0 | 0 | 0 | 0 | 0 | 0 |
| 1.55 | 0 | 0 | 0 | 0 | 0 | 0 | 0 | 0 | 0 | 0 | 0 | 0 | 0 | 0 | 0 |
| 1.65 | 0 | 0 | 0 | 0 | 0 | 0 | 0 | 0 | 0 | 0 | 0 | 0 | 0 | 0 | 0 |
| 1.75 | 0 | 0 | 0 | 0 | 0 | 0 | 0 | 0 | 0 | 0 | 0 | 0 | 0 | 0 | 0 |
| 1.85 | 0 | 0 | 0 | 0 | 0 | 0 | 0 | 0 | 0 | 0 | 0 | 0 | 0 | 0 | 0 |
| 1.95 | 0 | 0 | 0 | 0 | 0 | 0 | 0 | 0 | 0 | 0 | 0 | 0 | 0 | 0 | 0 |
| 2.05 | 0 | 0 | 0 | 0 | 0 | 0 | 0 | 0 | 0 | 0 | 0 | 0 | 0 | 0 | 0 |
| 2.15 | 0 | 0 | 0 | 0 | 0 | 0 | 0 | 0 | 0 | 0 | 0 | 0 | 0 | 0 | 0 |
| 2.25 | 0.25 | 0 | 0 | 0 | 0 | 0 | 0 | 0 | 0 | 0 | 0 | 0 | 0 | 0 | 0 |
| 2.35 | 7.18 | 0.02 | 0 | 0 | 0 | 0 | 0 | 0 | 0 | 0 | 0 | 0 | 0 | 0 | 0 |
| 2.45 | 1.36 | 0.10 | 0.02 | 0 | 0 | 0 | 0 | 0 | 0 | 0 | 0 | 0 | 0 | 0 | 0 |
| 2.55 | 0.07 | 0.29 | 0.06 | 0.01 | 0 | 0 | 0 | 0 | 0 | 0 | 0 | 0 | 0 | 0 | 0 |
| 2.65 | 0.19 | 0.61 | 0.28 | 0.06 | 0 | 0 | 0 | 0 | 0 | 0 | 0 | 0 | 0 | 0 | 0.49 |
| 2.75 | 0.42 | 0.59 | 0.56 | 0.23 | 0 | 0.02 | 0 | 0 | 0 | 0 | 0 | 0 | 0 | 0 | 2.90 |
| 2.85 | 0.95 | 0.71 | 0.77 | 0.54 | 0 | 0 | 0 | 0 | 0 | 0 | 0 | 0 | 0 | 0 | 7.55 |
| 2.95 | 1.00 | 0.67 | 0.91 | 1.13 | 0 | 0 | 0 | 0 | 0.02 | 0 | 0 | 0 | 0 | 0 | 11.14 |
| 3.05 | 1.49 | 0.62 | 0.99 | 1.46 | 0 | 0.02 | 0.01 | 0 | 0.33 | 0 | 0 | 0.03 | 0 | 0 | 13.13 |
| 3.15 | 1.64 | 0.57 | 0.85 | 1.50 | 0 | 0 | 0 | 0.01 | 0.85 | 0 | 0 | 0.14 | 0 | 0.02 | 12.60 |
| 3.25 | 1.98 | 0.51 | 0.92 | 1.64 | 0 | 0.07 | 0.01 | 0.02 | 1.93 | 0.01 | 0.01 | 0.50 | 0 | 0.16 | 10.75 |
| 3.35 | 2.19 | 0.54 | 0.76 | 1.44 | 0 | 0.08 | 0.02 | 0.02 | 3.04 | 0.03 | 0 | 1.19 | 0 | 0.44 | 8.01 |
| 3.45 | 2.35 | 0.49 | 0.86 | 1.46 | 0.01 | 0.26 | 0.16 | 0.06 | 4.02 | 0.05 | 0.02 | 2.08 | 0 | 1.08 | 5.81 |
| 3.55 | 2.36 | 0.49 | 0.85 | 1.39 | 0.02 | 0.42 | 0.26 | 0.11 | 4.10 | 0.09 | 0.06 | 2.58 | 0.02 | 1.95 | 4.46 |
| 3.65 | 2.61 | 0.56 | 0.84 | 1.17 | 0.02 | 0.73 | 0.38 | 0.21 | 4.36 | 0.15 | 0.14 | 3.03 | 0.06 | 2.65 | 3.17 |
| 3.75 | 2.45 | 0.52 | 0.85 | 1.30 | 0.04 | 0.72 | 0.50 | 0.45 | 4.02 | 0.34 | 0.22 | 3.15 | 0.12 | 3.24 | 2.23 |
| 3.85 | 2.71 | 0.54 | 0.84 | 1.14 | 0.04 | 1.03 | 0.89 | 0.63 | 3.41 | 0.49 | 0.37 | 3.12 | 0.27 | 3.46 | 1.87 |
| 3.95 | 2.66 | 0.50 | 0.86 | 1.16 | 0.05 | 1.33 | 1.14 | 0.99 | 3.08 | 0.67 | 0.43 | 2.69 | 0.41 | 3.30 | 1.67 |
| 4.05 | 2.70 | 0.44 | 0.79 | 1.12 | 0.09 | 1.74 | 1.46 | 1.10 | 2.55 | 1.05 | 0.62 | 2.27 | 0.52 | 3.15 | 1.23 |
| 4.15 | 2.46 | 0.41 | 0.79 | 1.11 | 0.09 | 1.96 | 1.61 | 1.49 | 2.08 | 1.21 | 0.89 | 2.11 | 0.68 | 2.72 | 1.10 |
| 4.25 | 2.63 | 0.54 | 0.84 | 1.07 | 0.12 | 2.32 | 1.65 | 1.63 | 1.62 | 1.51 | 1.09 | 1.56 | 0.86 | 2.36 | 0.98 |
| 4.35 | 2.31 | 0.45 | 0.72 | 1.01 | 0.15 | 2.20 | 2.07 | 1.79 | 1.42 | 1.57 | 1.38 | 1.43 | 1.14 | 2.11 | 0.78 |
| 4.45 | 2.55 | 0.44 | 0.66 | 0.93 | 0.18 | 2.35 | 2.15 | 1.97 | 1.20 | 1.75 | 1.59 | 1.22 | 1.32 | 1.64 | 0.84 |
| 4.55 | 2.33 | 0.45 | 0.67 | 0.90 | 0.22 | 2.10 | 2.23 | 2.14 | 1.22 | 1.87 | 1.64 | 1.12 | 1.52 | 1.47 | 0.81 |
| 4.65 | 2.21 | 0.47 | 0.75 | 0.88 | 0.23 | 2.09 | 2.18 | 2.12 | 1.10 | 1.88 | 1.72 | 0.95 | 1.56 | 1.29 | 0.81 |
| 4.75 | 2.27 | 0.47 | 0.74 | 0.83 | 0.25 | 1.98 | 2.06 | 2.14 | 0.83 | 2.21 | 1.72 | 0.86 | 1.71 | 1.11 | 0.92 |
| 4.85 | 2.02 | 0.47 | 0.77 | 0.77 | 0.29 | 1.79 | 1.97 | 2.16 | 0.87 | 1.99 | 1.96 | 0.75 | 1.95 | 1.06 | 0.85 |
| 4.95 | 2.04 | 0.48 | 0.72 | 0.78 | 0.32 | 1.71 | 1.78 | 1.94 | 0.80 | 2.11 | 1.69 | 0.69 | 1.87 | 0.95 | 0.96 |
| 5.05 | 1.92 | 0.53 | 0.74 | 0.79 | 0.36 | 1.66 | 1.65 | 1.80 | 0.82 | 1.92 | 1.75 | 0.66 | 1.70 | 0.81 | 1.04 |
| 5.15 | 1.99 | 0.51 | 0.76 | 0.79 | 0.39 | 1.42 | 1.60 | 1.74 | 0.77 | 1.66 | 1.75 | 0.66 | 1.85 | 0.79 | 1.17 |
| 5.25 | 1.83 | 0.48 | 0.82 | 0.85 | 0.43 | 1.39 | 1.37 | 1.70 | 0.83 | 1.74 | 1.59 | 0.65 | 1.70 | 0.72 | 1.24 |
| 5.35 | 1.86 | 0.57 | 0.69 | 0.82 | 0.45 | 1.23 | 1.26 | 1.49 | 0.84 | 1.40 | 1.55 | 0.72 | 1.57 | 0.65 | 1.25 |
| 5.45 | 1.75 | 0.47 | 0.75 | 0.75 | 0.48 | 1.19 | 1.16 | 1.39 | 0.85 | 1.33 | 1.39 | 0.67 | 1.43 | 0.76 | 1.24 |
| 5.55 | 1.78 | 0.55 | 0.71 | 0.74 | 0.57 | 0.89 | 1.12 | 1.34 | 1.00 | 1.22 | 1.32 | 0.68 | 1.27 | 0.80 | 1.38 |
| 5.65 | 1.85 | 0.52 | 0.76 | 0.69 | 0.55 | 0.87 | 1.09 | 1.20 | 0.97 | 1.16 | 1.29 | 0.72 | 1.23 | 0.74 | 1.38 |
| 5.75 | 1.73 | 0.56 | 0.76 | 0.69 | 0.55 | 0.97 | 0.92 | 1.14 | 1.08 | 1.07 | 1.22 | 0.87 | 1.28 | 0.78 | 1.30 |
| 5.85 | 1.68 | 0.62 | 0.79 | 0.67 | 0.60 | 0.87 | 0.93 | 1.01 | 1.16 | 0.99 | 1.15 | 0.87 | 1.25 | 0.88 | 1.32 |
| 5.95 | 1.60 | 0.64 | 0.75 | 0.67 | 0.62 | 0.81 | 0.81 | 0.97 | 1.33 | 0.96 | 1.03 | 0.95 | 1.17 | 0.91 | 1.28 |

At 740 K:

| r (Å) | N–N | N–K | N–Rb | N–Cs | N–Tl | K–K | K–Rb | K–Cs | K–Tl | Rb–Rb | Rb–Cs | Rb–Tl | Cs–Cs | Cs–Tl | Tl–Tl |
| --- | --- | --- | --- | --- | --- | --- | --- | --- | --- | --- | --- | --- | --- | --- | --- |
| 1.05 | 64.81 | 0 | 0 | 0 | 0 | 0 | 0 | 0 | 0 | 0 | 0 | 0 | 0 | 0 | 0 |
| 1.15 | 105.06 | 0 | 0 | 0 | 0 | 0 | 0 | 0 | 0 | 0 | 0 | 0 | 0 | 0 | 0 |
| 1.25 | 22.49 | 0 | 0 | 0 | 0 | 0 | 0 | 0 | 0 | 0 | 0 | 0 | 0 | 0 | 0 |
| 1.35 | 0 | 0 | 0 | 0 | 0 | 0 | 0 | 0 | 0 | 0 | 0 | 0 | 0 | 0 | 0 |
| 1.45 | 0 | 0 | 0 | 0 | 0 | 0 | 0 | 0 | 0 | 0 | 0 | 0 | 0 | 0 | 0 |
| 1.55 | 0 | 0 | 0 | 0 | 0 | 0 | 0 | 0 | 0 | 0 | 0 | 0 | 0 | 0 | 0 |
| 1.65 | 0 | 0 | 0 | 0 | 0 | 0 | 0 | 0 | 0 | 0 | 0 | 0 | 0 | 0 | 0 |
| 1.75 | 0 | 0 | 0 | 0 | 0 | 0 | 0 | 0 | 0 | 0 | 0 | 0 | 0 | 0 | 0 |
| 1.85 | 0 | 0 | 0 | 0 | 0 | 0 | 0 | 0 | 0 | 0 | 0 | 0 | 0 | 0 | 0 |
| 1.95 | 0 | 0 | 0 | 0 | 0 | 0 | 0 | 0 | 0 | 0 | 0 | 0 | 0 | 0 | 0 |
| 2.05 | 0 | 0 | 0 | 0 | 0 | 0 | 0 | 0 | 0 | 0 | 0 | 0 | 0 | 0 | 0 |
| 2.15 | 0 | 0 | 0 | 0 | 0 | 0 | 0 | 0 | 0 | 0 | 0 | 0 | 0 | 0 | 0 |
| 2.25 | 0.29 | 0 | 0 | 0 | 0 | 0 | 0 | 0 | 0 | 0 | 0 | 0 | 0 | 0 | 0 |
| 2.35 | 6.73 | 0.01 | 0 | 0 | 0 | 0 | 0 | 0 | 0 | 0 | 0 | 0 | 0 | 0 | 0 |
| 2.45 | 1.83 | 0.06 | 0.02 | 0 | 0 | 0 | 0 | 0 | 0 | 0 | 0 | 0 | 0 | 0 | 0 |
| 2.55 | 0.08 | 0.23 | 0.10 | 0.03 | 0 | 0 | 0 | 0 | 0 | 0 | 0 | 0 | 0 | 0 | 0.02 |
| 2.65 | 0.16 | 0.41 | 0.26 | 0.09 | 0 | 0 | 0 | 0 | 0 | 0 | 0 | 0 | 0 | 0 | 0.55 |
| 2.75 | 0.53 | 0.44 | 0.39 | 0.36 | 0 | 0 | 0 | 0 | 0.01 | 0 | 0 | 0 | 0 | 0 | 2.69 |
| 2.85 | 0.85 | 0.50 | 0.59 | 0.74 | 0 | 0 | 0 | 0 | 0.02 | 0 | 0 | 0 | 0 | 0 | 7.44 |
| 2.95 | 1.11 | 0.49 | 0.70 | 1.30 | 0 | 0 | 0 | 0 | 0.09 | 0 | 0 | 0 | 0 | 0 | 11.44 |
| 3.05 | 1.55 | 0.53 | 0.75 | 1.56 | 0 | 0.02 | 0 | 0.01 | 0.41 | 0 | 0 | 0.03 | 0 | 0.01 | 12.89 |
| 3.15 | 1.96 | 0.48 | 0.79 | 1.82 | 0 | 0.01 | 0.01 | 0 | 0.96 | 0 | 0.01 | 0.21 | 0 | 0.03 | 12.54 |
| 3.25 | 2.12 | 0.49 | 0.70 | 1.92 | 0 | 0.08 | 0.04 | 0.01 | 1.99 | 0 | 0 | 0.72 | 0 | 0.16 | 10.11 |
| 3.35 | 2.36 | 0.44 | 0.69 | 1.72 | 0.01 | 0.10 | 0.10 | 0.03 | 3.00 | 0.02 | 0.01 | 1.29 | 0 | 0.65 | 8.11 |
| 3.45 | 2.57 | 0.40 | 0.73 | 1.64 | 0.02 | 0.21 | 0.13 | 0.05 | 3.97 | 0.05 | 0.03 | 1.92 | 0.04 | 1.19 | 6.15 |
| 3.55 | 2.68 | 0.48 | 0.66 | 1.68 | 0.03 | 0.62 | 0.22 | 0.15 | 4.12 | 0.22 | 0.05 | 2.81 | 0.02 | 1.84 | 4.35 |
| 3.65 | 2.85 | 0.41 | 0.61 | 1.44 | 0.02 | 0.86 | 0.46 | 0.27 | 4.29 | 0.19 | 0.11 | 2.97 | 0.10 | 2.63 | 3.77 |
| 3.75 | 2.84 | 0.46 | 0.70 | 1.42 | 0.03 | 1.32 | 0.54 | 0.35 | 3.82 | 0.36 | 0.25 | 3.01 | 0.20 | 2.89 | 2.86 |
| 3.85 | 3.01 | 0.55 | 0.70 | 1.33 | 0.07 | 1.49 | 0.93 | 0.55 | 3.37 | 0.57 | 0.35 | 2.82 | 0.30 | 3.25 | 1.92 |
| 3.95 | 3.25 | 0.43 | 0.71 | 1.30 | 0.06 | 1.78 | 1.13 | 0.77 | 2.87 | 0.85 | 0.45 | 2.60 | 0.44 | 3.03 | 1.56 |
| 4.05 | 3.12 | 0.45 | 0.70 | 1.20 | 0.08 | 2.13 | 1.29 | 0.93 | 2.30 | 1.08 | 0.68 | 2.07 | 0.56 | 2.82 | 1.57 |
| 4.15 | 2.79 | 0.36 | 0.61 | 1.21 | 0.12 | 2.22 | 1.50 | 1.24 | 2.23 | 1.42 | 0.96 | 1.98 | 0.73 | 2.49 | 1.24 |
| 4.25 | 2.90 | 0.40 | 0.64 | 1.12 | 0.13 | 2.28 | 1.71 | 1.35 | 1.80 | 1.49 | 1.11 | 1.60 | 0.98 | 2.08 | 1.02 |
| 4.35 | 2.97 | 0.35 | 0.65 | 1.09 | 0.14 | 2.61 | 1.87 | 1.56 | 1.51 | 1.68 | 1.35 | 1.43 | 1.19 | 1.90 | 0.95 |
| 4.45 | 2.80 | 0.39 | 0.67 | 1.02 | 0.19 | 2.31 | 1.95 | 1.76 | 1.25 | 1.82 | 1.44 | 1.20 | 1.37 | 1.58 | 1.04 |
| 4.55 | 2.87 | 0.47 | 0.65 | 1.01 | 0.19 | 2.30 | 1.94 | 1.88 | 1.24 | 2.21 | 1.67 | 1.08 | 1.53 | 1.39 | 0.82 |
| 4.65 | 2.68 | 0.43 | 0.70 | 0.93 | 0.23 | 2.60 | 1.93 | 1.82 | 1.02 | 2.01 | 1.79 | 0.98 | 1.57 | 1.17 | 0.84 |
| 4.75 | 2.55 | 0.43 | 0.65 | 0.95 | 0.22 | 2.09 | 2.04 | 1.95 | 1.00 | 1.91 | 1.83 | 0.86 | 1.62 | 1.06 | 0.88 |
| 4.85 | 2.39 | 0.43 | 0.69 | 0.94 | 0.26 | 2.12 | 1.94 | 1.81 | 0.90 | 2.00 | 1.79 | 0.79 | 1.80 | 0.98 | 0.99 |
| 4.95 | 2.44 | 0.46 | 0.70 | 0.98 | 0.28 | 1.86 | 1.71 | 1.77 | 0.87 | 2.07 | 1.64 | 0.77 | 1.97 | 0.79 | 0.99 |
| 5.05 | 2.43 | 0.39 | 0.66 | 0.93 | 0.32 | 1.81 | 1.81 | 1.66 | 0.82 | 1.61 | 1.77 | 0.68 | 1.83 | 0.76 | 1.05 |
| 5.15 | 2.33 | 0.47 | 0.68 | 0.93 | 0.35 | 1.61 | 1.46 | 1.82 | 0.83 | 1.71 | 1.57 | 0.67 | 1.62 | 0.82 | 1.18 |
| 5.25 | 2.16 | 0.52 | 0.71 | 0.87 | 0.35 | 1.39 | 1.34 | 1.45 | 0.81 | 1.57 | 1.50 | 0.66 | 1.75 | 0.76 | 1.11 |
| 5.35 | 2.18 | 0.45 | 0.71 | 0.88 | 0.35 | 1.31 | 1.25 | 1.36 | 0.84 | 1.45 | 1.45 | 0.64 | 1.62 | 0.69 | 1.34 |
| 5.45 | 2.09 | 0.48 | 0.69 | 0.78 | 0.38 | 1.28 | 1.23 | 1.35 | 0.94 | 1.40 | 1.52 | 0.72 | 1.67 | 0.63 | 1.25 |
| 5.55 | 2.05 | 0.46 | 0.70 | 0.85 | 0.37 | 1.19 | 1.12 | 1.25 | 0.97 | 1.24 | 1.31 | 0.73 | 1.54 | 0.78 | 1.43 |
| 5.65 | 2.01 | 0.53 | 0.69 | 0.79 | 0.46 | 0.94 | 1.07 | 1.11 | 0.98 | 1.22 | 1.30 | 0.78 | 1.28 | 0.75 | 1.23 |
| 5.75 | 1.87 | 0.52 | 0.66 | 0.79 | 0.47 | 1.07 | 0.94 | 1.04 | 1.05 | 1.07 | 1.22 | 0.86 | 1.19 | 0.77 | 1.28 |
| 5.85 | 1.92 | 0.50 | 0.64 | 0.83 | 0.52 | 0.98 | 0.93 | 1.11 | 1.23 | 1.02 | 1.12 | 0.90 | 1.21 | 0.93 | 1.27 |
| 5.95 | 1.95 | 0.53 | 0.72 | 0.75 | 0.53 | 0.84 | 0.85 | 1.00 | 1.19 | 0.97 | 1.08 | 0.97 | 1.14 | 0.95 | 1.41 |

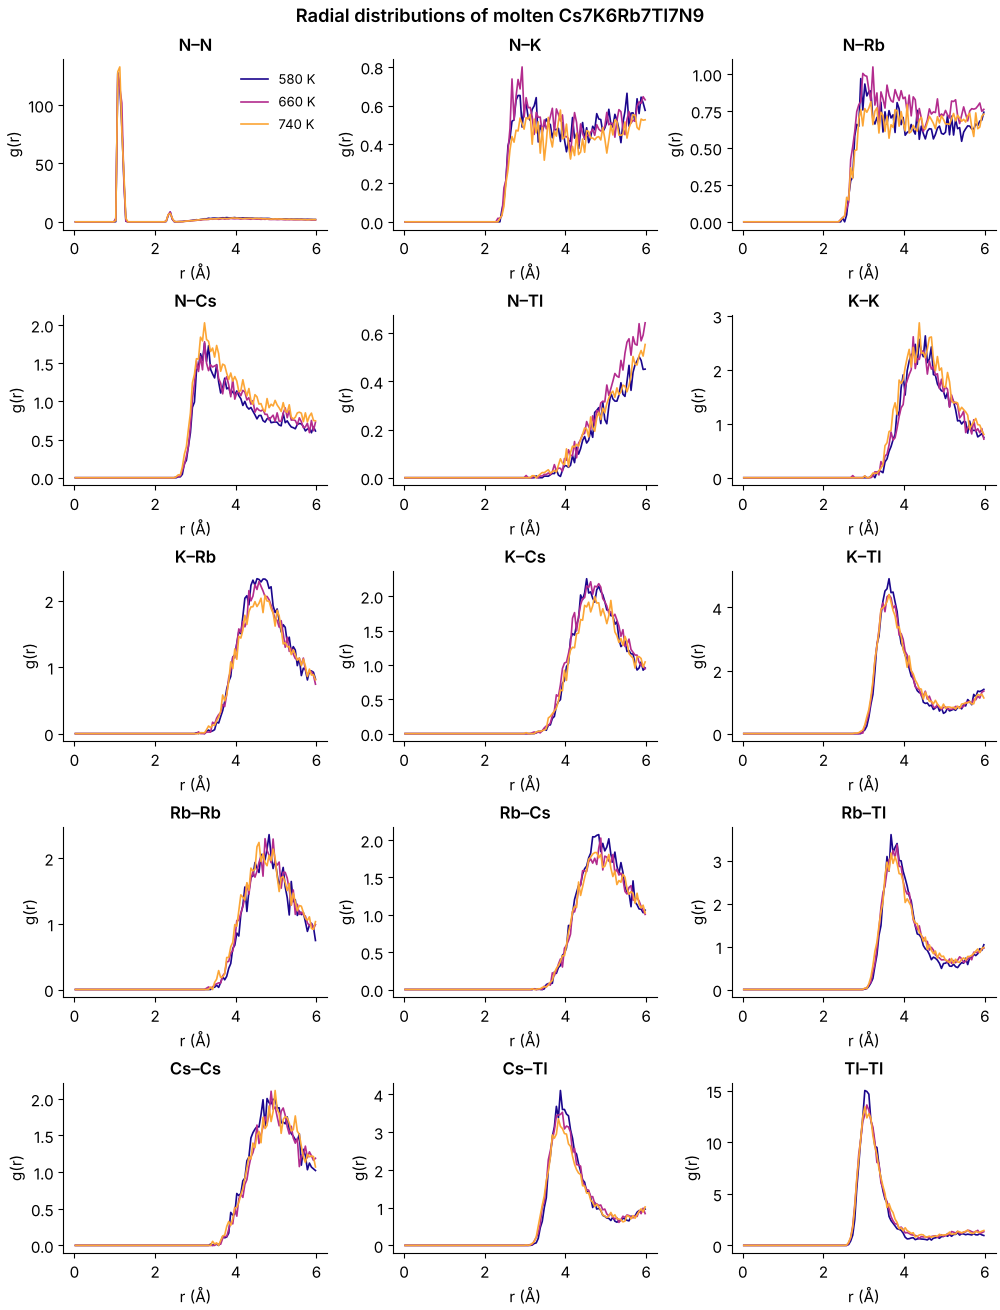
The radial distribution of each pair of elements in molten Cs7K6Rb7Tl7N9, at 580, 660 and 740 K.

The number of neighbours is the integral of 4πr²ρ g(r) out to the minimum after the first peak, on the finer steps. A peak under 0.8 doesn't count, and a pair is left out unless g(r), smoothed, then falls to under 1 and under 0.6 of the peak within the range gathered.

| T (K) | Pair | Peak (Å) | Height | Minimum (Å) | Of the second round the first | Of the first round the second |
| --- | --- | --- | --- | --- | --- | --- |
| 580 | N–N | 1.07 | 127.8 | 1.45 | 1.11 | 1.11 |
| 660 | N–N | 1.07 | 126.7 | 1.45 | 1.11 | 1.11 |
| 740 | N–N | 1.12 | 132.7 | 1.45 | 1.11 | 1.11 |
| 580 | N–Cs | 3.23 | 1.8 | 5.80 | 1.90 | 2.45 |
| 660 | N–Cs | 3.23 | 1.8 | 5.80 | 1.94 | 2.49 |
| 740 | N–Cs | 3.23 | 2.0 | 5.80 | 2.18 | 2.80 |
| 580 | K–Rb | 4.67 | 2.3 | 5.80 | 2.84 | 2.43 |
| 580 | K–Cs | 4.53 | 2.3 | 5.85 | 2.74 | 2.35 |
| 580 | K–Tl | 3.62 | 4.9 | 5.00 | 2.33 | 2.00 |
| 660 | K–Tl | 3.62 | 4.4 | 5.15 | 2.39 | 2.05 |
| 740 | K–Tl | 3.62 | 4.4 | 5.30 | 2.51 | 2.15 |
| 580 | Rb–Tl | 3.68 | 3.6 | 5.30 | 1.98 | 1.98 |
| 660 | Rb–Tl | 3.83 | 3.4 | 5.20 | 1.89 | 1.89 |
| 740 | Rb–Tl | 3.68 | 3.2 | 5.35 | 1.96 | 1.96 |
| 580 | Cs–Tl | 3.88 | 4.1 | 5.30 | 2.33 | 2.33 |
| 660 | Cs–Tl | 3.93 | 3.5 | 5.35 | 2.27 | 2.27 |
| 740 | Cs–Tl | 3.83 | 3.4 | 5.45 | 2.19 | 2.19 |
| 580 | Tl–Tl | 3.03 | 15.0 | 4.60 | 3.53 | 3.53 |
| 660 | Tl–Tl | 3.08 | 13.6 | 4.60 | 3.51 | 3.51 |
| 740 | Tl–Tl | 3.03 | 13.4 | 4.65 | 3.61 | 3.61 |

The same integral, out to about a covalent bond's length, shows bonds between elements that were given negative nominal charges, which those charges don't allow for. The crystal's are counted for as many atoms.

| T (K) | Pair | Within (Å) | Bonds in the box |
| --- | --- | --- | --- |
| crystal at rest | N–N | 1.60 | 30.0 |
| 580 | N–N | 1.60 | 30.0 |
| 660 | N–N | 1.60 | 30.0 |
| 740 | N–N | 1.60 | 30.0 |

### Diffusion

The mean squared displacement of N, in Å²:

| Time (ps) | 580 K | 660 K | 740 K |
| --- | --- | --- | --- |
| 0.1 | 0.68 | 0.78 | 0.84 |
| 0.2 | 2.01 | 2.30 | 2.50 |
| 0.3 | 3.40 | 3.94 | 4.30 |
| 0.4 | 4.86 | 5.71 | 6.27 |
| 0.7 | 9.40 | 11.40 | 12.58 |
| 1.2 | 16.26 | 20.21 | 22.35 |
| 1.9 | 23.95 | 30.79 | 33.65 |
| 3.1 | 34.25 | 45.54 | 50.46 |
| 5.0 | 44.24 | 62.43 | 74.03 |
| 7.5 | 51.20 | 80.81 | 105.59 |
| 10.0 | 57.54 | 99.22 | 136.35 |
| 12.5 | 64.90 | 120.86 | 165.57 |
| 15.0 | 70.26 | 142.23 | 199.84 |
| 17.5 | 73.38 | 157.48 | 226.95 |
| 20.0 | 77.30 | 179.16 | 251.35 |

The mean squared displacement of K, in Å²:

| Time (ps) | 580 K | 660 K | 740 K |
| --- | --- | --- | --- |
| 0.1 | 0.32 | 0.37 | 0.42 |
| 0.2 | 0.92 | 1.10 | 1.25 |
| 0.3 | 1.41 | 1.70 | 1.96 |
| 0.4 | 1.76 | 2.15 | 2.50 |
| 0.7 | 2.69 | 3.41 | 4.09 |
| 1.2 | 4.21 | 5.56 | 6.88 |
| 1.9 | 6.16 | 8.52 | 10.72 |
| 3.1 | 9.74 | 13.23 | 17.42 |
| 5.0 | 15.36 | 20.26 | 27.78 |
| 7.5 | 22.70 | 28.92 | 41.17 |
| 10.0 | 29.73 | 37.43 | 54.38 |
| 12.5 | 35.97 | 46.87 | 68.38 |
| 15.0 | 42.44 | 54.06 | 80.68 |
| 17.5 | 48.61 | 62.31 | 93.47 |
| 20.0 | 54.83 | 68.76 | 106.70 |

The mean squared displacement of Rb, in Å²:

| Time (ps) | 580 K | 660 K | 740 K |
| --- | --- | --- | --- |
| 0.1 | 0.16 | 0.18 | 0.21 |
| 0.2 | 0.55 | 0.64 | 0.75 |
| 0.3 | 1.02 | 1.21 | 1.41 |
| 0.4 | 1.47 | 1.77 | 2.08 |
| 0.7 | 2.55 | 3.25 | 3.92 |
| 1.2 | 4.12 | 5.50 | 6.87 |
| 1.9 | 6.24 | 8.55 | 11.03 |
| 3.1 | 9.79 | 13.50 | 18.10 |
| 5.0 | 15.36 | 20.89 | 29.04 |
| 7.5 | 22.56 | 30.34 | 43.57 |
| 10.0 | 29.96 | 40.22 | 58.46 |
| 12.5 | 38.13 | 50.15 | 73.02 |
| 15.0 | 45.98 | 59.73 | 88.89 |
| 17.5 | 54.27 | 69.45 | 105.72 |
| 20.0 | 63.74 | 78.71 | 123.33 |

The mean squared displacement of Cs, in Å²:

| Time (ps) | 580 K | 660 K | 740 K |
| --- | --- | --- | --- |
| 0.1 | 0.10 | 0.11 | 0.13 |
| 0.2 | 0.36 | 0.41 | 0.48 |
| 0.3 | 0.70 | 0.81 | 0.95 |
| 0.4 | 1.06 | 1.24 | 1.47 |
| 0.7 | 2.03 | 2.45 | 2.98 |
| 1.2 | 3.42 | 4.28 | 5.35 |
| 1.9 | 5.27 | 6.78 | 8.64 |
| 3.1 | 8.34 | 10.93 | 14.44 |
| 5.0 | 13.10 | 17.07 | 23.43 |
| 7.5 | 18.81 | 24.96 | 34.73 |
| 10.0 | 24.33 | 33.34 | 46.09 |
| 12.5 | 29.30 | 42.10 | 58.39 |
| 15.0 | 34.11 | 50.73 | 70.03 |
| 17.5 | 39.26 | 58.25 | 82.53 |
| 20.0 | 44.74 | 64.82 | 96.30 |

The mean squared displacement of Tl, in Å²:

| Time (ps) | 580 K | 660 K | 740 K |
| --- | --- | --- | --- |
| 0.1 | 0.06 | 0.07 | 0.08 |
| 0.2 | 0.20 | 0.25 | 0.27 |
| 0.3 | 0.36 | 0.45 | 0.51 |
| 0.4 | 0.52 | 0.67 | 0.75 |
| 0.7 | 0.98 | 1.36 | 1.54 |
| 1.2 | 1.65 | 2.47 | 2.85 |
| 1.9 | 2.54 | 3.94 | 4.62 |
| 3.1 | 4.00 | 6.25 | 7.57 |
| 5.0 | 6.32 | 9.49 | 12.00 |
| 7.5 | 9.38 | 13.45 | 17.56 |
| 10.0 | 12.53 | 17.30 | 23.27 |
| 12.5 | 15.87 | 20.60 | 28.82 |
| 15.0 | 19.14 | 23.85 | 33.73 |
| 17.5 | 22.75 | 26.78 | 38.07 |
| 20.0 | 26.58 | 31.11 | 42.79 |

D is a sixth of the slope between a tenth and four tenths of the run, with an error from resampling the atoms. The table has it in 10⁻⁵ cm²/s, which is a tenth of an Å²/ps.

| Element | 580 K | 660 K | 740 K |
| --- | --- | --- | --- |
| N | 3.72 ± 0.40 | 13.01 ± 2.79 | 19.96 ± 2.23 |
| K | 4.36 ± 0.66 | 5.45 ± 0.57 | 8.75 ± 0.99 |
| Rb | 5.35 ± 0.49 | 6.46 ± 0.90 | 10.42 ± 1.27 |
| Cs | 3.47 ± 0.37 | 5.41 ± 0.85 | 8.05 ± 0.96 |
| Tl | 2.24 ± 0.22 | 2.33 ± 0.24 | 3.42 ± 0.38 |

### Viscosity

The viscosity is V/kT times the integral of a shear stress's correlation with itself. Five independent shear stresses were followed, each in two halves of the run, and the error is the standard error of those ten. The table has the integral in mPa s against its upper limit.

| Limit (ps) | 580 K | 660 K | 740 K |
| --- | --- | --- | --- |
| 0.2 | 0.27 ± 0.02 | 0.26 ± 0.01 | 0.28 ± 0.02 |
| 0.4 | 0.32 ± 0.03 | 0.31 ± 0.02 | 0.32 ± 0.03 |
| 0.6 | 0.33 ± 0.03 | 0.32 ± 0.03 | 0.34 ± 0.04 |
| 0.8 | 0.33 ± 0.03 | 0.32 ± 0.04 | 0.36 ± 0.04 |
| 1.0 | 0.34 ± 0.04 | 0.31 ± 0.05 | 0.38 ± 0.05 |
| 1.2 | 0.34 ± 0.04 | 0.31 ± 0.05 | 0.38 ± 0.05 |
| 1.4 | 0.35 ± 0.04 | 0.32 ± 0.06 | 0.38 ± 0.06 |
| 1.6 | 0.37 ± 0.05 | 0.32 ± 0.06 | 0.38 ± 0.07 |
| 1.8 | 0.38 ± 0.05 | 0.32 ± 0.06 | 0.39 ± 0.08 |
| 2.0 | 0.40 ± 0.05 | 0.32 ± 0.06 | 0.41 ± 0.08 |
| 2.2 | 0.42 ± 0.06 | 0.30 ± 0.06 | 0.43 ± 0.09 |
| 2.4 | 0.43 ± 0.06 | 0.30 ± 0.07 | 0.45 ± 0.10 |
| 2.6 | 0.45 ± 0.07 | 0.31 ± 0.07 | 0.45 ± 0.11 |
| 2.8 | 0.46 ± 0.08 | 0.32 ± 0.07 | 0.44 ± 0.11 |
| 3.0 | 0.46 ± 0.07 | 0.33 ± 0.07 | 0.45 ± 0.12 |
| 3.2 | 0.47 ± 0.07 | 0.33 ± 0.08 | 0.45 ± 0.13 |
| 3.4 | 0.47 ± 0.07 | 0.32 ± 0.08 | 0.46 ± 0.13 |
| 3.6 | 0.46 ± 0.06 | 0.31 ± 0.08 | 0.46 ± 0.13 |
| 3.8 | 0.46 ± 0.06 | 0.30 ± 0.09 | 0.45 ± 0.13 |
| 4.0 | 0.47 ± 0.06 | 0.30 ± 0.09 | 0.43 ± 0.13 |

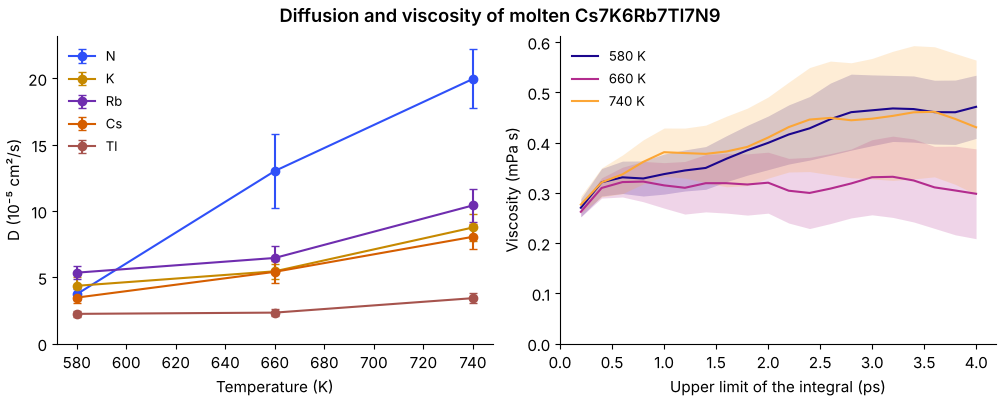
Each element's diffusion coefficient in molten Cs7K6Rb7Tl7N9 against temperature (left), and the Green–Kubo integral of its shear stress with its standard error (right). Its noise grows with the limit, so a viscosity is read from the first stretch that rises by under 15%, if there is one, and leaves out any later drift.

Noise grows with the limit, so the value taken is the mean over the first stretch, from 0.6, 1, 1.4 or 2 ps to twice that, in which the integral rises by under 15%. Half that stretch's change is added to its error in quadrature. Failing such a stretch the last is used, and gives only a lower limit if the rise is larger than the error. At 580 K it is 0.34 ± 0.04 mPa s, from 0.6 to 1.2 ps. At 660 K it is 0.32 ± 0.04 mPa s, from 0.6 to 1.2 ps. At 740 K it is 0.36 ± 0.05 mPa s, from 0.6 to 1.2 ps.

## Surface energies, cleavage and equilibrium shape of Cs₇K₆Rb₇Tl₇N₉, polymorph S159

### Set-up

The slabs are cut from polymorph S159, as DFT relaxed it. Miller indices refer to the conventional P1 cell with a = 8.674, b = 8.940 and c = 22.017 Å, α = 94.6°, β = 93.9° and γ = 90.9°.

A face's energy γ is what it costs to make a unit of its area, found from a slab with two faces: γ = (E_slab − N e_crystal)/2A, where the slab has N atoms and A is the area of one side. It sets which faces a crystal shows, where it cleaves, and how much small particles or thin films pay for their surface.

The many faces and cuts are ranked first in PET-MAD, an open machine-learned potential trained on r²SCAN, with the D3 dispersion correction added. The faces tried are the lattice's densest planes and those whose planes of atoms lie furthest apart. Each is cut between every two planes of atoms, through a plane whose atoms can be shared between the two sides, and along the path that breaks the weakest bonds, which needn't be flat. Every slab has the crystal's own composition. The lowest cuts are relaxed with their middle held, first in their own symmetry and then after a random shake of 0.1 Å.

### The ranking in PET-MAD

| Face | Spacing of lattice planes (Å) | Widest empty space between planes of atoms (Å) | Faces of its kind, with their opposites |
| --- | --- | --- | --- |
| (001) | 21.89 | 3.12 | 2 |
| (010) | 8.91 | 0.98 | 2 |
| (100) | 8.65 | 0.62 | 2 |
| (0 1 −1) | 8.50 | 1.12 | 2 |
| (1 0 −1) | 8.25 | 0.89 | 2 |
| (011) | 8.03 | 1.03 | 2 |
| (101) | 7.86 | 0.91 | 2 |
| (0 1 −2) | 7.20 | 0.79 | 2 |
| (1 0 −2) | 7.03 | 0.72 | 2 |
| (012) | 6.65 | 0.70 | 2 |
| (1 −1 0) | 6.28 | 1.18 | 2 |

For the cuts that were relaxed the program returned the following, with energies in J/m². Each relaxation has at most 90 steps, and a shake is kept only if it gains over 0.02 J/m² and 4%. A result is rejected if an atom moves over 3 Å, atoms come too close, the slab swells by 2.4 Å or its surface energy falls below −0.03 J/m², which may also drop a real reconstruction. Broken bonds are counted for one surface cell, whose area is given. A bond's cutoff is put in the widest gap among that pair's distances in the crystal, between 1.15 and 1.4 times the shortest, which gives 3.79 Å for Cs–N, 3.57 Å for K–N, 1.46 Å for N–N, 3.71 Å for Rb–N and 4.01 Å for Tl–Tl.

| Face | Atoms | Area (Å²) | Like sides | Broken bonds | Largest move (Å) | As cut | Relaxed | Shaken |
| --- | --- | --- | --- | --- | --- | --- | --- | --- |
| (001) | 36 | 77.5 | no | none | 0.46 | 0.111 | 0.105 | 0.104 |
| (001) | 36 | 77.5 | no | none | 0.23 | 0.113 | 0.109 | 0.109 |
| (001) | 72 | 155.1 | no | none | 0.48 | 0.125 | 0.119 | 0.119 |
| (001) | 72 | 155.1 | no | none | 0.78 | 0.129 | 0.124 | 0.124 |
| (1 0 −1) | 72 | 205.8 | no | 7 Cs–N, 1 Rb–N | 1.73 | 0.203 | 0.166 | 0.158 |
| (0 1 −1) | 144 | 399.6 | no | 14 Cs–N | 0.82 | 0.189 | 0.170 | 0.169 |
| (0 1 −1) | 72 | 199.8 | no | 7 Cs–N | 0.82 | 0.189 | 0.170 | 0.169 |
| (100) | 72 | 196.2 | no | 9 Cs–N, 2 Rb–N | 2.03 | 0.217 | 0.171 | 0.171 |
| (0 1 −2) | 72 | 235.7 | no | 1 Rb–N, 6 Cs–N | 1.36 | 0.200 | 0.171 | 0.171 |
| (1 0 −1) | 144 | 411.7 | no | 14 Cs–N, 2 Rb–N | 1.41 | 0.207 | 0.172 | 0.165 |
| (010) | 144 | 381.1 | no | 10 Cs–N, 4 Rb–N | 0.92 | 0.193 | 0.173 | 0.173 |
| (010) | 72 | 190.5 | no | 5 Cs–N, 2 Rb–N | 0.91 | 0.193 | 0.173 | 0.173 |
| (101) | 72 | 216.0 | no | 7 Cs–N | 1.83 | 0.205 | 0.174 | 0.174 |
| (1 0 −1) | 72 | 205.8 | no | 7 Cs–N, 1 Rb–N | 1.40 | 0.211 | 0.176 | 0.176 |
| (1 0 −1) | 144 | 411.7 | no | 11 Cs–N, 2 Rb–N | 2.44 | 0.210 | 0.176 | 0.176 |
| (0 1 −2) | 144 | 471.4 | no | 2 Rb–N, 12 Cs–N | 1.44 | 0.206 | 0.176 | 0.176 |
| (0 1 −2) | 144 | 471.4 | no | 2 Rb–N, 12 Cs–N | 1.42 | 0.207 | 0.178 | 0.177 |
| (0 1 −1) | 72 | 199.8 | no | 7 Cs–N | 0.74 | 0.200 | 0.179 | 0.179 |
| (100) | 144 | 392.4 | no | 7 Rb–N, 14 Cs–N | 2.15 | 0.221 | 0.179 | 0.176 |
| (100) | 72 | 196.2 | no | 4 Rb–N, 7 Cs–N | 1.65 | 0.219 | 0.179 | 0.179 |
| (101) | 72 | 216.0 | no | 12 Cs–N, 1 K–N | 1.89 | 0.213 | 0.179 | 0.179 |
| (101) | 144 | 431.9 | no | 1 K–N, 24 Cs–N | 1.93 | 0.213 | 0.181 | 0.179 |
| (010) | 72 | 190.5 | no | 7 Cs–N | 1.20 | 0.203 | 0.182 | 0.181 |
| (1 −1 0) | 72 | 270.5 | no | 8 Cs–N | 2.03 | 0.206 | 0.182 | 0.182 |
| (101) | 72 | 216.0 | no | 12 Cs–N | 1.74 | 0.215 | 0.183 | rejected |
| (011) | 72 | 211.5 | no | 5 Cs–N, 2 Rb–N | 0.80 | 0.203 | 0.184 | 0.184 |
| (100) | 72 | 196.2 | no | 4 Rb–N, 7 Cs–N | 1.07 | 0.222 | 0.185 | 0.176 |
| (011) | 144 | 422.9 | no | 12 Cs–N, 4 Rb–N | 1.14 | 0.205 | 0.186 | 0.186 |
| (011) | 72 | 211.5 | no | 7 Cs–N, 2 Rb–N | 1.06 | 0.207 | 0.187 | 0.187 |
| (0 1 −2) | 72 | 235.7 | no | 7 Cs–N | 1.06 | 0.203 | 0.188 | 0.188 |
| (011) | 144 | 422.9 | no | 14 Cs–N, 4 Rb–N | 1.19 | 0.212 | 0.189 | 0.189 |
| (0 1 −1) | 72 | 199.8 | no | 6 Cs–N | 1.33 | 0.222 | 0.190 | 0.190 |
| (1 0 −2) | 72 | 241.4 | no | 4 Cs–N, 1 Rb–N, 1 K–N | 1.17 | 0.214 | 0.192 | 0.192 |
| (1 −1 0) | 72 | 270.5 | no | 11 Cs–N | 1.27 | 0.228 | 0.196 (cut to 40 steps, as more were rejected) | rejected |
| (1 −1 0) | 72 | 270.5 | no | 11 Cs–N | 1.08 | 0.223 | 0.196 | 0.196 |
| (0 1 −2) | 72 | 235.7 | no | 7 Cs–N | 0.75 | 0.208 | 0.198 (cut to 40 steps, as more were rejected) | rejected |
| (010) | 72 | 190.5 | no | 6 Cs–N | 1.26 | 0.229 | 0.198 | 0.198 |
| (1 −1 0) | 72 | 270.5 | no | 8 Cs–N | 1.16 | 0.230 | 0.199 | 0.199 |
| (012) | 72 | 255.2 | no | 9 Cs–N | 2.21 | 0.223 | 0.200 | 0.199 |
| (011) | 72 | 211.5 | no | 7 Cs–N | 0.91 | 0.217 | 0.201 | 0.201 |
| (1 −1 0) | 144 | 541.0 | no | 22 Cs–N | 1.88 | 0.233 | 0.201 | rejected |
| (0 1 −2) | 72 | 235.7 | no | 6 Cs–N | 1.29 | 0.226 | 0.203 | rejected |
| (012) | 144 | 510.5 | no | 18 Cs–N | 1.68 | 0.235 | 0.205 | 0.203 |
| (1 0 −2) | 72 | 241.4 | no | 1 K–N, 6 Cs–N | 1.91 | 0.244 | 0.207 | 0.207 |
| (101) | 72 | 216.0 | no | 5 Cs–N | 1.48 | 0.242 | 0.209 | 0.209 |
| (012) | 72 | 255.2 | no | 9 Cs–N | 1.97 | 0.246 | 0.210 | 0.208 |
| (1 0 −2) | 144 | 482.8 | no | 4 Tl–Tl, 8 Cs–N, 2 Rb–N, 2 K–N | 1.68 | 0.235 | 0.210 (cut to 40 steps, as more were rejected) | rejected |
| (012) | 72 | 255.2 | no | 6 Cs–N, 2 Rb–N, 4 Tl–Tl, 1 K–N | 2.20 | 0.255 | 0.215 (cut to 40 steps, as more were rejected) | rejected |
| (1 0 −2) | 144 | 482.8 | no | 2 K–N, 12 Cs–N | 2.32 | 0.252 | 0.216 | 0.215 |
| (100) | 72 | 196.2 | no | 5 Cs–N | 1.45 | 0.264 | 0.231 | 0.231 |
| (1 0 −1) | 72 | 205.8 | no | 5 Cs–N | 0.90 | 0.263 | 0.235 | 0.235 |
| (1 0 −2) | 72 | 241.4 | no | 5 Cs–N | 1.27 | 0.261 | 0.242 | 0.242 |

A face's best cut is its lowest, though a tie within 5% goes to one with like sides, and then to the one with fewest atoms.

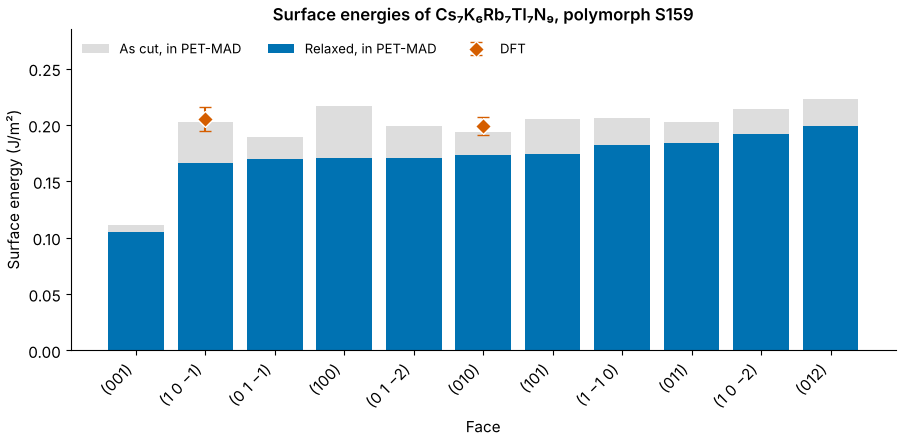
The energy of each face's best cut, before and after relaxing in PET-MAD, and in DFT for the faces that were run there, with their numerical errors where those are larger than the markers.

### The equilibrium shape

By Wulff's construction, the shape of least surface energy for its volume has each face at a distance from the centre in proportion to its γ. A face whose plane lies outside the others' doesn't appear. Where a slab's sides differ, both get their mean energy.

| Face | γ (J/m²) | Share of the area |
| --- | --- | --- |
| (001) | 0.105 | 38% |
| (1 0 −1) | 0.166 | 12% |
| (0 1 −1) | 0.170 | 9% |
| (100) | 0.171 | 8% |
| (0 1 −2) | 0.171 | 4% |
| (010) | 0.173 | 10% |
| (101) | 0.174 | 7% |
| (1 −1 0) | 0.182 | 9% |
| (011) | 0.184 | 4% |
| (1 0 −2) | 0.192 | none |
| (012) | 0.200 | none |

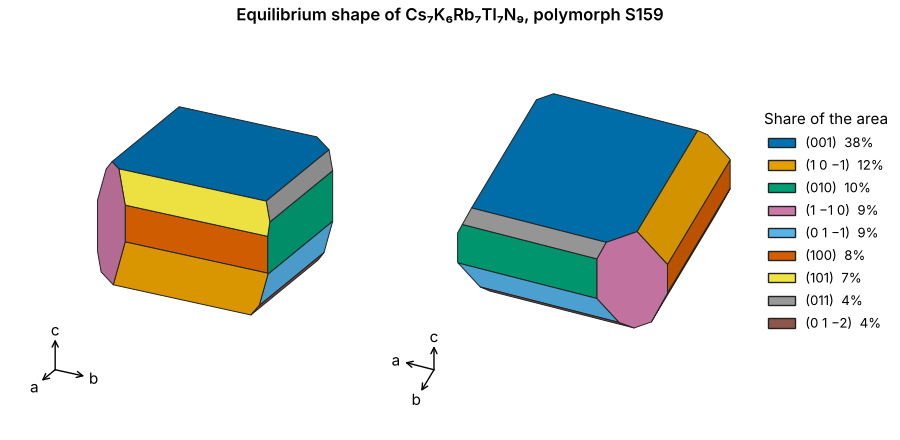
The equilibrium shape by Wulff's construction from PET-MAD's surface energies, seen from two directions. Faces that symmetry makes equal share a colour with their opposites, and the arrows are the cell's edges.

The mean over the area is Σ share × γ = 0.147 J/m², and the faces' spread about it is 23% of that. With the distances in units of γ, the shape has an area of 0.4288 and a volume of 0.02107, so its shape factor A/V^(2/3) is 5.62, against (36π)^(1/3) = 4.84 for a sphere. The crystal has 47.15 Å³ an atom, so a particle whose volume is that of a cube of side L has a surface energy per atom of 9.20 meV/Å² × 5.62 × 47.15 Å³/L, which is 49 meV for 5 nm, 12 meV for 20 nm and 2 meV for 100 nm.

### Slabs in DFT

The faces (010) and (1 0 −1) are calculated in r²SCAN+rVV10, in VASP with a 600 eV cutoff. As it is calculated here, without spin or U, the crystal is a metal, so its levels are smeared by a Gaussian of 0.1 eV, and the energies used are energy(sigma->0). Each run starts from PET-MAD's slab. After each DFT point, the next geometry is the least of PET-MAD's energy with its slope corrected to DFT's forces, within 0.2 Å.

#### The (010) face

The slab has 72 atoms in 2 repeats of the crystal, and as cut is 17.8 Å thick between its outermost atoms, with 16.4 Å of vacuum. Its surface cell is 8.674 by 22.017 Å at 86.1°, with an area of 190.53 Å², and its k-mesh is 4×2×1. The cut breaks 5 Cs–N bonds and 2 Rb–N bonds in each surface cell. For speed the projectors are applied in real space, here and in the crystal's run. Its two sides differ, so a dipole correction is applied, and the energy is the mean of the two. The 25 atoms nearest the middle are held.

The crystal itself is calculated first, in a cell with the same surface vectors and a 4×2×4 mesh, so that errors of the mesh cancel. VASP printed:

```
  FREE ENERGIE OF THE ION-ELECTRON SYSTEM (eV)
  ---------------------------------------------------
  free  energy   TOTEN  =      -797.60215722 eV

  energy  without entropy=     -797.48662443  energy(sigma->0) =     -797.54439083

 POSITION                                       TOTAL-FORCE (eV/Angst)
 -----------------------------------------------------------------------------------
      2.84018     17.02656      7.49043         0.163311      0.156292      0.031537
      7.36030     17.08455      7.50930        -0.027083     -0.048658     -0.001415
      6.85708     17.45487      1.89707         0.019585      0.027799     -0.004068
      3.68558     17.80261      7.70404        -0.159951     -0.151816     -0.040019
      8.59386     16.46205      4.45213        -0.010145     -0.032952     -0.017124
      9.01990     17.48158      4.75557        -0.021319      0.040233      0.013408
      8.10934     17.94139      7.29273         0.031755      0.036579     -0.007782
      5.73526     15.44719      2.39855         0.001170     -0.014121      0.009980
      6.30058     16.45021      2.13011        -0.008733     -0.016130      0.005271
      4.54278      5.81520      5.40737        -0.001473      0.014539     -0.008323
      2.19508      2.14242      7.02965        -0.001389      0.000437     -0.000191
      8.28205      6.37866      8.31518         0.002290      0.012749     -0.003455
      3.74777      5.34881      0.96270        -0.004597      0.014546      0.005619
      3.97712     13.56206      3.48261         0.003811     -0.010664     -0.002011
      6.43776      2.16419      1.74772         0.000980      0.001153     -0.000099
      1.90478     10.30309      0.49105         0.001123     -0.009604      0.001121
      1.75034      9.57107      5.06446         0.004016     -0.005002     -0.002148
      6.26825      9.03804      2.46789        -0.005321      0.003263      0.001096
      6.05876     10.53383      6.86591        -0.000842     -0.001040      0.000715
      8.04616     13.69830      3.27860         0.001334     -0.005692      0.001237
      9.53482     15.07903      6.96692        -0.008301     -0.004822      0.004259
      0.36746      5.01532      3.90819         0.004541      0.008140     -0.001277
      1.31981     17.18201      1.22056         0.001683     -0.003984      0.020152
      6.54578      1.76076      6.38746         0.003878      0.002612     -0.004090
      7.94688     20.18409      3.05119        -0.000354      0.004318      0.003065
      5.69501     19.99177      8.41797         0.003473      0.012887     -0.000506
      1.65538     19.84594      6.40001         0.004166      0.009221     -0.002430
      5.41838     17.58756      4.98185         0.012785     -0.008215     -0.004302
      5.23343     15.06626      8.33977         0.003129     -0.008960      0.005408
      5.03635     21.73343      4.72224        -0.018718     -0.000797     -0.006352
      1.24469      2.82645      1.13279        -0.000145     -0.015285     -0.001743
      1.81111     21.68131      0.64863         0.021538      0.006900      0.001848
      3.30340      0.45937      1.54847        -0.017013      0.002412      0.006163
      3.42639      2.80607      3.67175        -0.014925     -0.009810      0.003377
      0.73192      0.97523      3.67440         0.002535     -0.001427      0.001838
      3.29105     19.94377      2.81380         0.013206     -0.005103     -0.008759
 -----------------------------------------------------------------------------------
    total drift:                               -0.009237      0.002686      0.001230
```

Its 36 atoms have −797.5444 eV, or −22.15401 eV each, and its largest force is 0.228 eV/Å. Those leftover forces are taken off the slab's, and the work that they do is added back to its energy, so that only the face moves the atoms.

The slab's point 1:

```
       N       E                     dE             d eps       ncg     rms          rms(c)
DAV:   1    -0.170800586800E+04   -0.17080E+04   -0.21756E+02  8490   0.406E+01    0.675E+01
DAV:   2    -0.167186735453E+04    0.36139E+02   -0.97472E+02  8715   0.404E+01    0.518E+01
DAV:   3    -0.160827485013E+04    0.63593E+02   -0.11852E+02  8100   0.221E+01    0.446E+01
DAV:   4    -0.160325788889E+04    0.50170E+01   -0.25389E+01  8115   0.880E+00    0.385E+01
DAV:   5    -0.160092836466E+04    0.23295E+01   -0.48839E+00  8430   0.360E+00    0.308E+01
DAV:   6    -0.159563741712E+04    0.52909E+01   -0.31095E+01  8265   0.648E+00    0.201E+01
DAV:   7    -0.159401066267E+04    0.16268E+01   -0.89212E+00  8340   0.369E+00    0.121E+01
DAV:   8    -0.159323392876E+04    0.77673E+00   -0.25504E+00  8355   0.311E+00    0.834E+00
DAV:   9    -0.159259440543E+04    0.63952E+00   -0.17476E+00  8175   0.205E+00    0.709E+00
DAV:  10    -0.159194997449E+04    0.64443E+00   -0.48802E-01  8010   0.140E+00    0.628E+00
DAV:  11    -0.159116921625E+04    0.78076E+00   -0.56829E-01  8115   0.171E+00    0.535E+00
DAV:  12    -0.159368545817E+04   -0.25162E+01   -0.72596E+00  7680   0.219E+00    0.161E+01
DAV:  13    -0.158995004883E+04    0.37354E+01   -0.41543E+00  7065   0.301E+00    0.406E+00
DAV:  14    -0.159074326494E+04   -0.79322E+00   -0.19208E+00  7410   0.137E+00    0.352E+00
DAV:  15    -0.159101036278E+04   -0.26710E+00   -0.44451E-01  8265   0.963E-01    0.416E+00
DAV:  16    -0.159105014392E+04   -0.39781E-01   -0.12588E-01  7950   0.529E-01    0.407E+00
DAV:  17    -0.159107259429E+04   -0.22450E-01   -0.67986E-02  8085   0.490E-01    0.362E+00
DAV:  18    -0.159102465192E+04    0.47942E-01   -0.17345E-01  7230   0.625E-01    0.399E+00
DAV:  19    -0.159121446304E+04   -0.18981E+00   -0.74807E-02  8040   0.657E-01    0.405E+00
DAV:  20    -0.159131294439E+04   -0.98481E-01   -0.30875E-02  8010   0.314E-01    0.380E+00
DAV:  21    -0.159126146994E+04    0.51474E-01   -0.50994E-03  7815   0.196E-01    0.340E+00
DAV:  22    -0.159117759284E+04    0.83877E-01   -0.12828E-02  7965   0.201E-01    0.296E+00
DAV:  23    -0.159112167900E+04    0.55914E-01   -0.85548E-03  8250   0.196E-01    0.295E+00
DAV:  24    -0.159111220304E+04    0.94760E-02   -0.32006E-03  7710   0.133E-01    0.290E+00
DAV:  25    -0.159105197011E+04    0.60233E-01   -0.35623E-03  7860   0.135E-01    0.278E+00
DAV:  26    -0.159100770390E+04    0.44266E-01   -0.36544E-03  8025   0.919E-02    0.272E+00
DAV:  27    -0.159100830031E+04   -0.59641E-03   -0.54078E-04  6060   0.368E-02    0.272E+00
DAV:  28    -0.159099332608E+04    0.14974E-01   -0.28263E-04  6060   0.353E-02    0.269E+00
DAV:  29    -0.159094721215E+04    0.46114E-01   -0.35038E-03  7635   0.132E-01    0.268E+00
DAV:  30    -0.159091959853E+04    0.27614E-01   -0.40938E-03  8070   0.111E-01    0.283E+00
DAV:  31    -0.159089487374E+04    0.24725E-01   -0.36509E-03  7095   0.127E-01    0.268E+00
DAV:  32    -0.159078801494E+04    0.10686E+00   -0.13430E-02  7425   0.344E-01    0.258E+00
DAV:  33    -0.159086062845E+04   -0.72614E-01   -0.45137E-03  6960   0.192E-01    0.263E+00
DAV:  34    -0.159067925004E+04    0.18138E+00   -0.26572E-02  7680   0.399E-01    0.261E+00
DAV:  35    -0.159053797241E+04    0.14128E+00   -0.74189E-02  8205   0.413E-01    0.238E+00
DAV:  36    -0.159053845414E+04   -0.48172E-03   -0.13503E-02  6900   0.153E-01    0.242E+00
DAV:  37    -0.159052949977E+04    0.89544E-02   -0.15895E-03  7425   0.558E-02    0.251E+00
DAV:  38    -0.159052596325E+04    0.35365E-02   -0.37423E-04  6840   0.284E-02    0.248E+00
DAV:  39    -0.159051285991E+04    0.13103E-01   -0.23785E-03  6435   0.768E-02    0.289E+00
DAV:  40    -0.159049872976E+04    0.14130E-01   -0.78795E-03  7770   0.123E-01    0.466E+00
DAV:  41    -0.159049852704E+04    0.20272E-03   -0.11107E-03  7080   0.586E-02    0.506E+00
DAV:  42    -0.159048776795E+04    0.10759E-01   -0.78683E-03  6840   0.796E-02    0.608E+00
DAV:  43    -0.159049049624E+04   -0.27283E-02   -0.89512E-04  6690   0.515E-02    0.608E+00
DAV:  44    -0.159049351958E+04   -0.30233E-02   -0.13077E-03  5760   0.407E-02    0.639E+00
DAV:  45    -0.159049490508E+04   -0.13855E-02   -0.23184E-04  5895   0.223E-02    0.638E+00
DAV:  46    -0.159049304928E+04    0.18558E-02   -0.16110E-04  4905   0.235E-02    0.664E+00
DAV:  47    -0.159048477812E+04    0.82712E-02   -0.14028E-01  7455   0.244E-01    0.531E+00
DAV:  48    -0.159048010956E+04    0.46686E-02   -0.12615E-02  5595   0.153E-01    0.528E+00
DAV:  49    -0.159047709162E+04    0.30179E-02   -0.16082E-03  7965   0.661E-02    0.506E+00
DAV:  50    -0.159047000846E+04    0.70832E-02   -0.11010E-02  6465   0.629E-02    0.475E+00
DAV:  51    -0.159047672905E+04   -0.67206E-02   -0.25192E-03  5730   0.545E-02    0.473E+00
DAV:  52    -0.159055331987E+04   -0.76591E-01   -0.20074E-01  7140   0.232E-01    0.542E+00
DAV:  53    -0.159051995404E+04    0.33366E-01   -0.14563E-02  5880   0.164E-01    0.546E+00
DAV:  54    -0.159053369000E+04   -0.13736E-01   -0.55823E-03  8235   0.829E-02    0.590E+00
DAV:  55    -0.159050875203E+04    0.24938E-01   -0.29189E-03  6195   0.472E-02    0.556E+00
DAV:  56    -0.159053495970E+04   -0.26208E-01   -0.36023E-03  6975   0.700E-02    0.584E+00
DAV:  57    -0.159180439355E+04   -0.12694E+01   -0.31774E+00  7650   0.770E-01    0.141E+01
DAV:  58    -0.159002228319E+04    0.17821E+01   -0.32708E+00  6600   0.126E+00    0.459E+00
DAV:  59    -0.159047494743E+04   -0.45266E+00   -0.16935E-01  5865   0.473E-01    0.385E+00
DAV:  60    -0.159046936183E+04    0.55856E-02   -0.49286E-02  8835   0.217E-01    0.379E+00
DAV:  61    -0.159047595705E+04   -0.65952E-02   -0.63183E-03  6525   0.137E-01    0.418E+00
DAV:  62    -0.159049409204E+04   -0.18135E-01   -0.11422E-01  7920   0.216E-01    0.280E+00
DAV:  63    -0.159049434550E+04   -0.25345E-03   -0.80893E-03  6150   0.170E-01    0.299E+00
DAV:  64    -0.159049989649E+04   -0.55510E-02   -0.24081E-03  7665   0.805E-02    0.313E+00
DAV:  65    -0.159049420682E+04    0.56897E-02   -0.47668E-03  6615   0.604E-02    0.311E+00
DAV:  66    -0.159049027522E+04    0.39316E-02   -0.19076E-02  6780   0.923E-02    0.333E+00
DAV:  67    -0.159050213668E+04   -0.11861E-01   -0.24914E-02  6345   0.128E-01    0.309E+00
DAV:  68    -0.159049859303E+04    0.35437E-02   -0.17410E-03  6120   0.623E-02    0.298E+00
DAV:  69    -0.159049763102E+04    0.96200E-03   -0.94302E-03  7260   0.131E-01    0.225E+00
DAV:  70    -0.159050372227E+04   -0.60912E-02   -0.12527E-02  7980   0.132E-01    0.175E+00
DAV:  71    -0.159049304542E+04    0.10677E-01   -0.79595E-03  6840   0.136E-01    0.119E+00
DAV:  72    -0.159049409768E+04   -0.10523E-02   -0.52843E-03  7305   0.104E-01    0.112E+00
DAV:  73    -0.159048468018E+04    0.94175E-02   -0.55110E-03  6630   0.850E-02    0.106E+00
DAV:  74    -0.159049081063E+04   -0.61305E-02   -0.35649E-03  7890   0.105E-01    0.192E+00
DAV:  75    -0.159049080243E+04    0.82001E-05   -0.41300E-04  6165   0.383E-02    0.188E+00
DAV:  76    -0.159048797357E+04    0.28289E-02   -0.64874E-04  5925   0.372E-02    0.169E+00
DAV:  77    -0.159047925403E+04    0.87195E-02   -0.10142E-02  6795   0.645E-02    0.134E+00
DAV:  78    -0.159047896592E+04    0.28811E-03   -0.93833E-04  5625   0.442E-02    0.127E+00
DAV:  79    -0.159047915610E+04   -0.19019E-03   -0.12750E-04  6045   0.209E-02    0.115E+00
DAV:  80    -0.159047928474E+04   -0.12864E-03   -0.71209E-05  4680   0.199E-02    0.126E+00
DAV:  81    -0.159048069084E+04   -0.14061E-02   -0.51099E-04  5175   0.255E-02    0.148E+00
DAV:  82    -0.159048383141E+04   -0.31406E-02   -0.23669E-03  5355   0.411E-02    0.139E+00
DAV:  83    -0.159048419796E+04   -0.36656E-03   -0.30942E-04  6660   0.261E-02    0.133E+00
DAV:  84    -0.159048409409E+04    0.10387E-03   -0.44881E-05  4920   0.175E-02    0.139E+00
DAV:  85    -0.159048356102E+04    0.53307E-03   -0.27656E-04  4875   0.226E-02    0.141E+00
DAV:  86    -0.159048389971E+04   -0.33869E-03   -0.89461E-05  5895   0.182E-02    0.144E+00
DAV:  87    -0.159048589901E+04   -0.19993E-02   -0.13469E-03  5070   0.587E-02    0.120E+00
DAV:  88    -0.159048599089E+04   -0.91884E-04   -0.36936E-03  6345   0.919E-02    0.953E-01
DAV:  89    -0.159048713570E+04   -0.11448E-02   -0.94950E-04  6915   0.426E-02    0.998E-01
DAV:  90    -0.159048677637E+04    0.35932E-03   -0.96680E-05  5700   0.278E-02    0.999E-01
DAV:  91    -0.159048846544E+04   -0.16891E-02   -0.12458E-04  5280   0.229E-02    0.103E+00
DAV:  92    -0.159048616510E+04    0.23003E-02   -0.13351E-03  5610   0.442E-02    0.948E-01
DAV:  93    -0.159048538577E+04    0.77933E-03   -0.55549E-04  6840   0.306E-02    0.904E-01
DAV:  94    -0.159048635378E+04   -0.96801E-03   -0.71471E-05  5340   0.211E-02    0.916E-01
DAV:  95    -0.159048667650E+04   -0.32271E-03   -0.30160E-05  4725   0.142E-02    0.917E-01
DAV:  96    -0.159048506153E+04    0.16150E-02   -0.27533E-04  4890   0.198E-02    0.863E-01
DAV:  97    -0.159049976952E+04   -0.14708E-01   -0.11887E-02  6195   0.884E-02    0.129E+00
DAV:  98    -0.159050559182E+04   -0.58223E-02   -0.27215E-03  6420   0.545E-02    0.134E+00
DAV:  99    -0.159050499809E+04    0.59372E-03   -0.34653E-04  6285   0.328E-02    0.135E+00
DAV: 100    -0.159049932558E+04    0.56725E-02   -0.61726E-04  5835   0.318E-02    0.126E+00
DAV: 101    -0.159049043013E+04    0.88954E-02   -0.23172E-03  5955   0.471E-02    0.116E+00
DAV: 102    -0.159046292178E+04    0.27508E-01   -0.10049E-01  6600   0.287E-01    0.132E+00
DAV: 103    -0.159047085492E+04   -0.79331E-02   -0.12501E-02  6750   0.167E-01    0.129E+00
DAV: 104    -0.159047135098E+04   -0.49606E-03   -0.50920E-03  7350   0.101E-01    0.820E-01
DAV: 105    -0.159048223424E+04   -0.10883E-01   -0.48745E-02  7305   0.138E-01    0.144E+00
DAV: 106    -0.159047424578E+04    0.79885E-02   -0.10891E-01  6945   0.210E-01    0.656E-01
DAV: 107    -0.159047545033E+04   -0.12046E-02   -0.43466E-03  6390   0.110E-01    0.378E-01
DAV: 108    -0.159047436614E+04    0.10842E-02   -0.46699E-03  6435   0.581E-02    0.235E-01
DAV: 109    -0.159047523255E+04   -0.86641E-03   -0.39603E-04  5625   0.354E-02    0.252E-01
DAV: 110    -0.159047584172E+04   -0.60917E-03   -0.13025E-03  5040   0.287E-02    0.264E-01
DAV: 111    -0.159047641047E+04   -0.56875E-03   -0.13086E-03  5895   0.269E-02    0.384E-01
DAV: 112    -0.159047686510E+04   -0.45463E-03   -0.31146E-04  5520   0.230E-02    0.411E-01
DAV: 113    -0.159047676724E+04    0.97856E-04   -0.13589E-04  4845   0.195E-02    0.381E-01
DAV: 114    -0.159047681914E+04   -0.51892E-04   -0.27285E-04  5205   0.183E-02    0.346E-01
DAV: 115    -0.159047662762E+04    0.19152E-03   -0.93021E-04  6060   0.221E-02    0.212E-01
DAV: 116    -0.159047686967E+04   -0.24205E-03   -0.37389E-04  5565   0.202E-02    0.138E-01
DAV: 117    -0.159047701237E+04   -0.14271E-03   -0.14693E-04  5070   0.172E-02    0.696E-02
DAV: 118    -0.159047704142E+04   -0.29045E-04   -0.31424E-05  4395   0.146E-02    0.650E-02
DAV: 119    -0.159047709000E+04   -0.48578E-04   -0.16743E-05  4125   0.108E-02    0.533E-02
DAV: 120    -0.159047711461E+04   -0.24617E-04   -0.63612E-05  4035   0.108E-02    0.282E-02
DAV: 121    -0.159047714073E+04   -0.26121E-04   -0.21165E-05  4095   0.889E-03    0.217E-02
DAV: 122    -0.159047715982E+04   -0.19083E-04   -0.35665E-05  3975   0.914E-03
   1 F= -.15904772E+04 E0= -.15903624E+04  d E =-.229421E+00

  FREE ENERGIE OF THE ION-ELECTRON SYSTEM (eV)
  ---------------------------------------------------
  free  energy   TOTEN  =     -1590.47715982 eV

  energy  without entropy=    -1590.24773849  energy(sigma->0) =    -1590.36244915

 dipolmoment           0.000000      0.000000      0.127464 electrons x Angstroem

 POSITION                                       TOTAL-FORCE (eV/Angst)
 -----------------------------------------------------------------------------------
      8.11692     17.96215      9.33815         0.144932      0.066964      0.008784
      2.56844     17.08318      9.44675        -0.097538      0.131072     -0.003212
      7.30765     17.17490      9.59584        -0.194594     -0.093643     -0.009689
      3.40533     17.87914      9.59747         0.103356     -0.041084     -0.081133
      6.63124     18.23183     12.63622         0.027043      0.004529     -0.021109
      6.13012     17.18718     12.81821         0.000985      0.022431      0.011429
      5.61781     16.14497     13.03700        -0.028555     -0.005341     -0.000062
      8.44884     17.18742     15.15114        -0.158504     -0.383580     -0.078540
      8.87489     18.20695     15.45457         0.082942      0.388834      0.137156
      7.96433     18.66676     17.99174         0.046155      0.059701     -0.070010
      2.69517     17.75193     18.18944         0.114023      0.121436      0.015583
      7.21529     17.80991     18.20831        -0.050353     -0.070717      0.005474
      3.54057     18.52797     18.40305        -0.109171     -0.127426     -0.050293
      6.62846     19.01917     21.57576        -0.098251     -0.010450      0.027750
      6.43117     17.88313     21.79624         0.089250      0.068913     -0.030884
      6.24387     16.74103     22.03948        -0.171199      0.020569      0.048184
      8.52340     18.12780     24.12910        -0.010349      0.398054      0.011992
      8.50639     19.25611     24.02836         0.052193     -0.433941      0.108582
      2.18749      2.37251      9.01872         0.016963      0.039523     -0.044605
      8.20470      6.43779     10.23174         0.020492     -0.047277     -0.035187
      3.61897      6.16568     11.73351        -0.010358     -0.000209      0.006973
      6.29936      2.84362     12.16818        -0.012086     -0.012001     -0.010398
      3.83211     14.28743     14.18162         0.018532     -0.045259     -0.037465
      4.39777      6.54057     16.10637        -0.003367      0.002296      0.011198
      2.05007      2.86778     17.72865        -0.018237      0.032983     -0.012939
      8.13704      7.10403     19.01419         0.014423      0.034645      0.060689
      3.42522      6.93860     20.66130         0.009846      0.018441      0.019844
      6.23489      3.72041     21.22847        -0.005665      0.023439      0.007898
      3.99700     15.01968     22.88996         0.078509     -0.011923      0.016839
      4.60804      7.07357     24.89313        -0.017074     -0.019671     -0.011305
      6.03676     10.42135      8.48638        -0.005999     -0.002216     -0.026170
      9.29815     15.10043      8.97843         0.037521     -0.048107     -0.031234
      1.74117     10.82522     10.89221         0.005046      0.008640      0.025029
      6.13270      9.84672     13.13823        -0.004526      0.016316     -0.014593
      7.90115     14.42367     13.97761        -0.013436     -0.039416     -0.007313
      8.89672      5.74068     14.60719        -0.046408      0.044086      0.063780
      1.60533     10.29643     15.76347         0.005986      0.003483     -0.055567
      5.91375     11.25920     17.56491        -0.011662     -0.015594      0.067976
      9.38981     15.80440     17.66592        -0.007549      0.007461      0.019096
      1.61476     11.75382     20.09908         0.020704      0.007441      0.046282
      6.23727     10.65399     22.48681        -0.000668     -0.004253     -0.036513
      8.23314     15.30334     23.64253         0.004134     -0.244670     -0.030661
      9.06775      6.10314     23.95487        -0.018302      0.090116     -0.026008
      1.90450     10.84880     24.76028        -0.011011      0.033569      0.047259
      1.38925     19.94094      8.43441         0.064424      0.032675      0.051713
      5.07200     15.20744     10.00508        -0.071989     -0.047053      0.040963
      5.60217     19.91391     10.18067        -0.037113      0.021842      0.088969
      9.81486     17.79114     12.19090         0.010985      0.033545      0.027217
      7.80013     20.94664     13.70836         0.000939     -0.002913      0.024999
      5.27337     18.31292     15.68085         0.015418      0.005722      0.001401
      6.40077      2.48613     17.08646        -0.017842     -0.006964     -0.058763
      1.51037     20.57131     17.09902        -0.002284      0.002194     -0.015672
      5.08842     15.79163     19.03878         0.104444      0.046300      0.068564
      5.55000     20.71714     19.11697         0.023922     -0.020799      0.034426
      9.68167     18.68493     20.77182         0.028201     -0.032724      0.010327
      7.64776     21.83311     22.68024        -0.055526      0.106571     -0.055741
      5.09384     19.14010     24.65140        -0.040883      0.088383     -0.107092
      6.31526      2.76560     25.91794        -0.022464     -0.033753     -0.034069
      0.17809      0.48995     11.30671         0.067693     -0.102536      0.034904
      1.12094      3.61317     11.92152         0.045585      0.017452      0.052995
      3.18262      1.16483     12.26655        -0.066479     -0.004873      0.008965
      3.12569     20.66375     13.50218         0.043729     -0.012674     -0.049839
      3.28138      3.53144     14.37076         0.101261      0.034414      0.011374
      0.58691      1.70060     14.37340        -0.057596      0.007673     -0.110933
      3.37988      0.49364     15.42124        -0.032636     -0.023689     -0.002972
      8.68390      1.16688     20.25665         0.092606      0.051622     -0.075492
      1.03400      4.36244     20.75686         0.010453     -0.039867     -0.045621
      3.04518      1.93118     21.05651        -0.010190     -0.020630      0.040854
      3.06310     21.39802     22.38360        -0.094968     -0.021004     -0.041151
      3.35738      4.11077     23.27215        -0.018626      0.127545     -0.025438
      0.49183      2.43716     23.18912        -0.063949     -0.025352      0.011837
      3.05516      1.25606     24.41920         0.194705     -0.169268      0.070368
 -----------------------------------------------------------------------------------
    total drift:                               -0.001617      0.002496      0.012991
```

For each point the relaxation's driver returned the following. Its force is the largest on a free atom, after the crystal's are taken off.

| Point | Energy (eV) | Work added back (eV) | Largest force (eV/Å) | Surface energy (J/m²) | Expected further fall (J/m²) | Electronic cycles |
| --- | --- | --- | --- | --- | --- | --- |
| 1 | −1590.3624 | 0.0028 | 0.460 | 0.1988 | 0.0074 | 122 |

At the lowest point, γ = (E_slab + W − N e_crystal)/2A = (−1590.3624 + (0.0028) − 72 × (−22.15401))/(2 × 190.53) = 0.01241 eV/Å², or 0.199 J/m². PET-MAD gave 0.173. The largest force on a held atom is 0.42 eV/Å. No step was taken in DFT, so this is its energy at PET-MAD's geometry, and a step is expected to gain 0.0074 J/m².

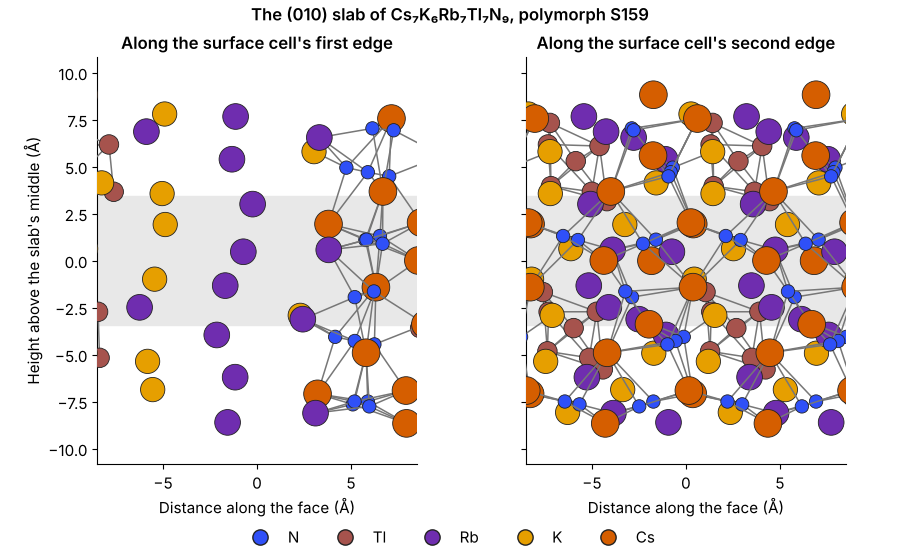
The (010) slab as PET-MAD relaxed it, seen edge on from two directions, with vacuum above and below. The grey band spans the atoms that were held where the crystal has them.

To test the thickness, the same cut is relaxed in PET-MAD with more repeats and a deeper skin of free atoms, in the cut's own symmetry. It returned:

| Atoms | Thickness (Å) | Energy (eV) | Crystal's energy per atom (eV) | γ (J/m²) |
| --- | --- | --- | --- | --- |
| 72 | 17.81 | −249.2217 | −3.518688 | 0.1734 |
| 108 | 26.71 | −375.9667 | −3.518688 | 0.1703 |

Once relaxed it has Cs outermost on top and Cs, Rb and K below. The atom that moved most is Rb 42, by 0.91 Å. The atoms are numbered in the order of VASP's output. In the table x and y lie in the face and z is the height above the slab's middle, all in Å. The move is from the atom's place in the crystal, and a positive outward move is away from the middle. Neighbours are counted out to the bonds' cutoffs.

| Atom | x | y | z | Move | Outward | Neighbours in the crystal, as cut and relaxed |
| --- | --- | --- | --- | --- | --- | --- |
| N 1 | 8.117 | 17.962 | −7.755 | 0.256 | −0.255 | 6, 5, 5 |
| N 2 | 2.568 | 17.083 | −7.646 | 0.324 | −0.166 | 6, 5, 5 |
| N 3 | 7.308 | 17.175 | −7.497 | 0.314 | −0.297 | 6, 5, 5 |
| N 4 | 3.405 | 17.879 | −7.495 | 0.308 | −0.103 | 6, 5, 5 |
| N 5 | 6.631 | 18.232 | −4.457 | 0.104 | −0.040 | 5, 5, 5 |
| N 6 | 6.130 | 17.187 | −4.275 | 0.030 | +0.011 | 5, 5, 6 |
| N 7 | 5.618 | 16.145 | −4.056 | 0.072 | +0.061 | 5, 5, 5 |
| N 8 | 8.449 | 17.187 | −1.942 | held |  | 5, 5, 5 |
| N 9 | 8.875 | 18.207 | −1.638 | held |  | 6, 6, 6 |
| N 10 | 7.964 | 18.667 | 0.899 | held |  | 6, 6, 6 |
| N 11 | 2.695 | 17.752 | 1.097 | held |  | 6, 6, 6 |
| N 12 | 7.215 | 17.810 | 1.116 | held |  | 6, 6, 6 |
| N 13 | 3.541 | 18.528 | 1.310 | held |  | 6, 6, 6 |
| N 14 | 6.628 | 19.019 | 4.483 | 0.147 | +0.071 | 5, 5, 5 |
| N 15 | 6.431 | 17.883 | 4.703 | 0.425 | +0.058 | 5, 5, 6 |
| N 16 | 6.244 | 16.741 | 4.947 | 0.815 | +0.033 | 5, 5, 5 |
| N 17 | 8.523 | 18.128 | 7.036 | 0.315 | +0.069 | 5, 4, 4 |
| N 18 | 8.506 | 19.256 | 6.936 | 0.517 | −0.335 | 6, 4, 4 |
| K 19 | 2.187 | 2.373 | −8.074 | 0.304 | −0.199 | 0, 0, 0 |
| K 20 | 8.205 | 6.438 | −6.861 | 0.160 | −0.127 | 0, 0, 0 |
| K 21 | 3.619 | 6.166 | −5.359 | 0.117 | −0.072 | 0, 0, 0 |
| K 22 | 6.299 | 2.844 | −4.925 | 0.282 | +0.279 | 0, 0, 0 |
| K 23 | 3.832 | 14.287 | −2.911 | held |  | 1, 1, 1 |
| K 24 | 4.398 | 6.541 | −0.986 | held |  | 0, 0, 0 |
| K 25 | 2.050 | 2.868 | 0.636 | held |  | 0, 0, 0 |
| K 26 | 8.137 | 7.104 | 1.921 | held |  | 0, 0, 0 |
| K 27 | 3.425 | 6.939 | 3.569 | 0.169 | +0.091 | 0, 0, 0 |
| K 28 | 6.235 | 3.720 | 4.136 | 0.187 | −0.127 | 0, 0, 0 |
| K 29 | 3.997 | 15.020 | 5.797 | 0.369 | −0.201 | 1, 1, 1 |
| K 30 | 4.608 | 7.074 | 7.800 | 0.422 | −0.122 | 0, 0, 0 |
| Rb 31 | 6.037 | 10.421 | −8.606 | 0.205 | +0.170 | 0, 0, 0 |
| Rb 32 | 9.298 | 15.100 | −8.114 | 0.325 | −0.222 | 5, 3, 3 |
| Rb 33 | 1.741 | 10.825 | −6.201 | 0.361 | +0.298 | 0, 0, 0 |
| Rb 34 | 6.133 | 9.847 | −3.955 | 0.089 | +0.029 | 0, 0, 0 |
| Rb 35 | 7.901 | 14.424 | −3.115 | held |  | 3, 3, 3 |
| Rb 36 | 8.897 | 5.741 | −2.486 | held |  | 0, 0, 0 |
| Rb 37 | 1.605 | 10.296 | −1.329 | held |  | 0, 0, 0 |
| Rb 38 | 5.914 | 11.259 | 0.472 | held |  | 0, 0, 0 |
| Rb 39 | 9.390 | 15.804 | 0.573 | held |  | 5, 5, 5 |
| Rb 40 | 1.615 | 11.754 | 3.006 | held |  | 0, 0, 0 |
| Rb 41 | 6.237 | 10.654 | 5.394 | 0.513 | +0.411 | 0, 0, 0 |
| Rb 42 | 8.233 | 15.303 | 6.550 | 0.907 | +0.756 | 3, 3, 3 |
| Rb 43 | 9.068 | 6.103 | 6.862 | 0.651 | +0.439 | 0, 0, 0 |
| Rb 44 | 1.905 | 10.849 | 7.668 | 0.485 | +0.088 | 0, 0, 0 |
| Cs 45 | 1.389 | 19.941 | −8.658 | 0.374 | −0.244 | 4, 3, 3 |
| Cs 46 | 5.072 | 15.207 | −7.088 | 0.248 | +0.125 | 5, 5, 5 |
| Cs 47 | 5.602 | 19.914 | −6.912 | 0.124 | +0.027 | 4, 4, 4 |
| Cs 48 | 9.815 | 17.791 | −4.902 | 0.297 | −0.271 | 7, 7, 8 |
| Cs 49 | 7.800 | 20.947 | −3.384 | 0.056 | +0.042 | 2, 2, 2 |
| Cs 50 | 5.273 | 18.313 | −1.412 | held |  | 9, 9, 9 |
| Cs 51 | 6.401 | 2.486 | −0.006 | held |  | 0, 0, 0 |
| Cs 52 | 1.510 | 20.571 | 0.006 | held |  | 4, 4, 4 |
| Cs 53 | 5.088 | 15.792 | 1.946 | held |  | 5, 5, 5 |
| Cs 54 | 5.550 | 20.717 | 2.024 | held |  | 4, 4, 4 |
| Cs 55 | 9.682 | 18.685 | 3.679 | 0.080 | −0.057 | 7, 7, 8 |
| Cs 56 | 7.648 | 21.833 | 5.587 | 0.200 | +0.021 | 2, 2, 2 |
| Cs 57 | 5.094 | 19.140 | 7.559 | 0.124 | +0.062 | 9, 5, 5 |
| Cs 58 | 6.315 | 2.766 | 8.825 | 0.456 | −0.078 | 0, 0, 0 |
| Tl 59 | 0.178 | 0.490 | −5.786 | 0.068 | +0.041 | 4, 4, 4 |
| Tl 60 | 1.121 | 3.613 | −5.171 | 0.111 | −0.090 | 4, 4, 4 |
| Tl 61 | 3.183 | 1.165 | −4.826 | 0.037 | −0.019 | 6, 6, 6 |
| Tl 62 | 3.126 | 20.664 | −3.591 | 0.024 | +0.011 | 4, 4, 4 |
| Tl 63 | 3.281 | 3.531 | −2.722 | held |  | 4, 4, 4 |
| Tl 64 | 0.587 | 1.701 | −2.719 | held |  | 6, 6, 6 |
| Tl 65 | 3.380 | 0.494 | −1.672 | held |  | 4, 4, 4 |
| Tl 66 | 8.684 | 1.167 | 3.164 | held |  | 4, 4, 4 |
| Tl 67 | 1.034 | 4.362 | 3.664 | 0.118 | +0.016 | 4, 4, 4 |
| Tl 68 | 3.045 | 1.931 | 3.964 | 0.107 | −0.100 | 6, 6, 6 |
| Tl 69 | 3.063 | 21.398 | 5.291 | 0.073 | −0.038 | 4, 4, 4 |
| Tl 70 | 3.357 | 4.111 | 6.179 | 0.265 | −0.008 | 4, 4, 4 |
| Tl 71 | 0.492 | 2.437 | 6.096 | 0.106 | −0.093 | 6, 6, 6 |
| Tl 72 | 3.055 | 1.256 | 7.326 | 0.204 | +0.089 | 4, 4, 4 |

These are the cut slab's bonds that have an atom within 2 Å of the outermost ones, with the same pairs of atoms after relaxing.

| Bond | Count | Mean and range as cut (Å) | Relaxed (Å) |
| --- | --- | --- | --- |
| Cs–N | 24 | 3.339 (3.05 to 3.71) | 3.317 (2.92 to 3.73) |
| N–N | 3 | 1.157 (1.15 to 1.17) | 1.152 (1.13 to 1.16) |
| Rb–N | 4 | 3.025 (2.83 to 3.21) | 2.939 (2.82 to 3.12) |
| Tl–Tl | 4 | 3.209 (3.15 to 3.26) | 3.180 (3.08 to 3.43) |

The surface stress f is the face's pull on the crystal along it. VASP printed these stresses for the slab's lowest point and then for the crystal, where a negative one is tension. x and y are those of the coordinates above, in which the surface cell's edges are (8.674, 0.000) and (1.511, 21.965) Å.

```
  Direction    XX          YY          ZZ          XY          YZ          ZX
  in kB      -0.41563    -0.03444    -0.28089     0.05178    -0.07413    -0.09655

  Direction    XX          YY          ZZ          XY          YZ          ZX
  in kB      -0.40412    -0.54466    -0.01616    -0.12909     0.05285     0.03549
```

With the slab's cell of 6513.4 Å³, and the 3394.9 Å³ that its atoms fill in the crystal, f = −0.01 (σ_slab V_slab − σ_crystal V_crystal)/2A in N/m. So f_xx = −0.01 × (−0.416 × 6513.4 − (−0.404) × 3394.9)/(2 × 190.53) = 0.04 N/m, and likewise f_yy = −0.04 and f_xy = −0.02. Its principal values are −0.05 and 0.04 N/m. A positive value means that the face would shrink, and each is the mean of the slab's two sides.

By Tersoff and Hamann's rule, an STM's current follows the density of the states between the Fermi level and the bias, at the tip. The tip is set to follow the density that those states have on average 2.5 Å above the outermost atom, or 8 times their largest near 5 Å if that is more. From VASP's partial densities the program returned:

| States | Window on the slab's zero (eV) | Levels in it | Density followed (e/Å³) | Lowest and highest tip (Å) | Corrugation (Å) |
| --- | --- | --- | --- | --- | --- |
| filled | −0.29 to 0.21 | 56 | 2.09e−04 | −0.82 and 3.38 | at least 4.20 |
| empty | 0.21 to 0.71 | 83 | 1.34e−03 | −1.84 and 3.21 | at least 5.05 |

The tip is kept between −2.0 and 5 Å. An image that rests on few levels depends on the k-mesh.

#### The (1 0 −1) face

The slab has 72 atoms in 2 repeats of the crystal, and as cut is 16.0 Å thick between its outermost atoms, with 16.4 Å of vacuum. Its surface cell is 8.940 by 23.104 Å at 94.7°, with an area of 205.84 Å², and its k-mesh is 4×2×1. The cut breaks 7 Cs–N bonds and 1 Rb–N bond in each surface cell. For speed the projectors are applied in real space, here and in the crystal's run. Its two sides differ, so a dipole correction is applied, and the energy is the mean of the two. The 25 atoms nearest the middle are held.

The crystal itself is calculated first, in a cell with the same surface vectors and a 4×2×4 mesh, so that errors of the mesh cancel. VASP printed:

```
  FREE ENERGIE OF THE ION-ELECTRON SYSTEM (eV)
  ---------------------------------------------------
  free  energy   TOTEN  =      -797.60200205 eV

  energy  without entropy=     -797.48573994  energy(sigma->0) =     -797.54387099

 POSITION                                       TOTAL-FORCE (eV/Angst)
 -----------------------------------------------------------------------------------
      7.82361      8.46801      0.68649         0.032198     -0.080405      0.179744
      7.77380      9.81471      5.00148        -0.008464      0.015730     -0.011647
      2.21903      8.84690      4.69270        -0.004170     -0.021584      0.028007
      8.08575      8.01230      1.72870        -0.043002      0.078758     -0.171756
      4.65660     10.53527      6.01107        -0.013768      0.007750     -0.002839
      5.03480      9.72641      6.72922         0.007865     -0.025266     -0.022967
      7.61535      9.21727      5.98133        -0.000857     -0.009248      0.013127
      2.57408     10.44244      2.99890         0.008758      0.015719     -0.006421
      2.37877      9.64536      3.84991         0.005670      0.016000     -0.013283
      4.66968     22.13113      7.09623        -0.006317     -0.013723      0.001818
      7.92491      1.99091      3.70985        -0.000238     -0.002710     -0.000512
     -1.24639     20.30772      2.55091        -0.003745     -0.009357      0.005979
      0.21531     21.96147      6.23925         0.006813     -0.015283      0.001015
      3.52998     11.77265      0.73246        -0.002030      0.011051     -0.001723
      2.59404      2.85044      7.80163        -0.001693     -0.002210      0.001528
      0.17716     16.65885      6.02767         0.000681      0.008108     -0.000894
      4.67799     17.68022      5.60923        -0.002394      0.002518      0.003266
      2.11450     16.68437      1.51798         0.000880     -0.006022     -0.003256
      6.62220     15.56395      1.73959         0.001080      0.000016     -0.001598
      3.27173     12.88719      4.64505         0.000460      0.011906     -0.000933
      7.03528     12.34345      6.45231         0.004367      0.010633      0.000047
      3.17846     21.47236      2.89350         0.001609     -0.007370      0.006092
      1.47181     10.02146      7.59700         0.017652      0.008018      0.005743
      7.18338      3.64728      7.73393        -0.003481     -0.001902      0.004442
      3.57296      6.69401      6.56358         0.002116     -0.006392      0.001861
      0.00258      6.61965      4.31073         0.001450     -0.014183      0.003559
      6.98492      5.34073      0.44483        -0.000055     -0.007279      0.012505
      5.32733      8.52906      3.33596        -0.006496      0.006839      0.001378
     -0.46751     11.13601      2.34570         0.007320      0.010387     -0.008084
      5.41120      4.46216      4.26059        -0.005720     -0.005990     -0.019237
      0.22074     23.58946      3.07599        -0.004212      0.011640     -0.005180
      1.39965      3.17782      1.21805         0.001484      0.002832      0.020457
      2.30799      3.47812      4.29527         0.007073     -0.004932     -0.015566
      2.71396     24.49316      5.11897         0.004869      0.003762     -0.015613
      4.51019      2.36764      1.98977         0.002270      0.003254      0.001079
      3.39241      5.46003      2.06519        -0.007978      0.008932      0.009862
 -----------------------------------------------------------------------------------
    total drift:                               -0.004676     -0.004421     -0.005073
```

Its 36 atoms have −797.5439 eV, or −22.15400 eV each, and its largest force is 0.200 eV/Å. Those leftover forces are taken off the slab's, and the work that they do is added back to its energy, so that only the face moves the atoms.

The slab's point 1:

```
       N       E                     dE             d eps       ncg     rms          rms(c)
DAV:   1    -0.159032087831E+04   -0.15903E+04   -0.12663E+00  7500   0.112E+00    0.564E+00
DAV:   2    -0.159220377007E+04   -0.18829E+01   -0.13776E+01  8340   0.441E+00    0.100E+01
DAV:   3    -0.159021857879E+04    0.19852E+01   -0.31290E+00  7155   0.334E+00    0.423E+00
DAV:   4    -0.159008862031E+04    0.12996E+00   -0.24292E-01  6795   0.873E-01    0.310E+00
DAV:   5    -0.159002432039E+04    0.64300E-01   -0.69794E-02  8565   0.385E-01    0.252E+00
DAV:   6    -0.159001211531E+04    0.12205E-01   -0.53642E-01  8565   0.438E-01    0.242E+00
DAV:   7    -0.158998172050E+04    0.30395E-01   -0.22240E-01  6360   0.466E-01    0.879E-01
DAV:   8    -0.158998569695E+04   -0.39765E-02   -0.50224E-02  6510   0.278E-01    0.598E-01
DAV:   9    -0.158998397809E+04    0.17189E-02   -0.10626E-02  6600   0.161E-01    0.325E-01
DAV:  10    -0.158998402380E+04   -0.45706E-04   -0.24044E-03  6660   0.694E-02    0.252E-01
DAV:  11    -0.158998381105E+04    0.21275E-03   -0.61913E-04  6150   0.422E-02    0.261E-01
DAV:  12    -0.158998434650E+04   -0.53545E-03   -0.56539E-04  4530   0.259E-02    0.337E-01
DAV:  13    -0.158998377270E+04    0.57380E-03   -0.78913E-04  4395   0.262E-02    0.363E-01
DAV:  14    -0.158998399202E+04   -0.21932E-03   -0.14526E-03  5340   0.377E-02    0.271E-01
DAV:  15    -0.158998440165E+04   -0.40962E-03   -0.73543E-04  6090   0.319E-02    0.449E-01
DAV:  16    -0.158998413494E+04    0.26671E-03   -0.12564E-04  4350   0.252E-02    0.347E-01
DAV:  17    -0.158998394721E+04    0.18773E-03   -0.13280E-04  4470   0.139E-02    0.213E-01
DAV:  18    -0.158998382428E+04    0.12293E-03   -0.48791E-04  4635   0.190E-02    0.226E-02
DAV:  19    -0.158998384604E+04   -0.21760E-04   -0.55375E-05  4365   0.165E-02    0.391E-02
DAV:  20    -0.158998386340E+04   -0.17362E-04   -0.19879E-05  4095   0.114E-02
   1 F= -.15899839E+04 E0= -.15898374E+04  d E =-.292857E+00

  FREE ENERGIE OF THE ION-ELECTRON SYSTEM (eV)
  ---------------------------------------------------
  free  energy   TOTEN  =     -1589.98386340 eV

  energy  without entropy=    -1589.69100619  energy(sigma->0) =    -1589.83743480

 dipolmoment           0.000000      0.000000     -0.055247 electrons x Angstroem

 POSITION                                       TOTAL-FORCE (eV/Angst)
 -----------------------------------------------------------------------------------
     -0.46426     10.53971      9.98536        -0.013782     -0.011883      0.002018
      7.55534     10.70909     10.66392         0.065028      0.049442     -0.025342
      2.31237     13.22395     11.91140        -0.007989     -0.098454     -0.000537
      2.17856     12.37579     12.72299        -0.015669      0.097150      0.018354
      2.07832     11.53372     13.53216        -0.044986     -0.057172      0.032372
      7.63309     12.50152     13.84093         0.008288      0.006277     -0.077865
      7.47464     11.90409     14.82079         0.021867      0.033649      0.002676
      4.51589     13.22208     14.85053        -0.044830      0.068799      0.064422
      4.89410     12.41322     15.56867         0.010738     -0.026638      0.008301
      7.54220     13.84163     17.77241         0.002117     -0.110046      0.170794
      7.80433     13.38592     18.81461        -0.114673      0.046889     -0.192584
      2.11757     16.11012     21.10540         0.014264      0.139444     -0.168305
      2.07111     15.05352     21.63167        -0.003451     -0.053655     -0.028056
      2.04469     13.99513     22.12994         0.070661     -0.085618      0.072304
      7.31109     14.94634     22.27511         0.212220     -0.221975     -0.080216
      6.78356     14.01355     22.68271         0.033246      0.169846     -0.010633
      5.13904     16.35506     23.06805        -0.129065      0.190918     -0.045567
      4.69119     15.35553     23.37820        -0.220369     -0.125857      0.140399
      2.97751      4.50688      8.06110        -0.015005      0.018262     -0.050426
      3.26487     14.42954      9.63244         0.027488     -0.065448     -0.092898
     -1.28094     22.90176     11.46017        -0.005770     -0.013884     -0.011548
      7.95383      4.62785     12.87219        -0.011302      0.014045     -0.017004
      1.97305      1.62286     15.07871         0.014548      0.057549     -0.062121
      6.42742      1.79252     15.93569        -0.022315     -0.012195      0.044173
      2.45334      5.53725     16.64109         0.040205     -0.025804      0.020683
      3.24857     17.14627     17.81837         0.020050      0.161498      0.034070
      0.45091      2.77115     19.80827        -0.028297     -0.014389     -0.006293
      7.74487      7.57959     20.96516        -0.034016      0.001889     -0.025799
      1.70618      5.53307     23.49765         0.013185     -0.015625      0.014376
      6.13425      4.58169     24.21002        -0.019189      0.016951      0.021996
      1.70673     18.89532     10.18326         0.004954      0.118153     -0.021006
      6.21157     18.10486     10.59568         0.021066      0.026619     -0.014733
      4.85481      1.11892     11.71663         0.014523     -0.020410     -0.032251
      3.13102     15.57400     13.48451        -0.009022      0.037312      0.078007
      4.53729     20.36703     14.44869        -0.027135      0.010289     -0.028706
      0.03645     19.34566     14.86712         0.002531     -0.004968     -0.025383
      6.89457     15.03026     15.29177         0.023730      0.017263      0.003167
      1.83309     22.05799     18.60390         0.012325      0.003285      0.100870
      6.34079     20.93757     18.82551         0.023899     -0.001465      0.049794
      4.80603      4.01116     20.21553         0.041496     -0.069818     -0.030896
      3.26602     18.50329     22.18384        -0.004899      0.107233     -0.012693
      7.31574      0.13876     22.99932        -0.026780     -0.043107      0.002087
      2.79170      0.03346     23.48822         0.002302     -0.003681     -0.014619
     -1.42856     17.91919     23.28371         0.058967      0.047026      0.007385
      1.64901      9.70622      8.09731         0.118370     -0.044877     -0.137698
      7.70089      3.44175      8.94438        -0.053910     -0.019436     -0.009890
      6.68085      7.99595      9.15021        -0.054210     -0.046249      0.060717
     -0.71155     13.73185     11.03408         0.025316     -0.019525      0.054241
      5.14367     11.23716     12.32519        -0.132074     -0.000928      0.037710
     -0.08748      9.28880     13.20631        -0.021031     -0.037636     -0.059737
      3.43226      9.38082     15.40304         0.018916      0.004268      0.051156
      1.33110     12.70827     16.43646        -0.003215     -0.007895     -0.059401
      7.04268      6.33409     16.57339        -0.018438      0.014337      0.153054
      6.70350     10.71435     17.53075         0.023317      0.007317      0.002093
     -0.57145     16.36991     19.53897        -0.004246      0.054717      0.014852
      4.83229     14.09191     20.15586        -0.088382     -0.029304      0.060814
     -0.13269     11.94097     21.36056         0.048497     -0.095989      0.031774
      4.03386     12.35741     23.75773         0.062002     -0.089652      0.024972
      1.03786      6.29219     10.27229         0.050770     -0.053436     -0.077654
      4.62914      5.08086     10.94065        -0.030395     -0.008252      0.003376
      3.39704      8.14205     10.90723         0.024049      0.099712      0.087085
      2.00350      3.36031     11.48014        -0.050632      0.079028      0.150404
      5.42579      7.21596     13.11570         0.001557     -0.043612     -0.000851
      2.28964      6.16105     13.14446         0.000088     -0.025624     -0.117821
      4.47170      4.15455     13.95843         0.129154     -0.141804      0.081836
      1.11824      8.55144     18.30397        -0.004141      0.100119     -0.000419
      4.22878      7.74126     19.07569         0.134952     -0.043348     -0.143182
      3.11100     10.83365     19.15110        -0.119757     -0.060883     -0.116296
      1.80597      5.99450     20.06797         0.007524      0.112615     -0.005873
      5.21990     10.00290     21.18619         0.062216      0.020610      0.040015
      2.15939      8.85208     21.42587        -0.100636      0.024110      0.048860
      4.55099      7.16977     22.26690         0.013185     -0.106079      0.013097
 -----------------------------------------------------------------------------------
    total drift:                               -0.003405      0.009308     -0.005395
```

For each point the relaxation's driver returned the following. Its force is the largest on a free atom, after the crystal's are taken off.

| Point | Energy (eV) | Work added back (eV) | Largest force (eV/Å) | Surface energy (J/m²) | Expected further fall (J/m²) | Electronic cycles |
| --- | --- | --- | --- | --- | --- | --- |
| 1 | −1589.8374 | 0.0294 | 0.328 | 0.2055 | 0.0102 | 20 |

At the lowest point, γ = (E_slab + W − N e_crystal)/2A = (−1589.8374 + (0.0294) − 72 × (−22.15400))/(2 × 205.84) = 0.01282 eV/Å², or 0.205 J/m². PET-MAD gave 0.166. The largest force on a held atom is 0.23 eV/Å. No step was taken in DFT, so this is its energy at PET-MAD's geometry, and a step is expected to gain 0.0102 J/m².

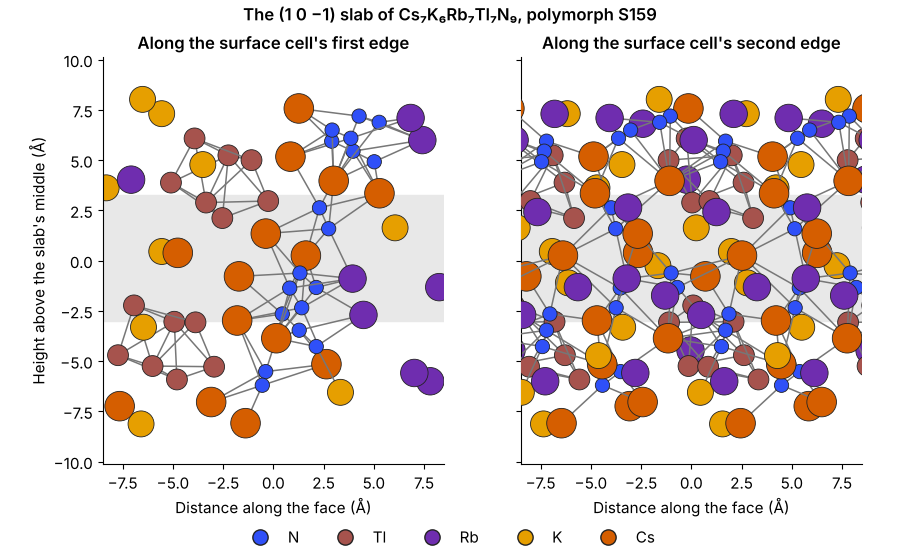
The (1 0 −1) slab as PET-MAD relaxed it, seen edge on from two directions, with vacuum above and below. The grey band spans the atoms that were held where the crystal has them.

To test the thickness, the same cut is relaxed in PET-MAD with more repeats and a deeper skin of free atoms, in the cut's own symmetry. It returned:

| Atoms | Thickness (Å) | Energy (eV) | Crystal's energy per atom (eV) | γ (J/m²) |
| --- | --- | --- | --- | --- |
| 72 | 15.99 | −249.1217 | −3.517347 | 0.1606 |
| 108 | 24.24 | −375.8051 | −3.517347 | 0.1583 |

Once relaxed it has K and Cs outermost. The atom that moved most is K 19, by 1.73 Å. The atoms are numbered in the order of VASP's output. In the table x and y lie in the face and z is the height above the slab's middle, all in Å. The move is from the atom's place in the crystal, and a positive outward move is away from the middle. Neighbours are counted out to the bonds' cutoffs.

| Atom | x | y | z | Move | Outward | Neighbours in the crystal, as cut and relaxed |
| --- | --- | --- | --- | --- | --- | --- |
| N 1 | 8.475 | 10.540 | −6.201 | 1.103 | −0.459 | 6, 5, 5 |
| N 2 | 7.555 | 10.709 | −5.522 | 0.401 | −0.096 | 6, 6, 5 |
| N 3 | 2.312 | 13.224 | −4.275 | 0.170 | −0.073 | 5, 5, 5 |
| N 4 | 2.179 | 12.376 | −3.463 | 0.081 | −0.034 | 5, 5, 5 |
| N 5 | 2.078 | 11.534 | −2.654 | held |  | 5, 5, 5 |
| N 6 | 7.633 | 12.502 | −2.345 | held |  | 6, 6, 6 |
| N 7 | 7.475 | 11.904 | −1.365 | held |  | 6, 6, 6 |
| N 8 | 4.516 | 13.222 | −1.336 | held |  | 5, 5, 5 |
| N 9 | 4.894 | 12.413 | −0.617 | held |  | 6, 6, 6 |
| N 10 | 7.542 | 13.842 | 1.586 | held |  | 6, 6, 6 |
| N 11 | 7.804 | 13.386 | 2.629 | held |  | 6, 6, 6 |
| N 12 | 2.118 | 16.110 | 4.919 | 1.076 | +1.021 | 5, 5, 4 |
| N 13 | 2.071 | 15.054 | 5.446 | 0.697 | +0.696 | 5, 5, 5 |
| N 14 | 2.045 | 13.995 | 5.944 | 0.431 | +0.351 | 5, 4, 4 |
| N 15 | 7.311 | 14.946 | 6.089 | 0.356 | +0.188 | 6, 5, 5 |
| N 16 | 6.784 | 14.014 | 6.497 | 0.885 | −0.385 | 6, 4, 4 |
| N 17 | 5.139 | 16.355 | 6.882 | 0.885 | −0.029 | 5, 4, 4 |
| N 18 | 4.691 | 15.356 | 7.192 | 0.510 | −0.437 | 6, 4, 4 |
| K 19 | 2.978 | 4.507 | −8.125 | 1.733 | +0.334 | 0, 0, 0 |
| K 20 | 3.265 | 14.430 | −6.554 | 0.142 | −0.061 | 1, 1, 1 |
| K 21 | −1.281 | 22.902 | −4.726 | 0.157 | −0.070 | 0, 0, 0 |
| K 22 | 7.954 | 4.628 | −3.314 | 0.368 | −0.323 | 0, 0, 0 |
| K 23 | 1.973 | 1.623 | −1.107 | held |  | 0, 0, 0 |
| K 24 | 6.427 | 1.793 | −0.250 | held |  | 0, 0, 0 |
| K 25 | 2.453 | 5.537 | 0.455 | held |  | 0, 0, 0 |
| K 26 | 3.249 | 17.146 | 1.632 | held |  | 1, 1, 0 |
| K 27 | 0.451 | 2.771 | 3.622 | 0.222 | +0.171 | 0, 0, 0 |
| K 28 | 7.745 | 7.580 | 4.779 | 0.292 | +0.169 | 0, 0, 0 |
| K 29 | 1.706 | 5.533 | 7.312 | 1.242 | +0.172 | 0, 0, 0 |
| K 30 | 6.134 | 4.582 | 8.024 | 0.186 | +0.028 | 0, 0, 0 |
| Rb 31 | 1.707 | 18.895 | −6.003 | 0.573 | +0.174 | 0, 0, 0 |
| Rb 32 | 6.212 | 18.105 | −5.590 | 0.307 | −0.017 | 0, 0, 0 |
| Rb 33 | 4.855 | 1.119 | −4.469 | 0.084 | +0.016 | 0, 0, 0 |
| Rb 34 | 3.131 | 15.574 | −2.702 | held |  | 3, 3, 3 |
| Rb 35 | 4.537 | 20.367 | −1.737 | held |  | 0, 0, 0 |
| Rb 36 | 0.036 | 19.346 | −1.319 | held |  | 0, 0, 0 |
| Rb 37 | 6.895 | 15.030 | −0.894 | held |  | 5, 5, 5 |
| Rb 38 | 1.833 | 22.058 | 2.418 | held |  | 0, 0, 0 |
| Rb 39 | 6.341 | 20.938 | 2.639 | held |  | 0, 0, 0 |
| Rb 40 | 4.806 | 4.011 | 4.029 | 0.304 | +0.236 | 0, 0, 0 |
| Rb 41 | 3.266 | 18.503 | 5.998 | 0.583 | +0.453 | 3, 3, 4 |
| Rb 42 | 7.316 | 0.139 | 6.813 | 1.071 | +0.304 | 0, 0, 0 |
| Rb 43 | 0.893 | 23.059 | 7.302 | 1.479 | +0.375 | 0, 0, 0 |
| Rb 44 | 7.511 | 17.919 | 7.098 | 0.824 | −0.255 | 5, 4, 2 |
| Cs 45 | 1.649 | 9.706 | −8.089 | 0.373 | +0.093 | 7, 2, 1 |
| Cs 46 | 7.701 | 3.442 | −7.242 | 0.831 | −0.617 | 0, 0, 0 |
| Cs 47 | 6.681 | 7.996 | −7.036 | 0.214 | +0.134 | 4, 2, 2 |
| Cs 48 | −0.712 | 13.732 | −5.152 | 0.204 | +0.151 | 5, 5, 5 |
| Cs 49 | 5.144 | 11.237 | −3.861 | 0.157 | −0.150 | 9, 9, 8 |
| Cs 50 | −0.087 | 9.289 | −2.980 | 0.078 | −0.056 | 4, 4, 5 |
| Cs 51 | 3.432 | 9.381 | −0.783 | held |  | 2, 2, 2 |
| Cs 52 | 1.331 | 12.708 | 0.250 | held |  | 7, 7, 7 |
| Cs 53 | 7.043 | 6.334 | 0.387 | held |  | 0, 0, 0 |
| Cs 54 | 6.704 | 10.714 | 1.345 | held |  | 4, 4, 4 |
| Cs 55 | −0.571 | 16.370 | 3.353 | 0.250 | +0.107 | 5, 5, 5 |
| Cs 56 | 4.832 | 14.092 | 3.970 | 0.390 | −0.266 | 9, 9, 9 |
| Cs 57 | −0.133 | 11.941 | 5.174 | 0.159 | −0.036 | 4, 4, 4 |
| Cs 58 | 4.034 | 12.357 | 7.572 | 0.804 | +0.108 | 2, 2, 3 |
| Tl 59 | 1.038 | 6.292 | −5.914 | 0.527 | −0.215 | 4, 4, 4 |
| Tl 60 | 4.629 | 5.081 | −5.245 | 0.284 | −0.111 | 6, 6, 6 |
| Tl 61 | 3.397 | 8.142 | −5.279 | 0.145 | −0.003 | 4, 4, 4 |
| Tl 62 | 2.003 | 3.360 | −4.706 | 0.450 | +0.435 | 4, 4, 4 |
| Tl 63 | 5.426 | 7.216 | −3.070 | 0.170 | −0.016 | 4, 4, 4 |
| Tl 64 | 2.290 | 6.161 | −3.042 | 0.123 | −0.010 | 6, 6, 6 |
| Tl 65 | 4.472 | 4.155 | −2.228 | held |  | 4, 4, 4 |
| Tl 66 | 1.118 | 8.551 | 2.118 | held |  | 4, 4, 4 |
| Tl 67 | 4.229 | 7.741 | 2.890 | held |  | 6, 6, 6 |
| Tl 68 | 3.111 | 10.834 | 2.965 | held |  | 4, 4, 4 |
| Tl 69 | 1.806 | 5.995 | 3.882 | 0.114 | −0.094 | 4, 4, 4 |
| Tl 70 | 5.220 | 10.003 | 5.000 | 0.248 | −0.160 | 4, 4, 4 |
| Tl 71 | 2.159 | 8.852 | 5.240 | 0.140 | +0.045 | 6, 6, 6 |
| Tl 72 | 4.551 | 7.170 | 6.081 | 0.400 | +0.062 | 4, 4, 4 |

These are the cut slab's bonds that have an atom within 2 Å of the outermost ones, with the same pairs of atoms after relaxing.

| Bond | Count | Mean and range as cut (Å) | Relaxed (Å) |
| --- | --- | --- | --- |
| Cs–N | 15 | 3.348 (3.05 to 3.64) | 3.386 (2.95 to 4.13) |
| K–N | 1 | 2.796 (2.80) | 2.749 (2.75) |
| N–N | 3 | 1.157 (1.15 to 1.17) | 1.147 (1.14 to 1.16) |
| Rb–N | 5 | 3.120 (3.01 to 3.31) | 3.362 (2.85 to 4.02) |
| Tl–Tl | 4 | 3.247 (3.17 to 3.35) | 3.279 (3.04 to 3.71) |

The surface stress f is the face's pull on the crystal along it. VASP printed these stresses for the slab's lowest point and then for the crystal, where a negative one is tension. x and y are those of the coordinates above, in which the surface cell's edges are (8.940, 0.000) and (−1.898, 23.025) Å.

```
  Direction    XX          YY          ZZ          XY          YZ          ZX
  in kB       1.09808    -0.65811     0.15944    -0.20726    -0.06824    -0.13802

  Direction    XX          YY          ZZ          XY          YZ          ZX
  in kB      -0.09523    -0.63140    -0.61725     0.00394     0.14677     0.04642
```

With the slab's cell of 6663.5 Å³, and the 3394.9 Å³ that its atoms fill in the crystal, f = −0.01 (σ_slab V_slab − σ_crystal V_crystal)/2A in N/m. So f_xx = −0.01 × (1.098 × 6663.5 − (−0.095) × 3394.9)/(2 × 205.84) = −0.19 N/m, and likewise f_yy = 0.05 and f_xy = 0.03. Its principal values are −0.19 and 0.06 N/m. A positive value means that the face would shrink, and each is the mean of the slab's two sides.

By Tersoff and Hamann's rule, an STM's current follows the density of the states between the Fermi level and the bias, at the tip. The tip is set to follow the density that those states have on average 2.5 Å above the outermost atom, or 8 times their largest near 5 Å if that is more. From VASP's partial densities the program returned:

| States | Window on the slab's zero (eV) | Levels in it | Density followed (e/Å³) | Lowest and highest tip (Å) | Corrugation (Å) |
| --- | --- | --- | --- | --- | --- |
| filled | −0.38 to 0.12 | 61 | 4.95e−04 | −1.82 and 3.33 | at least 5.15 |
| empty | 0.12 to 0.62 | 70 | 1.82e−03 | −1.85 and 3.13 | at least 4.98 |

The tip is kept between −2.0 and 5 Å. An image that rests on few levels depends on the k-mesh.

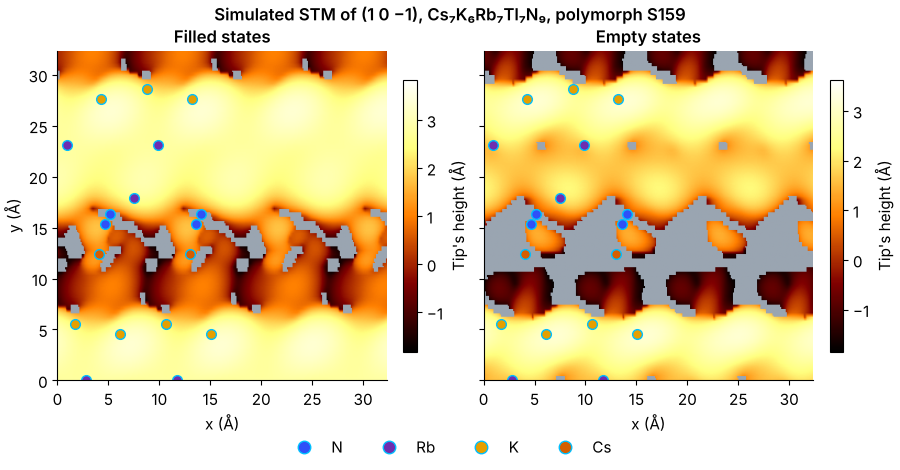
The (1 0 −1) slab's upper side in a simulated constant-current STM, from its filled and empty states within 0.5 eV of the Fermi level. Heights are from the outermost atom, and the atoms within 1.2 Å of that are marked in the left half. In the grey areas the tip came within 1.5 Å of an atom, or within 0.15 Å of its lowest allowed height, before it reached that current, and gaps of under about 1 Å between such areas are grey too.

### What the slabs give

| Face | DFT (J/m²) | PET-MAD (J/m²) | Ratio | 2γ in DFT (meV/Å²) |
| --- | --- | --- | --- | --- |
| (010) | 0.199 | 0.173 | 1.15 | 24.8 |
| (1 0 −1) | 0.205 | 0.166 | 1.24 | 25.6 |

The errors of (010) in J/m² are 0.007 for further relaxation and 0.003 for the thickness, which combine as √(0.007² + 0.003²) = 0.008. The errors of (1 0 −1) in J/m² are 0.010 for further relaxation and 0.002 for the thickness, which combine as √(0.010² + 0.002²) = 0.010. The error bars cover further relaxation and the thickness. They don't cover the mesh or the functional's own error.

The least work that parts the crystal along (010) is that of making two faces, 2γ = 0.398 J/m², or less once the slab is fully relaxed.

### Result

Of the 2 faces calculated in r²SCAN+rVV10, the lowest is (010) at 0.20 ± 0.01 J/m², with Cs outermost on top and Cs, Rb and K below. Its cut breaks 5 Cs–N bonds and 2 Rb–N bonds in each surface cell. Making two such faces takes at most 2γ = 0.40 J/m², or 25 meV/Å². Next comes (1 0 −1) at 0.21 ± 0.01 J/m². Within the error bars (010) ties with (1 0 −1). PET-MAD gives 0.17 and 0.17 for these. The error bars cover further relaxation and the thickness. They don't cover the mesh or the functional's own error. In PET-MAD the 11 faces run from 0.10 to 0.20 J/m².

By PET-MAD's energies the equilibrium crystal has the most area on (001) (38% of its area), (1 0 −1) (12%) and (010) (10%), with a mean of 0.15 J/m².

### Limits

The faces are clean, in vacuum and at 0 K, and have the crystal's own composition. A rearrangement that one shake missed, a reconstruction in a larger cell, another termination or adsorbed molecules could lower them. The relaxation of (010) ended with forces of up to 0.46 eV/Å. Its next step was expected to gain 0.007 J/m², and later ones could gain more. The relaxation of (1 0 −1) ended with forces of up to 0.33 eV/Å. Its next step was expected to gain 0.010 J/m², and later ones could gain more. (010) has one DFT point, at PET-MAD's geometry. (1 0 −1) has one DFT point, at PET-MAD's geometry. The two sides of (010) differ, so its energy is their mean. The two sides of (1 0 −1) differ, so its energy is their mean. In PET-MAD an atom moves over 2 Å on (100), (1 −1 0) and (012), which may be a reaction. DFT didn't check that, and the ranking depends on it. (001) has no DFT value, since its run didn't finish. PET-MAD's lowest face, (001), has no DFT value, so the lowest in DFT may not be the lowest. Spin–orbit coupling is left out, though it is strong in Tl.

## Adsorption of small molecules on Cs₇K₆Rb₇Tl₇N₉, polymorph S159

### Set-up

The slabs are cut from polymorph S159, as DFT relaxed it. Its indices are those of the surface energies.

The adsorption energy is E = E_both − E_slab − E_molecule, which is negative where the molecule binds. It bears on how the crystal takes to air, and on its use as a sensor or a catalyst.

The face is (001), on its best cut. It is the upper side of the (001) slab, whose other side differs and isn't searched. It is in a slab of 36 atoms whose surface cell is 8.67 by 8.94 Å at 90.9°, with one molecule in it. The sites are searched in PET-MAD, an open machine-learned potential trained on r²SCAN, with the D3 dispersion correction added. In each try the molecule is turned at random, lowered at a random place until it touches, and relaxed together with 10 of the slab's atoms. Those over 4 Å under the top are held. Water is also started split, as OH and H. A molecule counts as split if its own bonds have changed. After each try the molecule is taken away and the face relaxed again. If that lies over 0.05 eV under the clean face, the molecule has also set off a change of the face, and E_slab is the changed face's energy. A try doesn't count if it gains over 6 eV, if it only swaps an H with the slab, or if the molecule or a piece of it ends over 4.5 Å from the slab.

### The search

PET-MAD returned −125.6186 eV for the clean slab, and the following for the molecules alone.

| Molecule | Energy (eV) | Bonds (Å) |
| --- | --- | --- |
| H₂O | −15.3019 | O–H 0.96, O–H 0.96 |
| CO₂ | −24.7570 | C–O 1.16, C–O 1.16 |
| CO | −16.0395 | O–C 1.13 |
| NH₃ | −20.7768 | N–H 1.01, N–H 1.01, N–H 1.01 |

#### H₂O

The contacts are the shortest distance from each of the molecule's elements to the slab, and name the molecule's atom first. The height is its mean above the face's outermost atom.

| Started | Ended | Energy (eV) | E_slab (eV) | Adsorption energy (eV) | Its bonds (Å) | Closest contacts (Å) | Height (Å) | Face's largest move (Å) | Counts |
| --- | --- | --- | --- | --- | --- | --- | --- | --- | --- |
| split | split | −142.8898 | −125.6186 | −1.969 | O–H 0.97 | O–K 2.53, H–K 2.68 | 0.56 | 0.85 | yes |
| split | split | −142.8090 | −125.6186 | −1.888 | O–H 0.97 | H–K 2.52, O–K 2.62 | 0.23 | 0.96 | yes |
| split | split | −142.8059 | −125.6186 | −1.885 | O–H 0.97 | H–K 2.54, O–K 2.62 | 0.26 | 0.86 | yes |
| split | split | −142.7731 | −125.6186 | −1.853 | O–H 0.97 | H–K 2.51, O–K 2.62 | 0.45 | 1.08 | yes |
| split | split | −142.7702 | −125.6186 | −1.850 | O–H 0.97 | H–K 2.54, O–K 2.62 | 0.37 | 1.46 | yes |
| split | split | −142.7626 | −125.6186 | −1.842 | O–H 0.97 | O–K 2.54, H–K 2.62 | 0.65 | 0.75 | yes |
| split | split | −142.7512 | −125.6186 | −1.831 | O–H 0.97 | H–K 2.45, O–K 2.55 | 0.26 | 1.26 | yes |
| split | split | −142.6422 | −125.6186 | −1.722 | O–H 0.97 | H–K 2.60, O–Rb 2.72 | 0.59 | 0.79 | yes |
| split | split | −142.6395 | −125.6186 | −1.719 | O–H 0.96 | O–K 2.53, H–K 2.54 | 0.60 | 0.91 | yes |
| split | split | −142.6236 | −125.6186 | −1.703 | O–H 0.97 | H–K 2.57, O–K 2.67 | 0.36 | 1.25 | yes |
| split | split | −142.5962 | −125.6186 | −1.676 | O–H 0.96 | O–K 2.54, H–Rb 2.78 | 0.10 | 0.73 | yes |
| split | split | −142.5709 | −125.6186 | −1.650 | O–H 0.96 | O–K 2.52, H–K 2.77 | 0.74 | 0.99 | yes |
| split | split | −142.5413 | −125.6186 | −1.621 | O–H 0.96 | H–K 2.46, O–Rb 2.64 | −0.23 | 1.08 | yes |
| split | split | −142.5354 | −125.6186 | −1.615 | O–H 0.96 | O–K 2.51, H–K 2.68 | 0.78 | 1.65 | yes |
| whole | whole | −141.6940 | −125.6186 | −0.773 | O–H 0.98, O–H 0.98 | H–N 2.04, O–K 2.85 | −0.93 | 0.66 | yes |
| whole | whole | −141.4990 | −125.6186 | −0.578 | O–H 0.97, O–H 0.98 | O–K 2.75, H–Rb 3.21 | 0.21 | 0.54 | yes |
| whole | whole | −141.4797 | −125.6186 | −0.559 | O–H 0.97, O–H 0.98 | O–K 2.76, H–K 3.05 | 1.65 | 0.35 | yes |
| whole | whole | −141.4516 | −125.6186 | −0.531 | O–H 0.97, O–H 0.98 | O–Rb 2.96, H–Rb 3.28 | 1.32 | 0.31 | yes |
| whole | whole | −141.4377 | −125.6186 | −0.517 | O–H 0.97, O–H 0.98 | O–Rb 2.88, H–Rb 3.22 | 1.78 | 0.79 | yes |
| whole | whole | −141.4277 | −125.6186 | −0.507 | O–H 0.97, O–H 0.98 | O–Rb 2.92, H–Rb 3.19 | 1.72 | 0.42 | yes |
| whole | whole | −141.3570 | −125.6186 | −0.436 | O–H 0.97, O–H 0.98 | O–K 2.81, H–K 2.97 | 0.94 | 0.31 | yes |
| whole | whole | −141.3177 | −125.6186 | −0.397 | O–H 0.96, O–H 0.96 | O–Rb 2.85, H–Rb 3.48 | 2.87 | 0.46 | yes |
| whole | whole | −141.3107 | −125.6186 | −0.390 | O–H 0.97, O–H 0.97 | O–K 2.78, H–K 3.27 | 2.32 | 0.56 | yes |
| whole | whole | −141.2654 | −125.6186 | −0.345 | O–H 0.96, O–H 0.96 | O–Rb 2.87, H–Rb 3.52 | 3.10 | 0.25 | yes |
| whole | whole | −141.2558 | −125.6186 | −0.335 | O–H 0.96, O–H 0.96 | O–Rb 2.89, H–Rb 3.46 | 3.16 | 0.36 | yes |
| whole | whole | −141.2495 | −125.6186 | −0.329 | O–H 0.96, O–H 0.97 | O–Cs 2.97, H–Cs 3.35 | 2.13 | 0.31 | yes |
| whole | whole | −141.2462 | −125.6186 | −0.326 | O–H 0.97, O–H 0.97 | O–K 2.68, H–K 3.18 | 1.94 | 0.20 | yes |
| whole | whole | −141.2042 | −125.6186 | −0.284 | O–H 0.96, O–H 0.97 | O–Rb 2.85, H–Rb 3.39 | 2.18 | 0.59 | yes |

#### CO₂

| Started | Ended | Energy (eV) | E_slab (eV) | Adsorption energy (eV) | Its bonds (Å) | Closest contacts (Å) | Height (Å) | Face's largest move (Å) | Counts |
| --- | --- | --- | --- | --- | --- | --- | --- | --- | --- |
| whole | whole | −152.9900 | −125.6186 | −2.614 | C–O 1.29, C–O 1.29 | O–K 2.71, C–K 2.75 | −0.34 | 0.72 | yes |
| whole | whole | −152.6249 | −125.6186 | −2.249 | C–O 1.29, C–O 1.29 | O–K 2.57, C–Rb 2.86 | −0.40 | 0.91 | yes |
| whole | whole | −152.4131 | −125.6186 | −2.037 | C–O 1.28, C–O 1.29 | O–K 2.56, C–K 2.66 | −2.66 | 6.05 | yes |
| whole | whole | −152.3369 | −125.6186 | −1.961 | C–O 1.27, C–O 1.30 | O–K 2.49, C–Rb 2.90 | 0.03 | 0.53 | yes |
| whole | whole | −150.7613 | −125.6186 | −0.386 | C–O 1.16, C–O 1.17 | O–Rb 4.62, C–Rb 5.31 | 5.13 | 0.19 | no: it left the face |
| whole | whole | −150.7145 | −125.6186 | −0.339 | C–O 1.17, C–O 1.17 | C–Rb 5.28, O–Rb 5.36 | 5.25 | 0.54 | no: it left the face |
| whole | whole | −150.6371 | −125.6186 | −0.261 | C–O 1.17, C–O 1.17 | O–Rb 4.14, C–Rb 4.87 | 4.53 | 0.24 | yes, though still falling |
| whole | whole | −150.5510 | −125.6186 | −0.175 | C–O 1.17, C–O 1.17 | O–Rb 3.11, C–Rb 3.61 | 2.01 | 0.33 | yes, though still falling |
| whole | whole | −150.5451 | −125.6186 | −0.169 | C–O 1.17, C–O 1.17 | O–Cs 3.31, C–Cs 4.41 | 3.36 | 0.47 | yes |
| whole | whole | −150.5428 | −125.6186 | −0.167 | C–O 1.17, C–O 1.17 | O–Rb 3.98, C–Rb 4.24 | 3.91 | 1.01 | yes |
| whole | whole | −150.5219 | −125.6186 | −0.146 | C–O 1.16, C–O 1.17 | O–Cs 3.39, C–K 4.21 | 2.54 | 0.16 | yes |
| whole | whole | −150.5209 | −125.6186 | −0.145 | C–O 1.17, C–O 1.17 | O–Cs 3.33, C–Cs 4.08 | 2.32 | 0.15 | yes |
| whole | whole | −150.5084 | −125.6186 | −0.133 | C–O 1.16, C–O 1.17 | O–Cs 3.18, C–Cs 3.99 | 2.48 | 0.18 | yes |
| whole | whole | −150.4469 | −125.6186 | −0.071 | C–O 1.17, C–O 1.17 | O–Rb 4.08, C–K 4.66 | 3.21 | 0.26 | yes |

#### CO

| Started | Ended | Energy (eV) | E_slab (eV) | Adsorption energy (eV) | Its bonds (Å) | Closest contacts (Å) | Height (Å) | Face's largest move (Å) | Counts |
| --- | --- | --- | --- | --- | --- | --- | --- | --- | --- |
| whole | whole | −142.2527 | −125.6186 | −0.595 | O–C 1.20 | O–Rb 2.82, C–N 2.96 | −0.35 | 0.56 | yes |
| whole | whole | −142.2518 | −125.6186 | −0.594 | O–C 1.20 | O–Rb 2.82, C–N 2.99 | −0.21 | 0.55 | yes |
| whole | whole | −142.0010 | −125.6186 | −0.343 | O–C 1.16 | C–Rb 3.06, O–Rb 3.90 | 1.67 | 0.56 | yes |
| whole | whole | −141.9137 | −125.6186 | −0.256 | O–C 1.15 | C–K 2.95, O–Rb 3.91 | 2.29 | 0.56 | yes |
| whole | whole | −141.8893 | −125.6186 | −0.231 | O–C 1.15 | C–Cs 3.23, O–Rb 4.05 | 2.08 | 0.64 | yes |
| whole | whole | −141.8876 | −125.6186 | −0.229 | O–C 1.16 | C–Rb 3.02, O–K 3.76 | 1.08 | 0.15 | yes |
| whole | whole | −141.8648 | −125.6186 | −0.207 | O–C 1.15 | C–K 2.92, O–K 3.90 | 1.63 | 0.26 | yes |
| whole | whole | −141.8646 | −125.6186 | −0.206 | O–C 1.15 | C–K 2.94, O–K 3.91 | 1.76 | 0.25 | yes |
| whole | whole | −141.8327 | −125.6186 | −0.175 | O–C 1.15 | C–Rb 3.04, O–Rb 3.87 | 2.25 | 0.47 | yes |
| whole | whole | −141.6854 | −125.6186 | −0.027 | O–C 1.13 | C–Rb 3.17, O–Rb 4.29 | 3.72 | 0.34 | yes |
| whole | whole | −141.6756 | −125.6186 | −0.018 | O–C 1.13 | C–Rb 3.22, O–Rb 4.33 | 3.71 | 0.35 | yes |
| whole | whole | −141.6411 | −125.6186 | 0.017 | O–C 1.13 | C–Rb 3.09, O–Rb 4.20 | 3.27 | 0.31 | yes |
| whole | whole | −141.4818 | −125.6186 | 0.176 | O–C 1.14 | O–Cs 3.96, C–Cs 4.49 | 3.16 | 0.26 | yes |
| whole | whole | −141.4720 | −125.6186 | 0.186 | O–C 1.14 | C–K 4.55, O–Cs 4.61 | 2.89 | 0.28 | no: it left the face |

#### NH₃

| Started | Ended | Energy (eV) | E_slab (eV) | Adsorption energy (eV) | Its bonds (Å) | Closest contacts (Å) | Height (Å) | Face's largest move (Å) | Counts |
| --- | --- | --- | --- | --- | --- | --- | --- | --- | --- |
| whole | whole | −146.8323 | −125.6186 | −0.437 | N–H 1.01, N–H 1.01, N–H 1.01 | N–Rb 3.05, H–Rb 3.46 | 3.33 | 0.32 | yes |
| whole | whole | −146.8135 | −125.6186 | −0.418 | N–H 1.01, N–H 1.01, N–H 1.01 | N–Rb 3.07, H–Rb 3.53 | 3.30 | 0.32 | yes |
| whole | whole | −146.8068 | −125.6186 | −0.411 | N–H 1.01, N–H 1.01, N–H 1.02 | N–Rb 3.03, H–Rb 3.50 | 2.12 | 0.32 | yes |
| whole | whole | −146.7877 | −125.6186 | −0.392 | N–H 1.01, N–H 1.01, N–H 1.02 | N–Cs 3.21, H–Cs 3.68 | 2.04 | 0.19 | yes |
| whole | whole | −146.7823 | −125.6186 | −0.387 | N–H 1.01, N–H 1.01, N–H 1.01 | N–K 2.90, H–K 3.31 | 2.77 | 0.60 | yes |
| whole | whole | −146.7781 | −125.6186 | −0.383 | N–H 1.01, N–H 1.01, N–H 1.02 | N–K 2.90, H–K 3.24 | 2.22 | 0.54 | yes |
| whole | whole | −146.7764 | −125.6186 | −0.381 | N–H 1.01, N–H 1.01, N–H 1.01 | N–Cs 3.29, H–Cs 3.75 | 2.74 | 0.19 | yes |
| whole | whole | −146.7753 | −125.6186 | −0.380 | N–H 1.01, N–H 1.01, N–H 1.01 | N–Cs 3.25, H–Cs 3.67 | 2.20 | 0.20 | yes |
| whole | whole | −146.7658 | −125.6186 | −0.370 | N–H 1.02, N–H 1.02, N–H 1.02 | H–Rb 3.18, N–Cs 3.35 | 1.44 | 0.24 | yes |
| whole | whole | −146.7443 | −125.6186 | −0.349 | N–H 1.01, N–H 1.01, N–H 1.01 | N–Rb 3.12, H–Rb 3.58 | 2.41 | 0.39 | yes |
| whole | whole | −146.7423 | −125.6186 | −0.347 | N–H 1.01, N–H 1.01, N–H 1.01 | N–K 2.88, H–K 3.31 | 2.60 | 0.36 | yes |
| whole | whole | −146.6983 | −125.6186 | −0.303 | N–H 1.01, N–H 1.01, N–H 1.01 | N–K 2.89, H–K 3.32 | 2.75 | 1.11 | yes |
| whole | whole | −146.4318 | −125.6186 | −0.036 | N–H 1.01, N–H 1.01, N–H 1.01 | H–Rb 3.26, N–Rb 3.76 | 3.36 | 0.16 | yes |
| whole | whole | −146.3949 | −125.6186 | 0.001 | N–H 1.01, N–H 1.01, N–H 1.01 | H–Rb 3.24, N–Rb 4.18 | 4.00 | 0.14 | yes |

For the most strongly bound try, CO₂, E = −152.9900 − (−125.6186) − (−24.7570) = −2.614 eV.

### The check in DFT

These lowest tries are run as they are in r²SCAN+rVV10, with a dipole correction, a 600 eV cutoff and a 5×5×1 mesh. Forces remain, since DFT relaxes nothing here and the held atoms never moved. For the clean slab VASP printed:

```
       N       E                     dE             d eps       ncg     rms          rms(c)
DAV:   1    -0.798103540568E+03   -0.79810E+03   -0.48229E+00 10080   0.372E+00    0.115E+01
DAV:   2    -0.906814006475E+03   -0.10871E+03   -0.20860E+02  9690   0.501E+01    0.452E+01
DAV:   3    -0.797280541447E+03    0.10953E+03   -0.84392E+01  8700   0.232E+01    0.145E+01
DAV:   4    -0.796000898339E+03    0.12796E+01   -0.26810E+01  8460   0.875E+00    0.103E+01
DAV:   5    -0.796456600388E+03   -0.45570E+00   -0.51134E+00  8640   0.401E+00    0.760E+00
DAV:   6    -0.796431637740E+03    0.24963E-01   -0.20206E+00  9720   0.354E+00    0.311E+00
DAV:   7    -0.796372982846E+03    0.58655E-01   -0.20576E+00  8895   0.268E+00    0.419E+00
DAV:   8    -0.796241013286E+03    0.13197E+00   -0.54142E-01  8655   0.154E+00    0.276E+00
DAV:   9    -0.796170641641E+03    0.70372E-01   -0.12405E-01  9300   0.860E-01    0.204E+00
DAV:  10    -0.796165450064E+03    0.51916E-02   -0.20315E-02  9090   0.365E-01    0.197E+00
DAV:  11    -0.796166975824E+03   -0.15258E-02   -0.76399E-03  9030   0.259E-01    0.177E+00
DAV:  12    -0.796233409607E+03   -0.66434E-01   -0.13003E-01  8880   0.601E-01    0.354E+00
DAV:  13    -0.796198998712E+03    0.34411E-01   -0.44349E-02  8535   0.731E-01    0.235E+00
DAV:  14    -0.796122777640E+03    0.76221E-01   -0.16941E-01  9570   0.840E-01    0.215E+00
DAV:  15    -0.796119652825E+03    0.31248E-02   -0.17851E-02  7305   0.365E-01    0.187E+00
DAV:  16    -0.796118697002E+03    0.95582E-03   -0.21755E-03  9240   0.147E-01    0.172E+00
DAV:  17    -0.796118415171E+03    0.28183E-03   -0.19403E-04  6450   0.537E-02    0.172E+00
DAV:  18    -0.796117569949E+03    0.84522E-03   -0.12488E-04  6255   0.552E-02    0.170E+00
DAV:  19    -0.796117177032E+03    0.39292E-03   -0.29471E-03  7980   0.211E-01    0.148E+00
DAV:  20    -0.796112113656E+03    0.50634E-02   -0.60001E-03  8310   0.270E-01    0.944E-01
DAV:  21    -0.796111891279E+03    0.22238E-03   -0.15549E-03  8325   0.104E-01    0.870E-01
DAV:  22    -0.796111243916E+03    0.64736E-03   -0.36328E-04  6510   0.527E-02    0.739E-01
DAV:  23    -0.796110540958E+03    0.70296E-03   -0.10790E-03  8610   0.964E-02    0.516E-01
DAV:  24    -0.796110451077E+03    0.89880E-04   -0.69048E-04  8370   0.795E-02    0.409E-01
DAV:  25    -0.796110509675E+03   -0.58598E-04   -0.11169E-04  5400   0.454E-02    0.398E-01
DAV:  26    -0.796110576650E+03   -0.66975E-04   -0.40122E-05  4410   0.329E-02    0.355E-01
DAV:  27    -0.796110519365E+03    0.57285E-04   -0.20794E-03  7170   0.161E-01    0.242E-01
DAV:  28    -0.796110499322E+03    0.20043E-04   -0.62883E-04  7410   0.591E-02    0.223E-01
DAV:  29    -0.796110479415E+03    0.19907E-04   -0.26722E-05  4575   0.273E-02
   1 F= -.79611048E+03 E0= -.79604570E+03  d E =-.129563E+00

  FREE ENERGIE OF THE ION-ELECTRON SYSTEM (eV)
  ---------------------------------------------------
  free  energy   TOTEN  =      -796.11047941 eV

  energy  without entropy=     -795.98091610  energy(sigma->0) =     -796.04569776

 dipolmoment           0.000000      0.000000      0.020153 electrons x Angstroem
```

With CO₂:

```
       N       E                     dE             d eps       ncg     rms          rms(c)
DAV:   1     0.508895063128E+04    0.50890E+04   -0.14495E+05  5985   0.151E+03
DAV:   2     0.615753099535E+03   -0.44732E+04   -0.42104E+04  6990   0.579E+02
DAV:   3    -0.769018571210E+03   -0.13848E+04   -0.13564E+04  9540   0.364E+02
DAV:   4    -0.948947117964E+03   -0.17993E+03   -0.17684E+03  9150   0.145E+02
DAV:   5    -0.964827046276E+03   -0.15880E+02   -0.15341E+02  9690   0.446E+01
DAV:   6    -0.967680036821E+03   -0.28530E+01   -0.27358E+01  9735   0.149E+01    0.163E+02
DAV:   7    -0.843584981082E+03    0.12410E+03   -0.53613E+01  7710   0.283E+01    0.114E+02
DAV:   8    -0.835369442433E+03    0.82155E+01   -0.22494E+01 10065   0.135E+01    0.458E+01
DAV:   9    -0.831323423289E+03    0.40460E+01   -0.31039E+01  9975   0.912E+00    0.403E+01
DAV:  10    -0.826183777753E+03    0.51396E+01   -0.18636E+01  9405   0.162E+01    0.220E+01
DAV:  11    -0.825856465501E+03    0.32731E+00   -0.11293E+01  9900   0.677E+00    0.235E+01
DAV:  12    -0.825490549594E+03    0.36592E+00   -0.99986E-01  8835   0.412E+00    0.223E+01
DAV:  13    -0.824834154380E+03    0.65640E+00   -0.26458E+00  9630   0.818E+00    0.163E+01
DAV:  14    -0.824814916950E+03    0.19237E-01   -0.11871E+00  9540   0.442E+00    0.125E+01
DAV:  15    -0.824343234257E+03    0.47168E+00   -0.27036E+00  8625   0.365E+00    0.923E+00
DAV:  16    -0.824232019835E+03    0.11121E+00   -0.73266E-01  9075   0.308E+00    0.168E+01
DAV:  17    -0.824050079442E+03    0.18194E+00   -0.10273E+00  8700   0.386E+00    0.162E+01
DAV:  18    -0.824016624178E+03    0.33455E-01   -0.29396E-01  9045   0.147E+00    0.143E+01
DAV:  19    -0.823994564366E+03    0.22060E-01   -0.35733E-02  9570   0.493E-01    0.130E+01
DAV:  20    -0.823951563277E+03    0.43001E-01   -0.81198E-02  9255   0.770E-01    0.985E+00
DAV:  21    -0.823894256149E+03    0.57307E-01   -0.26164E-01  8805   0.181E+00    0.215E+00
DAV:  22    -0.823863641514E+03    0.30615E-01   -0.55303E-02  9285   0.723E-01    0.191E+00
DAV:  23    -0.823846973555E+03    0.16668E-01   -0.13061E-02  8700   0.336E-01    0.234E+00
DAV:  24    -0.823817059939E+03    0.29914E-01   -0.52582E-02  9645   0.109E+00    0.163E+00
DAV:  25    -0.823773859064E+03    0.43201E-01   -0.10060E-01  8265   0.702E-01    0.118E+00
DAV:  26    -0.823741519024E+03    0.32340E-01   -0.28055E-02  8055   0.598E-01    0.142E+00
DAV:  27    -0.823718085485E+03    0.23434E-01   -0.12289E-02  8010   0.363E-01    0.966E-01
DAV:  28    -0.823703812149E+03    0.14273E-01   -0.43393E-03  9390   0.203E-01    0.820E-01
DAV:  29    -0.823700328326E+03    0.34838E-02   -0.86825E-03  8730   0.279E-01    0.618E-01
DAV:  30    -0.823685261561E+03    0.15067E-01   -0.60010E-03  8025   0.175E-01    0.709E-01
DAV:  31    -0.823671219875E+03    0.14042E-01   -0.55855E-03  8520   0.213E-01    0.353E-01
DAV:  32    -0.823657809190E+03    0.13411E-01   -0.12256E-02  7365   0.228E-01    0.407E-01
DAV:  33    -0.823651074400E+03    0.67348E-02   -0.81364E-03  8385   0.195E-01    0.821E-01
DAV:  34    -0.823647581241E+03    0.34932E-02   -0.48844E-03  8565   0.202E-01    0.608E-01
DAV:  35    -0.823640822508E+03    0.67587E-02   -0.61149E-03  7185   0.148E-01    0.493E-01
DAV:  36    -0.823638947362E+03    0.18751E-02   -0.51975E-03  8220   0.179E-01    0.254E-01
DAV:  37    -0.823637963367E+03    0.98399E-03   -0.19349E-03  8610   0.126E-01    0.401E-01
DAV:  38    -0.823637168499E+03    0.79487E-03   -0.20973E-03  8085   0.156E-01    0.296E-01
DAV:  39    -0.823638408991E+03   -0.12405E-02   -0.18775E-03  7905   0.832E-02    0.145E-01
DAV:  40    -0.823639236925E+03   -0.82793E-03   -0.59077E-04  5730   0.713E-02    0.122E-01
DAV:  41    -0.823641485193E+03   -0.22483E-02   -0.13489E-03  6795   0.101E-01    0.988E-02
DAV:  42    -0.823642142825E+03   -0.65763E-03   -0.38115E-04  5340   0.457E-02    0.127E-01
DAV:  43    -0.823643313281E+03   -0.11705E-02   -0.37623E-04  6180   0.514E-02    0.151E-01
DAV:  44    -0.823645583923E+03   -0.22706E-02   -0.11334E-03  6615   0.523E-02    0.950E-02
DAV:  45    -0.823646323395E+03   -0.73947E-03   -0.28348E-04  5325   0.354E-02    0.529E-02
DAV:  46    -0.823646557604E+03   -0.23421E-03   -0.46084E-05  4905   0.248E-02    0.445E-02
DAV:  47    -0.823647743023E+03   -0.11854E-02   -0.42295E-04  5310   0.303E-02    0.978E-02
DAV:  48    -0.823648848330E+03   -0.11053E-02   -0.41563E-04  4860   0.435E-02    0.134E-01
DAV:  49    -0.823649002428E+03   -0.15410E-03   -0.45047E-05  4590   0.229E-02    0.141E-01
DAV:  50    -0.823649221348E+03   -0.21892E-03   -0.43053E-05  4095   0.200E-02    0.139E-01
DAV:  51    -0.823649947125E+03   -0.72578E-03   -0.31214E-04  4515   0.423E-02    0.688E-02
DAV:  52    -0.823650230344E+03   -0.28322E-03   -0.10348E-04  5025   0.264E-02    0.631E-02
DAV:  53    -0.823650235438E+03   -0.50939E-05   -0.86424E-06  4125   0.155E-02
   1 F= -.82365024E+03 E0= -.82358204E+03  d E =-.136385E+00

  FREE ENERGIE OF THE ION-ELECTRON SYSTEM (eV)
  ---------------------------------------------------
  free  energy   TOTEN  =      -823.65023544 eV

  energy  without entropy=     -823.51385009  energy(sigma->0) =     -823.58204277

 dipolmoment           0.000000      0.000000     -0.125900 electrons x Angstroem

 POSITION                                       TOTAL-FORCE (eV/Angst)
 -----------------------------------------------------------------------------------
      5.64502      7.28490     26.60306        -0.071148      0.370299      0.138309
      3.53934      4.32974     22.95876        -0.087324     -0.092462      0.421305
      2.17056      7.80830     23.01581         0.126855     -0.017397     -0.102576
      7.84029      4.74854     23.19578        -0.018203     -0.173369      0.029375
      4.45580      1.80261     23.17543        -0.135796      0.061513      0.264725
      2.92667      4.25191     23.93325        -0.093504      0.269776     -0.378683
      7.06814      4.24952     23.90511         0.061928      0.081191     -0.058787
      1.69338      8.01777     24.06421        -0.042416      0.071906      0.286615
      4.00507      1.66419     24.21743         0.186035     -0.256061     -0.165744
      1.20077      8.26699     25.11019        -0.033592      0.021976     -0.056728
      4.49059      6.74089     26.42878        -0.144823     -0.109414     -0.093905
      6.71119      6.57541     26.41624         0.138628     -0.113965     -0.111904
      5.19939      6.14012     12.80244        -0.015307      0.011143     -0.017045
      1.58442      3.16107     13.08528         0.004994     -0.000035     -0.011126
      0.53537      7.64617     13.14086         0.047110     -0.000060     -0.004990
      3.26985      8.21306     16.39508        -0.008473      0.002420     -0.008971
      7.84644      4.53730     16.84541        -0.000511     -0.003133     -0.014927
      7.89273      0.10682     26.80787         0.059952     -0.161121     -0.025931
      7.25876      7.59628      8.61441         0.012945     -0.000436     -0.043781
      2.89351      5.14299      8.69122         0.010713      0.006758     -0.017637
      7.34635      3.12385      9.53158        -0.021931      0.013941     -0.025364
      3.11398      0.66692      9.42023         0.009187     -0.011611      0.037000
      6.05989      1.64597     13.71370        -0.036964     -0.000250      0.001939
      5.16575      4.10659     26.00874        -0.050195     -0.026121      0.038095
      3.61178      0.28828     26.82536        -0.041612     -0.120063      0.055404
      3.52288      3.86626     17.17369         0.005249     -0.004254     -0.006418
      3.41252      0.25357     20.43310         0.035982     -0.009755     -0.011419
      5.79528      3.56391     21.04189         0.055065      0.060106     -0.211875
      1.16065      5.58704     21.06031         0.008758      0.032936     -0.071202
      0.83729      1.93298     23.17388         0.028663      0.075043      0.031278
      5.35500      7.12175     23.40420        -0.045243      0.015802     -0.032150
      0.64377      5.30357     25.96300         0.075867      0.038816      0.101440
      6.75103      7.65390     15.68510        -0.010303     -0.007374      0.067227
      0.40348      1.24433     15.91145         0.005908     -0.005066      0.038471
      6.38327      1.09840     17.73647         0.004271      0.001850      0.005628
      0.13549      7.87612     18.07810        -0.017183      0.008140     -0.002527
      5.80601      6.91893     18.74585         0.026633      0.006111     -0.007692
      0.50199      2.04484     19.02448        -0.028383      0.000966      0.008007
      7.28594      8.93596     20.65336        -0.001830     -0.038746     -0.043436
 -----------------------------------------------------------------------------------
    total drift:                                0.001098     -0.000350     -0.053677
```

For CO₂ alone:

```
  FREE ENERGIE OF THE ION-ELECTRON SYSTEM (eV)
  ---------------------------------------------------
  free  energy   TOTEN  =       -25.19075556 eV

  energy  without entropy=      -25.19075556  energy(sigma->0) =      -25.19075556
```

So E = −823.5820 − (−796.0457) − (−25.1908) = −2.346 eV, against PET-MAD's −2.614. The largest force on the molecule's atoms is 0.40 eV/Å.

With H₂O, split:

```
       N       E                     dE             d eps       ncg     rms          rms(c)
DAV:   1    -0.844028888413E+03   -0.84403E+03   -0.75187E+01  8790   0.197E+01    0.456E+01
DAV:   2    -0.880864063121E+03   -0.36835E+02   -0.15287E+03  8910   0.506E+01    0.322E+01
DAV:   3    -0.836928533930E+03    0.43936E+02   -0.13757E+02  8880   0.332E+01    0.313E+01
DAV:   4    -0.825048715581E+03    0.11880E+02   -0.26873E+01  9180   0.159E+01    0.258E+01
DAV:   5    -0.822461832151E+03    0.25869E+01   -0.11451E+01  8400   0.723E+00    0.230E+01
DAV:   6    -0.823403746970E+03   -0.94191E+00   -0.55011E+01  9105   0.880E+00    0.219E+01
DAV:   7    -0.817166375672E+03    0.62374E+01   -0.87607E+00  8370   0.415E+00    0.138E+01
DAV:   8    -0.814292217221E+03    0.28742E+01   -0.95744E+00  8940   0.366E+00    0.642E+00
DAV:   9    -0.813876016652E+03    0.41620E+00   -0.39050E+00  8490   0.289E+00    0.495E+00
DAV:  10    -0.813549456666E+03    0.32656E+00   -0.10484E+00  8730   0.224E+00    0.394E+00
DAV:  11    -0.815175874813E+03   -0.16264E+01   -0.20204E+01  8955   0.469E+00    0.134E+01
DAV:  12    -0.813457101353E+03    0.17188E+01   -0.43870E+00  7710   0.297E+00    0.699E+00
DAV:  13    -0.813150695677E+03    0.30641E+00   -0.19895E+00  8325   0.152E+00    0.334E+00
DAV:  14    -0.813344836936E+03   -0.19414E+00   -0.12109E+00  8025   0.153E+00    0.591E+00
DAV:  15    -0.813145049930E+03    0.19979E+00   -0.22352E+00  7995   0.123E+00    0.220E+00
DAV:  16    -0.813829730404E+03   -0.68468E+00   -0.48266E+00  8505   0.170E+00    0.753E+00
DAV:  17    -0.813402515034E+03    0.42722E+00   -0.71599E-01  7320   0.111E+00    0.632E+00
DAV:  18    -0.813356898094E+03    0.45617E-01   -0.10073E-01  8940   0.545E-01    0.445E+00
DAV:  19    -0.813322358609E+03    0.34539E-01   -0.30267E-02  8325   0.307E-01    0.381E+00
DAV:  20    -0.813319600673E+03    0.27579E-02   -0.88945E-03  8505   0.235E-01    0.412E+00
DAV:  21    -0.813278632158E+03    0.40969E-01   -0.14612E-01  8385   0.683E-01    0.356E+00
DAV:  22    -0.813307193925E+03   -0.28562E-01   -0.46618E-02  7665   0.366E-01    0.371E+00
DAV:  23    -0.813329035932E+03   -0.21842E-01   -0.10251E-02  9030   0.191E-01    0.419E+00
DAV:  24    -0.813254131290E+03    0.74905E-01   -0.80305E-02  7605   0.259E-01    0.367E+00
DAV:  25    -0.813179999442E+03    0.74132E-01   -0.11979E-01  7830   0.333E-01    0.259E+00
DAV:  26    -0.813166003515E+03    0.13996E-01   -0.15136E-02  8100   0.294E-01    0.201E+00
DAV:  27    -0.813164003636E+03    0.19999E-02   -0.25113E-03  8775   0.123E-01    0.198E+00
DAV:  28    -0.813156756935E+03    0.72467E-02   -0.17146E-03  7335   0.740E-02    0.192E+00
DAV:  29    -0.813126425551E+03    0.30331E-01   -0.48578E-02  8070   0.241E-01    0.147E+00
DAV:  30    -0.813120633610E+03    0.57919E-02   -0.83042E-03  7920   0.170E-01    0.125E+00
DAV:  31    -0.813119617311E+03    0.10163E-02   -0.10403E-03  7620   0.852E-02    0.121E+00
DAV:  32    -0.813114653934E+03    0.49634E-02   -0.68701E-03  6090   0.691E-02    0.101E+00
DAV:  33    -0.813111504063E+03    0.31499E-02   -0.70495E-03  6750   0.757E-02    0.667E-01
DAV:  34    -0.813109556623E+03    0.19474E-02   -0.26614E-02  7260   0.162E-01    0.179E-01
DAV:  35    -0.813109732925E+03   -0.17630E-03   -0.12042E-03  6885   0.967E-02    0.196E-01
DAV:  36    -0.813109419774E+03    0.31315E-03   -0.15097E-03  5430   0.541E-02    0.166E-01
DAV:  37    -0.813109513139E+03   -0.93364E-04   -0.76486E-04  4695   0.495E-02    0.146E-01
DAV:  38    -0.813109485161E+03    0.27977E-04   -0.54709E-04  5250   0.447E-02    0.911E-02
DAV:  39    -0.813109452753E+03    0.32408E-04   -0.90597E-04  5685   0.408E-02    0.596E-02
DAV:  40    -0.813109449439E+03    0.33145E-05   -0.54206E-05  4035   0.279E-02
   1 F= -.81310945E+03 E0= -.81304200E+03  d E =-.134905E+00

  FREE ENERGIE OF THE ION-ELECTRON SYSTEM (eV)
  ---------------------------------------------------
  free  energy   TOTEN  =      -813.10944944 eV

  energy  without entropy=     -812.97454416  energy(sigma->0) =     -813.04199680

 dipolmoment           0.000000      0.000000     -0.244732 electrons x Angstroem

 POSITION                                       TOTAL-FORCE (eV/Angst)
 -----------------------------------------------------------------------------------
      6.13207      1.98877     28.16983        -0.007583     -0.020245     -0.243775
      6.12717      6.84863     26.25224         0.012458      0.031975     -0.093990
      3.53934      4.32974     22.95876        -0.146276     -0.133908      0.416034
      2.17056      7.80830     23.01581         0.084909      0.016346      0.027251
      7.84029      4.74854     23.19578        -0.008287     -0.194030     -0.124648
      4.45580      1.80261     23.17543        -0.087205      0.091007      0.276776
      2.84976      4.26875     23.89134        -0.132596      0.304530     -0.315373
      7.08060      4.16168     23.86843        -0.001268      0.175608     -0.006900
      1.76478      7.94960     24.10457        -0.005043      0.084062      0.240245
      3.95717      1.59272     24.18607         0.102576     -0.276653     -0.222029
      1.34933      8.12766     25.20198        -0.017097      0.030651     -0.179159
      6.03026      1.76516     27.23445        -0.020185     -0.032282      0.209858
      5.19939      6.14012     12.80244        -0.018437      0.007743     -0.016501
      1.58442      3.16107     13.08528         0.005934      0.002996     -0.011205
      0.53537      7.64617     13.14086         0.049069     -0.001720     -0.006192
      3.26985      8.21306     16.39508        -0.009707     -0.000118     -0.009619
      7.84644      4.53730     16.84541         0.000875     -0.003381     -0.014630
      7.77731      0.11850     26.44612         0.038794      0.035485      0.059007
      7.25876      7.59628      8.61441         0.012531     -0.003192     -0.034600
      2.89351      5.14299      8.69122         0.010751      0.007733     -0.006260
      7.34635      3.12385      9.53158        -0.021312      0.015765     -0.018355
      3.11398      0.66692      9.42023         0.008359     -0.012494      0.042304
      6.05989      1.64597     13.71370        -0.037226      0.001575      0.001535
      5.10163      3.90666     25.83170         0.062169     -0.029257      0.086742
      3.94571      8.91094     26.66158        -0.047014     -0.018570      0.113655
      3.52288      3.86626     17.17369         0.004856     -0.001583     -0.000168
      3.41252      0.25357     20.43310         0.020549      0.009524     -0.043759
      5.79528      3.56391     21.04189         0.067694      0.029742     -0.186473
      1.16065      5.58704     21.06031        -0.034869     -0.002331     -0.038511
      0.83729      1.93298     23.17388         0.090967      0.032809     -0.046198
      5.34290      6.98991     23.22351        -0.036933     -0.021337     -0.058942
      0.45619      5.25303     25.90861         0.058364     -0.091435      0.058250
      6.75103      7.65390     15.68510        -0.012509     -0.004446      0.083458
      0.40348      1.24433     15.91145        -0.000051     -0.009499      0.041302
      6.38327      1.09840     17.73647         0.001871      0.011248      0.013737
      0.13549      7.87612     18.07810        -0.007517     -0.002247      0.001698
      5.80601      6.91893     18.74585         0.023182      0.008108     -0.000220
      0.50199      2.04484     19.02448        -0.026033     -0.007671      0.021950
      7.28594      8.93596     20.65336         0.021242     -0.030507     -0.016297
 -----------------------------------------------------------------------------------
    total drift:                                0.004522      0.002921     -0.017452
```

For H₂O alone:

```
  FREE ENERGIE OF THE ION-ELECTRON SYSTEM (eV)
  ---------------------------------------------------
  free  energy   TOTEN  =       -15.06444121 eV

  energy  without entropy=      -15.06444121  energy(sigma->0) =      -15.06444121
```

So E = −813.0420 − (−796.0457) − (−15.0644) = −1.932 eV, against PET-MAD's −1.969. The largest force on the molecule's atoms is 0.24 eV/Å.

With H₂O:

```
       N       E                     dE             d eps       ncg     rms          rms(c)
DAV:   1    -0.812912966606E+03   -0.81291E+03   -0.96994E+00  8985   0.377E+00    0.792E+00
DAV:   2    -0.893440728920E+03   -0.80528E+02   -0.42243E+02  9315   0.366E+01    0.389E+01
DAV:   3    -0.815568730388E+03    0.77872E+02   -0.21444E+02  9315   0.240E+01    0.158E+01
DAV:   4    -0.812682340445E+03    0.28864E+01   -0.18014E+01  8580   0.779E+00    0.863E+00
DAV:   5    -0.812646280886E+03    0.36060E-01   -0.26979E+00  8355   0.301E+00    0.702E+00
DAV:   6    -0.812286115055E+03    0.36017E+00   -0.72954E-01  9150   0.148E+00    0.345E+00
DAV:   7    -0.811894741723E+03    0.39137E+00   -0.25468E+00  9120   0.199E+00    0.520E+00
DAV:   8    -0.811815751573E+03    0.78990E-01   -0.83608E-01  8265   0.121E+00    0.395E+00
DAV:   9    -0.811782294663E+03    0.33457E-01   -0.19913E-01  8475   0.871E-01    0.151E+00
DAV:  10    -0.811803098495E+03   -0.20804E-01   -0.44066E-01  8370   0.804E-01    0.210E+00
DAV:  11    -0.811774973197E+03    0.28125E-01   -0.34874E-02  7665   0.401E-01    0.180E+00
DAV:  12    -0.811767339034E+03    0.76342E-02   -0.83277E-03  8820   0.203E-01    0.187E+00
DAV:  13    -0.811732669651E+03    0.34669E-01   -0.53071E-02  8250   0.261E-01    0.118E+00
DAV:  14    -0.811707664756E+03    0.25005E-01   -0.66188E-02  8340   0.377E-01    0.634E-01
DAV:  15    -0.811706058836E+03    0.16059E-02   -0.92420E-03  7695   0.197E-01    0.536E-01
DAV:  16    -0.811704782927E+03    0.12759E-02   -0.55172E-03  8505   0.111E-01    0.472E-01
DAV:  17    -0.811705251761E+03   -0.46883E-03   -0.18180E-03  6705   0.922E-02    0.408E-01
DAV:  18    -0.811705448715E+03   -0.19695E-03   -0.10597E-03  6465   0.629E-02    0.366E-01
DAV:  19    -0.811705400763E+03    0.47952E-04   -0.24831E-04  4575   0.477E-02    0.360E-01
DAV:  20    -0.811705031425E+03    0.36934E-03   -0.33901E-04  4635   0.397E-02    0.338E-01
DAV:  21    -0.811705314186E+03   -0.28276E-03   -0.22891E-04  4335   0.417E-02    0.364E-01
DAV:  22    -0.811705152221E+03    0.16196E-03   -0.10886E-04  4275   0.257E-02    0.355E-01
DAV:  23    -0.811704955345E+03    0.19688E-03   -0.14894E-04  4230   0.236E-02    0.331E-01
DAV:  24    -0.811704881192E+03    0.74152E-04   -0.37893E-05  4050   0.202E-02    0.320E-01
DAV:  25    -0.811704842845E+03    0.38348E-04   -0.18703E-05  3900   0.208E-02
   1 F= -.81170484E+03 E0= -.81163855E+03  d E =-.132585E+00

  FREE ENERGIE OF THE ION-ELECTRON SYSTEM (eV)
  ---------------------------------------------------
  free  energy   TOTEN  =      -811.70484284 eV

  energy  without entropy=     -811.57225754  energy(sigma->0) =     -811.63855019

 dipolmoment           0.000000      0.000000      0.046174 electrons x Angstroem

 POSITION                                       TOTAL-FORCE (eV/Angst)
 -----------------------------------------------------------------------------------
      2.46670      2.60559     27.10915        -0.174917     -0.101316     -0.091493
      2.60656      2.20205     25.62109         0.069209      0.061645     -0.161420
      3.53934      4.32974     22.95876         0.124397     -0.067524      0.128663
      2.17056      7.80830     23.01581         0.138725      0.021732     -0.123080
      7.84029      4.74854     23.19578         0.310927      0.071811     -0.246021
      4.45580      1.80261     23.17543        -0.069530      0.124543      0.033299
      2.88514      4.24382     23.90816        -0.126877      0.188422     -0.010432
      7.05763      4.33932     23.95256        -0.238023     -0.036162      0.213860
      1.72900      7.95740     24.08891         0.066261     -0.056446     -0.044201
      3.91827      1.61608     24.17538         0.001479     -0.303701      0.176670
      1.27409      8.12712     25.16423        -0.075968      0.101364      0.249573
      1.95927      2.22438     26.36149         0.067250     -0.021190      0.294644
      5.19939      6.14012     12.80244        -0.018463      0.011286     -0.011699
      1.58442      3.16107     13.08528         0.005863      0.001833     -0.005388
      0.53537      7.64617     13.14086         0.046750     -0.000596      0.002324
      3.26985      8.21306     16.39508        -0.008883      0.002400     -0.003388
      7.84644      4.53730     16.84541        -0.001798     -0.002731     -0.008773
      8.32951      0.60337     26.77740         0.068617     -0.051228      0.093543
      7.25876      7.59628      8.61441         0.011969     -0.003687     -0.037681
      2.89351      5.14299      8.69122         0.010543      0.006402     -0.014989
      7.34635      3.12385      9.53158        -0.020712      0.014298     -0.020162
      3.11398      0.66692      9.42023         0.006891     -0.009997      0.036061
      6.05989      1.64597     13.71370        -0.035154     -0.003073      0.008448
      5.19619      3.80394     25.93313        -0.091921     -0.029793     -0.086664
      3.57774      8.51303     27.29027        -0.000922      0.059016     -0.024486
      3.52288      3.86626     17.17369         0.005696     -0.004495      0.001453
      3.41252      0.25357     20.43310         0.023432      0.000533     -0.010550
      5.79528      3.56391     21.04189         0.073973      0.071247     -0.096809
      1.16065      5.58704     21.06031        -0.000021      0.008429     -0.039304
      0.83729      1.93298     23.17388        -0.037591      0.036314     -0.096524
      5.38316      7.26384     23.42076        -0.066291     -0.040540     -0.107473
      0.73924      5.16590     26.00211        -0.052932     -0.000915     -0.064643
      6.75103      7.65390     15.68510        -0.010459     -0.002588      0.061267
      0.40348      1.24433     15.91145         0.002862     -0.007044      0.042900
      6.38327      1.09840     17.73647         0.004410     -0.002548      0.003072
      0.13549      7.87612     18.07810        -0.020776      0.004488     -0.005049
      5.80601      6.91893     18.74585         0.021093      0.009242     -0.002881
      0.50199      2.04484     19.02448        -0.028138     -0.008098      0.009705
      7.28594      8.93596     20.65336         0.019030     -0.041332     -0.042371
 -----------------------------------------------------------------------------------
    total drift:                                0.010827     -0.003077      0.013892
```

So E = −811.6386 − (−796.0457) − (−15.0644) = −0.528 eV, against PET-MAD's −0.773. The largest force on the molecule's atoms is 0.30 eV/Å.

With CO:

```
       N       E                     dE             d eps       ncg     rms          rms(c)
DAV:   1     0.492837696065E+04    0.49284E+04   -0.14208E+05  5925   0.148E+03
DAV:   2     0.581111315929E+03   -0.43473E+04   -0.40391E+04  6900   0.563E+02
DAV:   3    -0.770971036715E+03   -0.13521E+04   -0.13265E+04  9555   0.357E+02
DAV:   4    -0.935156816042E+03   -0.16419E+03   -0.16097E+03  9165   0.141E+02
DAV:   5    -0.950265854525E+03   -0.15109E+02   -0.14561E+02  9555   0.425E+01
DAV:   6    -0.953138847517E+03   -0.28730E+01   -0.27794E+01  9825   0.150E+01    0.140E+02
DAV:   7    -0.830845108078E+03    0.12229E+03   -0.55060E+01  7635   0.282E+01    0.105E+02
DAV:   8    -0.823810345795E+03    0.70348E+01   -0.33297E+01  9585   0.129E+01    0.444E+01
DAV:   9    -0.819166723300E+03    0.46436E+01   -0.44379E+01  9870   0.970E+00    0.427E+01
DAV:  10    -0.815252072913E+03    0.39147E+01   -0.28982E+01  8985   0.149E+01    0.286E+01
DAV:  11    -0.815537994425E+03   -0.28592E+00   -0.41004E+00  9330   0.480E+00    0.263E+01
DAV:  12    -0.814862791131E+03    0.67520E+00   -0.20380E+00  8955   0.649E+00    0.223E+01
DAV:  13    -0.815473003348E+03   -0.61021E+00   -0.77406E+00  9300   0.109E+01    0.151E+01
DAV:  14    -0.813760941582E+03    0.17121E+01   -0.15394E+01  8085   0.743E+00    0.113E+01
DAV:  15    -0.813900860714E+03   -0.13992E+00   -0.22371E+00  8820   0.607E+00    0.934E+00
DAV:  16    -0.814394745259E+03   -0.49388E+00   -0.66325E-01  9975   0.243E+00    0.101E+01
DAV:  17    -0.813368195771E+03    0.10265E+01   -0.27955E+00  8220   0.521E+00    0.942E+00
DAV:  18    -0.813242326084E+03    0.12587E+00   -0.81913E-01  8745   0.511E+00    0.831E+00
DAV:  19    -0.813240847947E+03    0.14781E-02   -0.12310E-01  8910   0.141E+00    0.829E+00
DAV:  20    -0.813233614876E+03    0.72331E-02   -0.11696E-02  9885   0.564E-01    0.843E+00
DAV:  21    -0.813196216454E+03    0.37398E-01   -0.39586E-02  8625   0.940E-01    0.677E+00
DAV:  22    -0.813052350548E+03    0.14387E+00   -0.30477E-01  8145   0.212E+00    0.214E+00
DAV:  23    -0.813061920164E+03   -0.95696E-02   -0.58999E-02  8835   0.751E-01    0.157E+00
DAV:  24    -0.813060025420E+03    0.18947E-02   -0.54478E-03  9030   0.245E-01    0.187E+00
DAV:  25    -0.813047865726E+03    0.12160E-01   -0.75718E-03  9945   0.493E-01    0.239E+00
DAV:  26    -0.813003116719E+03    0.44749E-01   -0.52298E-02  8490   0.861E-01    0.255E+00
DAV:  27    -0.812987433087E+03    0.15684E-01   -0.14452E-02  8190   0.547E-01    0.260E+00
DAV:  28    -0.812977310113E+03    0.10123E-01   -0.51018E-03  9240   0.260E-01    0.254E+00
DAV:  29    -0.812966521315E+03    0.10789E-01   -0.47649E-03  8850   0.271E-01    0.194E+00
DAV:  30    -0.812958116698E+03    0.84046E-02   -0.45393E-03  9945   0.177E-01    0.136E+00
DAV:  31    -0.812953209295E+03    0.49074E-02   -0.13104E-03  7680   0.110E-01    0.132E+00
DAV:  32    -0.812924986637E+03    0.28223E-01   -0.22141E-02  7050   0.536E-01    0.435E-01
DAV:  33    -0.812908817165E+03    0.16169E-01   -0.95666E-03  8400   0.241E-01    0.907E-01
DAV:  34    -0.812905541550E+03    0.32756E-02   -0.29772E-03  8865   0.371E-01    0.681E-01
DAV:  35    -0.812897847485E+03    0.76941E-02   -0.69722E-03  7860   0.199E-01    0.412E-01
DAV:  36    -0.812893246365E+03    0.46011E-02   -0.42800E-03  9195   0.265E-01    0.683E-01
DAV:  37    -0.812892546244E+03    0.70012E-03   -0.49889E-04  7005   0.637E-02    0.640E-01
DAV:  38    -0.812890028751E+03    0.25175E-02   -0.14898E-03  7890   0.144E-01    0.269E-01
DAV:  39    -0.812886069672E+03    0.39591E-02   -0.67026E-03  7275   0.156E-01    0.823E-01
DAV:  40    -0.812885731771E+03    0.33790E-03   -0.11151E-03  8460   0.802E-02    0.700E-01
DAV:  41    -0.812885604906E+03    0.12686E-03   -0.63732E-05  4410   0.293E-02    0.676E-01
DAV:  42    -0.812884436069E+03    0.11688E-02   -0.42783E-03  6870   0.142E-01    0.318E-01
DAV:  43    -0.812884941525E+03   -0.50546E-03   -0.15755E-03  8565   0.102E-01    0.482E-01
DAV:  44    -0.812885623185E+03   -0.68166E-03   -0.33077E-04  5595   0.629E-02    0.436E-01
DAV:  45    -0.812886962176E+03   -0.13390E-02   -0.69427E-04  7170   0.606E-02    0.353E-01
DAV:  46    -0.812888321258E+03   -0.13591E-02   -0.75249E-04  7410   0.825E-02    0.164E-01
DAV:  47    -0.812889710204E+03   -0.13889E-02   -0.42331E-04  5235   0.738E-02    0.201E-01
DAV:  48    -0.812890200816E+03   -0.49061E-03   -0.12464E-04  4905   0.627E-02    0.281E-01
DAV:  49    -0.812891066166E+03   -0.86535E-03   -0.21456E-04  4485   0.357E-02    0.211E-01
DAV:  50    -0.812892644481E+03   -0.15783E-02   -0.76568E-04  7170   0.980E-02    0.179E-01
DAV:  51    -0.812893610185E+03   -0.96570E-03   -0.27964E-04  4845   0.434E-02    0.152E-01
DAV:  52    -0.812893893349E+03   -0.28316E-03   -0.11837E-04  4965   0.328E-02    0.894E-02
DAV:  53    -0.812894157313E+03   -0.26396E-03   -0.39656E-05  4425   0.274E-02    0.112E-01
DAV:  54    -0.812894894978E+03   -0.73766E-03   -0.33661E-04  4290   0.481E-02    0.146E-01
DAV:  55    -0.812895223134E+03   -0.32816E-03   -0.11552E-04  4815   0.438E-02    0.132E-01
DAV:  56    -0.812895322081E+03   -0.98947E-04   -0.19405E-05  4560   0.222E-02    0.112E-01
DAV:  57    -0.812895396609E+03   -0.74527E-04   -0.19188E-05  4200   0.199E-02    0.718E-02
DAV:  58    -0.812895656821E+03   -0.26021E-03   -0.56239E-05  4230   0.371E-02    0.706E-02
DAV:  59    -0.812895882021E+03   -0.22520E-03   -0.81156E-05  4335   0.187E-02    0.428E-02
DAV:  60    -0.812896088718E+03   -0.20670E-03   -0.57109E-05  4575   0.190E-02    0.376E-02
DAV:  61    -0.812896161018E+03   -0.72300E-04   -0.14051E-05  4500   0.175E-02    0.335E-02
DAV:  62    -0.812896181548E+03   -0.20530E-04   -0.55265E-06  3900   0.160E-02
   1 F= -.81289618E+03 E0= -.81283090E+03  d E =-.130571E+00

  FREE ENERGIE OF THE ION-ELECTRON SYSTEM (eV)
  ---------------------------------------------------
  free  energy   TOTEN  =      -812.89618155 eV

  energy  without entropy=     -812.76561100  energy(sigma->0) =     -812.83089627

 dipolmoment           0.000000      0.000000     -0.049379 electrons x Angstroem

 POSITION                                       TOTAL-FORCE (eV/Angst)
 -----------------------------------------------------------------------------------
      2.01084      2.39657     26.02220         0.238137      0.107794      0.429847
      3.53934      4.32974     22.95876        -0.012840      0.054300      0.171607
      2.17056      7.80830     23.01581         0.224379      0.019873     -0.322127
      7.84029      4.74854     23.19578         0.117699     -0.038359     -0.095976
      4.45580      1.80261     23.17543         0.068463     -0.037607     -0.078057
      2.84584      4.46664     23.87030        -0.093687      0.018505      0.018958
      7.05394      4.34423     23.95004        -0.073591      0.090042      0.072267
      1.68035      7.88487     24.07313         0.057270     -0.021914      0.028634
      4.13752      1.42209     24.20651        -0.176895     -0.093045      0.156174
      1.18892      7.98464     25.13980        -0.163830      0.149753      0.271810
      2.65409      2.81673     26.94221        -0.269745     -0.210115     -0.184504
      5.19939      6.14012     12.80244        -0.014624      0.012404     -0.015412
      1.58442      3.16107     13.08528         0.004538     -0.001013     -0.009008
      0.53537      7.64617     13.14086         0.045131     -0.000399     -0.002950
      3.26985      8.21306     16.39508        -0.007488      0.001194     -0.009261
      7.84644      4.53730     16.84541        -0.001370     -0.001724     -0.016122
      8.19303      0.59339     26.60674         0.030561     -0.129731      0.072881
      7.25876      7.59628      8.61441         0.013140     -0.000604     -0.041681
      2.89351      5.14299      8.69122         0.009967      0.006941     -0.013969
      7.34635      3.12385      9.53158        -0.021949      0.013699     -0.025036
      3.11398      0.66692      9.42023         0.009445     -0.011918      0.035987
      6.05989      1.64597     13.71370        -0.035965     -0.002752      0.005404
      5.03243      3.76340     25.76797        -0.124761     -0.004672     -0.004841
      3.54100      8.82843     26.83522         0.013873      0.040140      0.010006
      3.52288      3.86626     17.17369         0.005997     -0.004319     -0.000078
      3.41252      0.25357     20.43310        -0.013175     -0.004760     -0.018333
      5.79528      3.56391     21.04189         0.076699      0.058426     -0.122380
      1.16065      5.58704     21.06031        -0.011582      0.011136     -0.076594
      0.83729      1.93298     23.17388         0.192671      0.113248     -0.030566
      5.38765      7.20163     23.34423        -0.056184     -0.051557     -0.110028
      0.58497      5.18899     26.14294         0.006626     -0.028250     -0.094447
      6.75103      7.65390     15.68510        -0.015677     -0.012097      0.042813
      0.40348      1.24433     15.91145        -0.000068     -0.004030      0.039917
      6.38327      1.09840     17.73647         0.002331     -0.004920      0.007992
      0.13549      7.87612     18.07810        -0.026643      0.007281      0.002478
      5.80601      6.91893     18.74585         0.021430      0.007908     -0.000753
      0.50199      2.04484     19.02448        -0.033820     -0.018344     -0.008109
      7.28594      8.93596     20.65336         0.015540     -0.030515     -0.086541
 -----------------------------------------------------------------------------------
    total drift:                                0.004939      0.006335     -0.024059
```

For CO alone:

```
  FREE ENERGIE OF THE ION-ELECTRON SYSTEM (eV)
  ---------------------------------------------------
  free  energy   TOTEN  =       -16.20059487 eV

  energy  without entropy=      -16.20059487  energy(sigma->0) =      -16.20059487
```

So E = −812.8309 − (−796.0457) − (−16.2006) = −0.585 eV, against PET-MAD's −0.595. The largest force on the molecule's atoms is 0.50 eV/Å.

### Result

| Molecule | PET-MAD (eV) | DFT at that geometry, where checked (eV) | Closest contacts (Å) |
| --- | --- | --- | --- |
| CO₂ | −2.61 | −2.35 | O–K 2.71, C–K 2.75 |
| H₂O, split | −1.97 | −1.93 | O–K 2.53, H–K 2.68 |
| H₂O | −0.77 | −0.53 | H–N 2.04, O–K 2.85 |
| CO | −0.59 | −0.58 | O–Rb 2.82, C–N 2.96 |
| NH₃ | −0.44 |  | N–Rb 3.05, H–Rb 3.46 |

DFT differs from PET-MAD by +0.27, +0.04, +0.24 and +0.01 eV. The largest in size, 0.27 eV, is taken as PET-MAD's error bar for the molecules that were checked.

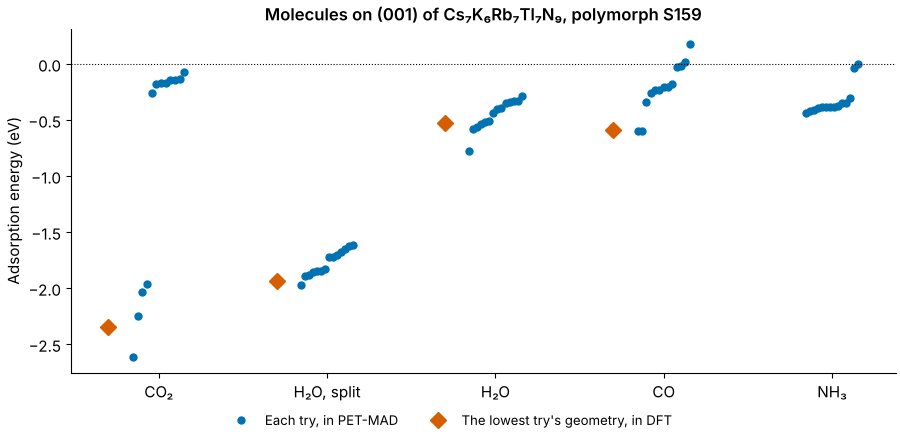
The adsorption energy at the end of each try that counts. Below zero the molecule is bound.

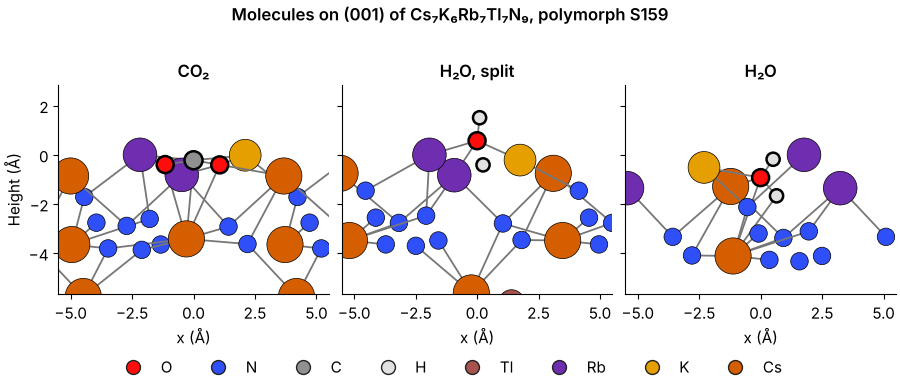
The geometries of the most strongly bound molecules in PET-MAD, seen along y, with a slice of the slab 7.2 Å deep. The molecule's atoms have heavy outlines and are drawn in front, and heights are from the face's outermost atom, which can lie outside the slice.

### Limits

These are static energies at 0 K for one molecule in each cell, with no zero-point energy or entropy. No barrier to splitting was calculated, and a search from random starts can miss the lowest site. Molecules with a spin, such as O₂, were left out, as PET-MAD has none. Spin–orbit coupling is left out, though it is strong in Tl.
